# Simulated properties of KRbAgSn3F9, polymorph F2

The nominal charges in KRbAgSn3F9 are K +1, Rb +1, Ag +1, Sn +2 and F -1. A structure search gave the polymorphs and their orderings their names. “The learned potential” is the interatomic potential of that search. Our DFT code, like VASP, is a plane-wave DFT code. These logs supplement a report on the compound, whose other calculations supply the inputs that aren't derived here.

F2-1, one ordering of polymorph F2, as relaxed in r²SCAN+rVV10 with no U, in fractional coordinates:
P1; a 8.386, b 11.224, c 12.432, α 106.1, β 90.0, γ 101.2
K 0.302 0.090 0.711
K 0.801 0.089 0.695
K 0.596 0.283 0.991
K 0.096 0.281 0.007
Rb 0.599 0.295 0.494
Rb 0.797 0.076 0.188
Rb 0.298 0.075 0.208
Rb 0.100 0.296 0.515
Ag 0.005 0.683 0.814
Ag 0.506 0.689 0.888
Ag 0.503 0.684 0.385
Ag 0.010 0.688 0.318
Sn 0.505 0.928 0.900
Sn 0.177 0.689 0.629
Sn 0.384 0.443 0.278
Sn 0.999 0.927 0.899
Sn 0.677 0.690 0.573
Sn 0.879 0.444 0.279
Sn 0.004 0.928 0.422
Sn 0.676 0.682 0.072
Sn 0.884 0.444 0.802
Sn 0.498 0.928 0.425
Sn 0.175 0.682 0.129
Sn 0.378 0.444 0.803
F 0.262 0.844 0.580
F 0.776 0.987 0.943
F 0.029 0.066 0.826
F 0.331 0.316 0.365
F 0.938 0.707 0.559
F 0.176 0.529 0.000
F 0.060 0.060 0.570
F 0.127 0.398 0.237
F 0.368 0.306 0.134
F 0.178 0.565 0.479
F 0.271 0.971 0.881
F 0.559 0.063 0.822
F 0.878 0.316 0.364
F 0.740 0.841 0.706
F 0.431 0.678 0.646
F 0.530 0.068 0.567
F 0.623 0.383 0.292
F 0.836 0.308 0.133
F 0.757 0.811 0.218
F 0.276 0.990 0.411
F 0.564 0.051 0.334
F 0.868 0.308 0.879
F 0.434 0.688 0.148
F 0.696 0.561 0.653
F 0.521 0.061 0.048
F 0.628 0.402 0.823
F 0.831 0.313 0.653
F 0.661 0.530 0.127
F 0.771 0.971 0.465
F 0.020 0.062 0.342
F 0.337 0.306 0.879
F 0.243 0.809 0.044
F 0.928 0.669 0.051
F 0.063 0.052 0.050
F 0.124 0.384 0.759
F 0.378 0.317 0.654
Rb has 8 F at 2.70–3.12 Å; K has 8 F at 2.58–2.81 Å; Ag has 7 or 8 F at 3.02–3.60 Å (uncounted ones from 3.68); Sn has 4 F at 1.99–2.28 Å; Ag–Sn contacts of 2.65–2.66 Å.
By those neighbours, the Rb polyhedra share edges with one another and form chains; the K polyhedra share edges with one another and form chains; the Ag polyhedra share corners and edges with one another and form sheets; the Sn polyhedra share corners with one another and form chains. All the bonds between cations and anions together form a three-dimensional network.

F2-8, an ordering of polymorph F2, as relaxed in r²SCAN+rVV10 with no U, in fractional coordinates:
P1; a 8.384, b 11.223, c 12.430, α 74.0, β 89.9, γ 78.8
K 0.199 0.088 0.806
K 0.900 0.292 0.988
K 0.701 0.086 0.790
K 0.902 0.288 0.491
Rb 0.704 0.076 0.291
Rb 0.402 0.284 0.510
Rb 0.202 0.079 0.309
Rb 0.401 0.290 0.007
Ag 0.002 0.692 0.183
Ag 0.488 0.684 0.114
Ag 0.493 0.684 0.610
Ag 0.002 0.686 0.684
Sn 0.502 0.926 0.076
Sn 0.828 0.683 0.370
Sn 0.617 0.443 0.709
Sn 0.996 0.932 0.077
Sn 0.327 0.684 0.424
Sn 0.117 0.442 0.709
Sn 0.002 0.930 0.598
Sn 0.320 0.689 0.927
Sn 0.119 0.446 0.212
Sn 0.499 0.923 0.598
Sn 0.820 0.688 0.867
Sn 0.616 0.444 0.212
F 0.744 0.815 0.448
F 0.229 0.976 0.035
F 0.978 0.068 0.155
F 0.673 0.307 0.631
F 0.069 0.693 0.444
F 0.809 0.549 0.005
F 0.937 0.057 0.449
F 0.871 0.400 0.753
F 0.633 0.311 0.857
F 0.838 0.535 0.505
F 0.726 0.987 0.090
F 0.439 0.051 0.166
F 0.120 0.309 0.631
F 0.259 0.819 0.281
F 0.575 0.671 0.352
F 0.482 0.056 0.451
F 0.376 0.384 0.700
F 0.157 0.310 0.858
F 0.237 0.839 0.795
F 0.729 0.971 0.617
F 0.442 0.051 0.683
F 0.115 0.318 0.128
F 0.560 0.702 0.848
F 0.319 0.540 0.361
F 0.474 0.064 0.932
F 0.376 0.379 0.204
F 0.154 0.312 0.360
F 0.324 0.555 0.847
F 0.227 0.986 0.555
F 0.971 0.069 0.672
F 0.674 0.312 0.130
F 0.757 0.836 0.930
F 0.066 0.678 0.946
F 0.940 0.065 0.930
F 0.870 0.408 0.255
F 0.636 0.311 0.359
Rb has 8 F at 2.69–3.03 Å; K has 8 F at 2.58–2.90 Å; Ag has 7 or 8 F at 3.01–3.61 Å (uncounted ones from 3.70); Sn has 4 F at 1.99–2.29 Å; Ag–Sn contacts of 2.64–2.66 Å.
By those neighbours, the Rb polyhedra share edges with one another and form chains; the K polyhedra share edges with one another and form chains; the Ag polyhedra share corners and edges with one another and form sheets; the Sn polyhedra share corners with one another and form chains. All the bonds between cations and anions together form a three-dimensional network.

F2-58, an ordering of polymorph F2, as relaxed in r²SCAN+rVV10 with no U, in fractional coordinates:
P1; a 8.400, b 11.231, c 12.384, α 74.2, β 89.9, γ 78.7
Rb 0.705 0.080 0.295
Rb 0.402 0.286 0.508
K 0.203 0.084 0.305
Rb 0.404 0.286 0.009
Rb 0.203 0.085 0.804
K 0.902 0.290 0.989
K 0.705 0.084 0.792
K 0.902 0.290 0.490
Ag 0.003 0.687 0.181
Ag 0.482 0.684 0.115
Ag 0.493 0.684 0.614
Ag 0.989 0.692 0.679
Sn 0.503 0.923 0.087
Sn 0.825 0.682 0.367
Sn 0.618 0.442 0.711
Sn 0.002 0.930 0.087
Sn 0.323 0.687 0.426
Sn 0.117 0.448 0.710
Sn 0.001 0.933 0.588
Sn 0.316 0.685 0.927
Sn 0.122 0.441 0.212
Sn 0.504 0.925 0.586
Sn 0.817 0.689 0.867
Sn 0.617 0.445 0.211
F 0.745 0.821 0.439
F 0.229 0.982 0.042
F 0.981 0.065 0.165
F 0.672 0.308 0.631
F 0.066 0.691 0.443
F 0.808 0.544 0.001
F 0.957 0.063 0.438
F 0.872 0.401 0.754
F 0.635 0.309 0.857
F 0.830 0.539 0.506
F 0.730 0.972 0.110
F 0.438 0.050 0.174
F 0.119 0.318 0.627
F 0.253 0.829 0.287
F 0.568 0.677 0.352
F 0.463 0.059 0.439
F 0.374 0.387 0.699
F 0.157 0.317 0.859
F 0.231 0.826 0.791
F 0.727 0.988 0.585
F 0.459 0.049 0.678
F 0.120 0.310 0.131
F 0.556 0.702 0.849
F 0.317 0.546 0.357
F 0.487 0.060 0.942
F 0.378 0.378 0.205
F 0.156 0.306 0.359
F 0.330 0.545 0.855
F 0.231 0.984 0.560
F 0.963 0.069 0.666
F 0.675 0.312 0.129
F 0.757 0.830 0.938
F 0.064 0.670 0.947
F 0.933 0.062 0.941
F 0.871 0.406 0.254
F 0.636 0.314 0.360
Rb has 8 F at 2.69–2.96 Å; K has 8 F at 2.59–3.05 Å; Ag has 7 or 8 F at 2.99–3.59 Å (uncounted ones from 3.64); Sn has 4 F at 1.99–2.29 Å; Ag–Sn contacts of 2.65–2.66 Å.
By those neighbours, the Rb polyhedra share edges with one another and form chains; the K polyhedra share edges with one another and form chains; the Ag polyhedra share corners and edges with one another and form sheets; the Sn polyhedra share corners with one another and form chains. All the bonds between cations and anions together form a three-dimensional network.

F2-23, an ordering of polymorph F2, as relaxed in r²SCAN+rVV10 with no U, in fractional coordinates:
P1; a 8.396, b 11.210, c 12.428, α 105.7, β 90.1, γ 101.1
K 0.301 0.086 0.710
Rb 0.596 0.291 0.492
K 0.800 0.083 0.694
Rb 0.595 0.284 0.992
K 0.799 0.079 0.191
K 0.095 0.285 0.008
Rb 0.298 0.078 0.208
Rb 0.095 0.291 0.511
Ag 0.008 0.687 0.819
Ag 0.510 0.685 0.885
Ag 0.505 0.685 0.385
Ag 0.020 0.686 0.323
Sn 0.504 0.925 0.906
Sn 0.177 0.691 0.632
Sn 0.382 0.445 0.282
Sn 0.003 0.930 0.908
Sn 0.677 0.690 0.573
Sn 0.876 0.442 0.282
Sn 0.003 0.926 0.418
Sn 0.679 0.687 0.073
Sn 0.879 0.445 0.794
Sn 0.499 0.928 0.420
Sn 0.178 0.683 0.131
Sn 0.378 0.444 0.795
F 0.266 0.841 0.576
F 0.774 0.981 0.948
F 0.028 0.066 0.830
F 0.331 0.316 0.368
F 0.938 0.716 0.565
F 0.184 0.535 0.000
F 0.060 0.055 0.566
F 0.126 0.401 0.244
F 0.360 0.309 0.137
F 0.164 0.565 0.482
F 0.275 0.982 0.895
F 0.559 0.055 0.822
F 0.870 0.309 0.363
F 0.730 0.835 0.711
F 0.426 0.667 0.640
F 0.529 0.065 0.564
F 0.619 0.380 0.289
F 0.842 0.305 0.137
F 0.763 0.828 0.208
F 0.278 0.989 0.405
F 0.571 0.052 0.331
F 0.876 0.310 0.872
F 0.439 0.698 0.150
F 0.695 0.554 0.646
F 0.529 0.055 0.056
F 0.624 0.391 0.809
F 0.832 0.310 0.648
F 0.668 0.544 0.143
F 0.772 0.968 0.463
F 0.014 0.060 0.337
F 0.326 0.307 0.871
F 0.239 0.816 0.050
F 0.931 0.669 0.053
F 0.056 0.058 0.057
F 0.125 0.397 0.750
F 0.371 0.313 0.648
Rb has 8 F at 2.68–3.12 Å; K has 8 F at 2.60–2.91 Å; Ag has 8 F at 3.02–3.62 Å; Sn has 4 F at 1.99–2.30 Å; Ag–Sn contacts of 2.65–2.67 Å.
By those neighbours, the Rb polyhedra share edges with one another and form chains; the K polyhedra share edges with one another and form chains; the Ag polyhedra share corners and edges with one another and form sheets; the Sn polyhedra share corners with one another and form chains. All the bonds between cations and anions together form a three-dimensional network.

A calculation below may use another cell or other axes, or relax the structure again.

## Charges and bonding of KRbAgSn3F9 in polymorph F2

Values are weighted means over 4 orderings of this polymorph, ordering F2-1 (P1) (43%), ordering F2-8 (P1) (36%), ordering F2-58 (P1) (13%) and ordering F2-23 (P1) (8%), which together stand for 100% of its weight at 300 K. Each one's share includes the orderings that it stands for, which have no DFT of their own.

Bader's analysis divides space at the surfaces across which the electron density has no gradient, so that each nucleus has a basin. The basins were found in the density of all electrons, rebuilt from the projector-augmented waves, with the weights of Yu and Trinkle in critic2. The smooth valence density was then added up in them, since a grid can't resolve the cusps at the nuclei.

### Ordering F2-1 (P1)

The cell has 60 atoms, and these vectors in Å, which fix the axes x, y and z and all fractional coordinates: a₁ = (8.3859, -0.0025, -0.0026); a₂ = (-2.1817, 11.0103, 0.0004); a₃ = (-0.0039, -3.5166, 11.9241). The density is that of r²SCAN+rVV10 in VASP at 600 eV, on a 2×2×2 mesh of k-points, and is tabulated on a grid of 120×162×180 points.

```
       N       E                     dE             d eps       ncg     rms          rms(c)
DAV:   1    -0.718365043688E+03   -0.71837E+03   -0.59937E+01 10152   0.700E+01    0.704E+01
DAV:   2    -0.714512474035E+03    0.38526E+01   -0.14715E+01 10512   0.504E+01    0.482E+01
DAV:   3    -0.714985041415E+03   -0.47257E+00   -0.62512E+00 10480   0.175E+01    0.464E+00
DAV:   4    -0.714661512357E+03    0.32353E+00   -0.24552E+00 10224   0.175E+01    0.721E+00
DAV:   5    -0.714682761993E+03   -0.21250E-01   -0.30351E-01 10768   0.413E+00    0.400E+00
DAV:   6    -0.714686677824E+03   -0.39158E-02   -0.61368E-02 10816   0.169E+00    0.495E+00
DAV:   7    -0.714688449393E+03   -0.17716E-02   -0.26480E-02 10848   0.966E-01    0.389E+00
DAV:   8    -0.714689492447E+03   -0.10431E-02   -0.11569E-02 10864   0.474E-01    0.456E+00
DAV:   9    -0.714690484315E+03   -0.99187E-03   -0.75013E-03 10880   0.426E-01    0.645E+00
DAV:  10    -0.714689769246E+03    0.71507E-03   -0.52457E-03 10792   0.519E-01    0.179E+00
DAV:  11    -0.714690233781E+03   -0.46454E-03   -0.52358E-03 10872   0.381E-01    0.383E+00
DAV:  12    -0.714689990473E+03    0.24331E-03   -0.23381E-03 10672   0.266E-01    0.307E+00
DAV:  13    -0.714689889371E+03    0.10110E-03   -0.98978E-04  7232   0.173E-01    0.130E+00
DAV:  14    -0.714689872250E+03    0.17122E-04   -0.53469E-04  7328   0.129E-01    0.824E-01
DAV:  15    -0.714689937930E+03   -0.65681E-04   -0.32347E-04  6008   0.949E-02    0.377E-01
DAV:  16    -0.714689949734E+03   -0.11804E-04   -0.22334E-04  5672   0.102E-01    0.646E-02
DAV:  17    -0.714689970303E+03   -0.20569E-04   -0.13723E-04  5064   0.782E-02    0.516E-02
DAV:  18    -0.714689983715E+03   -0.13412E-04   -0.89713E-05  4904   0.720E-02
   1 F= -.71468998E+03 E0= -.71468998E+03  d E =-.146127E-17
```

This is critic2's table, with the atoms in order of atomic number. Volumes are in bohr³, each of 0.14818 Å³. The last column has the valence electrons in each basin, and the columns cp, ncp and mult, which label the sites, aren't used. Nor are Pop and Lap, the sums of the whole density and its Laplacian, which the cusps spoil.

```
* Integrated atomic properties
# Integrable properties 1 to 4
# Id   cp   ncp   Name  Z   mult     Volume            Pop             Lap          electrons
  1    1    1      F    9   --   1.14557667E+02  9.70345669E+00  2.47193120E-01  7.78439513E+00
  2    2    2      F    9   --   1.03476275E+02  9.90953312E+00 -1.57959143E+00  7.80659635E+00
  3    3    3      F    9   --   1.07821836E+02  9.70410424E+00  6.05250215E-02  7.77137052E+00
  4    4    4      F    9   --   1.11371203E+02  9.76584203E+00 -1.38550598E+00  7.78768665E+00
  5    5    5      F    9   --   1.08141277E+02  9.73763722E+00  2.19150496E+00  7.82358495E+00
  6    6    6      F    9   --   1.14171315E+02  9.83207868E+00 -5.60784416E-01  7.78223476E+00
  7    7    7      F    9   --   1.09058782E+02  9.75826468E+00 -3.78417358E+00  7.77349590E+00
  8    8    8      F    9   --   1.05536467E+02  9.75420854E+00  2.70689149E+00  7.81032427E+00
  9    9    9      F    9   --   1.08840846E+02  9.75450438E+00 -4.85445872E-01  7.76810818E+00
  10   10   10     F    9   --   1.15011195E+02  9.72698163E+00 -2.30429773E+00  7.78009370E+00
  11   11   11     F    9   --   1.04748548E+02  9.72515350E+00 -1.93822053E+00  7.80914475E+00
  12   12   12     F    9   --   1.08458325E+02  9.90208546E+00 -2.87653127E-01  7.77256150E+00
  13   13   13     F    9   --   1.13668008E+02  9.72451919E+00  2.85355852E-02  7.78200736E+00
  14   14   14     F    9   --   1.13226572E+02  9.80248853E+00 -6.83763192E-01  7.78162975E+00
  15   15   15     F    9   --   1.09708460E+02  9.80121662E+00  2.00026009E+00  7.82255191E+00
  16   16   16     F    9   --   1.07489967E+02  9.77078352E+00  4.26882943E-01  7.76917539E+00
  17   17   17     F    9   --   1.05399058E+02  9.78798134E+00  3.76056764E+00  7.80894369E+00
  18   18   18     F    9   --   1.07712854E+02  9.80170632E+00 -4.86788823E-01  7.77365898E+00
  19   19   19     F    9   --   1.16883391E+02  9.77500376E+00  2.75477759E-01  7.78030257E+00
  20   20   20     F    9   --   1.05105815E+02  9.86199383E+00 -4.92969446E-01  7.80858655E+00
  21   21   21     F    9   --   1.13096229E+02  9.77363813E+00 -7.63341579E-02  7.78614776E+00
  22   22   22     F    9   --   1.08924975E+02  9.80223553E+00 -6.63882832E-01  7.77057328E+00
  23   23   23     F    9   --   1.08610479E+02  9.79250419E+00  1.11579023E+00  7.82227901E+00
  24   24   24     F    9   --   1.18178347E+02  9.71312427E+00 -7.53601226E-01  7.78382492E+00
  25   25   25     F    9   --   1.09999722E+02  9.72234738E+00 -2.24857164E-03  7.77933555E+00
  26   26   26     F    9   --   1.05413890E+02  9.82881310E+00  1.32393016E+00  7.81077306E+00
  27   27   27     F    9   --   1.09844988E+02  9.73006094E+00 -4.55556133E-01  7.78254756E+00
  28   28   28     F    9   --   1.14392018E+02  9.77982485E+00  1.08202289E+00  7.78493950E+00
  29   29   29     F    9   --   1.05558261E+02  9.73705513E+00 -3.22998410E-01  7.80911575E+00
  30   30   30     F    9   --   1.11421856E+02  9.73673146E+00  2.04614970E-01  7.78364799E+00
  31   31   31     F    9   --   1.07426105E+02  9.71098939E+00  3.81618212E-01  7.77423754E+00
  32   32   32     F    9   --   1.16988019E+02  9.95447658E+00 -2.64352441E-02  7.78364848E+00
  33   33   33     F    9   --   1.08475766E+02  9.78042337E+00  2.21688218E+00  7.82213736E+00
  34   34   34     F    9   --   1.12083523E+02  9.72852651E+00  2.24784721E-01  7.78049405E+00
  35   35   35     F    9   --   1.03937251E+02  9.80360186E+00  6.26338892E-01  7.80751493E+00
  36   36   36     F    9   --   1.12351499E+02  9.71925387E+00  4.77819966E-02  7.77858189E+00
  37   37   37     K    19  --   1.26162183E+02  1.79133754E+01 -9.82892587E-02  8.09815873E+00
  38   38   38     K    19  --   1.26479190E+02  1.84614685E+01  1.47104625E+00  8.09810955E+00
  39   39   39     K    19  --   1.25863516E+02  1.73980492E+01  2.42826413E-01  8.09848734E+00
  40   40   40     K    19  --   1.26558404E+02  1.73974410E+01  6.67435607E-01  8.09778638E+00
  41   41   41     Rb   37  --   1.74295747E+02  3.94590813E+01 -1.20408381E+00  8.08561841E+00
  42   42   42     Rb   37  --   1.74183766E+02  3.46339197E+01 -1.78484984E-01  8.08603809E+00
  43   43   43     Rb   37  --   1.74564331E+02  3.47601448E+01 -9.93208778E-01  8.08579537E+00
  44   44   44     Rb   37  --   1.74885714E+02  3.92062459E+01  6.81429561E+00  8.08602070E+00
  45   45   45     Ag   47  --   1.73373190E+02  4.50445623E+01  2.12444154E-01  1.88998461E+01
  46   46   46     Ag   47  --   1.74478436E+02  4.54585569E+01 -3.49807093E+00  1.89030596E+01
  47   47   47     Ag   47  --   1.72865081E+02  4.50881828E+01  1.78571586E+00  1.88969020E+01
  48   48   48     Ag   47  --   1.72607722E+02  4.53225507E+01 -1.68685697E+00  1.88957490E+01
  49   49   49     Sn   50  --   1.25331821E+02  4.64783071E+01  3.70173180E+00  1.22444663E+01
  50   50   50     Sn   50  --   1.40801357E+02  4.65429632E+01 -1.36437221E+00  1.23062892E+01
  51   51   51     Sn   50  --   1.24862521E+02  4.92291267E+01 -1.01739801E+00  1.22435507E+01
  52   52   52     Sn   50  --   1.30065735E+02  4.86636533E+01  2.93540955E+00  1.22556729E+01
  53   53   53     Sn   50  --   1.40631544E+02  4.71055355E+01 -1.76919405E+00  1.23073564E+01
  54   54   54     Sn   50  --   1.29979791E+02  4.65898221E+01 -1.21689580E+00  1.22579371E+01
  55   55   55     Sn   50  --   1.24220317E+02  4.64671091E+01 -2.92924578E-01  1.22444516E+01
  56   56   56     Sn   50  --   1.40212472E+02  4.69750562E+01 -3.42474623E+00  1.23047498E+01
  57   57   57     Sn   50  --   1.23591932E+02  4.67365077E+01 -1.73903966E+00  1.22403193E+01
  58   58   58     Sn   50  --   1.28202862E+02  4.63525322E+01  4.92753938E-01  1.22535256E+01
  59   59   59     Sn   50  --   1.39881520E+02  4.68704681E+01 -1.07656512E+00  1.23031257E+01
  60   60   60     Sn   50  --   1.28069025E+02  4.64856054E+01 -1.39488094E+00  1.22507404E+01
------------------------------------------------------------------------------------------------
  Sum                            7.42925896E+03  1.31655341E+03  5.12589970E-12  5.68000008E+02
```

critic2 took 17.9 s, reading the grids included, with 16 threads (AMD EPYC).

The basins hold 568.000 of the cell's 568 valence electrons, and fill 1100.90 of its 1100.90 Å³. An atom's charge is the valence count that the calculation gives it, less the electrons N in its basin. Its radius is that of a sphere of the basin's volume.

| Site | Atoms | Fractional position | Valence | N | Charge (e) | Volume (Å³) | Radius (Å) |
| --- | --- | --- | --- | --- | --- | --- | --- |
| K1 | 1 | 0.302 0.090 0.711 | 9 | 8.098 | +0.902 | 18.70 | 1.65 |
| K2 | 1 | 0.801 0.089 0.695 | 9 | 8.098 | +0.902 | 18.74 | 1.65 |
| K3 | 1 | 0.596 0.283 0.991 | 9 | 8.098 | +0.902 | 18.65 | 1.65 |
| K4 | 1 | 0.096 0.281 0.007 | 9 | 8.098 | +0.902 | 18.75 | 1.65 |
| Rb1 | 1 | 0.599 0.295 0.494 | 9 | 8.086 | +0.914 | 25.83 | 1.83 |
| Rb2 | 1 | 0.797 0.076 0.188 | 9 | 8.086 | +0.914 | 25.81 | 1.83 |
| Rb3 | 1 | 0.298 0.075 0.208 | 9 | 8.086 | +0.914 | 25.87 | 1.83 |
| Rb4 | 1 | 0.100 0.296 0.515 | 9 | 8.086 | +0.914 | 25.92 | 1.84 |
| Ag1 | 1 | 0.005 0.683 0.814 | 19 | 18.900 | +0.100 | 25.69 | 1.83 |
| Ag2 | 1 | 0.506 0.689 0.888 | 19 | 18.903 | +0.097 | 25.85 | 1.83 |
| Ag3 | 1 | 0.503 0.683 0.385 | 19 | 18.897 | +0.103 | 25.62 | 1.83 |
| Ag4 | 1 | 0.010 0.688 0.318 | 19 | 18.896 | +0.104 | 25.58 | 1.83 |
| Sn1 | 1 | 0.505 0.928 0.900 | 14 | 12.245 | +1.755 | 18.57 | 1.64 |
| Sn2 | 1 | 0.177 0.689 0.629 | 14 | 12.306 | +1.694 | 20.86 | 1.71 |
| Sn3 | 1 | 0.384 0.443 0.278 | 14 | 12.244 | +1.756 | 18.50 | 1.64 |
| Sn4 | 1 | 0.999 0.927 0.899 | 14 | 12.256 | +1.744 | 19.27 | 1.66 |
| Sn5 | 1 | 0.677 0.690 0.573 | 14 | 12.307 | +1.693 | 20.84 | 1.71 |
| Sn6 | 1 | 0.879 0.444 0.279 | 14 | 12.258 | +1.742 | 19.26 | 1.66 |
| Sn7 | 1 | 0.004 0.928 0.422 | 14 | 12.245 | +1.755 | 18.41 | 1.64 |
| Sn8 | 1 | 0.676 0.682 0.072 | 14 | 12.305 | +1.695 | 20.78 | 1.71 |
| Sn9 | 1 | 0.884 0.444 0.802 | 14 | 12.240 | +1.760 | 18.31 | 1.64 |
| Sn10 | 1 | 0.498 0.928 0.425 | 14 | 12.254 | +1.746 | 19.00 | 1.66 |
| Sn11 | 1 | 0.175 0.682 0.129 | 14 | 12.303 | +1.697 | 20.73 | 1.70 |
| Sn12 | 1 | 0.378 0.444 0.803 | 14 | 12.251 | +1.749 | 18.98 | 1.65 |
| F1 | 1 | 0.262 0.844 0.580 | 7 | 7.784 | -0.784 | 16.98 | 1.59 |
| F2 | 1 | 0.776 0.987 0.943 | 7 | 7.807 | -0.807 | 15.33 | 1.54 |
| F3 | 1 | 0.029 0.066 0.826 | 7 | 7.771 | -0.771 | 15.98 | 1.56 |
| F4 | 1 | 0.331 0.316 0.365 | 7 | 7.788 | -0.788 | 16.50 | 1.58 |
| F5 | 1 | 0.938 0.707 0.559 | 7 | 7.824 | -0.824 | 16.02 | 1.56 |
| F6 | 1 | 0.176 0.529 0.000 | 7 | 7.782 | -0.782 | 16.92 | 1.59 |
| F7 | 1 | 0.060 0.060 0.570 | 7 | 7.774 | -0.774 | 16.16 | 1.57 |
| F8 | 1 | 0.127 0.398 0.237 | 7 | 7.810 | -0.810 | 15.64 | 1.55 |
| F9 | 1 | 0.368 0.306 0.134 | 7 | 7.768 | -0.768 | 16.13 | 1.57 |
| F10 | 1 | 0.178 0.565 0.479 | 7 | 7.780 | -0.780 | 17.04 | 1.60 |
| F11 | 1 | 0.271 0.971 0.881 | 7 | 7.809 | -0.809 | 15.52 | 1.55 |
| F12 | 1 | 0.559 0.063 0.822 | 7 | 7.773 | -0.773 | 16.07 | 1.57 |
| F13 | 1 | 0.878 0.316 0.364 | 7 | 7.782 | -0.782 | 16.84 | 1.59 |
| F14 | 1 | 0.740 0.841 0.706 | 7 | 7.782 | -0.782 | 16.78 | 1.59 |
| F15 | 1 | 0.431 0.678 0.646 | 7 | 7.823 | -0.823 | 16.26 | 1.57 |
| F16 | 1 | 0.530 0.068 0.567 | 7 | 7.769 | -0.769 | 15.93 | 1.56 |
| F17 | 1 | 0.623 0.383 0.292 | 7 | 7.809 | -0.809 | 15.62 | 1.55 |
| F18 | 1 | 0.836 0.308 0.133 | 7 | 7.774 | -0.774 | 15.96 | 1.56 |
| F19 | 1 | 0.757 0.811 0.218 | 7 | 7.780 | -0.780 | 17.32 | 1.61 |
| F20 | 1 | 0.276 0.990 0.411 | 7 | 7.809 | -0.809 | 15.58 | 1.55 |
| F21 | 1 | 0.564 0.051 0.334 | 7 | 7.786 | -0.786 | 16.76 | 1.59 |
| F22 | 1 | 0.868 0.308 0.879 | 7 | 7.771 | -0.771 | 16.14 | 1.57 |
| F23 | 1 | 0.434 0.688 0.148 | 7 | 7.822 | -0.822 | 16.09 | 1.57 |
| F24 | 1 | 0.696 0.561 0.653 | 7 | 7.784 | -0.784 | 17.51 | 1.61 |
| F25 | 1 | 0.521 0.061 0.048 | 7 | 7.779 | -0.779 | 16.30 | 1.57 |
| F26 | 1 | 0.628 0.402 0.823 | 7 | 7.811 | -0.811 | 15.62 | 1.55 |
| F27 | 1 | 0.831 0.313 0.653 | 7 | 7.782 | -0.782 | 16.28 | 1.57 |
| F28 | 1 | 0.661 0.530 0.127 | 7 | 7.785 | -0.785 | 16.95 | 1.59 |
| F29 | 1 | 0.771 0.971 0.465 | 7 | 7.809 | -0.809 | 15.64 | 1.55 |
| F30 | 1 | 0.020 0.062 0.342 | 7 | 7.784 | -0.784 | 16.51 | 1.58 |
| F31 | 1 | 0.337 0.306 0.879 | 7 | 7.774 | -0.774 | 15.92 | 1.56 |
| F32 | 1 | 0.243 0.809 0.044 | 7 | 7.784 | -0.784 | 17.34 | 1.61 |
| F33 | 1 | 0.928 0.669 0.051 | 7 | 7.822 | -0.822 | 16.07 | 1.57 |
| F34 | 1 | 0.063 0.052 0.050 | 7 | 7.780 | -0.780 | 16.61 | 1.58 |
| F35 | 1 | 0.124 0.384 0.759 | 7 | 7.808 | -0.808 | 15.40 | 1.54 |
| F36 | 1 | 0.378 0.317 0.654 | 7 | 7.779 | -0.779 | 16.65 | 1.58 |

For an error bar the charges were found again in r²SCAN with lighter settings: 500 eV, a 1×1×1 mesh, a grid of 100×144×150 points and no rVV10.

```
* Integrated atomic properties
# Integrable properties 1 to 4
# Id   cp   ncp   Name  Z   mult     Volume            Pop             Lap          electrons
  1    1    1      F    9   --   1.14797163E+02  9.77897015E+00 -4.32724743E-01  7.78351766E+00
  2    2    2      F    9   --   1.02938431E+02  9.67870346E+00  8.65312011E-01  7.80397224E+00
  3    3    3      F    9   --   1.07866217E+02  9.80136662E+00 -2.86745898E-01  7.77244410E+00
  4    4    4      F    9   --   1.11526295E+02  9.75534095E+00  1.96259513E+00  7.78788118E+00
  5    5    5      F    9   --   1.07621005E+02  9.91103633E+00 -4.94932024E-01  7.82470832E+00
  6    6    6      F    9   --   1.14372681E+02  9.75297227E+00  1.10508779E+00  7.78086417E+00
  7    7    7      F    9   --   1.08913580E+02  9.72279482E+00 -5.38711242E-01  7.77339696E+00
  8    8    8      F    9   --   1.05007978E+02  9.68481443E+00 -1.71099980E+00  7.80891513E+00
  9    9    9      F    9   --   1.08702312E+02  1.00719683E+01  4.12176072E-01  7.76828238E+00
  10   10   10     F    9   --   1.15099343E+02  9.75545671E+00  3.53638250E-01  7.77865758E+00
  11   11   11     F    9   --   1.04468081E+02  1.00448258E+01  1.73622314E+00  7.80791099E+00
  12   12   12     F    9   --   1.08443060E+02  1.00175915E+01  3.25579323E-01  7.77357538E+00
  13   13   13     F    9   --   1.13537811E+02  9.71215528E+00 -2.03365363E+00  7.78263095E+00
  14   14   14     F    9   --   1.13265372E+02  1.00808143E+01 -3.14173543E-01  7.78009776E+00
  15   15   15     F    9   --   1.09271522E+02  9.93127311E+00  6.88642923E-01  7.82374818E+00
  16   16   16     F    9   --   1.07371810E+02  9.95313078E+00 -6.28894405E-01  7.76928212E+00
  17   17   17     F    9   --   1.04885127E+02  9.82706033E+00  1.02641713E+00  7.80629751E+00
  18   18   18     F    9   --   1.07651601E+02  9.69437401E+00  1.76415221E+00  7.77356174E+00
  19   19   19     F    9   --   1.17105528E+02  9.70349735E+00 -1.46515213E+00  7.77882885E+00
  20   20   20     F    9   --   1.04590617E+02  9.67604943E+00  1.20906535E+00  7.80575862E+00
  21   21   21     F    9   --   1.13194058E+02  9.75240375E+00  1.24216806E+00  7.78672761E+00
  22   22   22     F    9   --   1.08941238E+02  9.78018973E+00  1.43256735E+00  7.77181243E+00
  23   23   23     F    9   --   1.08098348E+02  9.79588807E+00  1.53347824E+00  7.82324879E+00
  24   24   24     F    9   --   1.18585640E+02  9.75590148E+00 -5.84248593E-01  7.78294635E+00
  25   25   25     F    9   --   1.09757674E+02  9.83168878E+00  4.79599032E-01  7.77874045E+00
  26   26   26     F    9   --   1.05171900E+02  9.78811969E+00  6.00545453E-01  7.80983977E+00
  27   27   27     F    9   --   1.09646138E+02  1.03880899E+01  8.48765417E-01  7.78179785E+00
  28   28   28     F    9   --   1.14554138E+02  1.00350287E+01  7.30166477E-01  7.78409088E+00
  29   29   29     F    9   --   1.05030743E+02  9.94571486E+00  1.56770934E+00  7.80786696E+00
  30   30   30     F    9   --   1.11305192E+02  9.84912602E+00  6.59398323E-01  7.78418371E+00
  31   31   31     F    9   --   1.07484878E+02  9.78783428E+00 -6.14776409E-01  7.77493435E+00
  32   32   32     F    9   --   1.17448783E+02  9.67156889E+00  1.42306674E+00  7.78317473E+00
  33   33   33     F    9   --   1.07843018E+02  9.76019834E+00  8.21608203E-01  7.82316605E+00
  34   34   34     F    9   --   1.11769027E+02  9.65296067E+00  3.46097529E-01  7.77974482E+00
  35   35   35     F    9   --   1.03363594E+02  9.79316552E+00 -2.42962945E-01  7.80463616E+00
  36   36   36     F    9   --   1.12024438E+02  9.80869044E+00  2.89272345E-01  7.77807374E+00
  37   37   37     K    19  --   1.26408082E+02  1.79673931E+01  3.76795290E-01  8.09937522E+00
  38   38   38     K    19  --   1.26627308E+02  1.78072281E+01 -8.15805884E-01  8.09914414E+00
  39   39   39     K    19  --   1.26114646E+02  1.73557258E+01 -3.45410021E-01  8.09966112E+00
  40   40   40     K    19  --   1.26814893E+02  1.73027553E+01 -3.15067775E-01  8.09912118E+00
  41   41   41     Rb   37  --   1.74663533E+02  3.49284111E+01 -6.32162135E-01  8.08678452E+00
  42   42   42     Rb   37  --   1.74513304E+02  3.59838687E+01 -2.23051861E+00  8.08720843E+00
  43   43   43     Rb   37  --   1.74976793E+02  3.63065744E+01 -9.40303014E-01  8.08709678E+00
  44   44   44     Rb   37  --   1.75348603E+02  3.46283344E+01 -6.72182850E-01  8.08733271E+00
  45   45   45     Ag   47  --   1.73532925E+02  4.49060162E+01 -1.27612549E+00  1.89009862E+01
  46   46   46     Ag   47  --   1.74782915E+02  4.51702770E+01  7.69244896E-02  1.89053458E+01
  47   47   47     Ag   47  --   1.73062684E+02  4.48816007E+01 -6.56787966E-02  1.88988293E+01
  48   48   48     Ag   47  --   1.72876368E+02  4.57116778E+01 -2.91530554E-01  1.88978988E+01
  49   49   49     Sn   50  --   1.26069922E+02  4.61453568E+01 -2.92675005E+00  1.22521467E+01
  50   50   50     Sn   50  --   1.40011563E+02  4.58262427E+01  2.36318255E+00  1.22924879E+01
  51   51   51     Sn   50  --   1.25562411E+02  4.55195297E+01 -9.24867326E-01  1.22502923E+01
  52   52   52     Sn   50  --   1.30837258E+02  4.72996982E+01 -2.39490364E+00  1.22620984E+01
  53   53   53     Sn   50  --   1.39766930E+02  4.65072836E+01  2.53009555E+00  1.22936532E+01
  54   54   54     Sn   50  --   1.30502329E+02  5.59863711E+01  3.20546698E+00  1.22638939E+01
  55   55   55     Sn   50  --   1.24839845E+02  4.52993203E+01 -3.08187116E-01  1.22515244E+01
  56   56   56     Sn   50  --   1.39354441E+02  4.56668008E+01 -7.09878472E-01  1.22909392E+01
  57   57   57     Sn   50  --   1.24334131E+02  4.55533476E+01 -1.17205042E-01  1.22484594E+01
  58   58   58     Sn   50  --   1.28828244E+02  4.65450732E+01 -5.72476515E+00  1.22607404E+01
  59   59   59     Sn   50  --   1.39059323E+02  4.56211597E+01 -9.78444848E-01  1.22893202E+01
  60   60   60     Sn   50  --   1.28716174E+02  4.64730933E+01 -9.58034543E-01  1.22563537E+01
------------------------------------------------------------------------------------------------
  Sum                            7.42925896E+03  1.30934390E+03  1.76469950E-12  5.68000010E+02
```

critic2 took 7.8 s, reading the grids included, with 16 threads (AMD EPYC).

Then they were found with those settings in the hybrid HSE06.

```
       N       E                     dE             d eps       ncg     rms          rms(c)
DAV:   1    -0.338303289832E+03   -0.33830E+03   -0.11176E+01  1056   0.126E+01    0.622E+00
DAV:   2    -0.338454223595E+03   -0.15093E+00   -0.95009E-01  1216   0.619E+00    0.707E+00
DAV:   3    -0.338472628390E+03   -0.18405E-01   -0.12944E-01  1120   0.213E+00    0.611E+00
DAV:   4    -0.338478444062E+03   -0.58157E-02   -0.37241E-02   960   0.125E+00    0.548E+00
DAV:   5    -0.338481119013E+03   -0.26750E-02   -0.14136E-02   560   0.657E-01    0.452E+00
DAV:   6    -0.338482515951E+03   -0.13969E-02   -0.76496E-03   448   0.606E-01    0.385E+00
DAV:   7    -0.338483531553E+03   -0.10156E-02   -0.73893E-03   480   0.565E-01    0.305E+00
DAV:   8    -0.338484171741E+03   -0.64019E-03   -0.37359E-03   400   0.531E-01    0.251E+00
DAV:   9    -0.338484581125E+03   -0.40938E-03   -0.28772E-03   400   0.501E-01    0.199E+00
DAV:  10    -0.338484865630E+03   -0.28451E-03   -0.22254E-03   352   0.493E-01    0.161E+00
DAV:  11    -0.338485075880E+03   -0.21025E-03   -0.17882E-03   352   0.472E-01    0.127E+00
DAV:  12    -0.338485240594E+03   -0.16471E-03   -0.14610E-03   352   0.450E-01    0.102E+00
DAV:  13    -0.338485426176E+03   -0.18558E-03   -0.17456E-03   400   0.439E-01    0.793E-01
DAV:  14    -0.338485537410E+03   -0.11123E-03   -0.84894E-04   304   0.399E-01
   1 F= -.33848554E+03 E0= -.33848554E+03  d E =-.227450E-83
```

```
* Integrated atomic properties
# Integrable properties 1 to 4
# Id   cp   ncp   Name  Z   mult     Volume            Pop             Lap          electrons
  1    1    1      F    9   --   1.15306557E+02  9.78874714E+00 -4.23313277E-01  7.79346349E+00
  2    2    2      F    9   --   1.03160790E+02  9.68846162E+00  8.56682319E-01  7.81346493E+00
  3    3    3      F    9   --   1.07945838E+02  9.80734201E+00 -2.82687679E-01  7.77806081E+00
  4    4    4      F    9   --   1.11566746E+02  9.76162299E+00  1.91859997E+00  7.79385428E+00
  5    5    5      F    9   --   1.08082539E+02  9.92367129E+00 -4.66870110E-01  7.83753126E+00
  6    6    6      F    9   --   1.14907110E+02  9.76296702E+00  1.12745450E+00  7.79100517E+00
  7    7    7      F    9   --   1.09037074E+02  9.72903202E+00 -5.76349638E-01  7.77929461E+00
  8    8    8      F    9   --   1.05256458E+02  9.69480598E+00 -1.36652445E+00  7.81865246E+00
  9    9    9      F    9   --   1.08822760E+02  1.00781408E+01  4.49871872E-01  7.77422169E+00
  10   10   10     F    9   --   1.15616925E+02  9.76607242E+00  3.79874492E-01  7.78947670E+00
  11   11   11     F    9   --   1.04720840E+02  1.00545397E+01  1.72617762E+00  7.81751561E+00
  12   12   12     F    9   --   1.08551028E+02  1.00233488E+01  2.47549043E-01  7.77909770E+00
  13   13   13     F    9   --   1.13652720E+02  9.71852285E+00 -2.24809375E+00  7.78870920E+00
  14   14   14     F    9   --   1.13782636E+02  1.00908178E+01 -2.82776726E-01  7.79035245E+00
  15   15   15     F    9   --   1.09771494E+02  9.94382214E+00  7.05047037E-01  7.83650358E+00
  16   16   16     F    9   --   1.07446003E+02  9.95939618E+00 -5.71106659E-01  7.77523907E+00
  17   17   17     F    9   --   1.05106608E+02  9.83667689E+00  9.65983772E-01  7.81572738E+00
  18   18   18     F    9   --   1.07732975E+02  9.70063856E+00  1.71916717E+00  7.77945574E+00
  19   19   19     F    9   --   1.17645903E+02  9.71396406E+00 -2.10873583E+00  7.78948282E+00
  20   20   20     F    9   --   1.04816664E+02  9.68575590E+00  1.23665489E+00  7.81520126E+00
  21   21   21     F    9   --   1.13288664E+02  9.75870150E+00  1.23874087E+00  7.79276086E+00
  22   22   22     F    9   --   1.09048275E+02  9.78608577E+00  1.43060485E+00  7.77737239E+00
  23   23   23     F    9   --   1.08576621E+02  9.80844283E+00  1.61490535E+00  7.83593270E+00
  24   24   24     F    9   --   1.19118707E+02  9.76599729E+00 -5.69141232E-01  7.79326566E+00
  25   25   25     F    9   --   1.09830079E+02  9.83809009E+00  4.46583661E-01  7.78483720E+00
  26   26   26     F    9   --   1.05434685E+02  9.79794073E+00  7.03475050E-01  7.81946295E+00
  27   27   27     F    9   --   1.09689529E+02  1.03942473E+01  7.91324223E-01  7.78781731E+00
  28   28   28     F    9   --   1.15062000E+02  1.00447995E+01  7.14770161E-01  7.79410612E+00
  29   29   29     F    9   --   1.05286918E+02  9.95555234E+00  1.48618605E+00  7.81754936E+00
  30   30   30     F    9   --   1.11340636E+02  9.85538259E+00  6.54675150E-01  7.79013315E+00
  31   31   31     F    9   --   1.07548320E+02  9.79376634E+00 -6.13577205E-01  7.78051877E+00
  32   32   32     F    9   --   1.17959716E+02  9.68179969E+00  1.34573212E+00  7.79359471E+00
  33   33   33     F    9   --   1.08317824E+02  9.77275863E+00  1.00737552E+00  7.83584509E+00
  34   34   34     F    9   --   1.11899548E+02  9.65946641E+00  3.14753073E-01  7.78591838E+00
  35   35   35     F    9   --   1.03597474E+02  9.80284631E+00 -2.78700460E-01  7.81410562E+00
  36   36   36     F    9   --   1.12150267E+02  9.81517813E+00  2.88443186E-01  7.78428528E+00
  37   37   37     K    19  --   1.26361780E+02  1.79625610E+01  3.76220017E-01  8.09432783E+00
  38   38   38     K    19  --   1.26588552E+02  1.78024199E+01 -8.03868881E-01  8.09413058E+00
  39   39   39     K    19  --   1.26067744E+02  1.73508392E+01 -3.57155478E-01  8.09461362E+00
  40   40   40     K    19  --   1.26778594E+02  1.72979024E+01 -2.93676897E-01  8.09411204E+00
  41   41   41     Rb   37  --   1.74779298E+02  3.49233737E+01 -7.22760681E-01  8.08146027E+00
  42   42   42     Rb   37  --   1.74633299E+02  3.59787728E+01 -2.13911515E+00  8.08185964E+00
  43   43   43     Rb   37  --   1.75111467E+02  3.63015396E+01 -9.26167004E-01  8.08179212E+00
  44   44   44     Rb   37  --   1.75507552E+02  3.46232879E+01 -6.22837239E-01  8.08201802E+00
  45   45   45     Ag   47  --   1.73035288E+02  4.49001893E+01 -1.45482317E+00  1.88954171E+01
  46   46   46     Ag   47  --   1.74239160E+02  4.51638143E+01  9.91710470E-02  1.88991746E+01
  47   47   47     Ag   47  --   1.72538660E+02  4.48753391E+01 -2.50223512E-01  1.88928467E+01
  48   48   48     Ag   47  --   1.72381264E+02  4.57058232E+01  5.58866808E-01  1.88922189E+01
  49   49   49     Sn   50  --   1.25401913E+02  4.61243799E+01 -2.89031610E+00  1.22315720E+01
  50   50   50     Sn   50  --   1.39379553E+02  4.58064440E+01  2.30804269E+00  1.22733094E+01
  51   51   51     Sn   50  --   1.24876870E+02  4.54984523E+01 -1.00145685E+00  1.22296384E+01
  52   52   52     Sn   50  --   1.30221176E+02  4.72790172E+01 -2.38177074E+00  1.22418746E+01
  53   53   53     Sn   50  --   1.39130984E+02  4.64873703E+01  2.47817737E+00  1.22745690E+01
  54   54   54     Sn   50  --   1.29878910E+02  5.59656995E+01  3.04119499E+00  1.22434296E+01
  55   55   55     Sn   50  --   1.24159303E+02  4.52782606E+01 -2.88982513E-01  1.22308040E+01
  56   56   56     Sn   50  --   1.38755265E+02  4.56473768E+01 -6.38711923E-01  1.22721998E+01
  57   57   57     Sn   50  --   1.23635604E+02  4.55321717E+01 -1.31309052E-01  1.22277256E+01
  58   58   58     Sn   50  --   1.28190962E+02  4.65244740E+01 -5.62531326E+00  1.22404254E+01
  59   59   59     Sn   50  --   1.38448014E+02  4.56016061E+01 -9.18858335E-01  1.22703668E+01
  60   60   60     Sn   50  --   1.28078824E+02  4.64525439E+01 -9.97081057E-01  1.22363085E+01
------------------------------------------------------------------------------------------------
  Sum                            7.42925896E+03  1.30934306E+03 -8.86168916E-12  5.68000010E+02
```

The error bar is the root of the sum of the squares of the two changes in each element's mean. It covers the settings and the choice between these two functionals, and not the choice of how to divide space.

| Element | First run (e) | Lighter settings (e) | HSE06 (e) | ± |
| --- | --- | --- | --- | --- |
| Rb | +0.914 | +0.913 | +0.918 | 0.005 |
| K | +0.902 | +0.901 | +0.906 | 0.005 |
| Ag | +0.101 | +0.099 | +0.105 | 0.006 |
| Sn | +1.732 | +1.732 | +1.752 | 0.020 |
| F | -0.790 | -0.790 | -0.798 | 0.008 |

Hirshfeld's rule divides space otherwise. It shares the density at each point among the atoms in proportion to their free, neutral densities, and usually gives smaller charges. Here it was applied to the smooth valence density of the first run.

```
* Integrated atomic properties
# Integrable properties 1 to 4
# Id   cp   ncp   Name  Z   mult     Volume            Pop             Lap          electrons
  1    1    1      F    9   --   7.10949053E+01  9.17775978E+00 -2.04673581E+00  7.25614754E+00
  2    2    2      F    9   --   6.40305126E+01  9.32942801E+00 -2.35015117E+00  7.22394709E+00
  3    3    3      F    9   --   6.87774315E+01  9.18092251E+00 -2.07720317E+00  7.24569750E+00
  4    4    4      F    9   --   6.96334926E+01  9.24457376E+00 -2.09036505E+00  7.26381653E+00
  5    5    5      F    9   --   6.61796025E+01  9.17118664E+00 -2.24318283E+00  7.25470325E+00
  6    6    6      F    9   --   7.11373045E+01  9.30884648E+00 -2.04946433E+00  7.25645313E+00
  7    7    7      F    9   --   6.91390451E+01  9.23977568E+00 -2.07777921E+00  7.25250943E+00
  8    8    8      F    9   --   6.46366085E+01  9.17822612E+00 -2.31609401E+00  7.23188891E+00
  9    9    9      F    9   --   6.94145008E+01  9.23636667E+00 -2.06837280E+00  7.24742102E+00
  10   10   10     F    9   --   7.26585468E+01  9.21263995E+00 -1.99151280E+00  7.26318907E+00
  11   11   11     F    9   --   6.43127448E+01  9.14706243E+00 -2.32649578E+00  7.22858750E+00
  12   12   12     F    9   --   6.86331248E+01  9.37948145E+00 -2.09295156E+00  7.24749914E+00
  13   13   13     F    9   --   7.05349557E+01  9.20396902E+00 -2.07310841E+00  7.25883177E+00
  14   14   14     F    9   --   7.08517747E+01  9.27996926E+00 -2.05017359E+00  7.25656923E+00
  15   15   15     F    9   --   6.68351280E+01  9.23662880E+00 -2.23600745E+00  7.25551715E+00
  16   16   16     F    9   --   6.90687466E+01  9.25276345E+00 -2.07527192E+00  7.24860309E+00
  17   17   17     F    9   --   6.45628493E+01  9.20897054E+00 -2.33019384E+00  7.22739288E+00
  18   18   18     F    9   --   6.87092879E+01  9.28236742E+00 -2.08791770E+00  7.25179607E+00
  19   19   19     F    9   --   7.32774594E+01  9.26208793E+00 -1.99235982E+00  7.26481554E+00
  20   20   20     F    9   --   6.45415174E+01  9.28296294E+00 -2.33505553E+00  7.22700696E+00
  21   21   21     F    9   --   7.00594462E+01  9.25327597E+00 -2.08696294E+00  7.26319151E+00
  22   22   22     F    9   --   6.90974869E+01  9.27947738E+00 -2.07891221E+00  7.24532559E+00
  23   23   23     F    9   --   6.64588972E+01  9.22685270E+00 -2.24275807E+00  7.25413302E+00
  24   24   24     F    9   --   7.34210986E+01  9.19694713E+00 -1.98313930E+00  7.26507771E+00
  25   25   25     F    9   --   6.95381442E+01  9.20212370E+00 -2.08718840E+00  7.25654612E+00
  26   26   26     F    9   --   6.43966261E+01  9.24992593E+00 -2.33349151E+00  7.22941398E+00
  27   27   27     F    9   --   6.91827499E+01  9.21022034E+00 -2.09290200E+00  7.26016929E+00
  28   28   28     F    9   --   7.10518556E+01  9.25440737E+00 -2.04474746E+00  7.25696914E+00
  29   29   29     F    9   --   6.46581744E+01  9.16098176E+00 -2.31721857E+00  7.23055560E+00
  30   30   30     F    9   --   7.00053586E+01  9.21559513E+00 -2.08061749E+00  7.25989219E+00
  31   31   31     F    9   --   6.83162685E+01  9.18784610E+00 -2.08449870E+00  7.24863756E+00
  32   32   32     F    9   --   7.30764070E+01  9.43841495E+00 -1.99871366E+00  7.26503021E+00
  33   33   33     F    9   --   6.63567356E+01  9.21416796E+00 -2.24715896E+00  7.25338736E+00
  34   34   34     F    9   --   6.96450268E+01  9.20872272E+00 -2.08964742E+00  7.25813529E+00
  35   35   35     F    9   --   6.40542966E+01  9.22227578E+00 -2.34575230E+00  7.22361655E+00
  36   36   36     F    9   --   7.01294490E+01  9.19930546E+00 -2.08125648E+00  7.25605962E+00
  37   37   37     K    19  --   1.99159598E+02  1.85443070E+01  2.75240678E+00  8.72402567E+00
  38   38   38     K    19  --   1.99388461E+02  1.90925346E+01  2.74762462E+00  8.72399933E+00
  39   39   39     K    19  --   1.98830373E+02  1.80296817E+01  2.76004224E+00  8.72502921E+00
  40   40   40     K    19  --   1.99513726E+02  1.80276436E+01  2.74740006E+00  8.72280556E+00
  41   41   41     Rb   37  --   2.48810921E+02  4.00591340E+01  2.67526045E+00  8.68275469E+00
  42   42   42     Rb   37  --   2.48338237E+02  3.52335807E+01  2.67765369E+00  8.68290121E+00
  43   43   43     Rb   37  --   2.48517300E+02  3.53598064E+01  2.67124328E+00  8.68250278E+00
  44   44   44     Rb   37  --   2.48815249E+02  3.98048615E+01  2.67096011E+00  8.68182745E+00
  45   45   45     Ag   47  --   1.70104189E+02  4.49718228E+01 -5.54797526E-01  1.88204925E+01
  46   46   46     Ag   47  --   1.70475405E+02  4.53819186E+01 -5.62353147E-01  1.88198158E+01
  47   47   47     Ag   47  --   1.69995443E+02  4.50176131E+01 -5.50187873E-01  1.88197682E+01
  48   48   48     Ag   47  --   1.69550165E+02  4.52533060E+01 -5.41317014E-01  1.88199373E+01
  49   49   49     Sn   50  --   2.01794692E+02  4.77149029E+01  4.88563646E+00  1.34945233E+01
  50   50   50     Sn   50  --   2.15999379E+02  4.77604395E+01  4.67281036E+00  1.35345882E+01
  51   51   51     Sn   50  --   2.02350155E+02  5.04696128E+01  4.87715315E+00  1.34971694E+01
  52   52   52     Sn   50  --   2.04577522E+02  4.98877571E+01  4.82720846E+00  1.34931671E+01
  53   53   53     Sn   50  --   2.16385280E+02  4.83226112E+01  4.67791400E+00  1.35352277E+01
  54   54   54     Sn   50  --   2.05566651E+02  4.78150725E+01  4.81602897E+00  1.34962265E+01
  55   55   55     Sn   50  --   2.02138692E+02  4.77068687E+01  4.87878125E+00  1.34973157E+01
  56   56   56     Sn   50  --   2.16128872E+02  4.81954847E+01  4.69415238E+00  1.35360512E+01
  57   57   57     Sn   50  --   2.01506172E+02  4.79776527E+01  4.89393250E+00  1.34948983E+01
  58   58   58     Sn   50  --   2.03988287E+02  4.75833504E+01  4.84878143E+00  1.34974482E+01
  59   59   59     Sn   50  --   2.15702586E+02  4.80920201E+01  4.70295399E+00  1.35355574E+01
  60   60   60     Sn   50  --   2.04144049E+02  4.77149032E+01  4.83607368E+00  1.34934415E+01
------------------------------------------------------------------------------------------------
  Sum                            7.42925896E+03  1.31655341E+03  1.69666059E-10  5.68000008E+02
```

critic2 took 40.9 s, reading the grids included, with 16 threads (AMD EPYC).

| Element | Valence | Mean N | Hirshfeld charge (e) | Bader charge (e) |
| --- | --- | --- | --- | --- |
| Rb | 9 | 8.683 | +0.317 | +0.914 |
| K | 9 | 8.724 | +0.276 | +0.902 |
| Ag | 19 | 18.820 | +0.180 | +0.101 |
| Sn | 14 | 13.509 | +0.491 | +1.732 |
| F | 7 | 7.250 | -0.250 | -0.790 |

The nominal charges are oxidation states that were assumed with the composition, and not calculated, so they need not be this structure's. Against them the mean Bader charges are Rb +0.91 for +1 (91%), K +0.90 for +1 (90%), Ag +0.10 for +1 (10%), Sn +1.73 for +2 (87%) and F -0.79 for -1 (79%).

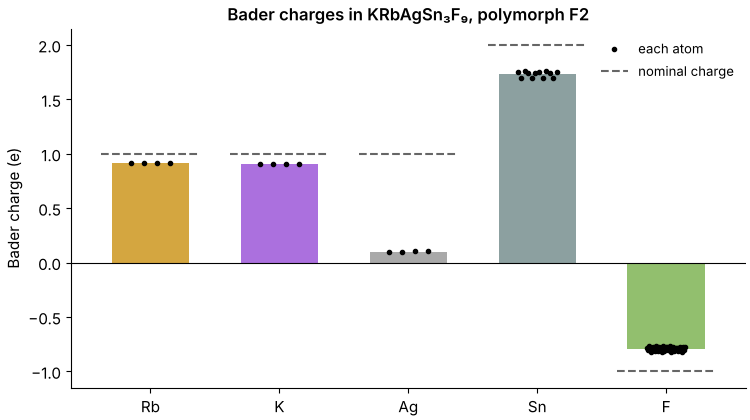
Ordering F2-1 (P1). The Bader charge of each atom (dots) and each element's mean (bars), with the assumed nominal charges (dashed).

Neighbours are pairs with no third atom in the sphere that they span, and within 1.2 times either atom's nearest distance, with each distance scaled by the two covalent radii. A contact with under a fifth of the density of the densest one between the same elements is left out, as is one whose line dips twice. Along each pair's straight line the density of all electrons was interpolated, and its least value found. That lies close to the bond critical point of an unbent bond. It is low where closed shells touch, and higher where electrons are shared. Its place divides the distance into two radii.

| Pair | Distance (Å) | In the cell | Least density (e/Å³) | First radius (Å) | Second radius (Å) |
| --- | --- | --- | --- | --- | --- |
| Sn3–F9 | 1.993 | 1 | 0.704 | 1.04 | 0.96 |
| Sn4–F3 | 1.993 | 1 | 0.704 | 1.04 | 0.96 |
| Sn10–F16 | 1.993 | 1 | 0.704 | 1.04 | 0.96 |
| Sn9–F22 | 1.994 | 1 | 0.702 | 1.04 | 0.96 |
| Sn1–F12 | 1.999 | 1 | 0.693 | 1.04 | 0.96 |
| Sn5–F24 | 1.999 | 1 | 0.696 | 1.04 | 0.96 |
| Sn6–F18 | 1.999 | 1 | 0.692 | 1.04 | 0.96 |
| Sn8–F19 | 1.999 | 1 | 0.695 | 1.04 | 0.96 |
| Sn12–F31 | 1.999 | 1 | 0.693 | 1.04 | 0.96 |
| Sn2–F10 | 2.000 | 1 | 0.695 | 1.04 | 0.96 |
| Sn11–F32 | 2.000 | 1 | 0.695 | 1.04 | 0.96 |
| Sn8–F28 | 2.001 | 1 | 0.690 | 1.04 | 0.96 |
| Sn1–F25 | 2.002 | 1 | 0.687 | 1.04 | 0.96 |
| Sn2–F1 | 2.002 | 1 | 0.688 | 1.04 | 0.96 |
| Sn5–F14 | 2.002 | 1 | 0.688 | 1.04 | 0.96 |
| Sn6–F13 | 2.002 | 1 | 0.687 | 1.04 | 0.96 |
| Sn7–F7 | 2.002 | 1 | 0.688 | 1.04 | 0.96 |
| Sn11–F6 | 2.002 | 1 | 0.689 | 1.04 | 0.96 |
| Sn7–F30 | 2.003 | 1 | 0.685 | 1.04 | 0.96 |
| Sn12–F36 | 2.003 | 1 | 0.686 | 1.04 | 0.96 |
| Sn4–F34 | 2.006 | 1 | 0.680 | 1.04 | 0.96 |
| Sn9–F27 | 2.008 | 1 | 0.676 | 1.04 | 0.96 |
| Sn3–F4 | 2.009 | 1 | 0.675 | 1.04 | 0.96 |
| Sn10–F21 | 2.009 | 1 | 0.675 | 1.04 | 0.96 |
| Sn10–F20 | 2.129 | 1 | 0.498 | 1.11 | 1.02 |
| Sn12–F35 | 2.132 | 1 | 0.495 | 1.11 | 1.02 |
| Sn7–F29 | 2.133 | 1 | 0.492 | 1.11 | 1.02 |
| Sn4–F2 | 2.134 | 1 | 0.491 | 1.11 | 1.02 |
| Sn9–F26 | 2.139 | 1 | 0.486 | 1.11 | 1.03 |
| Sn1–F11 | 2.140 | 1 | 0.484 | 1.11 | 1.03 |
| Sn6–F17 | 2.142 | 1 | 0.484 | 1.11 | 1.03 |
| Sn3–F8 | 2.146 | 1 | 0.477 | 1.12 | 1.03 |
| Sn8–F33 | 2.166 | 1 | 0.458 | 1.13 | 1.04 |
| Sn11–F23 | 2.166 | 1 | 0.457 | 1.13 | 1.04 |
| Sn2–F15 | 2.170 | 1 | 0.453 | 1.13 | 1.04 |
| Sn5–F5 | 2.172 | 1 | 0.451 | 1.13 | 1.04 |
| Sn8–F23 | 2.246 | 1 | 0.378 | 1.17 | 1.08 |
| Sn11–F33 | 2.246 | 1 | 0.377 | 1.17 | 1.08 |
| Sn5–F15 | 2.251 | 1 | 0.374 | 1.17 | 1.08 |
| Sn3–F17 | 2.253 | 1 | 0.368 | 1.15 | 1.10 |
| Sn1–F2 | 2.254 | 1 | 0.367 | 1.17 | 1.08 |
| Sn2–F5 | 2.254 | 1 | 0.371 | 1.17 | 1.08 |
| Sn9–F35 | 2.255 | 1 | 0.367 | 1.15 | 1.10 |
| Sn4–F11 | 2.263 | 1 | 0.359 | 1.18 | 1.09 |
| Sn6–F8 | 2.264 | 1 | 0.359 | 1.18 | 1.09 |
| Sn12–F26 | 2.267 | 1 | 0.356 | 1.18 | 1.09 |
| Sn7–F20 | 2.269 | 1 | 0.355 | 1.18 | 1.09 |
| Sn10–F29 | 2.276 | 1 | 0.348 | 1.18 | 1.09 |
| Ag2–Sn1 | 2.647 | 1 | 0.397 | 1.30 | 1.35 |
| Ag1–Sn9 | 2.648 | 1 | 0.396 | 1.30 | 1.35 |
| Ag3–Sn3 | 2.651 | 1 | 0.395 | 1.30 | 1.35 |
| Ag4–Sn7 | 2.653 | 1 | 0.392 | 1.30 | 1.35 |
| Ag1–Sn4 | 2.655 | 1 | 0.390 | 1.30 | 1.35 |
| Ag2–Sn12 | 2.655 | 1 | 0.390 | 1.30 | 1.35 |
| Ag3–Sn10 | 2.658 | 1 | 0.389 | 1.30 | 1.36 |
| Ag4–Sn6 | 2.661 | 1 | 0.386 | 1.30 | 1.36 |
| Ag4–Sn11 | 2.715 | 1 | 0.350 | 1.33 | 1.38 |
| Ag1–Sn2 | 2.718 | 1 | 0.348 | 1.33 | 1.39 |
| Ag2–Sn8 | 2.720 | 1 | 0.347 | 1.33 | 1.39 |
| Ag3–Sn5 | 2.723 | 1 | 0.345 | 1.33 | 1.39 |
| K2–F12 | 2.584 | 1 | 0.131 | 1.34 | 1.24 |
| K1–F7 | 2.587 | 1 | 0.130 | 1.35 | 1.24 |
| K3–F18 | 2.594 | 1 | 0.128 | 1.35 | 1.25 |
| K4–F22 | 2.597 | 1 | 0.127 | 1.35 | 1.25 |
| K4–F31 | 2.598 | 1 | 0.127 | 1.35 | 1.25 |
| K2–F3 | 2.600 | 1 | 0.127 | 1.35 | 1.25 |
| K3–F9 | 2.608 | 1 | 0.123 | 1.36 | 1.25 |
| K1–F16 | 2.616 | 1 | 0.121 | 1.36 | 1.26 |
| K1–F12 | 2.675 | 1 | 0.107 | 1.39 | 1.28 |
| K2–F27 | 2.676 | 1 | 0.108 | 1.39 | 1.28 |
| K3–F31 | 2.676 | 1 | 0.107 | 1.39 | 1.28 |
| K2–F7 | 2.688 | 1 | 0.104 | 1.40 | 1.29 |
| K3–F22 | 2.688 | 1 | 0.104 | 1.40 | 1.29 |
| K1–F31 | 2.694 | 1 | 0.103 | 1.40 | 1.29 |
| K4–F18 | 2.695 | 1 | 0.102 | 1.40 | 1.29 |
| K4–F9 | 2.700 | 1 | 0.101 | 1.40 | 1.30 |
| K1–F3 | 2.703 | 1 | 0.100 | 1.41 | 1.30 |
| K2–F16 | 2.709 | 1 | 0.098 | 1.41 | 1.30 |
| K4–F34 | 2.724 | 1 | 0.096 | 1.42 | 1.31 |
| K3–F12 | 2.730 | 1 | 0.095 | 1.42 | 1.31 |
| K3–F25 | 2.735 | 1 | 0.093 | 1.42 | 1.31 |
| K1–F1 | 2.748 | 1 | 0.088 | 1.43 | 1.32 |
| K4–F6 | 2.760 | 1 | 0.086 | 1.44 | 1.32 |
| K2–F14 | 2.763 | 1 | 0.085 | 1.44 | 1.33 |
| K3–F28 | 2.764 | 1 | 0.085 | 1.44 | 1.33 |
| K4–F3 | 2.769 | 1 | 0.086 | 1.44 | 1.33 |
| K3–F26 | 2.770 | 1 | 0.086 | 1.44 | 1.33 |
| K1–F11 | 2.783 | 1 | 0.083 | 1.45 | 1.34 |
| K4–F8 | 2.783 | 1 | 0.084 | 1.45 | 1.34 |
| K1–F36 | 2.785 | 1 | 0.083 | 1.45 | 1.34 |
| K2–F29 | 2.788 | 1 | 0.082 | 1.45 | 1.34 |
| K2–F22 | 2.812 | 1 | 0.078 | 1.46 | 1.35 |
| Rb2–F21 | 2.703 | 1 | 0.132 | 1.46 | 1.24 |
| Rb3–F34 | 2.703 | 1 | 0.132 | 1.46 | 1.24 |
| Rb1–F27 | 2.713 | 1 | 0.129 | 1.47 | 1.25 |
| Rb4–F4 | 2.714 | 1 | 0.129 | 1.47 | 1.25 |
| Rb1–F36 | 2.716 | 1 | 0.127 | 1.47 | 1.25 |
| Rb3–F25 | 2.722 | 1 | 0.126 | 1.47 | 1.25 |
| Rb4–F13 | 2.726 | 1 | 0.124 | 1.47 | 1.25 |
| Rb2–F30 | 2.729 | 1 | 0.124 | 1.47 | 1.26 |
| Rb3–F4 | 2.821 | 1 | 0.103 | 1.52 | 1.30 |
| Rb2–F34 | 2.823 | 1 | 0.103 | 1.52 | 1.30 |
| Rb3–F21 | 2.832 | 1 | 0.101 | 1.53 | 1.30 |
| Rb2–F18 | 2.833 | 1 | 0.100 | 1.53 | 1.30 |
| Rb4–F27 | 2.837 | 1 | 0.100 | 1.53 | 1.31 |
| Rb4–F36 | 2.838 | 1 | 0.099 | 1.53 | 1.31 |
| Rb1–F4 | 2.843 | 1 | 0.099 | 1.54 | 1.31 |
| Rb1–F13 | 2.849 | 1 | 0.097 | 1.54 | 1.31 |
| Rb2–F25 | 2.850 | 1 | 0.097 | 1.54 | 1.31 |
| Rb4–F30 | 2.860 | 1 | 0.094 | 1.54 | 1.32 |
| Rb1–F21 | 2.862 | 1 | 0.094 | 1.55 | 1.32 |
| Rb3–F30 | 2.873 | 1 | 0.092 | 1.55 | 1.32 |
| Rb4–F7 | 2.874 | 1 | 0.092 | 1.55 | 1.32 |
| Rb1–F16 | 2.894 | 1 | 0.087 | 1.56 | 1.33 |
| Rb4–F35 | 2.913 | 1 | 0.084 | 1.57 | 1.34 |
| Rb2–F13 | 2.921 | 1 | 0.082 | 1.58 | 1.34 |
| Rb2–F2 | 2.926 | 1 | 0.082 | 1.58 | 1.35 |
| Rb1–F17 | 2.934 | 1 | 0.081 | 1.58 | 1.35 |
| Rb3–F20 | 2.934 | 1 | 0.081 | 1.58 | 1.35 |
| Rb3–F9 | 2.936 | 1 | 0.079 | 1.59 | 1.35 |
| Rb1–F24 | 3.043 | 1 | 0.063 | 1.64 | 1.40 |
| Rb2–F19 | 3.055 | 1 | 0.061 | 1.65 | 1.41 |
| Rb3–F32 | 3.055 | 1 | 0.061 | 1.65 | 1.41 |
| Rb4–F10 | 3.119 | 1 | 0.054 | 1.68 | 1.43 |

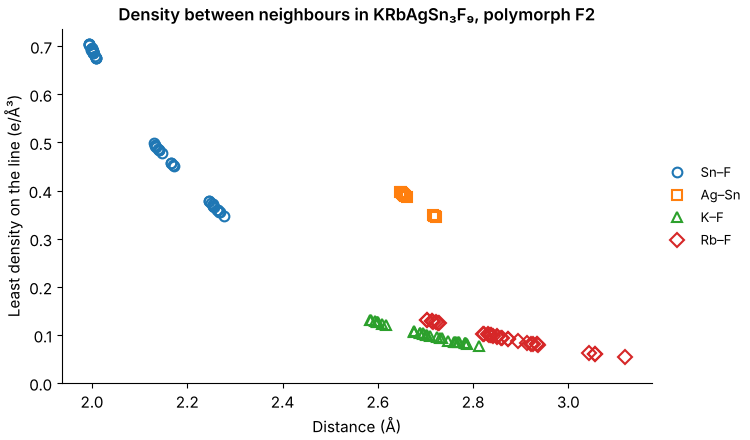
Ordering F2-1 (P1). The least electron density on the straight line between each pair of neighbours, against their distance.

This is the density in e/Å³ along the densest contact of each pair of elements, against the share of the way from the first atom to the second.

| Share | Sn–F, 1.99 Å | Ag–Sn, 2.65 Å | K–F, 2.58 Å | Rb–F, 2.70 Å |
| --- | --- | --- | --- | --- |
| 0.15 | 34.5 | 17.1 | 5.23 | 12.3 |
| 0.20 | 22.5 | 9.57 | 3.66 | 3.77 |
| 0.25 | 12.7 | 4.28 | 2.38 | 2.2 |
| 0.30 | 6.19 | 1.88 | 1.33 | 1.35 |
| 0.35 | 2.94 | 0.915 | 0.7 | 0.775 |
| 0.40 | 1.49 | 0.544 | 0.362 | 0.427 |
| 0.45 | 0.902 | 0.417 | 0.199 | 0.239 |
| 0.50 | 0.713 | 0.399 | 0.136 | 0.151 |
| 0.55 | 0.745 | 0.446 | 0.141 | 0.133 |
| 0.60 | 0.96 | 0.568 | 0.213 | 0.178 |
| 0.65 | 1.41 | 0.849 | 0.382 | 0.311 |
| 0.70 | 2.21 | 1.6 | 0.753 | 0.616 |
| 0.75 | 3.6 | 3.82 | 1.55 | 1.31 |
| 0.80 | 5.86 | 10.1 | 3.21 | 2.79 |
| 0.85 | 9.09 | 22.7 | 6.46 | 5.86 |

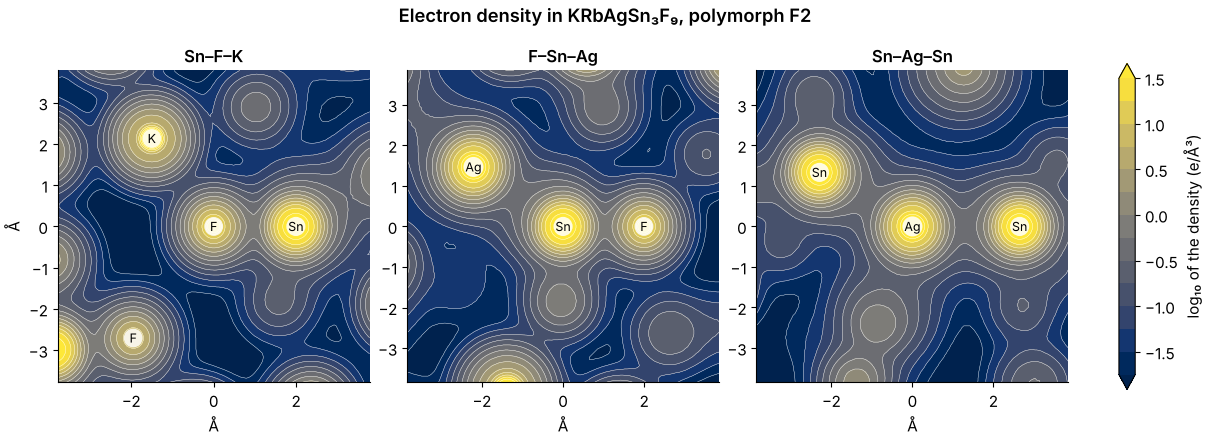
Ordering F2-1 (P1). The density of all electrons in planes through Sn–F–K, F–Sn–Ag and Sn–Ag–Sn, with contours a quarter of a decade apart. Atoms within 0.35 Å of a plane are labelled.

The electron localisation function, ELF, is near 1 where electrons pair, 0.5 in a uniform gas, and near 0 between closed shells. It was found from the smooth valence orbitals on a grid of 50×70×80 points, so it is only qualitative near a nucleus, and means nothing inside the cores. These are its values along the same lines.

| Share | Sn–F | Ag–Sn | K–F | Rb–F |
| --- | --- | --- | --- | --- |
| 0.25 | 0.03 | 0.56 | 0.87 | 0.89 |
| 0.30 | 0.08 | 0.42 | 0.86 | 0.89 |
| 0.35 | 0.15 | 0.26 | 0.78 | 0.85 |
| 0.40 | 0.20 | 0.19 | 0.50 | 0.69 |
| 0.45 | 0.21 | 0.24 | 0.15 | 0.33 |
| 0.50 | 0.23 | 0.38 | 0.03 | 0.07 |
| 0.55 | 0.33 | 0.48 | 0.04 | 0.03 |
| 0.60 | 0.54 | 0.50 | 0.21 | 0.12 |
| 0.65 | 0.73 | 0.47 | 0.56 | 0.43 |
| 0.70 | 0.80 | 0.38 | 0.77 | 0.71 |
| 0.75 | 0.80 | 0.22 | 0.84 | 0.82 |

| Pair | Mean ELF where the density is least |
| --- | --- |
| Sn–F | 0.20 |
| Ag–Sn | 0.34 |
| K–F | 0.02 |
| Rb–F | 0.03 |

Its maxima above 0.6 that lie over 0.45 Å from every nucleus mark bonding pairs, lone pairs, or the closed outer shell of an anion or a cation. One this close to a heavy atom can lie inside its core. In a void with almost no density the function is unreliable. Those over 0.5 Å beyond the nearest atom's covalent radius aren't listed. This is the highest beside each site.

| Nearest site | ELF | Fractional position | Distance (Å) | Next nearest | Its distance (Å) |
| --- | --- | --- | --- | --- | --- |
| Rb3 | 0.90 | 0.300 0.086 0.150 | 0.76 | F34 | 2.25 |
| Rb4 | 0.90 | 0.100 0.286 0.450 | 0.79 | F4 | 2.22 |
| Rb2 | 0.90 | 0.800 0.086 0.250 | 0.75 | F21 | 2.26 |
| Rb1 | 0.90 | 0.600 0.286 0.550 | 0.73 | F27 | 2.24 |
| K4 | 0.88 | 0.020 0.243 0.000 | 0.68 | F22 | 2.32 |
| K3 | 0.88 | 0.520 0.243 0.975 | 0.70 | F31 | 2.28 |
| K1 | 0.88 | 0.380 0.129 0.725 | 0.71 | F12 | 2.27 |
| K2 | 0.88 | 0.800 0.086 0.750 | 0.69 | F12 | 2.20 |
| F13 | 0.85 | 0.940 0.314 0.375 | 0.55 | Sn6 | 2.25 |
| F7 | 0.85 | 0.120 0.057 0.588 | 0.56 | K1 | 2.07 |
| F29 | 0.85 | 0.780 0.014 0.500 | 0.54 | K2 | 2.33 |
| F18 | 0.85 | 0.780 0.314 0.112 | 0.56 | K3 | 2.07 |
| F21 | 0.85 | 0.620 0.043 0.312 | 0.55 | Rb2 | 2.20 |
| F8 | 0.85 | 0.120 0.357 0.200 | 0.55 | K4 | 2.31 |
| F36 | 0.85 | 0.440 0.314 0.638 | 0.56 | Rb1 | 2.22 |
| F20 | 0.85 | 0.300 0.043 0.425 | 0.57 | Sn10 | 2.29 |
| F34 | 0.85 | 0.120 0.043 0.062 | 0.54 | Sn4 | 2.21 |
| F22 | 0.85 | 0.920 0.300 0.900 | 0.54 | K4 | 2.06 |
| F2 | 0.85 | 0.780 0.014 0.988 | 0.55 | Sn4 | 2.38 |
| F31 | 0.85 | 0.280 0.300 0.900 | 0.55 | K4 | 2.06 |
| F3 | 0.85 | 0.980 0.071 0.800 | 0.54 | K2 | 2.06 |
| F35 | 0.85 | 0.120 0.343 0.725 | 0.53 | Sn12 | 2.31 |
| F24 | 0.85 | 0.640 0.557 0.675 | 0.55 | Sn5 | 2.19 |
| F17 | 0.85 | 0.620 0.357 0.325 | 0.56 | Sn6 | 2.34 |
| F26 | 0.85 | 0.620 0.371 0.850 | 0.54 | K3 | 2.24 |
| F30 | 0.85 | 0.960 0.071 0.338 | 0.54 | Sn7 | 2.24 |
| F11 | 0.85 | 0.280 0.000 0.850 | 0.56 | K1 | 2.23 |
| F25 | 0.85 | 0.460 0.057 0.062 | 0.54 | Sn1 | 2.21 |
| F32 | 0.85 | 0.200 0.843 0.050 | 0.56 | Sn11 | 2.26 |
| F9 | 0.85 | 0.420 0.286 0.125 | 0.53 | K3 | 2.22 |
| F12 | 0.85 | 0.620 0.071 0.812 | 0.52 | K2 | 2.12 |
| F28 | 0.85 | 0.600 0.514 0.138 | 0.54 | Sn8 | 2.24 |
| F6 | 0.85 | 0.120 0.514 0.975 | 0.53 | Sn11 | 2.25 |
| F15 | 0.85 | 0.440 0.671 0.688 | 0.55 | Sn2 | 2.38 |
| F1 | 0.85 | 0.220 0.871 0.575 | 0.53 | Sn2 | 2.29 |
| F16 | 0.85 | 0.480 0.086 0.588 | 0.53 | K1 | 2.14 |
| F19 | 0.85 | 0.700 0.814 0.238 | 0.54 | Sn8 | 2.16 |
| F4 | 0.85 | 0.280 0.329 0.388 | 0.53 | Sn3 | 2.19 |
| F33 | 0.85 | 0.940 0.686 0.012 | 0.56 | Sn8 | 2.33 |
| F10 | 0.85 | 0.120 0.557 0.450 | 0.58 | Sn2 | 2.30 |
| F14 | 0.85 | 0.800 0.871 0.700 | 0.57 | Sn5 | 2.26 |
| F5 | 0.85 | 0.940 0.700 0.512 | 0.56 | Sn5 | 2.32 |
| F27 | 0.85 | 0.780 0.329 0.638 | 0.55 | Sn9 | 2.17 |
| F23 | 0.85 | 0.440 0.657 0.175 | 0.55 | Sn8 | 2.37 |
| Sn6 | 0.72 | 0.860 0.557 0.375 | 1.52 | Ag4 | 2.03 |
| Sn5 | 0.71 | 0.640 0.586 0.462 | 1.52 | Ag3 | 2.12 |
| Sn8 | 0.71 | 0.720 0.786 0.012 | 1.53 | Ag2 | 2.26 |
| Sn2 | 0.70 | 0.140 0.586 0.688 | 1.51 | Ag1 | 2.12 |
| Sn4 | 0.70 | 0.940 0.814 0.938 | 1.47 | Ag1 | 1.97 |
| Sn11 | 0.70 | 0.200 0.771 0.238 | 1.43 | Ag4 | 2.08 |
| Sn10 | 0.69 | 0.420 0.814 0.338 | 1.46 | Ag3 | 1.97 |
| Sn12 | 0.69 | 0.360 0.557 0.775 | 1.44 | Ag2 | 1.95 |
| Sn1 | 0.68 | 0.440 0.814 0.812 | 1.44 | Ag2 | 2.05 |
| Sn3 | 0.68 | 0.380 0.557 0.250 | 1.42 | Ag3 | 2.00 |
| Sn9 | 0.67 | 0.880 0.557 0.888 | 1.42 | Ag1 | 2.02 |
| Sn7 | 0.65 | 0.920 0.814 0.438 | 1.40 | Ag4 | 2.01 |
| Ag2 | 0.62 | 0.540 0.700 0.925 | 0.52 | Sn8 | 2.22 |
| Ag3 | 0.62 | 0.540 0.671 0.412 | 0.52 | Sn5 | 2.24 |
| Ag1 | 0.62 | 0.040 0.686 0.850 | 0.53 | Sn9 | 2.68 |
| Ag4 | 0.62 | 0.980 0.643 0.300 | 0.51 | Sn6 | 2.17 |

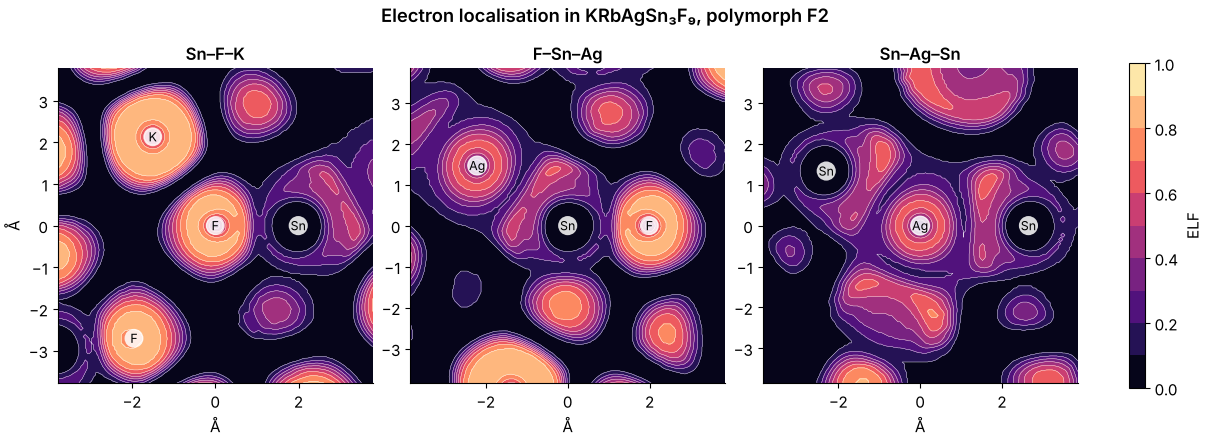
Ordering F2-1 (P1). The electron localisation function of the valence electrons in planes through Sn–F–K, F–Sn–Ag and Sn–Ag–Sn. Atoms within 0.35 Å of a plane are labelled, and values inside their cores mean nothing. Any specks or ragged edges where the density is low are numerical noise.

VASP averages an electron's electrostatic energy in the smooth density over a small sphere round each nucleus. Between atoms of one element, a lower energy tends to bind the core electrons more tightly. It isn't a core level, which also feels exchange and correlation, and the true shape of the atom's own shells inside its sphere. So calculated core levels can split by more or less. These are VASP's values in eV, with the atoms in order of atomic number.

```
 average (electrostatic) potential at core
       1-120.1319       2-120.2668       3-120.1147       4-120.1275       5-120.1808
       6-120.1199       7-120.1427       8-120.1945       9-120.1182      10-120.0869
      11-120.2096      12-120.1753      13-120.1320      14-120.1117      15-120.1808
      16-120.0985      17-120.2602      18-120.1659      19-120.0610      20-120.2624
      21-120.1581      22-120.1057      23-120.1886      24-120.0622      25-120.0944
      26-120.2055      27-120.1199      28-120.0935      29-120.2185      30-120.0916
      31-120.1663      32-120.0681      33-120.1930      34-120.1975      35-120.2734
      36-120.1200      37 -82.6874      38 -82.6925      39 -82.6749      40 -82.7164
      41 -57.7215      42 -57.7228      43 -57.7382      44 -57.7361      45 -97.2654
      46 -97.2710      47 -97.2542      48 -97.2519      49 -83.8817      50 -83.8836
      51 -83.8691      52 -83.9191      53 -83.8642      54 -83.9081      55 -83.8618
      56 -83.8574      57 -83.8559      58 -83.8956      59 -83.8675      60 -83.9020
```

| Site | Energy at the core (eV) | Below the element's mean (eV) | Madelung potential of the Bader charges (V) | Of the nominal charges (V) |
| --- | --- | --- | --- | --- |
| K1 | -82.687 | -0.01 | -12.11 | -16.47 |
| K2 | -82.692 | 0.00 | -12.07 | -16.42 |
| K3 | -82.675 | -0.02 | -12.11 | -16.48 |
| K4 | -82.716 | +0.02 | -12.06 | -16.42 |
| Rb1 | -57.721 | -0.01 | -10.65 | -14.19 |
| Rb2 | -57.723 | -0.01 | -10.63 | -14.19 |
| Rb3 | -57.738 | +0.01 | -10.58 | -14.11 |
| Rb4 | -57.736 | +0.01 | -10.60 | -14.14 |
| Ag1 | -97.265 | 0.00 | +4.75 | +2.65 |
| Ag2 | -97.271 | +0.01 | +4.78 | +2.67 |
| Ag3 | -97.254 | -0.01 | +4.77 | +2.76 |
| Ag4 | -97.252 | -0.01 | +4.78 | +2.77 |
| Sn1 | -83.882 | 0.00 | -16.17 | -18.35 |
| Sn2 | -83.884 | 0.00 | -13.09 | -12.98 |
| Sn3 | -83.869 | -0.01 | -16.05 | -18.12 |
| Sn4 | -83.919 | +0.04 | -15.97 | -18.18 |
| Sn5 | -83.864 | -0.02 | -13.10 | -13.02 |
| Sn6 | -83.908 | +0.03 | -15.82 | -17.94 |
| Sn7 | -83.862 | -0.02 | -16.03 | -18.09 |
| Sn8 | -83.857 | -0.02 | -13.12 | -13.06 |
| Sn9 | -83.856 | -0.02 | -16.21 | -18.39 |
| Sn10 | -83.896 | +0.02 | -15.88 | -17.97 |
| Sn11 | -83.868 | -0.01 | -13.09 | -12.99 |
| Sn12 | -83.902 | +0.02 | -16.02 | -18.21 |
| F1 | -120.132 | -0.02 | +8.86 | +12.02 |
| F2 | -120.267 | +0.11 | +7.55 | +8.11 |
| F3 | -120.115 | -0.04 | +5.07 | +4.26 |
| F4 | -120.127 | -0.03 | +6.12 | +5.78 |
| F5 | -120.181 | +0.03 | +11.16 | +15.92 |
| F6 | -120.120 | -0.03 | +8.83 | +11.92 |
| F7 | -120.143 | -0.01 | +5.45 | +4.81 |
| F8 | -120.195 | +0.04 | +7.83 | +8.73 |
| F9 | -120.118 | -0.03 | +5.18 | +4.46 |
| F10 | -120.087 | -0.07 | +9.41 | +13.65 |
| F11 | -120.210 | +0.06 | +7.68 | +8.49 |
| F12 | -120.175 | +0.02 | +5.24 | +4.41 |
| F13 | -120.132 | -0.02 | +5.87 | +5.52 |
| F14 | -120.112 | -0.04 | +8.80 | +11.98 |
| F15 | -120.181 | +0.03 | +11.16 | +15.93 |
| F16 | -120.099 | -0.05 | +5.18 | +4.50 |
| F17 | -120.260 | +0.11 | +7.73 | +8.41 |
| F18 | -120.166 | +0.01 | +5.47 | +4.86 |
| F19 | -120.061 | -0.09 | +9.39 | +13.43 |
| F20 | -120.262 | +0.11 | +7.73 | +8.41 |
| F21 | -120.158 | +0.01 | +6.14 | +5.84 |
| F22 | -120.106 | -0.05 | +5.05 | +4.17 |
| F23 | -120.189 | +0.04 | +11.22 | +16.00 |
| F24 | -120.062 | -0.09 | +9.30 | +13.32 |
| F25 | -120.094 | -0.06 | +5.64 | +5.09 |
| F26 | -120.206 | +0.05 | +7.77 | +8.57 |
| F27 | -120.120 | -0.03 | +5.83 | +5.30 |
| F28 | -120.094 | -0.06 | +8.86 | +11.97 |
| F29 | -120.219 | +0.07 | +7.87 | +8.80 |
| F30 | -120.092 | -0.06 | +5.85 | +5.41 |
| F31 | -120.166 | +0.01 | +5.27 | +4.46 |
| F32 | -120.068 | -0.08 | +9.37 | +13.41 |
| F33 | -120.193 | +0.04 | +11.19 | +15.86 |
| F34 | -120.198 | +0.04 | +5.89 | +5.44 |
| F35 | -120.273 | +0.12 | +7.58 | +8.10 |
| F36 | -120.120 | -0.03 | +5.68 | +5.17 |

The Madelung potentials are Ewald sums over point charges at the other nuclei. A higher one binds electrons more tightly, but it leaves out the atom's own charge and the shapes of its neighbours, so it need not follow small shifts. Their energy, E = ½ Σ qV, is -5.05 eV per atom with the Bader charges and -6.82 with the nominal ones.

### Ordering F2-8 (P1)

The cell has 60 atoms, and these vectors in Å, which fix the axes x, y and z and all fractional coordinates: a₁ = (8.3838, 0.0180, -0.0029); a₂ = (2.1634, 11.0127, -0.0306); a₃ = (0.0212, 3.5151, 11.9223). The density is that of r²SCAN+rVV10 in VASP at 600 eV, on a 2×2×2 mesh of k-points, and is tabulated on a grid of 120×162×180 points.

```
       N       E                     dE             d eps       ncg     rms          rms(c)
DAV:   1    -0.714388090098E+03   -0.71439E+03   -0.11718E+01  8720   0.301E+01    0.171E+01
DAV:   2    -0.714571682772E+03   -0.18359E+00   -0.25872E+00 10424   0.115E+01    0.191E+01
DAV:   3    -0.714614932512E+03   -0.43250E-01   -0.56391E-01 10880   0.455E+00    0.444E+01
DAV:   4    -0.714617009583E+03   -0.20771E-02   -0.47545E-01 10800   0.690E+00    0.123E+01
DAV:   5    -0.714625644618E+03   -0.86350E-02   -0.13781E-01 10872   0.189E+00    0.618E+00
DAV:   6    -0.714628240626E+03   -0.25960E-02   -0.22392E-02 10880   0.876E-01    0.750E+00
DAV:   7    -0.714628576835E+03   -0.33621E-03   -0.98089E-03 10880   0.714E-01    0.614E+00
DAV:   8    -0.714627660230E+03    0.91661E-03   -0.90229E-03 10880   0.600E-01    0.302E+00
DAV:   9    -0.714627347214E+03    0.31302E-03   -0.48428E-03 10880   0.476E-01    0.215E+00
DAV:  10    -0.714627293897E+03    0.53317E-04   -0.28083E-03 10184   0.240E-01    0.110E+00
DAV:  11    -0.714627429079E+03   -0.13518E-03   -0.18773E-03 10568   0.219E-01    0.778E-01
DAV:  12    -0.714627429876E+03   -0.79733E-06   -0.10528E-03  6896   0.147E-01    0.250E-01
DAV:  13    -0.714627503822E+03   -0.73946E-04   -0.75092E-04  7376   0.168E-01    0.440E-02
DAV:  14    -0.714627522495E+03   -0.18673E-04   -0.43776E-04  6088   0.102E-01    0.160E-01
DAV:  15    -0.714627552010E+03   -0.29514E-04   -0.27156E-04  5672   0.888E-02    0.168E-01
DAV:  16    -0.714627568314E+03   -0.16305E-04   -0.16277E-04  4904   0.687E-02
   1 F= -.71462757E+03 E0= -.71462757E+03  d E =-.214475E-25
```

This is critic2's table, with the atoms in order of atomic number. Volumes are in bohr³, each of 0.14818 Å³. The last column has the valence electrons in each basin, and the columns cp, ncp and mult, which label the sites, aren't used. Nor are Pop and Lap, the sums of the whole density and its Laplacian, which the cusps spoil.

```
* Integrated atomic properties
# Integrable properties 1 to 4
# Id   cp   ncp   Name  Z   mult     Volume            Pop             Lap          electrons
  1    1    1      F    9   --   1.17048341E+02  9.76487005E+00 -4.11917719E-02  7.78383229E+00
  2    2    2      F    9   --   1.04695648E+02  9.76279853E+00  2.26507162E-02  7.80938260E+00
  3    3    3      F    9   --   1.11451700E+02  9.81029667E+00 -1.01539513E-01  7.78173326E+00
  4    4    4      F    9   --   1.10051592E+02  9.73479906E+00 -1.02120845E+00  7.77912996E+00
  5    5    5      F    9   --   1.10301250E+02  9.80834602E+00  8.58633178E-01  7.82214384E+00
  6    6    6      F    9   --   1.19788895E+02  1.01331169E+01  1.10728509E-01  7.77959611E+00
  7    7    7      F    9   --   1.12819852E+02  9.73831913E+00 -5.99581666E-01  7.78126036E+00
  8    8    8      F    9   --   1.04382411E+02  9.74365862E+00 -2.52037701E-01  7.80916162E+00
  9    9    9      F    9   --   1.10555726E+02  9.75001649E+00 -6.25339940E-01  7.77258165E+00
  10   10   10     F    9   --   1.17158170E+02  9.72161098E+00 -4.33334434E-01  7.77840145E+00
  11   11   11     F    9   --   1.04390432E+02  9.93925361E+00 -5.68666548E-01  7.80712002E+00
  12   12   12     F    9   --   1.10838673E+02  9.80990415E+00  1.47558040E-02  7.78474619E+00
  13   13   13     F    9   --   1.10250704E+02  9.71047371E+00 -2.02112317E-01  7.77406985E+00
  14   14   14     F    9   --   1.14831968E+02  9.74206595E+00  2.78924248E-01  7.77940877E+00
  15   15   15     F    9   --   1.09416067E+02  9.82595950E+00  8.82003245E-01  7.82282867E+00
  16   16   16     F    9   --   1.08465759E+02  9.91878901E+00 -2.87482463E-01  7.78043579E+00
  17   17   17     F    9   --   1.05463315E+02  9.98363929E+00  2.36078048E+00  7.81042674E+00
  18   18   18     F    9   --   1.09488873E+02  9.77339188E+00 -1.61091644E+00  7.77839399E+00
  19   19   19     F    9   --   1.14264154E+02  9.78613856E+00 -1.84589787E+00  7.78192551E+00
  20   20   20     F    9   --   1.05291382E+02  9.76443277E+00 -8.23325570E-01  7.80935936E+00
  21   21   21     F    9   --   1.08791675E+02  9.82510387E+00 -1.63357976E-01  7.77575829E+00
  22   22   22     F    9   --   1.14034883E+02  9.75516626E+00 -8.76237286E-02  7.77849033E+00
  23   23   23     F    9   --   1.07439129E+02  9.80871037E+00  1.34054409E+00  7.82209931E+00
  24   24   24     F    9   --   1.13506890E+02  9.76807715E+00  1.38194780E+00  7.78666520E+00
  25   25   25     F    9   --   1.07656189E+02  9.81998810E+00  2.35897503E+00  7.77018261E+00
  26   26   26     F    9   --   1.05911338E+02  9.81788014E+00  5.36438475E+00  7.81026753E+00
  27   27   27     F    9   --   1.07512861E+02  9.70534105E+00  8.43285789E-02  7.77878847E+00
  28   28   28     F    9   --   1.15078598E+02  9.78778394E+00 -2.64007035E-01  7.78739616E+00
  29   29   29     F    9   --   1.04595143E+02  9.79778930E+00 -5.49861071E-01  7.80751870E+00
  30   30   30     F    9   --   1.08475522E+02  9.76573295E+00  2.16835300E-01  7.77149797E+00
  31   31   31     F    9   --   1.10685281E+02  9.75530548E+00 -3.06326883E+00  7.78214220E+00
  32   32   32     F    9   --   1.15470671E+02  9.74126607E+00 -2.76364903E-01  7.78706077E+00
  33   33   33     F    9   --   1.07912776E+02  9.88477639E+00  4.62977176E+00  7.82184862E+00
  34   34   34     F    9   --   1.10144183E+02  9.71556660E+00 -3.80737704E-02  7.77085595E+00
  35   35   35     F    9   --   1.05585739E+02  9.81591104E+00  3.93788170E+00  7.80954677E+00
  36   36   36     F    9   --   1.10371437E+02  9.71166845E+00  1.18898702E+00  7.77402065E+00
  37   37   37     K    19  --   1.26872629E+02  1.99092008E+01  2.86899931E+00  8.09791071E+00
  38   38   38     K    19  --   1.31607078E+02  1.82265026E+01  5.16169149E-01  8.09460508E+00
  39   39   39     K    19  --   1.27627089E+02  1.89349143E+01  3.34919069E-01  8.09754841E+00
  40   40   40     K    19  --   1.29510738E+02  1.77490445E+01  1.25302577E+00  8.09572529E+00
  41   41   41     Rb   37  --   1.72811205E+02  3.44653971E+01  2.21794564E+00  8.08629832E+00
  42   42   42     Rb   37  --   1.66743916E+02  3.53457472E+01  1.82695911E-01  8.08787316E+00
  43   43   43     Rb   37  --   1.73387765E+02  3.47543186E+01 -6.97012768E-01  8.08570689E+00
  44   44   44     Rb   37  --   1.70289851E+02  4.16534730E+01 -4.83308812E+00  8.08702531E+00
  45   45   45     Ag   47  --   1.74398834E+02  4.86098622E+01 -3.39133962E+00  1.88991858E+01
  46   46   46     Ag   47  --   1.72902351E+02  4.51027882E+01  2.13769916E+00  1.89058867E+01
  47   47   47     Ag   47  --   1.76140598E+02  4.76660971E+01 -2.25715020E+00  1.89198701E+01
  48   48   48     Ag   47  --   1.72532982E+02  4.56822695E+01 -9.08757446E-01  1.88936591E+01
  49   49   49     Sn   50  --   1.29121347E+02  4.69899609E+01 -1.14141486E+00  1.22546162E+01
  50   50   50     Sn   50  --   1.41073824E+02  4.62462725E+01 -7.72744082E-01  1.23048124E+01
  51   51   51     Sn   50  --   1.28099798E+02  4.67791443E+01 -2.00632521E+00  1.22460471E+01
  52   52   52     Sn   50  --   1.26361872E+02  4.65926613E+01 -6.72585988E-01  1.22457665E+01
  53   53   53     Sn   50  --   1.41586392E+02  4.67389888E+01 -1.83995128E+00  1.22993153E+01
  54   54   54     Sn   50  --   1.27164469E+02  4.67318068E+01  5.56061100E-01  1.22472327E+01
  55   55   55     Sn   50  --   1.27171752E+02  4.63735366E+01  1.22616673E+00  1.22463178E+01
  56   56   56     Sn   50  --   1.38449938E+02  4.64227816E+01 -6.81228596E-01  1.23019907E+01
  57   57   57     Sn   50  --   1.26743245E+02  4.64506408E+01 -6.24129090E-01  1.22519436E+01
  58   58   58     Sn   50  --   1.23848957E+02  4.64528857E+01  2.22096984E+00  1.22433058E+01
  59   59   59     Sn   50  --   1.38450745E+02  4.64512746E+01  5.83772251E-02  1.23085051E+01
  60   60   60     Sn   50  --   1.24095245E+02  5.89372343E+01 -5.92424187E+00  1.22387801E+01
------------------------------------------------------------------------------------------------
  Sum                            7.43111985E+03  1.33196475E+03 -1.54773971E-11  5.68000006E+02
```

critic2 took 12.8 s, reading the grids included, with 16 threads (AMD EPYC).

The basins hold 568.000 of the cell's 568 valence electrons, and fill 1101.18 of its 1101.18 Å³. An atom's charge is the valence count that the calculation gives it, less the electrons N in its basin. Its radius is that of a sphere of the basin's volume.

| Site | Atoms | Fractional position | Valence | N | Charge (e) | Volume (Å³) | Radius (Å) |
| --- | --- | --- | --- | --- | --- | --- | --- |
| K1 | 1 | 0.199 0.088 0.806 | 9 | 8.098 | +0.902 | 18.80 | 1.65 |
| K2 | 1 | 0.900 0.292 0.988 | 9 | 8.095 | +0.905 | 19.50 | 1.67 |
| K3 | 1 | 0.701 0.086 0.790 | 9 | 8.098 | +0.902 | 18.91 | 1.65 |
| K4 | 1 | 0.902 0.288 0.491 | 9 | 8.096 | +0.904 | 19.19 | 1.66 |
| Rb1 | 1 | 0.704 0.076 0.291 | 9 | 8.086 | +0.914 | 25.61 | 1.83 |
| Rb2 | 1 | 0.402 0.284 0.510 | 9 | 8.088 | +0.912 | 24.71 | 1.81 |
| Rb3 | 1 | 0.202 0.079 0.309 | 9 | 8.086 | +0.914 | 25.69 | 1.83 |
| Rb4 | 1 | 0.401 0.290 0.007 | 9 | 8.087 | +0.913 | 25.23 | 1.82 |
| Ag1 | 1 | 0.002 0.692 0.183 | 19 | 18.899 | +0.101 | 25.84 | 1.83 |
| Ag2 | 1 | 0.488 0.684 0.114 | 19 | 18.906 | +0.094 | 25.62 | 1.83 |
| Ag3 | 1 | 0.493 0.684 0.610 | 19 | 18.920 | +0.080 | 26.10 | 1.84 |
| Ag4 | 1 | 0.003 0.686 0.684 | 19 | 18.894 | +0.106 | 25.57 | 1.83 |
| Sn1 | 1 | 0.502 0.926 0.076 | 14 | 12.255 | +1.745 | 19.13 | 1.66 |
| Sn2 | 1 | 0.828 0.683 0.370 | 14 | 12.305 | +1.695 | 20.91 | 1.71 |
| Sn3 | 1 | 0.617 0.443 0.709 | 14 | 12.246 | +1.754 | 18.98 | 1.65 |
| Sn4 | 1 | 0.996 0.932 0.077 | 14 | 12.246 | +1.754 | 18.72 | 1.65 |
| Sn5 | 1 | 0.327 0.684 0.424 | 14 | 12.299 | +1.701 | 20.98 | 1.71 |
| Sn6 | 1 | 0.117 0.442 0.709 | 14 | 12.247 | +1.753 | 18.84 | 1.65 |
| Sn7 | 1 | 0.002 0.930 0.598 | 14 | 12.246 | +1.754 | 18.84 | 1.65 |
| Sn8 | 1 | 0.320 0.689 0.927 | 14 | 12.302 | +1.698 | 20.52 | 1.70 |
| Sn9 | 1 | 0.119 0.446 0.212 | 14 | 12.252 | +1.748 | 18.78 | 1.65 |
| Sn10 | 1 | 0.499 0.923 0.598 | 14 | 12.243 | +1.757 | 18.35 | 1.64 |
| Sn11 | 1 | 0.820 0.688 0.867 | 14 | 12.309 | +1.691 | 20.52 | 1.70 |
| Sn12 | 1 | 0.616 0.444 0.212 | 14 | 12.239 | +1.761 | 18.39 | 1.64 |
| F1 | 1 | 0.744 0.815 0.448 | 7 | 7.784 | -0.784 | 17.34 | 1.61 |
| F2 | 1 | 0.229 0.976 0.035 | 7 | 7.809 | -0.809 | 15.51 | 1.55 |
| F3 | 1 | 0.978 0.068 0.155 | 7 | 7.782 | -0.782 | 16.52 | 1.58 |
| F4 | 1 | 0.673 0.307 0.631 | 7 | 7.779 | -0.779 | 16.31 | 1.57 |
| F5 | 1 | 0.069 0.693 0.444 | 7 | 7.822 | -0.822 | 16.34 | 1.57 |
| F6 | 1 | 0.809 0.549 0.005 | 7 | 7.780 | -0.780 | 17.75 | 1.62 |
| F7 | 1 | 0.937 0.057 0.449 | 7 | 7.781 | -0.781 | 16.72 | 1.59 |
| F8 | 1 | 0.871 0.400 0.753 | 7 | 7.809 | -0.809 | 15.47 | 1.55 |
| F9 | 1 | 0.633 0.311 0.857 | 7 | 7.773 | -0.773 | 16.38 | 1.58 |
| F10 | 1 | 0.838 0.535 0.505 | 7 | 7.778 | -0.778 | 17.36 | 1.61 |
| F11 | 1 | 0.726 0.987 0.090 | 7 | 7.807 | -0.807 | 15.47 | 1.55 |
| F12 | 1 | 0.439 0.051 0.166 | 7 | 7.785 | -0.785 | 16.42 | 1.58 |
| F13 | 1 | 0.120 0.309 0.631 | 7 | 7.774 | -0.774 | 16.34 | 1.57 |
| F14 | 1 | 0.259 0.819 0.281 | 7 | 7.779 | -0.779 | 17.02 | 1.60 |
| F15 | 1 | 0.575 0.671 0.352 | 7 | 7.823 | -0.823 | 16.21 | 1.57 |
| F16 | 1 | 0.482 0.056 0.451 | 7 | 7.780 | -0.780 | 16.07 | 1.57 |
| F17 | 1 | 0.376 0.384 0.700 | 7 | 7.810 | -0.810 | 15.63 | 1.55 |
| F18 | 1 | 0.157 0.310 0.858 | 7 | 7.778 | -0.778 | 16.22 | 1.57 |
| F19 | 1 | 0.237 0.839 0.795 | 7 | 7.782 | -0.782 | 16.93 | 1.59 |
| F20 | 1 | 0.729 0.971 0.617 | 7 | 7.809 | -0.809 | 15.60 | 1.55 |
| F21 | 1 | 0.442 0.051 0.683 | 7 | 7.776 | -0.776 | 16.12 | 1.57 |
| F22 | 1 | 0.115 0.318 0.128 | 7 | 7.779 | -0.779 | 16.90 | 1.59 |
| F23 | 1 | 0.560 0.702 0.848 | 7 | 7.822 | -0.822 | 15.92 | 1.56 |
| F24 | 1 | 0.319 0.540 0.361 | 7 | 7.787 | -0.787 | 16.82 | 1.59 |
| F25 | 1 | 0.474 0.064 0.932 | 7 | 7.770 | -0.770 | 15.95 | 1.56 |
| F26 | 1 | 0.376 0.379 0.204 | 7 | 7.810 | -0.810 | 15.69 | 1.55 |
| F27 | 1 | 0.154 0.312 0.360 | 7 | 7.779 | -0.779 | 15.93 | 1.56 |
| F28 | 1 | 0.324 0.555 0.847 | 7 | 7.787 | -0.787 | 17.05 | 1.60 |
| F29 | 1 | 0.227 0.986 0.555 | 7 | 7.808 | -0.808 | 15.50 | 1.55 |
| F30 | 1 | 0.971 0.069 0.672 | 7 | 7.771 | -0.771 | 16.07 | 1.57 |
| F31 | 1 | 0.674 0.312 0.130 | 7 | 7.782 | -0.782 | 16.40 | 1.58 |
| F32 | 1 | 0.757 0.836 0.930 | 7 | 7.787 | -0.787 | 17.11 | 1.60 |
| F33 | 1 | 0.066 0.678 0.946 | 7 | 7.822 | -0.822 | 15.99 | 1.56 |
| F34 | 1 | 0.940 0.065 0.930 | 7 | 7.771 | -0.771 | 16.32 | 1.57 |
| F35 | 1 | 0.870 0.408 0.255 | 7 | 7.809 | -0.809 | 15.65 | 1.55 |
| F36 | 1 | 0.636 0.311 0.359 | 7 | 7.774 | -0.774 | 16.36 | 1.57 |

For an error bar the charges were found again in r²SCAN with lighter settings: 500 eV, a 1×1×1 mesh, a grid of 100×144×150 points and no rVV10.

```
* Integrated atomic properties
# Integrable properties 1 to 4
# Id   cp   ncp   Name  Z   mult     Volume            Pop             Lap          electrons
  1    1    1      F    9   --   1.17522361E+02  9.69532036E+00 -8.82179009E-02  7.78295600E+00
  2    2    2      F    9   --   1.04123426E+02  9.78803385E+00  1.60631923E+00  7.80747644E+00
  3    3    3      F    9   --   1.11326944E+02  9.80207757E+00 -8.76994378E-01  7.78210454E+00
  4    4    4      F    9   --   1.10284230E+02  9.69762801E+00  7.90257829E-01  7.77965785E+00
  5    5    5      F    9   --   1.09681429E+02  9.80137201E+00  4.82107294E-01  7.82293140E+00
  6    6    6      F    9   --   1.20211594E+02  1.00817902E+01 -6.03017276E+00  7.77860499E+00
  7    7    7      F    9   --   1.12548796E+02  9.70070255E+00  3.64367340E-03  7.78078967E+00
  8    8    8      F    9   --   1.03776498E+02  9.90179628E+00  9.89606988E+00  7.80705780E+00
  9    9    9      F    9   --   1.10308381E+02  9.68923131E+00  4.10202897E-01  7.77241196E+00
  10   10   10     F    9   --   1.17593866E+02  9.83953765E+00 -9.45767715E-01  7.77761673E+00
  11   11   11     F    9   --   1.03950322E+02  9.68096657E+00  5.91388387E-01  7.80466298E+00
  12   12   12     F    9   --   1.10801679E+02  9.96369651E+00  1.24697510E+00  7.78517820E+00
  13   13   13     F    9   --   1.10107010E+02  9.71776483E+00 -6.21014580E-01  7.77480243E+00
  14   14   14     F    9   --   1.15116210E+02  1.01884294E+01 -3.85168379E+00  7.77829889E+00
  15   15   15     F    9   --   1.08898845E+02  9.72402509E+00  1.57499337E+00  7.82370050E+00
  16   16   16     F    9   --   1.08258193E+02  9.76479416E+00 -3.28616358E-01  7.78013131E+00
  17   17   17     F    9   --   1.05081045E+02  9.79186495E+00 -6.62645713E-01  7.80817195E+00
  18   18   18     F    9   --   1.09277342E+02  9.67260313E+00  2.69718549E-01  7.77779346E+00
  19   19   19     F    9   --   1.14420127E+02  9.70815406E+00 -8.47497129E-01  7.78032989E+00
  20   20   20     F    9   --   1.04974047E+02  9.76530514E+00  2.22180234E+00  7.80812744E+00
  21   21   21     F    9   --   1.08772433E+02  9.66927059E+00 -2.45825854E-01  7.77670972E+00
  22   22   22     F    9   --   1.13841813E+02  9.72859472E+00  8.38375397E-02  7.77912434E+00
  23   23   23     F    9   --   1.06979705E+02  9.99376583E+00 -1.83642136E+01  7.82358363E+00
  24   24   24     F    9   --   1.13909044E+02  9.98449962E+00  9.56621095E-01  7.78580105E+00
  25   25   25     F    9   --   1.07519665E+02  9.73572483E+00  2.87156012E+00  7.77031395E+00
  26   26   26     F    9   --   1.05469214E+02  9.66962678E+00  3.90497789E+00  7.80765933E+00
  27   27   27     F    9   --   1.07340267E+02  9.77663089E+00  4.48561666E-01  7.77844632E+00
  28   28   28     F    9   --   1.15345640E+02  9.77891208E+00 -5.14236311E+00  7.78643167E+00
  29   29   29     F    9   --   1.04038545E+02  9.86489171E+00  2.12377637E+00  7.80453649E+00
  30   30   30     F    9   --   1.08394902E+02  9.91625524E+00 -1.10516769E+00  7.77243035E+00
  31   31   31     F    9   --   1.10923933E+02  9.66424754E+00  7.69873801E-01  7.78252977E+00
  32   32   32     F    9   --   1.15740173E+02  9.68884807E+00 -1.02955858E+01  7.78635038E+00
  33   33   33     F    9   --   1.07331318E+02  9.74319739E+00 -8.46609683E+00  7.82309631E+00
  34   34   34     F    9   --   1.10008645E+02  9.71673291E+00 -2.33905499E+00  7.77090083E+00
  35   35   35     F    9   --   1.05032602E+02  9.98666883E+00  1.86202039E+00  7.80801791E+00
  36   36   36     F    9   --   1.10163162E+02  9.68622705E+00 -5.97613792E-02  7.77392982E+00
  37   37   37     K    19  --   1.27021981E+02  1.80504071E+01 -6.03662570E-01  8.09907584E+00
  38   38   38     K    19  --   1.31861738E+02  2.16308037E+01  4.13879906E+00  8.09563018E+00
  39   39   39     K    19  --   1.27821519E+02  1.75424422E+01  2.89147621E+00  8.09845870E+00
  40   40   40     K    19  --   1.29815058E+02  1.74548027E+01  4.12218310E-01  8.09742824E+00
  41   41   41     Rb   37  --   1.73088444E+02  3.45135700E+01  4.47895048E-01  8.08765468E+00
  42   42   42     Rb   37  --   1.67132560E+02  3.46159554E+01 -6.44310561E-02  8.08956203E+00
  43   43   43     Rb   37  --   1.73696010E+02  3.44597689E+01 -1.52492955E+00  8.08724733E+00
  44   44   44     Rb   37  --   1.70811942E+02  4.39019573E+01 -1.15361376E+01  8.08874974E+00
  45   45   45     Ag   47  --   1.74528023E+02  4.47706107E+01  7.43218139E+00  1.89006603E+01
  46   46   46     Ag   47  --   1.73151500E+02  4.55325689E+01 -5.54822060E-02  1.89075286E+01
  47   47   47     Ag   47  --   1.76434586E+02  4.44351088E+01 -1.15044873E+00  1.89216821E+01
  48   48   48     Ag   47  --   1.72709233E+02  4.50216561E+01  5.90405377E-01  1.88951369E+01
  49   49   49     Sn   50  --   1.29792669E+02  4.57229465E+01 -1.91635179E+00  1.22617957E+01
  50   50   50     Sn   50  --   1.40257772E+02  4.60768728E+01 -9.75258036E-01  1.22921658E+01
  51   51   51     Sn   50  --   1.28663793E+02  4.56767649E+01  7.92807141E-01  1.22517064E+01
  52   52   52     Sn   50  --   1.27081798E+02  4.53349405E+01  8.52560348E-01  1.22526849E+01
  53   53   53     Sn   50  --   1.40707111E+02  4.57663690E+01 -5.48273627E-01  1.22859816E+01
  54   54   54     Sn   50  --   1.27802730E+02  4.56577253E+01  2.10518042E+00  1.22540624E+01
  55   55   55     Sn   50  --   1.27919865E+02  4.71089569E+01 -1.81313400E+00  1.22531181E+01
  56   56   56     Sn   50  --   1.37568232E+02  6.68037257E+01  1.78800927E+01  1.22873102E+01
  57   57   57     Sn   50  --   1.27297816E+02  5.26864848E+01 -1.24183360E+00  1.22587099E+01
  58   58   58     Sn   50  --   1.24488776E+02  4.69779716E+01 -2.41416837E+00  1.22511790E+01
  59   59   59     Sn   50  --   1.37620403E+02  9.61362342E+01  1.45977215E+01  1.22941591E+01
  60   60   60     Sn   50  --   1.24772880E+02  4.66030040E+01 -1.41254158E-01  1.22456589E+01
------------------------------------------------------------------------------------------------
  Sum                            7.43111985E+03  1.38506084E+03 -2.62806443E-11  5.68000013E+02
```

critic2 took 8.2 s, reading the grids included, with 16 threads (Intel(R) Xeon(R) Processor @ 2.80GHz).

Then they were found with those settings in the hybrid HSE06.

```
       N       E                     dE             d eps       ncg     rms          rms(c)
DAV:   1    -0.338265870077E+03   -0.33827E+03   -0.11165E+01  1040   0.127E+01    0.627E+00
DAV:   2    -0.338416731046E+03   -0.15086E+00   -0.95029E-01  1216   0.641E+00    0.669E+00
DAV:   3    -0.338434903358E+03   -0.18172E-01   -0.12715E-01  1120   0.214E+00    0.580E+00
DAV:   4    -0.338440655097E+03   -0.57517E-02   -0.36686E-02   912   0.127E+00    0.513E+00
DAV:   5    -0.338443353289E+03   -0.26982E-02   -0.14605E-02   544   0.667E-01    0.433E+00
DAV:   6    -0.338444828334E+03   -0.14750E-02   -0.85090E-03   432   0.668E-01    0.370E+00
DAV:   7    -0.338445814290E+03   -0.98596E-03   -0.70441E-03   448   0.544E-01    0.299E+00
DAV:   8    -0.338446467771E+03   -0.65348E-03   -0.44616E-03   400   0.578E-01    0.248E+00
DAV:   9    -0.338447033180E+03   -0.56541E-03   -0.47084E-03   432   0.516E-01    0.199E+00
DAV:  10    -0.338447378976E+03   -0.34580E-03   -0.25053E-03   400   0.520E-01    0.162E+00
DAV:  11    -0.338447622695E+03   -0.24372E-03   -0.19799E-03   400   0.451E-01    0.129E+00
DAV:  12    -0.338447805749E+03   -0.18305E-03   -0.15769E-03   400   0.465E-01    0.104E+00
DAV:  13    -0.338447999527E+03   -0.19378E-03   -0.17985E-03   448   0.414E-01    0.816E-01
DAV:  14    -0.338448112243E+03   -0.11272E-03   -0.85373E-04   352   0.405E-01
   1 F= -.33844811E+03 E0= -.33844811E+03  d E =-.115333E-80
```

```
* Integrated atomic properties
# Integrable properties 1 to 4
# Id   cp   ncp   Name  Z   mult     Volume            Pop             Lap          electrons
  1    1    1      F    9   --   1.18032352E+02  9.70540376E+00 -5.20068415E-01  7.79328452E+00
  2    2    2      F    9   --   1.04378738E+02  9.79795211E+00  1.63044827E+00  7.81721362E+00
  3    3    3      F    9   --   1.11357319E+02  9.80825026E+00 -8.75193416E-01  7.78795131E+00
  4    4    4      F    9   --   1.10354476E+02  9.70372367E+00  7.36547865E-01  7.78537754E+00
  5    5    5      F    9   --   1.10188264E+02  9.81399934E+00  5.46291996E-01  7.83577925E+00
  6    6    6      F    9   --   1.20798731E+02  1.00916982E+01 -7.12445709E+00  7.78890374E+00
  7    7    7      F    9   --   1.12671699E+02  9.70709657E+00 -1.31742577E-02  7.78686739E+00
  8    8    8      F    9   --   1.04023960E+02  9.91136022E+00  8.89337187E+00  7.81647319E+00
  9    9    9      F    9   --   1.10447167E+02  9.69558449E+00  4.47098721E-01  7.77843203E+00
  10   10   10     F    9   --   1.18149510E+02  9.84931769E+00 -5.37371066E-01  7.78766167E+00
  11   11   11     F    9   --   1.04177867E+02  9.69053915E+00  6.96297962E-01  7.81402937E+00
  12   12   12     F    9   --   1.10898998E+02  9.96989986E+00  1.18163981E+00  7.79122999E+00
  13   13   13     F    9   --   1.10216464E+02  9.72385995E+00 -6.71426549E-01  7.78053800E+00
  14   14   14     F    9   --   1.15636345E+02  1.01985549E+01 -3.66522419E+00  7.78883987E+00
  15   15   15     F    9   --   1.09403695E+02  9.73671609E+00  1.45738783E+00  7.83657757E+00
  16   16   16     F    9   --   1.08327037E+02  9.77123904E+00 -2.92962618E-01  7.78623591E+00
  17   17   17     F    9   --   1.05340850E+02  9.80175139E+00 -6.53199947E-01  7.81785783E+00
  18   18   18     F    9   --   1.09366762E+02  9.67894709E+00  2.42720549E-01  7.78376324E+00
  19   19   19     F    9   --   1.14954068E+02  9.71821633E+00 -7.40589107E-01  7.79056981E+00
  20   20   20     F    9   --   1.05229577E+02  9.77510465E+00  2.12426100E+00  7.81772545E+00
  21   21   21     F    9   --   1.08885961E+02  9.67533934E+00 -2.49685315E-01  7.78242824E+00
  22   22   22     F    9   --   1.13979081E+02  9.73486364E+00 -1.06918234E-01  7.78510323E+00
  23   23   23     F    9   --   1.07442692E+02  1.00062816E+01 -1.83914892E+01  7.83634325E+00
  24   24   24     F    9   --   1.14414689E+02  9.99447070E+00  9.39806346E-01  7.79607930E+00
  25   25   25     F    9   --   1.07619316E+02  9.74207009E+00  2.80116720E+00  7.77630459E+00
  26   26   26     F    9   --   1.05707774E+02  9.67959358E+00  3.69367303E+00  7.81739411E+00
  27   27   27     F    9   --   1.07404527E+02  9.78298381E+00  4.52108677E-01  7.78446088E+00
  28   28   28     F    9   --   1.15859357E+02  9.78927186E+00 -5.74599949E+00  7.79705087E+00
  29   29   29     F    9   --   1.04280580E+02  9.87452224E+00  2.18616973E+00  7.81400197E+00
  30   30   30     F    9   --   1.08438818E+02  9.92218716E+00 -1.12122438E+00  7.77802342E+00
  31   31   31     F    9   --   1.10971049E+02  9.67046423E+00  7.55391043E-01  7.78840591E+00
  32   32   32     F    9   --   1.16259473E+02  9.69896676E+00 -1.03000139E+01  7.79665962E+00
  33   33   33     F    9   --   1.07799776E+02  9.75580858E+00 -9.15085243E+00  7.83586499E+00
  34   34   34     F    9   --   1.10142048E+02  9.72284886E+00 -2.42710085E+00  7.77666544E+00
  35   35   35     F    9   --   1.05294366E+02  9.99626725E+00  2.12187882E+00  7.81754405E+00
  36   36   36     F    9   --   1.10292574E+02  9.69265453E+00 -6.63025008E-02  7.78002288E+00
  37   37   37     K    19  --   1.26985470E+02  1.80456148E+01 -5.44952441E-01  8.09403063E+00
  38   38   38     K    19  --   1.31867629E+02  2.16265225E+01  4.16066774E+00  8.09085034E+00
  39   39   39     K    19  --   1.27810058E+02  1.75376615E+01  2.99373676E+00  8.09346793E+00
  40   40   40     K    19  --   1.29789106E+02  1.74501205E+01  4.19107264E-01  8.09251817E+00
  41   41   41     Rb   37  --   1.73199648E+02  3.45085472E+01  4.72334445E-01  8.08224331E+00
  42   42   42     Rb   37  --   1.67123665E+02  3.46106666E+01 -6.05709858E-02  8.08380369E+00
  43   43   43     Rb   37  --   1.73806294E+02  3.44547666E+01 -1.39052424E+00  8.08183860E+00
  44   44   44     Rb   37  --   1.70878652E+02  4.38968337E+01 -1.11327717E+01  8.08316710E+00
  45   45   45     Ag   47  --   1.73999906E+02  4.47640851E+01  8.37800370E+00  1.88944788E+01
  46   46   46     Ag   47  --   1.72616439E+02  4.55262073E+01 -3.36944458E-01  1.89013826E+01
  47   47   47     Ag   47  --   1.75887637E+02  4.44284549E+01 -1.01877218E+00  1.89154358E+01
  48   48   48     Ag   47  --   1.72189250E+02  4.50153226E+01  3.51539687E-01  1.88890692E+01
  49   49   49     Sn   50  --   1.29165003E+02  4.57023289E+01 -1.90109219E+00  1.22414724E+01
  50   50   50     Sn   50  --   1.39610680E+02  4.60572170E+01 -8.29360102E-01  1.22731085E+01
  51   51   51     Sn   50  --   1.28009538E+02  4.56564179E+01  7.80532420E-01  1.22316949E+01
  52   52   52     Sn   50  --   1.26425574E+02  4.53141429E+01  1.07182501E+00  1.22322428E+01
  53   53   53     Sn   50  --   1.40061794E+02  4.57468113E+01 -5.39183911E-01  1.22670601E+01
  54   54   54     Sn   50  --   1.27134721E+02  4.56367502E+01  2.09632037E+00  1.22334419E+01
  55   55   55     Sn   50  --   1.27282333E+02  4.70884913E+01 -1.70717401E+00  1.22329609E+01
  56   56   56     Sn   50  --   1.36961549E+02  6.67842915E+01  1.82252734E+01  1.22685119E+01
  57   57   57     Sn   50  --   1.26660390E+02  5.26660040E+01 -1.27411397E+00  1.22383492E+01
  58   58   58     Sn   50  --   1.23835900E+02  4.69572108E+01 -2.30057094E+00  1.22308527E+01
  59   59   59     Sn   50  --   1.36993831E+02  9.61158513E+01  1.59281474E+01  1.22751743E+01
  60   60   60     Sn   50  --   1.24078817E+02  4.65821119E+01 -9.44648416E-02  1.22251931E+01
------------------------------------------------------------------------------------------------
  Sum                            7.43111985E+03  1.38506024E+03  1.41431172E-11  5.68000013E+02
```

The error bar is the root of the sum of the squares of the two changes in each element's mean. It covers the settings and the choice between these two functionals, and not the choice of how to divide space.

| Element | First run (e) | Lighter settings (e) | HSE06 (e) | ± |
| --- | --- | --- | --- | --- |
| Rb | +0.913 | +0.912 | +0.917 | 0.006 |
| K | +0.904 | +0.902 | +0.907 | 0.005 |
| Ag | +0.095 | +0.094 | +0.100 | 0.006 |
| Sn | +1.734 | +1.734 | +1.754 | 0.020 |
| F | -0.791 | -0.790 | -0.799 | 0.008 |

Hirshfeld's rule divides space otherwise. It shares the density at each point among the atoms in proportion to their free, neutral densities, and usually gives smaller charges. Here it was applied to the smooth valence density of the first run.

```
* Integrated atomic properties
# Integrable properties 1 to 4
# Id   cp   ncp   Name  Z   mult     Volume            Pop             Lap          electrons
  1    1    1      F    9   --   7.29418302E+01  9.24803987E+00 -1.99896535E+00  7.26442661E+00
  2    2    2      F    9   --   6.43989974E+01  9.18644742E+00 -2.32218907E+00  7.23058976E+00
  3    3    3      F    9   --   6.98338296E+01  9.28696303E+00 -2.08995103E+00  7.25585444E+00
  4    4    4      F    9   --   6.90586145E+01  9.21055789E+00 -2.09063317E+00  7.25241944E+00
  5    5    5      F    9   --   6.70554559E+01  9.24411576E+00 -2.23364200E+00  7.25544883E+00
  6    6    6      F    9   --   7.40200438E+01  9.61949628E+00 -2.00541927E+00  7.26342659E+00
  7    7    7      F    9   --   6.98799766E+01  9.21822339E+00 -2.09071259E+00  7.25864445E+00
  8    8    8      F    9   --   6.39928169E+01  9.16142107E+00 -2.34292006E+00  7.22430540E+00
  9    9    9      F    9   --   6.95294840E+01  9.23018086E+00 -2.08071603E+00  7.25019539E+00
  10   10   10     F    9   --   7.28917071E+01  9.20648988E+00 -2.00063741E+00  7.26071379E+00
  11   11   11     F    9   --   6.42148367E+01  9.35912852E+00 -2.34832851E+00  7.22442972E+00
  12   12   12     F    9   --   6.93391060E+01  9.29004225E+00 -2.09255097E+00  7.26228129E+00
  13   13   13     F    9   --   6.94700067E+01  9.18716378E+00 -2.07864698E+00  7.24824162E+00
  14   14   14     F    9   --   7.23908871E+01  9.22744001E+00 -2.00002594E+00  7.26219189E+00
  15   15   15     F    9   --   6.65971129E+01  9.26020498E+00 -2.24251163E+00  7.25463947E+00
  16   16   16     F    9   --   6.91179825E+01  9.40092810E+00 -2.09720464E+00  7.25994721E+00
  17   17   17     F    9   --   6.45120652E+01  9.40473792E+00 -2.34359503E+00  7.22911343E+00
  18   18   18     F    9   --   6.88849555E+01  9.25322159E+00 -2.09298011E+00  7.25575259E+00
  19   19   19     F    9   --   7.11932275E+01  9.26293495E+00 -2.05133727E+00  7.25618966E+00
  20   20   20     F    9   --   6.44830507E+01  9.18676087E+00 -2.32498451E+00  7.22922938E+00
  21   21   21     F    9   --   6.89252109E+01  9.30500413E+00 -2.07987576E+00  7.25319097E+00
  22   22   22     F    9   --   7.08120940E+01  9.23385474E+00 -2.06743614E+00  7.25467566E+00
  23   23   23     F    9   --   6.62047227E+01  9.24329748E+00 -2.24478530E+00  7.25421076E+00
  24   24   24     F    9   --   7.07891657E+01  9.24210938E+00 -2.04537682E+00  7.25806677E+00
  25   25   25     F    9   --   6.90303225E+01  9.30176404E+00 -2.07743317E+00  7.24944653E+00
  26   26   26     F    9   --   6.49240599E+01  9.24182321E+00 -2.31896231E+00  7.23184413E+00
  27   27   27     F    9   --   6.84983804E+01  9.18725391E+00 -2.08777001E+00  7.25813478E+00
  28   28   28     F    9   --   7.17588599E+01  9.26551610E+00 -2.02063938E+00  7.26258005E+00
  29   29   29     F    9   --   6.43444825E+01  9.21810273E+00 -2.33804014E+00  7.22528666E+00
  30   30   30     F    9   --   6.91015707E+01  9.24256167E+00 -2.07901910E+00  7.24585782E+00
  31   31   31     F    9   --   6.95303118E+01  9.23285911E+00 -2.08391692E+00  7.25718058E+00
  32   32   32     F    9   --   7.14181424E+01  9.21601366E+00 -2.04050724E+00  7.25931374E+00
  33   33   33     F    9   --   6.64380645E+01  9.32053156E+00 -2.24206006E+00  7.25511688E+00
  34   34   34     F    9   --   6.93319473E+01  9.19492231E+00 -2.07877632E+00  7.24778420E+00
  35   35   35     F    9   --   6.44519547E+01  9.23608538E+00 -2.33409079E+00  7.22709628E+00
  36   36   36     F    9   --   6.96025062E+01  9.19362252E+00 -2.07310756E+00  7.25338384E+00
  37   37   37     K    19  --   2.00312335E+02  2.05391101E+01  2.73438203E+00  8.72266113E+00
  38   38   38     K    19  --   2.09710077E+02  1.88477262E+01  2.66866770E+00  8.71053737E+00
  39   39   39     K    19  --   2.01040423E+02  1.95634525E+01  2.72983231E+00  8.72089605E+00
  40   40   40     K    19  --   2.05732310E+02  1.83744691E+01  2.69921947E+00  8.71568992E+00
  41   41   41     Rb   37  --   2.46556860E+02  3.50680881E+01  2.69654161E+00  8.68603198E+00
  42   42   42     Rb   37  --   2.37641867E+02  3.59568101E+01  2.78660771E+00  8.69655540E+00
  43   43   43     Rb   37  --   2.46706957E+02  3.53551759E+01  2.69098960E+00  8.68366725E+00
  44   44   44     Rb   37  --   2.42307582E+02  4.22593367E+01  2.74018032E+00  8.69034238E+00
  45   45   45     Ag   47  --   1.70787575E+02  4.85366339E+01 -5.67975462E-01  1.88194467E+01
  46   46   46     Ag   47  --   1.69386369E+02  4.50246142E+01 -5.67848060E-01  1.88209937E+01
  47   47   47     Ag   47  --   1.70668623E+02  4.75769422E+01 -6.07787069E-01  1.88239828E+01
  48   48   48     Ag   47  --   1.69998716E+02  4.56134203E+01 -5.45090636E-01  1.88182040E+01
  49   49   49     Sn   50  --   2.04042134E+02  4.82189943E+01  4.85422174E+00  1.34967193E+01
  50   50   50     Sn   50  --   2.18125253E+02  4.74633937E+01  4.68733840E+00  1.35327700E+01
  51   51   51     Sn   50  --   2.04904948E+02  4.80110156E+01  4.84053959E+00  1.34913280E+01
  52   52   52     Sn   50  --   2.02997759E+02  4.78274923E+01  4.87051993E+00  1.34940097E+01
  53   53   53     Sn   50  --   2.17099724E+02  4.79633445E+01  4.68880290E+00  1.35346898E+01
  54   54   54     Sn   50  --   2.03374373E+02  4.79648905E+01  4.86389695E+00  1.34936724E+01
  55   55   55     Sn   50  --   2.03608531E+02  4.76078308E+01  4.86657071E+00  1.34940246E+01
  56   56   56     Sn   50  --   2.13990064E+02  4.76463861E+01  4.69655122E+00  1.35364622E+01
  57   57   57     Sn   50  --   2.03540342E+02  4.76842554E+01  4.85217987E+00  1.34984752E+01
  58   58   58     Sn   50  --   2.01071926E+02  4.76947836E+01  4.89657918E+00  1.34982777E+01
  59   59   59     Sn   50  --   2.15561227E+02  4.76665414E+01  4.69918976E+00  1.35344757E+01
  60   60   60     Sn   50  --   2.02986088E+02  6.01802235E+01  4.86563881E+00  1.34948819E+01
------------------------------------------------------------------------------------------------
  Sum                            7.43111985E+03  1.33196475E+03 -2.61558775E-10  5.68000006E+02
```

critic2 took 29.4 s, reading the grids included, with 16 threads (AMD EPYC).

| Element | Valence | Mean N | Hirshfeld charge (e) | Bader charge (e) |
| --- | --- | --- | --- | --- |
| Rb | 9 | 8.689 | +0.311 | +0.913 |
| K | 9 | 8.717 | +0.283 | +0.904 |
| Ag | 19 | 18.821 | +0.179 | +0.095 |
| Sn | 14 | 13.508 | +0.492 | +1.734 |
| F | 7 | 7.250 | -0.250 | -0.791 |

The nominal charges are oxidation states that were assumed with the composition, and not calculated, so they need not be this structure's. Against them the mean Bader charges are Rb +0.91 for +1 (91%), K +0.90 for +1 (90%), Ag +0.10 for +1 (10%), Sn +1.73 for +2 (87%) and F -0.79 for -1 (79%).

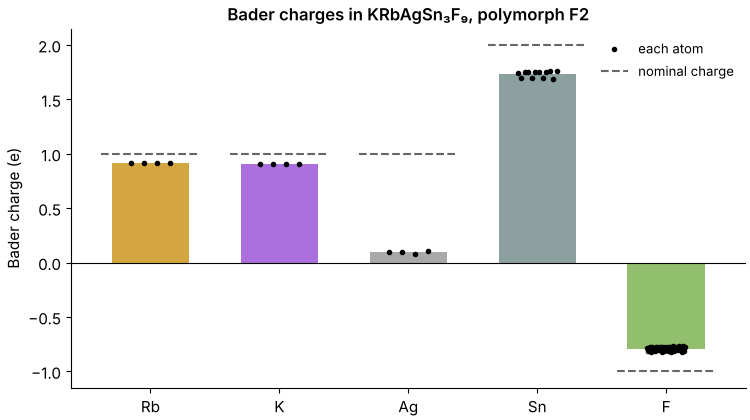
Ordering F2-8 (P1). The Bader charge of each atom (dots) and each element's mean (bars), with the assumed nominal charges (dashed).

Neighbours are pairs with no third atom in the sphere that they span, and within 1.2 times either atom's nearest distance, with each distance scaled by the two covalent radii. A contact with under a fifth of the density of the densest one between the same elements is left out, as is one whose line dips twice. Along each pair's straight line the density of all electrons was interpolated, and its least value found. That lies close to the bond critical point of an unbent bond. It is low where closed shells touch, and higher where electrons are shared. Its place divides the distance into two radii.

| Pair | Distance (Å) | In the cell | Least density (e/Å³) | First radius (Å) | Second radius (Å) |
| --- | --- | --- | --- | --- | --- |
| Sn7–F30 | 1.993 | 1 | 0.704 | 1.04 | 0.96 |
| Sn1–F25 | 1.995 | 1 | 0.701 | 1.04 | 0.96 |
| Sn3–F9 | 1.996 | 1 | 0.698 | 1.04 | 0.96 |
| Sn5–F14 | 1.996 | 1 | 0.700 | 1.04 | 0.96 |
| Sn6–F13 | 1.996 | 1 | 0.699 | 1.04 | 0.96 |
| Sn2–F10 | 1.997 | 1 | 0.698 | 1.04 | 0.96 |
| Sn5–F24 | 1.997 | 1 | 0.697 | 1.04 | 0.96 |
| Sn12–F36 | 1.998 | 1 | 0.695 | 1.04 | 0.96 |
| Sn2–F1 | 1.999 | 1 | 0.695 | 1.04 | 0.96 |
| Sn4–F34 | 1.999 | 1 | 0.693 | 1.04 | 0.96 |
| Sn11–F6 | 2.000 | 1 | 0.694 | 1.04 | 0.96 |
| Sn4–F3 | 2.001 | 1 | 0.689 | 1.04 | 0.96 |
| Sn3–F4 | 2.002 | 1 | 0.687 | 1.04 | 0.96 |
| Sn9–F22 | 2.002 | 1 | 0.688 | 1.04 | 0.96 |
| Sn10–F21 | 2.002 | 1 | 0.688 | 1.04 | 0.96 |
| Sn8–F28 | 2.003 | 1 | 0.689 | 1.04 | 0.96 |
| Sn8–F19 | 2.003 | 1 | 0.686 | 1.04 | 0.96 |
| Sn10–F16 | 2.003 | 1 | 0.686 | 1.04 | 0.96 |
| Sn9–F27 | 2.004 | 1 | 0.683 | 1.04 | 0.96 |
| Sn12–F31 | 2.005 | 1 | 0.682 | 1.04 | 0.96 |
| Sn6–F18 | 2.006 | 1 | 0.680 | 1.04 | 0.96 |
| Sn1–F12 | 2.007 | 1 | 0.678 | 1.04 | 0.96 |
| Sn7–F7 | 2.008 | 1 | 0.676 | 1.04 | 0.96 |
| Sn11–F32 | 2.008 | 1 | 0.679 | 1.04 | 0.96 |
| Sn12–F35 | 2.125 | 1 | 0.501 | 1.10 | 1.02 |
| Sn7–F29 | 2.126 | 1 | 0.502 | 1.11 | 1.02 |
| Sn3–F8 | 2.131 | 1 | 0.493 | 1.11 | 1.02 |
| Sn10–F20 | 2.132 | 1 | 0.493 | 1.11 | 1.02 |
| Sn1–F11 | 2.135 | 1 | 0.489 | 1.09 | 1.05 |
| Sn4–F2 | 2.136 | 1 | 0.489 | 1.11 | 1.03 |
| Sn9–F26 | 2.148 | 1 | 0.477 | 1.10 | 1.05 |
| Sn6–F17 | 2.156 | 1 | 0.467 | 1.12 | 1.03 |
| Sn5–F5 | 2.160 | 1 | 0.465 | 1.12 | 1.04 |
| Sn8–F33 | 2.161 | 1 | 0.463 | 1.12 | 1.04 |
| Sn2–F15 | 2.168 | 1 | 0.454 | 1.11 | 1.06 |
| Sn11–F23 | 2.168 | 1 | 0.455 | 1.13 | 1.04 |
| Sn6–F8 | 2.234 | 1 | 0.383 | 1.16 | 1.07 |
| Sn4–F11 | 2.249 | 1 | 0.372 | 1.17 | 1.08 |
| Sn8–F23 | 2.250 | 1 | 0.374 | 1.17 | 1.08 |
| Sn9–F35 | 2.251 | 1 | 0.368 | 1.17 | 1.08 |
| Sn5–F15 | 2.256 | 1 | 0.370 | 1.17 | 1.08 |
| Sn11–F33 | 2.256 | 1 | 0.369 | 1.17 | 1.08 |
| Sn3–F17 | 2.258 | 1 | 0.365 | 1.15 | 1.11 |
| Sn2–F5 | 2.260 | 1 | 0.366 | 1.18 | 1.08 |
| Sn10–F29 | 2.266 | 1 | 0.357 | 1.16 | 1.11 |
| Sn1–F2 | 2.272 | 1 | 0.351 | 1.18 | 1.09 |
| Sn7–F20 | 2.276 | 1 | 0.349 | 1.18 | 1.09 |
| Sn12–F26 | 2.285 | 1 | 0.344 | 1.19 | 1.10 |
| Ag2–Sn12 | 2.643 | 1 | 0.399 | 1.30 | 1.35 |
| Ag4–Sn7 | 2.646 | 1 | 0.397 | 1.30 | 1.35 |
| Ag4–Sn6 | 2.647 | 1 | 0.396 | 1.30 | 1.35 |
| Ag3–Sn3 | 2.648 | 1 | 0.395 | 1.30 | 1.35 |
| Ag3–Sn10 | 2.649 | 1 | 0.395 | 1.30 | 1.35 |
| Ag1–Sn4 | 2.651 | 1 | 0.394 | 1.30 | 1.35 |
| Ag2–Sn1 | 2.653 | 1 | 0.391 | 1.30 | 1.35 |
| Ag1–Sn9 | 2.661 | 1 | 0.386 | 1.30 | 1.36 |
| Ag3–Sn5 | 2.700 | 1 | 0.358 | 1.32 | 1.38 |
| Ag2–Sn8 | 2.707 | 1 | 0.354 | 1.33 | 1.38 |
| Ag1–Sn2 | 2.726 | 1 | 0.344 | 1.34 | 1.39 |
| Ag4–Sn11 | 2.733 | 1 | 0.340 | 1.34 | 1.39 |
| Rb4–F9 | 2.690 | 1 | 0.136 | 1.45 | 1.24 |
| Rb4–F18 | 2.695 | 1 | 0.135 | 1.46 | 1.24 |
| Rb3–F12 | 2.697 | 1 | 0.133 | 1.46 | 1.24 |
| Rb1–F7 | 2.707 | 1 | 0.131 | 1.46 | 1.25 |
| Rb2–F27 | 2.708 | 1 | 0.131 | 1.46 | 1.25 |
| Rb2–F36 | 2.709 | 1 | 0.130 | 1.46 | 1.25 |
| Rb1–F16 | 2.711 | 1 | 0.130 | 1.46 | 1.25 |
| Rb3–F3 | 2.733 | 1 | 0.123 | 1.48 | 1.26 |
| Rb3–F27 | 2.806 | 1 | 0.107 | 1.52 | 1.29 |
| Rb2–F16 | 2.807 | 1 | 0.106 | 1.52 | 1.29 |
| Rb2–F13 | 2.811 | 1 | 0.106 | 1.52 | 1.29 |
| Rb1–F31 | 2.815 | 1 | 0.104 | 1.52 | 1.29 |
| Rb2–F4 | 2.821 | 1 | 0.103 | 1.52 | 1.30 |
| Rb1–F12 | 2.823 | 1 | 0.103 | 1.52 | 1.30 |
| Rb4–F12 | 2.824 | 1 | 0.103 | 1.52 | 1.30 |
| Rb3–F7 | 2.826 | 1 | 0.102 | 1.53 | 1.30 |
| Rb4–F22 | 2.842 | 1 | 0.099 | 1.53 | 1.31 |
| Rb4–F31 | 2.848 | 1 | 0.097 | 1.54 | 1.31 |
| Rb2–F21 | 2.852 | 1 | 0.097 | 1.54 | 1.31 |
| Rb1–F3 | 2.855 | 1 | 0.096 | 1.54 | 1.31 |
| Rb3–F16 | 2.862 | 1 | 0.094 | 1.55 | 1.32 |
| Rb2–F17 | 2.874 | 1 | 0.092 | 1.55 | 1.32 |
| Rb4–F26 | 2.882 | 1 | 0.091 | 1.56 | 1.33 |
| Rb4–F25 | 2.894 | 1 | 0.087 | 1.56 | 1.33 |
| Rb2–F24 | 2.913 | 1 | 0.083 | 1.57 | 1.34 |
| Rb1–F36 | 2.927 | 1 | 0.081 | 1.58 | 1.35 |
| Rb1–F11 | 2.932 | 1 | 0.081 | 1.58 | 1.35 |
| Rb3–F29 | 2.936 | 1 | 0.080 | 1.59 | 1.35 |
| Rb3–F22 | 2.953 | 1 | 0.076 | 1.59 | 1.36 |
| Rb3–F14 | 2.989 | 1 | 0.070 | 1.61 | 1.37 |
| Rb1–F1 | 3.001 | 1 | 0.069 | 1.62 | 1.38 |
| Rb4–F28 | 3.033 | 1 | 0.064 | 1.64 | 1.40 |
| K1–F21 | 2.578 | 1 | 0.133 | 1.34 | 1.24 |
| K3–F34 | 2.586 | 1 | 0.131 | 1.34 | 1.24 |
| K3–F25 | 2.593 | 1 | 0.129 | 1.35 | 1.24 |
| K4–F4 | 2.604 | 1 | 0.124 | 1.35 | 1.25 |
| K2–F31 | 2.606 | 1 | 0.124 | 1.36 | 1.25 |
| K1–F30 | 2.615 | 1 | 0.122 | 1.36 | 1.26 |
| K4–F13 | 2.617 | 1 | 0.120 | 1.36 | 1.26 |
| K2–F22 | 2.623 | 1 | 0.118 | 1.36 | 1.26 |
| K1–F34 | 2.679 | 1 | 0.106 | 1.39 | 1.29 |
| K4–F27 | 2.682 | 1 | 0.105 | 1.39 | 1.29 |
| K3–F4 | 2.689 | 1 | 0.104 | 1.40 | 1.29 |
| K3–F21 | 2.694 | 1 | 0.102 | 1.40 | 1.29 |
| K2–F18 | 2.699 | 1 | 0.101 | 1.40 | 1.30 |
| K1–F18 | 2.700 | 1 | 0.102 | 1.40 | 1.30 |
| K4–F36 | 2.700 | 1 | 0.101 | 1.40 | 1.30 |
| K2–F9 | 2.705 | 1 | 0.100 | 1.41 | 1.30 |
| K3–F30 | 2.706 | 1 | 0.099 | 1.41 | 1.30 |
| K1–F25 | 2.717 | 1 | 0.096 | 1.41 | 1.30 |
| K4–F7 | 2.738 | 1 | 0.093 | 1.42 | 1.31 |
| K2–F3 | 2.756 | 1 | 0.088 | 1.43 | 1.32 |
| K4–F10 | 2.771 | 1 | 0.084 | 1.44 | 1.33 |
| K1–F2 | 2.772 | 1 | 0.086 | 1.44 | 1.33 |
| K1–F13 | 2.779 | 1 | 0.084 | 1.45 | 1.33 |
| K3–F20 | 2.786 | 1 | 0.083 | 1.45 | 1.34 |
| K1–F19 | 2.789 | 1 | 0.080 | 1.45 | 1.34 |
| K2–F34 | 2.793 | 1 | 0.081 | 1.45 | 1.34 |
| K4–F30 | 2.798 | 1 | 0.080 | 1.45 | 1.34 |
| K3–F32 | 2.816 | 1 | 0.076 | 1.46 | 1.35 |
| K2–F8 | 2.818 | 1 | 0.076 | 1.47 | 1.35 |
| K3–F9 | 2.830 | 1 | 0.074 | 1.47 | 1.36 |
| K4–F35 | 2.862 | 1 | 0.069 | 1.49 | 1.37 |
| K2–F6 | 2.903 | 1 | 0.062 | 1.51 | 1.39 |

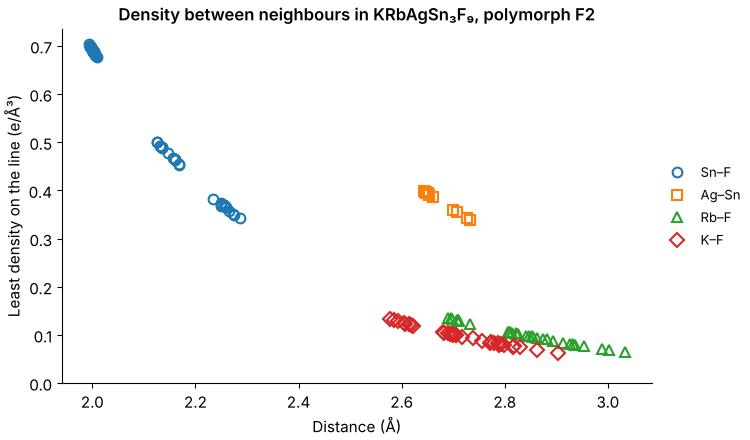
Ordering F2-8 (P1). The least electron density on the straight line between each pair of neighbours, against their distance.

This is the density in e/Å³ along the densest contact of each pair of elements, against the share of the way from the first atom to the second.

| Share | Sn–F, 1.99 Å | Ag–Sn, 2.64 Å | Rb–F, 2.69 Å | K–F, 2.58 Å |
| --- | --- | --- | --- | --- |
| 0.15 | 34.5 | 17.2 | 12.6 | 5.25 |
| 0.20 | 22.5 | 9.62 | 3.83 | 3.67 |
| 0.25 | 12.7 | 4.31 | 2.22 | 2.39 |
| 0.30 | 6.2 | 1.89 | 1.37 | 1.35 |
| 0.35 | 2.94 | 0.921 | 0.788 | 0.708 |
| 0.40 | 1.49 | 0.548 | 0.437 | 0.367 |
| 0.45 | 0.902 | 0.42 | 0.245 | 0.202 |
| 0.50 | 0.713 | 0.401 | 0.156 | 0.138 |
| 0.55 | 0.745 | 0.449 | 0.137 | 0.143 |
| 0.60 | 0.961 | 0.572 | 0.184 | 0.215 |
| 0.65 | 1.41 | 0.855 | 0.321 | 0.386 |
| 0.70 | 2.22 | 1.61 | 0.633 | 0.759 |
| 0.75 | 3.6 | 3.85 | 1.34 | 1.56 |
| 0.80 | 5.87 | 10.2 | 2.85 | 3.23 |
| 0.85 | 9.1 | 22.7 | 5.96 | 6.47 |

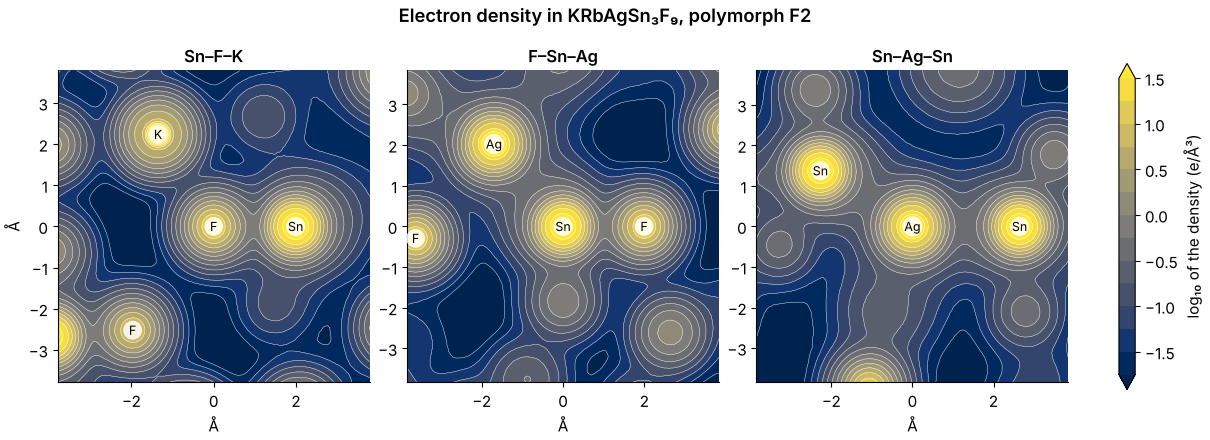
Ordering F2-8 (P1). The density of all electrons in planes through Sn–F–K, F–Sn–Ag and Sn–Ag–Sn, with contours a quarter of a decade apart. Atoms within 0.35 Å of a plane are labelled.

The electron localisation function, ELF, is near 1 where electrons pair, 0.5 in a uniform gas, and near 0 between closed shells. It was found from the smooth valence orbitals on a grid of 50×70×80 points, so it is only qualitative near a nucleus, and means nothing inside the cores. These are its values along the same lines.

| Share | Sn–F | Ag–Sn | Rb–F | K–F |
| --- | --- | --- | --- | --- |
| 0.25 | 0.03 | 0.56 | 0.89 | 0.87 |
| 0.30 | 0.08 | 0.42 | 0.89 | 0.86 |
| 0.35 | 0.15 | 0.26 | 0.85 | 0.78 |
| 0.40 | 0.20 | 0.19 | 0.69 | 0.51 |
| 0.45 | 0.21 | 0.24 | 0.33 | 0.15 |
| 0.50 | 0.23 | 0.38 | 0.07 | 0.03 |
| 0.55 | 0.33 | 0.48 | 0.04 | 0.04 |
| 0.60 | 0.54 | 0.50 | 0.12 | 0.21 |
| 0.65 | 0.72 | 0.47 | 0.44 | 0.56 |
| 0.70 | 0.80 | 0.38 | 0.72 | 0.77 |
| 0.75 | 0.80 | 0.22 | 0.83 | 0.83 |

| Pair | Mean ELF where the density is least |
| --- | --- |
| Sn–F | 0.20 |
| Ag–Sn | 0.34 |
| Rb–F | 0.03 |
| K–F | 0.02 |

Its maxima above 0.6 that lie over 0.45 Å from every nucleus mark bonding pairs, lone pairs, or the closed outer shell of an anion or a cation. One this close to a heavy atom can lie inside its core. In a void with almost no density the function is unreliable. Those over 0.5 Å beyond the nearest atom's covalent radius aren't listed. This is the highest beside each site.

| Nearest site | ELF | Fractional position | Distance (Å) | Next nearest | Its distance (Å) |
| --- | --- | --- | --- | --- | --- |
| Rb2 | 0.90 | 0.400 0.286 0.450 | 0.74 | F27 | 2.28 |
| Rb1 | 0.90 | 0.700 0.086 0.350 | 0.76 | F16 | 2.24 |
| Rb4 | 0.90 | 0.400 0.271 0.950 | 0.79 | F18 | 2.25 |
| Rb3 | 0.90 | 0.200 0.071 0.250 | 0.76 | F3 | 2.22 |
| K2 | 0.88 | 0.840 0.257 0.000 | 0.69 | F31 | 2.26 |
| K1 | 0.88 | 0.120 0.114 0.812 | 0.69 | F34 | 2.14 |
| K4 | 0.88 | 0.840 0.257 0.500 | 0.67 | F4 | 2.26 |
| K3 | 0.88 | 0.620 0.114 0.775 | 0.69 | F21 | 2.21 |
| F13 | 0.85 | 0.060 0.314 0.612 | 0.54 | K4 | 2.13 |
| F8 | 0.85 | 0.880 0.357 0.788 | 0.54 | Sn3 | 2.32 |
| F35 | 0.85 | 0.880 0.357 0.275 | 0.55 | Sn12 | 2.28 |
| F18 | 0.85 | 0.220 0.300 0.875 | 0.55 | Rb4 | 2.20 |
| F34 | 0.85 | 0.880 0.071 0.912 | 0.53 | K3 | 2.09 |
| F36 | 0.85 | 0.580 0.300 0.375 | 0.53 | Rb2 | 2.23 |
| F2 | 0.85 | 0.220 0.029 0.012 | 0.57 | Sn4 | 2.38 |
| F27 | 0.85 | 0.220 0.300 0.375 | 0.56 | Rb2 | 2.21 |
| F22 | 0.85 | 0.060 0.329 0.100 | 0.55 | K2 | 2.11 |
| F21 | 0.85 | 0.380 0.057 0.700 | 0.56 | K1 | 2.04 |
| F26 | 0.85 | 0.380 0.329 0.212 | 0.54 | Sn9 | 2.32 |
| F9 | 0.85 | 0.580 0.286 0.862 | 0.57 | Sn3 | 2.28 |
| F6 | 0.85 | 0.860 0.543 0.038 | 0.57 | Sn11 | 2.27 |
| F30 | 0.85 | 0.020 0.071 0.700 | 0.55 | K1 | 2.07 |
| F19 | 0.85 | 0.280 0.871 0.788 | 0.56 | Sn8 | 2.26 |
| F4 | 0.85 | 0.720 0.314 0.600 | 0.55 | K4 | 2.07 |
| F1 | 0.85 | 0.800 0.829 0.462 | 0.57 | Sn2 | 2.22 |
| F10 | 0.85 | 0.900 0.514 0.525 | 0.55 | Sn2 | 2.28 |
| F3 | 0.85 | 0.040 0.071 0.162 | 0.54 | Sn4 | 2.21 |
| F31 | 0.85 | 0.720 0.329 0.100 | 0.55 | K2 | 2.11 |
| F16 | 0.85 | 0.540 0.071 0.438 | 0.56 | Rb1 | 2.27 |
| F28 | 0.85 | 0.380 0.543 0.825 | 0.56 | Sn8 | 2.31 |
| F12 | 0.85 | 0.380 0.043 0.188 | 0.57 | Rb3 | 2.18 |
| F29 | 0.85 | 0.220 0.014 0.512 | 0.53 | Sn7 | 2.34 |
| F25 | 0.85 | 0.420 0.057 0.912 | 0.54 | Sn1 | 2.18 |
| F24 | 0.85 | 0.380 0.514 0.362 | 0.54 | Sn5 | 2.21 |
| F7 | 0.85 | 0.880 0.057 0.425 | 0.56 | Rb1 | 2.16 |
| F5 | 0.85 | 0.060 0.686 0.488 | 0.53 | Sn5 | 2.37 |
| F17 | 0.85 | 0.380 0.329 0.712 | 0.59 | Sn6 | 2.32 |
| F33 | 0.85 | 0.060 0.686 0.988 | 0.55 | Sn8 | 2.31 |
| F11 | 0.85 | 0.700 0.029 0.100 | 0.52 | Sn1 | 2.25 |
| F14 | 0.85 | 0.200 0.843 0.288 | 0.54 | Sn5 | 2.19 |
| F20 | 0.85 | 0.720 0.014 0.625 | 0.51 | Sn10 | 2.36 |
| F15 | 0.85 | 0.580 0.629 0.338 | 0.55 | Sn2 | 2.34 |
| F23 | 0.85 | 0.540 0.743 0.812 | 0.54 | Sn11 | 2.36 |
| F32 | 0.85 | 0.800 0.843 0.962 | 0.57 | Sn11 | 2.34 |
| Sn1 | 0.70 | 0.580 0.814 0.162 | 1.45 | Ag2 | 2.00 |
| Sn2 | 0.70 | 0.800 0.786 0.262 | 1.49 | Ag1 | 2.20 |
| Sn6 | 0.70 | 0.140 0.543 0.612 | 1.45 | Ag4 | 2.18 |
| Sn9 | 0.69 | 0.160 0.557 0.138 | 1.43 | Ag1 | 2.01 |
| Sn7 | 0.69 | 0.080 0.814 0.575 | 1.44 | Ag4 | 1.90 |
| Sn11 | 0.69 | 0.820 0.614 0.788 | 1.45 | Ag4 | 2.13 |
| Sn3 | 0.68 | 0.620 0.557 0.738 | 1.43 | Ag3 | 1.96 |
| Sn4 | 0.68 | 0.060 0.814 0.050 | 1.45 | Ag1 | 1.97 |
| Sn8 | 0.68 | 0.340 0.600 0.038 | 1.45 | Ag2 | 2.07 |
| Sn5 | 0.67 | 0.340 0.786 0.475 | 1.47 | Ag3 | 2.04 |
| Sn10 | 0.67 | 0.580 0.800 0.662 | 1.43 | Ag3 | 1.86 |
| Sn12 | 0.65 | 0.600 0.557 0.238 | 1.37 | Ag2 | 1.89 |
| Ag3 | 0.62 | 0.460 0.686 0.575 | 0.51 | Sn5 | 2.19 |
| Ag2 | 0.62 | 0.440 0.686 0.088 | 0.51 | Sn8 | 2.23 |
| Ag1 | 0.62 | 0.960 0.700 0.212 | 0.52 | Sn2 | 2.23 |
| Ag4 | 0.62 | 0.960 0.686 0.712 | 0.50 | Sn11 | 2.25 |

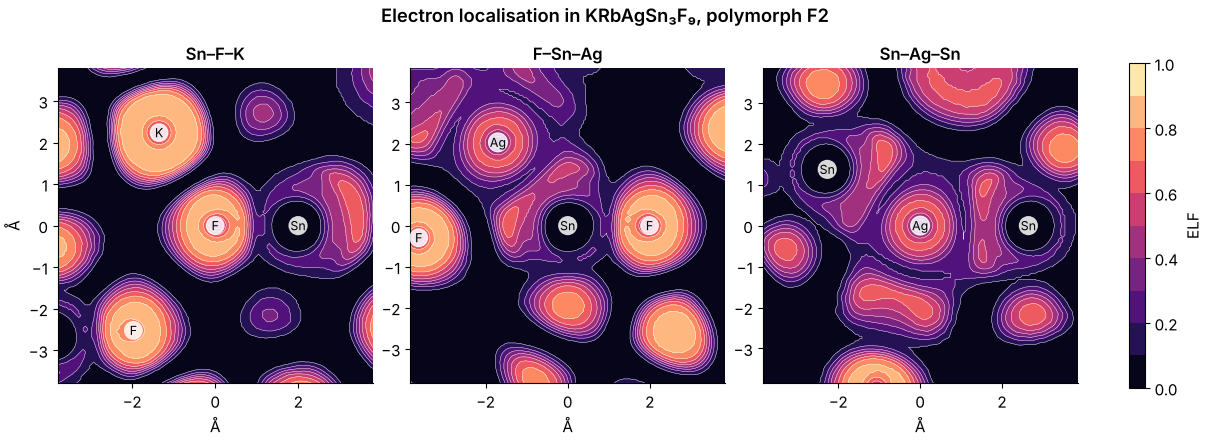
Ordering F2-8 (P1). The electron localisation function of the valence electrons in planes through Sn–F–K, F–Sn–Ag and Sn–Ag–Sn. Atoms within 0.35 Å of a plane are labelled, and values inside their cores mean nothing. Any specks or ragged edges where the density is low are numerical noise.

VASP averages an electron's electrostatic energy in the smooth density over a small sphere round each nucleus. Between atoms of one element, a lower energy tends to bind the core electrons more tightly. It isn't a core level, which also feels exchange and correlation, and the true shape of the atom's own shells inside its sphere. So calculated core levels can split by more or less. These are VASP's values in eV, with the atoms in order of atomic number.

```
 average (electrostatic) potential at core
       1-120.0653       2-120.2038       3-120.1122       4-120.1858       5-120.1984
       6-119.9889       7-120.1716       8-120.2827       9-120.1561      10-120.0605
      11-120.2938      12-120.1618      13-120.1482      14-120.1361      15-120.1974
      16-120.0877      17-120.2452      18-120.1573      19-120.1307      20-120.2236
      21-120.1407      22-120.1030      23-120.1588      24-120.1801      25-120.1018
      26-120.2185      27-120.1434      28-120.1087      29-120.2638      30-120.1063
      31-120.1513      32-120.0586      33-120.1587      34-120.1877      35-120.2441
      36-120.1174      37 -82.7193      38 -82.8809      39 -82.7493      40 -82.8058
      41 -57.6846      42 -57.5232      43 -57.7026      44 -57.6225      45 -97.2686
      46 -97.2831      47 -97.3197      48 -97.2483      49 -83.9040      50 -83.8624
      51 -83.9257      52 -83.9021      53 -83.9167      54 -83.9043      55 -83.8920
      56 -83.8701      57 -83.8851      58 -83.8739      59 -83.8125      60 -83.8741
```

| Site | Energy at the core (eV) | Below the element's mean (eV) | Madelung potential of the Bader charges (V) | Of the nominal charges (V) |
| --- | --- | --- | --- | --- |
| K1 | -82.719 | -0.07 | -11.98 | -16.29 |
| K2 | -82.881 | +0.09 | -11.60 | -15.64 |
| K3 | -82.749 | -0.04 | -11.93 | -16.23 |
| K4 | -82.806 | +0.02 | -11.83 | -16.00 |
| Rb1 | -57.685 | +0.05 | -10.70 | -14.30 |
| Rb2 | -57.523 | -0.11 | -11.14 | -15.04 |
| Rb3 | -57.703 | +0.07 | -10.73 | -14.33 |
| Rb4 | -57.623 | -0.01 | -10.86 | -14.61 |
| Ag1 | -97.269 | -0.01 | +4.78 | +2.77 |
| Ag2 | -97.283 | 0.00 | +4.89 | +2.83 |
| Ag3 | -97.320 | +0.04 | +5.06 | +2.93 |
| Ag4 | -97.248 | -0.03 | +4.65 | +2.58 |
| Sn1 | -83.904 | +0.02 | -15.92 | -18.02 |
| Sn2 | -83.862 | -0.02 | -13.20 | -13.13 |
| Sn3 | -83.926 | +0.04 | -16.04 | -18.18 |
| Sn4 | -83.902 | +0.02 | -16.06 | -18.20 |
| Sn5 | -83.917 | +0.03 | -13.09 | -12.79 |
| Sn6 | -83.904 | +0.02 | -16.07 | -18.26 |
| Sn7 | -83.892 | +0.01 | -16.06 | -18.23 |
| Sn8 | -83.870 | -0.02 | -13.04 | -12.86 |
| Sn9 | -83.885 | 0.00 | -15.89 | -17.95 |
| Sn10 | -83.874 | -0.01 | -16.04 | -18.06 |
| Sn11 | -83.812 | -0.07 | -13.17 | -13.23 |
| Sn12 | -83.874 | -0.01 | -16.08 | -18.12 |
| F1 | -120.065 | -0.09 | +9.26 | +13.16 |
| F2 | -120.204 | +0.05 | +7.79 | +8.66 |
| F3 | -120.112 | -0.04 | +5.66 | +5.09 |
| F4 | -120.186 | +0.03 | +5.59 | +4.91 |
| F5 | -120.198 | +0.04 | +11.19 | +16.03 |
| F6 | -119.989 | -0.17 | +8.96 | +12.53 |
| F7 | -120.172 | +0.01 | +5.86 | +5.35 |
| F8 | -120.283 | +0.13 | +7.85 | +8.64 |
| F9 | -120.156 | 0.00 | +5.43 | +4.76 |
| F10 | -120.061 | -0.10 | +8.70 | +11.99 |
| F11 | -120.294 | +0.14 | +7.67 | +8.31 |
| F12 | -120.162 | 0.00 | +6.03 | +5.67 |
| F13 | -120.148 | -0.01 | +5.33 | +4.59 |
| F14 | -120.136 | -0.02 | +9.28 | +13.33 |
| F15 | -120.197 | +0.04 | +11.14 | +15.93 |
| F16 | -120.088 | -0.07 | +5.78 | +5.32 |
| F17 | -120.245 | +0.09 | +7.64 | +8.21 |
| F18 | -120.157 | 0.00 | +5.63 | +5.01 |
| F19 | -120.131 | -0.03 | +8.98 | +12.26 |
| F20 | -120.224 | +0.07 | +7.83 | +8.66 |
| F21 | -120.141 | -0.02 | +5.55 | +4.92 |
| F22 | -120.103 | -0.05 | +5.66 | +5.20 |
| F23 | -120.159 | 0.00 | +11.15 | +15.80 |
| F24 | -120.180 | +0.02 | +9.28 | +12.90 |
| F25 | -120.102 | -0.06 | +5.24 | +4.57 |
| F26 | -120.219 | +0.06 | +7.69 | +8.28 |
| F27 | -120.143 | -0.01 | +5.70 | +5.18 |
| F28 | -120.109 | -0.05 | +9.48 | +13.38 |
| F29 | -120.264 | +0.11 | +7.66 | +8.29 |
| F30 | -120.106 | -0.05 | +5.12 | +4.30 |
| F31 | -120.151 | -0.01 | +5.87 | +5.35 |
| F32 | -120.059 | -0.10 | +8.97 | +12.20 |
| F33 | -120.159 | 0.00 | +11.20 | +15.96 |
| F34 | -120.188 | +0.03 | +5.34 | +4.60 |
| F35 | -120.244 | +0.09 | +7.97 | +8.97 |
| F36 | -120.117 | -0.04 | +5.47 | +4.86 |

The Madelung potentials are Ewald sums over point charges at the other nuclei. A higher one binds electrons more tightly, but it leaves out the atom's own charge and the shapes of its neighbours, so it need not follow small shifts. Their energy, E = ½ Σ qV, is -5.07 eV per atom with the Bader charges and -6.82 with the nominal ones.

### Ordering F2-58 (P1)

The cell has 60 atoms, and these vectors in Å, which fix the axes x, y and z and all fractional coordinates: a₁ = (8.4001, 0.0007, -0.0011); a₂ = (2.2055, 11.0125, -0.0011); a₃ = (0.0175, 3.4402, 11.8965). The density is that of r²SCAN+rVV10 in VASP at 600 eV, on a 2×2×2 mesh of k-points, and is tabulated on a grid of 120×162×180 points.

```
       N       E                     dE             d eps       ncg     rms          rms(c)
DAV:   1    -0.714486400563E+03   -0.71449E+03   -0.11386E+01  9656   0.369E+01    0.288E+01
DAV:   2    -0.714557505776E+03   -0.71105E-01   -0.14918E+00 10784   0.938E+00    0.232E+01
DAV:   3    -0.714741650372E+03   -0.18414E+00   -0.17151E+00 10648   0.144E+01    0.362E+01
DAV:   4    -0.714567219569E+03    0.17443E+00   -0.87148E-01 10536   0.124E+01    0.374E+00
DAV:   5    -0.714582598738E+03   -0.15379E-01   -0.18091E-01 10880   0.210E+00    0.707E+00
DAV:   6    -0.714583852898E+03   -0.12542E-02   -0.38054E-02 10880   0.123E+00    0.318E+00
DAV:   7    -0.714583990860E+03   -0.13796E-03   -0.12041E-02 10880   0.582E-01    0.175E+00
DAV:   8    -0.714583885884E+03    0.10498E-03   -0.60411E-03 10880   0.454E-01    0.181E-01
DAV:   9    -0.714584287929E+03   -0.40205E-03   -0.32905E-03 10816   0.239E-01    0.219E-01
DAV:  10    -0.714584445145E+03   -0.15722E-03   -0.19470E-03  9368   0.215E-01    0.767E-02
DAV:  11    -0.714584600081E+03   -0.15494E-03   -0.11567E-03  7304   0.160E-01    0.742E-02
DAV:  12    -0.714584763656E+03   -0.16358E-03   -0.77180E-04  6848   0.136E-01    0.145E-01
DAV:  13    -0.714584810838E+03   -0.47182E-04   -0.49050E-04  6352   0.105E-01    0.160E-01
DAV:  14    -0.714584839413E+03   -0.28575E-04   -0.31114E-04  5792   0.906E-02    0.173E-01
DAV:  15    -0.714584859970E+03   -0.20557E-04   -0.19610E-04  5264   0.739E-02    0.200E-01
DAV:  16    -0.714584873364E+03   -0.13394E-04   -0.13015E-04  4968   0.670E-02
   1 F= -.71458487E+03 E0= -.71458487E+03  d E =-.170730E-21
```

This is critic2's table, with the atoms in order of atomic number. Volumes are in bohr³, each of 0.14818 Å³. The last column has the valence electrons in each basin, and the columns cp, ncp and mult, which label the sites, aren't used. Nor are Pop and Lap, the sums of the whole density and its Laplacian, which the cusps spoil.

```
* Integrated atomic properties
# Integrable properties 1 to 4
# Id   cp   ncp   Name  Z   mult     Volume            Pop             Lap          electrons
  1    1    1      F    9   --   1.14784138E+02  9.81326906E+00  1.18580367E-01  7.78536797E+00
  2    2    2      F    9   --   1.04213376E+02  9.74375071E+00 -2.21522241E+00  7.80935960E+00
  3    3    3      F    9   --   1.10902321E+02  9.73033860E+00  2.80084119E-01  7.77555810E+00
  4    4    4      F    9   --   1.10337255E+02  9.74367991E+00 -3.63361166E-01  7.77899945E+00
  5    5    5      F    9   --   1.08742365E+02  9.87988929E+00  1.55767202E+00  7.82188618E+00
  6    6    6      F    9   --   1.19987246E+02  9.92964891E+00 -6.86785763E-01  7.77773944E+00
  7    7    7      F    9   --   1.10874884E+02  9.90114751E+00 -6.50677756E-01  7.77840515E+00
  8    8    8      F    9   --   1.04728725E+02  9.79613861E+00  1.13898674E+00  7.80878671E+00
  9    9    9      F    9   --   1.10334799E+02  9.80739027E+00  4.64212240E+00  7.77229917E+00
  10   10   10     F    9   --   1.16706952E+02  9.72481116E+00  4.01476937E-01  7.77924220E+00
  11   11   11     F    9   --   1.04463950E+02  9.75599943E+00 -1.23393689E+00  7.80922916E+00
  12   12   12     F    9   --   1.09992265E+02  9.72894980E+00  3.40608559E-01  7.77997998E+00
  13   13   13     F    9   --   1.10647948E+02  9.73495751E+00  2.58511940E-02  7.77771556E+00
  14   14   14     F    9   --   1.16151016E+02  9.70600871E+00  3.12865795E-01  7.78086571E+00
  15   15   15     F    9   --   1.08032037E+02  9.79197791E+00 -3.25978098E+00  7.82225505E+00
  16   16   16     F    9   --   1.06798213E+02  9.73196720E+00 -2.20018069E-01  7.77656970E+00
  17   17   17     F    9   --   1.05817781E+02  9.84368816E+00  6.27300435E-01  7.80991933E+00
  18   18   18     F    9   --   1.08676010E+02  9.74486355E+00 -3.47983218E-01  7.77886085E+00
  19   19   19     F    9   --   1.14637741E+02  9.75715932E+00 -1.89872122E+00  7.77952020E+00
  20   20   20     F    9   --   1.05111463E+02  9.80362318E+00 -1.03990959E+00  7.80513633E+00
  21   21   21     F    9   --   1.09686814E+02  1.01593909E+01  2.51233592E-01  7.78219543E+00
  22   22   22     F    9   --   1.13283851E+02  9.70964235E+00 -6.10119677E-02  7.77712598E+00
  23   23   23     F    9   --   1.08432153E+02  9.81456949E+00  1.31343456E+00  7.82113453E+00
  24   24   24     F    9   --   1.14206659E+02  9.76823936E+00 -7.14998177E-01  7.78697519E+00
  25   25   25     F    9   --   1.08790790E+02  9.69271145E+00 -4.84274215E-02  7.77400244E+00
  26   26   26     F    9   --   1.05415721E+02  9.77920964E+00  1.66275376E+01  7.81019517E+00
  27   27   27     F    9   --   1.08334986E+02  9.71852527E+00 -2.40566689E-01  7.77649125E+00
  28   28   28     F    9   --   1.14548465E+02  9.76456183E+00  1.17562729E+01  7.78558307E+00
  29   29   29     F    9   --   1.05622330E+02  9.77713546E+00  3.91564832E-01  7.80483476E+00
  30   30   30     F    9   --   1.08637394E+02  9.76722873E+00  8.86035462E-01  7.77779096E+00
  31   31   31     F    9   --   1.09709416E+02  9.78359317E+00 -1.62108974E+01  7.78064779E+00
  32   32   32     F    9   --   1.17858777E+02  9.79263894E+00 -1.59704472E-01  7.78485182E+00
  33   33   33     F    9   --   1.08200735E+02  9.74441607E+00  2.74406573E+01  7.82050566E+00
  34   34   34     F    9   --   1.11882764E+02  9.83190488E+00 -3.01116199E+00  7.77527857E+00
  35   35   35     F    9   --   1.05174247E+02  9.75094735E+00  1.48595404E+01  7.80997208E+00
  36   36   36     F    9   --   1.09597666E+02  9.74897489E+00 -3.14355727E+00  7.77511224E+00
  37   37   37     K    19  --   1.31518327E+02  1.75773894E+01  2.89233884E-02  8.09528626E+00
  38   38   38     K    19  --   1.31143956E+02  1.91017701E+01  1.30882248E+00  8.09462341E+00
  39   39   39     K    19  --   1.31393772E+02  1.73060142E+01 -3.53797400E-01  8.09546491E+00
  40   40   40     K    19  --   1.29606085E+02  1.86241799E+01  1.22374483E+00  8.09574221E+00
  41   41   41     Rb   37  --   1.67004303E+02  3.50488138E+01  6.75559424E+00  8.08716007E+00
  42   42   42     Rb   37  --   1.67582231E+02  3.45053369E+01 -9.76248878E-01  8.08725090E+00
  43   43   43     Rb   37  --   1.68375625E+02  3.45294740E+01 -1.28604665E+01  8.08741318E+00
  44   44   44     Rb   37  --   1.67562124E+02  3.51542129E+01  1.14603772E+00  8.08710930E+00
  45   45   45     Ag   47  --   1.72459513E+02  4.50304814E+01 -3.30754574E-01  1.88841822E+01
  46   46   46     Ag   47  --   1.73695986E+02  4.56080883E+01  2.74373579E+00  1.89107949E+01
  47   47   47     Ag   47  --   1.75244316E+02  4.55909135E+01  2.01250941E+00  1.89084723E+01
  48   48   48     Ag   47  --   1.73152729E+02  4.52925062E+01  1.54415842E-01  1.88958054E+01
  49   49   49     Sn   50  --   1.27615903E+02  4.62675723E+01 -2.93098142E-01  1.22513335E+01
  50   50   50     Sn   50  --   1.39967804E+02  4.69523261E+01 -2.36559748E+00  1.23128767E+01
  51   51   51     Sn   50  --   1.27422316E+02  4.77884843E+01 -1.91909027E+00  1.22444014E+01
  52   52   52     Sn   50  --   1.27400177E+02  4.63475883E+01  1.40027871E+00  1.22479261E+01
  53   53   53     Sn   50  --   1.41567155E+02  4.67325611E+01 -1.69271379E+00  1.23041012E+01
  54   54   54     Sn   50  --   1.27509760E+02  4.68034894E+01 -5.79023400E-01  1.22523783E+01
  55   55   55     Sn   50  --   1.27776869E+02  5.05177788E+01 -9.43441580E-01  1.22518361E+01
  56   56   56     Sn   50  --   1.39226455E+02  1.00791543E+02 -2.31790460E+01  1.23028368E+01
  57   57   57     Sn   50  --   1.27046375E+02  4.63035066E+01 -6.00407717E+00  1.22528860E+01
  58   58   58     Sn   50  --   1.26503806E+02  4.63075093E+01 -2.85228854E+00  1.22535270E+01
  59   59   59     Sn   50  --   1.39579099E+02  4.70155027E+01 -1.32394581E+00  1.23042675E+01
  60   60   60     Sn   50  --   1.24893559E+02  8.74600374E+01 -8.56557568E+00  1.22419338E+01
------------------------------------------------------------------------------------------------
  Sum                            7.42657150E+03  1.40493003E+03 -6.34514663E-12  5.68000002E+02
```

critic2 took 19.0 s, reading the grids included, with 16 threads (AMD EPYC).

The basins hold 568.000 of the cell's 568 valence electrons, and fill 1100.50 of its 1100.50 Å³. An atom's charge is the valence count that the calculation gives it, less the electrons N in its basin. Its radius is that of a sphere of the basin's volume.

| Site | Atoms | Fractional position | Valence | N | Charge (e) | Volume (Å³) | Radius (Å) |
| --- | --- | --- | --- | --- | --- | --- | --- |
| Rb1 | 1 | 0.705 0.080 0.295 | 9 | 8.087 | +0.913 | 24.75 | 1.81 |
| Rb2 | 1 | 0.402 0.286 0.508 | 9 | 8.087 | +0.913 | 24.83 | 1.81 |
| K1 | 1 | 0.203 0.084 0.305 | 9 | 8.095 | +0.905 | 19.49 | 1.67 |
| Rb3 | 1 | 0.404 0.286 0.009 | 9 | 8.087 | +0.913 | 24.95 | 1.81 |
| Rb4 | 1 | 0.203 0.085 0.804 | 9 | 8.087 | +0.913 | 24.83 | 1.81 |
| K2 | 1 | 0.902 0.290 0.989 | 9 | 8.095 | +0.905 | 19.43 | 1.67 |
| K3 | 1 | 0.705 0.084 0.792 | 9 | 8.095 | +0.905 | 19.47 | 1.67 |
| K4 | 1 | 0.902 0.290 0.490 | 9 | 8.096 | +0.904 | 19.21 | 1.66 |
| Ag1 | 1 | 0.003 0.687 0.181 | 19 | 18.884 | +0.116 | 25.56 | 1.83 |
| Ag2 | 1 | 0.482 0.684 0.115 | 19 | 18.911 | +0.089 | 25.74 | 1.83 |
| Ag3 | 1 | 0.493 0.684 0.614 | 19 | 18.909 | +0.091 | 25.97 | 1.84 |
| Ag4 | 1 | 0.989 0.692 0.679 | 19 | 18.896 | +0.104 | 25.66 | 1.83 |
| Sn1 | 1 | 0.503 0.923 0.087 | 14 | 12.251 | +1.749 | 18.91 | 1.65 |
| Sn2 | 1 | 0.825 0.682 0.367 | 14 | 12.313 | +1.687 | 20.74 | 1.70 |
| Sn3 | 1 | 0.618 0.442 0.711 | 14 | 12.244 | +1.756 | 18.88 | 1.65 |
| Sn4 | 1 | 0.002 0.930 0.087 | 14 | 12.248 | +1.752 | 18.88 | 1.65 |
| Sn5 | 1 | 0.323 0.687 0.426 | 14 | 12.304 | +1.696 | 20.98 | 1.71 |
| Sn6 | 1 | 0.117 0.448 0.710 | 14 | 12.252 | +1.748 | 18.90 | 1.65 |
| Sn7 | 1 | 0.001 0.933 0.588 | 14 | 12.252 | +1.748 | 18.93 | 1.65 |
| Sn8 | 1 | 0.316 0.685 0.927 | 14 | 12.303 | +1.697 | 20.63 | 1.70 |
| Sn9 | 1 | 0.122 0.441 0.212 | 14 | 12.253 | +1.747 | 18.83 | 1.65 |
| Sn10 | 1 | 0.504 0.925 0.586 | 14 | 12.254 | +1.746 | 18.75 | 1.65 |
| Sn11 | 1 | 0.817 0.689 0.867 | 14 | 12.304 | +1.696 | 20.68 | 1.70 |
| Sn12 | 1 | 0.617 0.445 0.211 | 14 | 12.242 | +1.758 | 18.51 | 1.64 |
| F1 | 1 | 0.745 0.821 0.439 | 7 | 7.785 | -0.785 | 17.01 | 1.60 |
| F2 | 1 | 0.229 0.982 0.042 | 7 | 7.809 | -0.809 | 15.44 | 1.54 |
| F3 | 1 | 0.981 0.065 0.165 | 7 | 7.776 | -0.776 | 16.43 | 1.58 |
| F4 | 1 | 0.672 0.308 0.631 | 7 | 7.779 | -0.779 | 16.35 | 1.57 |
| F5 | 1 | 0.066 0.691 0.443 | 7 | 7.822 | -0.822 | 16.11 | 1.57 |
| F6 | 1 | 0.808 0.544 0.001 | 7 | 7.778 | -0.778 | 17.78 | 1.62 |
| F7 | 1 | 0.957 0.063 0.438 | 7 | 7.778 | -0.778 | 16.43 | 1.58 |
| F8 | 1 | 0.872 0.401 0.754 | 7 | 7.809 | -0.809 | 15.52 | 1.55 |
| F9 | 1 | 0.635 0.309 0.857 | 7 | 7.772 | -0.772 | 16.35 | 1.57 |
| F10 | 1 | 0.830 0.539 0.506 | 7 | 7.779 | -0.779 | 17.29 | 1.60 |
| F11 | 1 | 0.730 0.972 0.110 | 7 | 7.809 | -0.809 | 15.48 | 1.55 |
| F12 | 1 | 0.438 0.050 0.174 | 7 | 7.780 | -0.780 | 16.30 | 1.57 |
| F13 | 1 | 0.119 0.318 0.627 | 7 | 7.778 | -0.778 | 16.40 | 1.58 |
| F14 | 1 | 0.253 0.829 0.287 | 7 | 7.781 | -0.781 | 17.21 | 1.60 |
| F15 | 1 | 0.568 0.677 0.352 | 7 | 7.822 | -0.822 | 16.01 | 1.56 |
| F16 | 1 | 0.463 0.059 0.439 | 7 | 7.777 | -0.777 | 15.83 | 1.56 |
| F17 | 1 | 0.374 0.387 0.699 | 7 | 7.810 | -0.810 | 15.68 | 1.55 |
| F18 | 1 | 0.157 0.317 0.859 | 7 | 7.779 | -0.779 | 16.10 | 1.57 |
| F19 | 1 | 0.231 0.826 0.791 | 7 | 7.779 | -0.779 | 16.99 | 1.59 |
| F20 | 1 | 0.727 0.988 0.585 | 7 | 7.805 | -0.805 | 15.58 | 1.55 |
| F21 | 1 | 0.459 0.049 0.678 | 7 | 7.782 | -0.782 | 16.25 | 1.57 |
| F22 | 1 | 0.120 0.310 0.131 | 7 | 7.777 | -0.777 | 16.79 | 1.59 |
| F23 | 1 | 0.556 0.702 0.849 | 7 | 7.821 | -0.821 | 16.07 | 1.57 |
| F24 | 1 | 0.317 0.546 0.357 | 7 | 7.787 | -0.787 | 16.92 | 1.59 |
| F25 | 1 | 0.487 0.060 0.942 | 7 | 7.774 | -0.774 | 16.12 | 1.57 |
| F26 | 1 | 0.378 0.378 0.205 | 7 | 7.810 | -0.810 | 15.62 | 1.55 |
| F27 | 1 | 0.156 0.306 0.359 | 7 | 7.777 | -0.777 | 16.05 | 1.56 |
| F28 | 1 | 0.330 0.545 0.855 | 7 | 7.786 | -0.786 | 16.97 | 1.59 |
| F29 | 1 | 0.231 0.984 0.560 | 7 | 7.805 | -0.805 | 15.65 | 1.55 |
| F30 | 1 | 0.963 0.069 0.666 | 7 | 7.778 | -0.778 | 16.10 | 1.57 |
| F31 | 1 | 0.675 0.312 0.129 | 7 | 7.781 | -0.781 | 16.26 | 1.57 |
| F32 | 1 | 0.757 0.830 0.938 | 7 | 7.785 | -0.785 | 17.46 | 1.61 |
| F33 | 1 | 0.064 0.670 0.947 | 7 | 7.821 | -0.821 | 16.03 | 1.56 |
| F34 | 1 | 0.933 0.062 0.941 | 7 | 7.775 | -0.775 | 16.58 | 1.58 |
| F35 | 1 | 0.871 0.406 0.254 | 7 | 7.810 | -0.810 | 15.59 | 1.55 |
| F36 | 1 | 0.636 0.314 0.360 | 7 | 7.775 | -0.775 | 16.24 | 1.57 |

For an error bar the charges were found again in r²SCAN with lighter settings: 500 eV, a 1×1×1 mesh, a grid of 100×144×150 points and no rVV10.

```
* Integrated atomic properties
# Integrable properties 1 to 4
# Id   cp   ncp   Name  Z   mult     Volume            Pop             Lap          electrons
  1    1    1      F    9   --   1.15217942E+02  9.71588282E+00  3.10925666E-02  7.78480554E+00
  2    2    2      F    9   --   1.03619850E+02  9.78633079E+00  5.63346182E+00  7.80675297E+00
  3    3    3      F    9   --   1.10877786E+02  9.76420903E+00  4.33686840E-01  7.77644409E+00
  4    4    4      F    9   --   1.10692514E+02  9.71658630E+00 -2.64699565E-02  7.77986433E+00
  5    5    5      F    9   --   1.08260291E+02  9.67627192E+00  1.89737526E-01  7.82318267E+00
  6    6    6      F    9   --   1.20322576E+02  9.81236459E+00  5.74354675E-01  7.77693859E+00
  7    7    7      F    9   --   1.10589345E+02  9.76359269E+00 -8.97600672E-01  7.77814717E+00
  8    8    8      F    9   --   1.04145111E+02  9.88413156E+00 -1.60167071E+00  7.80679004E+00
  9    9    9      F    9   --   1.10096716E+02  9.62658719E+00  1.20368219E-01  7.77222499E+00
  10   10   10     F    9   --   1.17107134E+02  9.88288981E+00  7.59616148E-01  7.77841004E+00
  11   11   11     F    9   --   1.04028484E+02  9.80841502E+00  4.12207882E+00  7.80731252E+00
  12   12   12     F    9   --   1.09956277E+02  9.91441915E+00  4.95238743E+00  7.78090343E+00
  13   13   13     F    9   --   1.10464165E+02  1.00012246E+01 -1.02779933E+00  7.77843378E+00
  14   14   14     F    9   --   1.16338527E+02  9.71733377E+00 -9.97116417E-01  7.77963039E+00
  15   15   15     F    9   --   1.07542873E+02  9.83573615E+00  1.23547142E+00  7.82321712E+00
  16   16   16     F    9   --   1.06631999E+02  9.71131915E+00  3.97635317E-02  7.77655276E+00
  17   17   17     F    9   --   1.05378247E+02  9.75460565E+00 -2.69593716E+00  7.80749986E+00
  18   18   18     F    9   --   1.08586646E+02  9.73418640E+00  5.68517811E-02  7.77875941E+00
  19   19   19     F    9   --   1.14707377E+02  9.79680844E+00  1.02176507E+00  7.77736374E+00
  20   20   20     F    9   --   1.04659341E+02  9.83334198E+00  1.54696537E+00  7.80320534E+00
  21   21   21     F    9   --   1.09664135E+02  9.91475429E+00  3.45010030E+00  7.78333586E+00
  22   22   22     F    9   --   1.13112125E+02  9.73628279E+00  4.03911864E-02  7.77799706E+00
  23   23   23     F    9   --   1.08001505E+02  9.70835752E+00  1.51576815E+00  7.82241226E+00
  24   24   24     F    9   --   1.14607062E+02  9.66340421E+00  1.04648332E+00  7.78640622E+00
  25   25   25     F    9   --   1.08644810E+02  9.67990567E+00  4.04942408E-01  7.77410867E+00
  26   26   26     F    9   --   1.04991477E+02  9.78428287E+00  4.04574147E-04  7.80764526E+00
  27   27   27     F    9   --   1.08182358E+02  9.78959129E+00 -5.37354514E-01  7.77620883E+00
  28   28   28     F    9   --   1.14919532E+02  9.79808427E+00  2.10748315E-01  7.78505874E+00
  29   29   29     F    9   --   1.05052840E+02  9.98174815E+00  2.03807124E+00  7.80284598E+00
  30   30   30     F    9   --   1.08478886E+02  9.87765004E+00  6.70879998E-01  7.77840481E+00
  31   31   31     F    9   --   1.09855193E+02  9.66249410E+00  7.30774041E-01  7.78108832E+00
  32   32   32     F    9   --   1.18280528E+02  9.70304117E+00  1.37873640E+00  7.78451649E+00
  33   33   33     F    9   --   1.07592868E+02  9.75187022E+00  2.02432734E+00  7.82139091E+00
  34   34   34     F    9   --   1.11714655E+02  9.87749355E+00  5.23863611E-01  7.77513530E+00
  35   35   35     F    9   --   1.04617657E+02  9.85369538E+00  6.14849677E-01  7.80840092E+00
  36   36   36     F    9   --   1.09392861E+02  9.79891131E+00 -8.95390101E-01  7.77517418E+00
  37   37   37     K    19  --   1.31737341E+02  1.76846751E+01  9.60799985E-01  8.09604383E+00
  38   38   38     K    19  --   1.31424761E+02  1.79115233E+01  6.98455317E-03  8.09577956E+00
  39   39   39     K    19  --   1.31606912E+02  1.75321227E+01 -1.96987081E+00  8.09614992E+00
  40   40   40     K    19  --   1.29867406E+02  1.74861099E+01  8.85671001E-01  8.09696009E+00
  41   41   41     Rb   37  --   1.67298215E+02  3.43952014E+01  1.20450447E+00  8.08855100E+00
  42   42   42     Rb   37  --   1.68043167E+02  3.49869093E+01 -1.11226325E-01  8.08892320E+00
  43   43   43     Rb   37  --   1.68835634E+02  3.43982993E+01 -1.04528884E+00  8.08903571E+00
  44   44   44     Rb   37  --   1.67995465E+02  3.45267505E+01 -1.65519279E+00  8.08911261E+00
  45   45   45     Ag   47  --   1.72612538E+02  4.59182455E+01 -2.42428398E+00  1.88858657E+01
  46   46   46     Ag   47  --   1.73957303E+02  4.52712011E+01 -2.35237247E-01  1.89124329E+01
  47   47   47     Ag   47  --   1.75475977E+02  4.54249003E+01 -3.50143221E+00  1.89098733E+01
  48   48   48     Ag   47  --   1.73402746E+02  4.60088009E+01 -3.13005386E+00  1.88978203E+01
  49   49   49     Sn   50  --   1.28272689E+02  5.04915189E+01 -1.01960682E+01  1.22583032E+01
  50   50   50     Sn   50  --   1.39089169E+02  4.64472363E+01  5.88122663E-01  1.22990594E+01
  51   51   51     Sn   50  --   1.28034095E+02  4.64984401E+01  2.76607178E+00  1.22503820E+01
  52   52   52     Sn   50  --   1.28075913E+02  5.20752773E+01 -4.64038207E+00  1.22546752E+01
  53   53   53     Sn   50  --   1.40630528E+02  4.88078555E+01  2.57921825E+00  1.22900449E+01
  54   54   54     Sn   50  --   1.28014702E+02  4.53656954E+01  1.62427166E+00  1.22583773E+01
  55   55   55     Sn   50  --   1.28516345E+02  4.76592639E+01 -3.68256022E+00  1.22591504E+01
  56   56   56     Sn   50  --   1.38364971E+02  4.63262193E+01  9.99502802E-02  1.22880130E+01
  57   57   57     Sn   50  --   1.27615942E+02  4.69121177E+01 -2.31982726E+00  1.22594685E+01
  58   58   58     Sn   50  --   1.27044358E+02  4.66017007E+01 -1.56711966E+00  1.22607635E+01
  59   59   59     Sn   50  --   1.38712251E+02  4.77632470E+01 -7.98873724E-01  1.22899370E+01
  60   60   60     Sn   50  --   1.25583650E+02  4.67550956E+01  1.12726042E-01  1.22485943E+01
  61    --   --    ??   --  --   2.77265407E-02  9.94317836E-05 -2.39506420E-01  9.94096137E-05
------------------------------------------------------------------------------------------------
  Sum                            7.42657150E+03  1.31556631E+03 -1.10519094E-11  5.67999985E+02
```

critic2 took 6.9 s, reading the grids included, with 16 threads (AMD EPYC).

Then they were found with those settings in the hybrid HSE06.

```
       N       E                     dE             d eps       ncg     rms          rms(c)
DAV:   1    -0.338213296553E+03   -0.33821E+03   -0.11142E+01  1040   0.125E+01    0.584E+00
DAV:   2    -0.338363789062E+03   -0.15049E+00   -0.94911E-01  1216   0.641E+00    0.666E+00
DAV:   3    -0.338381427531E+03   -0.17638E-01   -0.12547E-01  1120   0.209E+00    0.562E+00
DAV:   4    -0.338387059955E+03   -0.56324E-02   -0.37091E-02   960   0.124E+00    0.506E+00
DAV:   5    -0.338389666386E+03   -0.26064E-02   -0.13609E-02   496   0.658E-01    0.417E+00
DAV:   6    -0.338391069587E+03   -0.14032E-02   -0.78032E-03   400   0.640E-01    0.359E+00
DAV:   7    -0.338392128560E+03   -0.10590E-02   -0.78243E-03   480   0.573E-01    0.286E+00
DAV:   8    -0.338392807357E+03   -0.67880E-03   -0.39952E-03   400   0.582E-01    0.237E+00
DAV:   9    -0.338393245049E+03   -0.43769E-03   -0.30865E-03   400   0.511E-01    0.189E+00
DAV:  10    -0.338393545503E+03   -0.30045E-03   -0.23304E-03   400   0.533E-01    0.153E+00
DAV:  11    -0.338393769549E+03   -0.22405E-03   -0.18922E-03   352   0.483E-01    0.122E+00
DAV:  12    -0.338393941965E+03   -0.17242E-03   -0.15185E-03   352   0.489E-01    0.968E-01
DAV:  13    -0.338394128308E+03   -0.18634E-03   -0.17446E-03   400   0.444E-01    0.755E-01
DAV:  14    -0.338394243093E+03   -0.11478E-03   -0.88838E-04   304   0.427E-01
   1 F= -.33839424E+03 E0= -.33839424E+03  d E =-.490978E-15
```

```
* Integrated atomic properties
# Integrable properties 1 to 4
# Id   cp   ncp   Name  Z   mult     Volume            Pop             Lap          electrons
  1    1    1      F    9   --   1.15715426E+02  9.72601359E+00  5.20251989E-02  7.79505331E+00
  2    2    2      F    9   --   1.03871801E+02  9.79634527E+00  5.71158022E+00  7.81649956E+00
  3    3    3      F    9   --   1.10912511E+02  9.77028565E+00  4.74888987E-01  7.78204004E+00
  4    4    4      F    9   --   1.10741605E+02  9.72268523E+00 -3.33159918E-02  7.78550535E+00
  5    5    5      F    9   --   1.08709327E+02  9.68892746E+00  2.45835454E-01  7.83587230E+00
  6    6    6      F    9   --   1.20908223E+02  9.82218238E+00  5.80954382E-01  7.78695611E+00
  7    7    7      F    9   --   1.10734172E+02  9.76984719E+00 -9.70230403E-01  7.78399911E+00
  8    8    8      F    9   --   1.04396176E+02  9.89385012E+00 -1.62789718E+00  7.81629642E+00
  9    9    9      F    9   --   1.10208695E+02  9.63299621E+00  1.04429716E-01  7.77814772E+00
  10   10   10     F    9   --   1.17660117E+02  9.89284036E+00  8.47457716E-01  7.78853407E+00
  11   11   11     F    9   --   1.04285465E+02  9.81825783E+00  4.07838526E+00  7.81691864E+00
  12   12   12     F    9   --   1.10054718E+02  9.92055738E+00  4.71365736E+00  7.78670016E+00
  13   13   13     F    9   --   1.10594989E+02  1.00074430E+01 -1.02228365E+00  7.78432489E+00
  14   14   14     F    9   --   1.16890219E+02  9.72773345E+00 -8.11860296E-01  7.79016309E+00
  15   15   15     F    9   --   1.08010448E+02  9.84843563E+00  1.29923206E+00  7.83599535E+00
  16   16   16     F    9   --   1.06718842E+02  9.71775226E+00  2.05053353E-01  7.78253029E+00
  17   17   17     F    9   --   1.05635094E+02  9.76461795E+00 -2.60406555E+00  7.81724639E+00
  18   18   18     F    9   --   1.08681258E+02  9.74060820E+00  4.78329262E-02  7.78474065E+00
  19   19   19     F    9   --   1.15233833E+02  9.80690379E+00  9.95748835E-01  7.78761150E+00
  20   20   20     F    9   --   1.04893805E+02  9.84285657E+00  1.52657940E+00  7.81250443E+00
  21   21   21     F    9   --   1.09782798E+02  9.92084811E+00  3.37641862E+00  7.78911539E+00
  22   22   22     F    9   --   1.13227850E+02  9.74245987E+00  8.98593209E-02  7.78373355E+00
  23   23   23     F    9   --   1.08449281E+02  9.72096726E+00  1.59743781E+00  7.83504541E+00
  24   24   24     F    9   --   1.15118891E+02  9.67371052E+00  1.07188030E+00  7.79681501E+00
  25   25   25     F    9   --   1.08732441E+02  9.68633327E+00  4.22799162E-01  7.78007470E+00
  26   26   26     F    9   --   1.05239685E+02  9.79425356E+00 -8.47810522E-02  7.81736397E+00
  27   27   27     F    9   --   1.08240841E+02  9.79585604E+00 -5.38706293E-01  7.78203483E+00
  28   28   28     F    9   --   1.15403479E+02  9.80815577E+00  2.23443139E-01  7.79527899E+00
  29   29   29     F    9   --   1.05296692E+02  9.99120042E+00  1.91955603E+00  7.81215578E+00
  30   30   30     F    9   --   1.08513087E+02  9.88365777E+00  5.81251753E-01  7.78399869E+00
  31   31   31     F    9   --   1.09919755E+02  9.66876961E+00  6.85723422E-01  7.78689556E+00
  32   32   32     F    9   --   1.18798100E+02  9.71304146E+00  1.39042703E+00  7.79465150E+00
  33   33   33     F    9   --   1.08051804E+02  9.76449741E+00  1.92178688E+00  7.83404968E+00
  34   34   34     F    9   --   1.11840330E+02  9.88374731E+00  6.73191099E-01  7.78100243E+00
  35   35   35     F    9   --   1.04873357E+02  9.86342065E+00  6.90277874E-01  7.81792461E+00
  36   36   36     F    9   --   1.09533439E+02  9.80532820E+00 -8.94610249E-01  7.78120667E+00
  37   37   37     K    19  --   1.31782116E+02  1.76800706E+01  8.82197993E-01  8.09140314E+00
  38   38   38     K    19  --   1.31436031E+02  1.79069331E+01  3.66363918E-02  8.09108595E+00
  39   39   39     K    19  --   1.31668028E+02  1.75275078E+01 -1.94294298E+00  8.09150461E+00
  40   40   40     K    19  --   1.29859607E+02  1.74814070E+01  8.72069040E-01  8.09220383E+00
  41   41   41     Rb   37  --   1.67307464E+02  3.43900162E+01  1.20473062E+00  8.08296971E+00
  42   42   42     Rb   37  --   1.68044467E+02  3.49815548E+01 -1.18851769E-01  8.08327630E+00
  43   43   43     Rb   37  --   1.68875180E+02  3.43930758E+01 -1.02204233E+00  8.08343398E+00
  44   44   44     Rb   37  --   1.67998820E+02  3.45214792E+01 -1.71571207E+00  8.08347773E+00
  45   45   45     Ag   47  --   1.72109199E+02  4.59123287E+01 -2.31420228E+00  1.88801141E+01
  46   46   46     Ag   47  --   1.73436640E+02  4.52650660E+01 -6.11898635E-01  1.89065171E+01
  47   47   47     Ag   47  --   1.74953807E+02  4.54187505E+01 -3.72206340E+00  1.89039285E+01
  48   48   48     Ag   47  --   1.72870188E+02  4.60025454E+01 -3.18750080E+00  1.88916869E+01
  49   49   49     Sn   50  --   1.27635629E+02  5.04708149E+01 -1.00859987E+01  1.22379999E+01
  50   50   50     Sn   50  --   1.38445224E+02  4.64269282E+01  5.08342751E-01  1.22798014E+01
  51   51   51     Sn   50  --   1.27379651E+02  4.64777628E+01  2.69068547E+00  1.22303098E+01
  52   52   52     Sn   50  --   1.27456467E+02  5.20547029E+01 -4.54635868E+00  1.22345045E+01
  53   53   53     Sn   50  --   1.40010180E+02  4.87882486E+01  2.54427957E+00  1.22712690E+01
  54   54   54     Sn   50  --   1.27389377E+02  4.53448046E+01  1.64981077E+00  1.22380071E+01
  55   55   55     Sn   50  --   1.27865954E+02  4.76383526E+01 -3.61127908E+00  1.22387991E+01
  56   56   56     Sn   50  --   1.37748345E+02  4.63065065E+01  7.75503445E-02  1.22693110E+01
  57   57   57     Sn   50  --   1.26941171E+02  4.68909512E+01 -2.30711237E+00  1.22388882E+01
  58   58   58     Sn   50  --   1.26416652E+02  4.65807364E+01 -1.48213530E+00  1.22405044E+01
  59   59   59     Sn   50  --   1.38113108E+02  4.77440544E+01 -6.97012570E-01  1.22715967E+01
  60   60   60     Sn   50  --   1.24924935E+02  4.67342578E+01  2.02407206E-01  1.22283209E+01
  61    --   --    ??   --  --   2.47067625E-02  8.47302656E-05 -2.43561869E-01  8.48425095E-05
------------------------------------------------------------------------------------------------
  Sum                            7.42657150E+03  1.31556633E+03  2.00810757E-11  5.67999985E+02
```

The error bar is the root of the sum of the squares of the two changes in each element's mean. It covers the settings and the choice between these two functionals, and not the choice of how to divide space.

| Element | First run (e) | Lighter settings (e) | HSE06 (e) | ± |
| --- | --- | --- | --- | --- |
| Rb | +0.913 | +0.911 | +0.917 | 0.006 |
| K | +0.905 | +0.904 | +0.908 | 0.005 |
| Ag | +0.100 | +0.098 | +0.104 | 0.006 |
| Sn | +1.732 | +1.732 | +1.752 | 0.020 |
| F | -0.790 | -0.790 | -0.798 | 0.008 |

Hirshfeld's rule divides space otherwise. It shares the density at each point among the atoms in proportion to their free, neutral densities, and usually gives smaller charges. Here it was applied to the smooth valence density of the first run.

```
* Integrated atomic properties
# Integrable properties 1 to 4
# Id   cp   ncp   Name  Z   mult     Volume            Pop             Lap          electrons
  1    1    1      F    9   --   7.17130151E+01  9.29441913E+00 -2.02140480E+00  7.26392326E+00
  2    2    2      F    9   --   6.42927954E+01  9.16838634E+00 -2.32184066E+00  7.23150193E+00
  3    3    3      F    9   --   6.97986038E+01  9.20703682E+00 -2.07764745E+00  7.24971286E+00
  4    4    4      F    9   --   6.93015570E+01  9.21929009E+00 -2.08958138E+00  7.25210788E+00
  5    5    5      F    9   --   6.66644988E+01  9.31684885E+00 -2.23466869E+00  7.25638597E+00
  6    6    6      F    9   --   7.40966542E+01  9.41690486E+00 -1.99302587E+00  7.26240395E+00
  7    7    7      F    9   --   6.91668154E+01  9.38065376E+00 -2.09793057E+00  7.25540620E+00
  8    8    8      F    9   --   6.42120040E+01  9.21630306E+00 -2.33500662E+00  7.22634941E+00
  9    9    9      F    9   --   6.95015583E+01  9.28730429E+00 -2.08588844E+00  7.24962663E+00
  10   10   10     F    9   --   7.27787408E+01  9.20953122E+00 -2.00054254E+00  7.26140004E+00
  11   11   11     F    9   --   6.42982939E+01  9.17988939E+00 -2.32359066E+00  7.23056995E+00
  12   12   12     F    9   --   6.92783524E+01  9.20934880E+00 -2.07754139E+00  7.25785080E+00
  13   13   13     F    9   --   6.96113006E+01  9.21404586E+00 -2.07503989E+00  7.25424841E+00
  14   14   14     F    9   --   7.21978094E+01  9.18607627E+00 -2.02189128E+00  7.25838072E+00
  15   15   15     F    9   --   6.62895712E+01  9.22757603E+00 -2.23843698E+00  7.25542101E+00
  16   16   16     F    9   --   6.85205139E+01  9.21419867E+00 -2.08363351E+00  7.25620128E+00
  17   17   17     F    9   --   6.47309160E+01  9.26757353E+00 -2.32273291E+00  7.23139042E+00
  18   18   18     F    9   --   6.87669296E+01  9.22658081E+00 -2.08882291E+00  7.25798180E+00
  19   19   19     F    9   --   7.18536086E+01  9.24043157E+00 -2.01422623E+00  7.26013825E+00
  20   20   20     F    9   --   6.45286079E+01  9.22275375E+00 -2.33807818E+00  7.22170862E+00
  21   21   21     F    9   --   6.89539936E+01  9.63928926E+00 -2.10877050E+00  7.25953142E+00
  22   22   22     F    9   --   7.03448278E+01  9.18539752E+00 -2.07640537E+00  7.25037352E+00
  23   23   23     F    9   --   6.67060810E+01  9.25131371E+00 -2.23197954E+00  7.25541936E+00
  24   24   24     F    9   --   7.12452232E+01  9.24467777E+00 -2.03180975E+00  7.26082022E+00
  25   25   25     F    9   --   6.93275304E+01  9.17418654E+00 -2.07598692E+00  7.25289344E+00
  26   26   26     F    9   --   6.46772471E+01  9.20172079E+00 -2.32396539E+00  7.23030705E+00
  27   27   27     F    9   --   6.87202910E+01  9.19823861E+00 -2.08910813E+00  7.25366999E+00
  28   28   28     F    9   --   7.14739382E+01  9.24169578E+00 -2.01496965E+00  7.26009219E+00
  29   29   29     F    9   --   6.46676224E+01  9.19682718E+00 -2.33502481E+00  7.22191436E+00
  30   30   30     F    9   --   6.89197857E+01  9.24392222E+00 -2.08877178E+00  7.25192434E+00
  31   31   31     F    9   --   6.91622759E+01  9.26136119E+00 -2.08133939E+00  7.25584799E+00
  32   32   32     F    9   --   7.25800831E+01  9.27039710E+00 -2.02127120E+00  7.26005399E+00
  33   33   33     F    9   --   6.65403852E+01  9.18099496E+00 -2.22931572E+00  7.25460442E+00
  34   34   34     F    9   --   6.97852579E+01  9.31129558E+00 -2.08875741E+00  7.25218577E+00
  35   35   35     F    9   --   6.42947612E+01  9.16974917E+00 -2.33302409E+00  7.22612539E+00
  36   36   36     F    9   --   6.92136637E+01  9.23057790E+00 -2.07626831E+00  7.25410400E+00
  37   37   37     K    19  --   2.07876555E+02  1.81986205E+01  2.66630787E+00  8.71114898E+00
  38   38   38     K    19  --   2.08655569E+02  1.97236710E+01  2.67124673E+00  8.71116174E+00
  39   39   39     K    19  --   2.07589034E+02  1.79275236E+01  2.67007717E+00  8.71157785E+00
  40   40   40     K    19  --   2.05474795E+02  1.92493656E+01  2.69495914E+00  8.71553933E+00
  41   41   41     Rb   37  --   2.38712838E+02  3.56615895E+01  2.79177012E+00  8.69744479E+00
  42   42   42     Rb   37  --   2.38459760E+02  3.51149021E+01  2.77534698E+00  8.69441042E+00
  43   43   43     Rb   37  --   2.39819504E+02  3.51382328E+01  2.76718657E+00  8.69370307E+00
  44   44   44     Rb   37  --   2.38737409E+02  3.57644198E+01  2.78350726E+00  8.69490590E+00
  45   45   45     Ag   47  --   1.70286533E+02  4.49684540E+01 -5.30710979E-01  1.88157342E+01
  46   46   46     Ag   47  --   1.69325416E+02  4.55260084E+01 -5.63331074E-01  1.88220096E+01
  47   47   47     Ag   47  --   1.70901593E+02  4.55092756E+01 -5.83447219E-01  1.88202285E+01
  48   48   48     Ag   47  --   1.70119187E+02  4.52211951E+01 -5.50849070E-01  1.88179688E+01
  49   49   49     Sn   50  --   2.03453105E+02  4.74987449E+01  4.84383484E+00  1.34954728E+01
  50   50   50     Sn   50  --   2.16308820E+02  4.81618816E+01  4.67210335E+00  1.35330838E+01
  51   51   51     Sn   50  --   2.04377014E+02  4.90213612E+01  4.85011587E+00  1.34906837E+01
  52   52   52     Sn   50  --   2.03410582E+02  4.75793260E+01  4.85288920E+00  1.34929684E+01
  53   53   53     Sn   50  --   2.16705974E+02  4.79515669E+01  4.67449533E+00  1.35339998E+01
  54   54   54     Sn   50  --   2.03532525E+02  4.80349616E+01  4.84635490E+00  1.34968243E+01
  55   55   55     Sn   50  --   2.03599886E+02  5.17495927E+01  4.86390643E+00  1.34971936E+01
  56   56   56     Sn   50  --   2.15323648E+02  1.02015447E+02  4.63931527E+00  1.35376772E+01
  57   57   57     Sn   50  --   2.03691978E+02  4.75314179E+01  4.83031519E+00  1.34940955E+01
  58   58   58     Sn   50  --   2.02323313E+02  4.75413582E+01  4.86733915E+00  1.35005536E+01
  59   59   59     Sn   50  --   2.16908854E+02  4.82344931E+01  4.69840509E+00  1.35341229E+01
  60   60   60     Sn   50  --   2.02762492E+02  8.86998210E+01  4.81716078E+00  1.34949165E+01
------------------------------------------------------------------------------------------------
  Sum                            7.42657150E+03  1.40493003E+03 -6.12391915E-10  5.68000002E+02
```

critic2 took 38.5 s, reading the grids included, with 16 threads (AMD EPYC).

| Element | Valence | Mean N | Hirshfeld charge (e) | Bader charge (e) |
| --- | --- | --- | --- | --- |
| Rb | 9 | 8.695 | +0.305 | +0.913 |
| K | 9 | 8.712 | +0.288 | +0.905 |
| Ag | 19 | 18.819 | +0.181 | +0.100 |
| Sn | 14 | 13.508 | +0.492 | +1.732 |
| F | 7 | 7.250 | -0.250 | -0.790 |

The nominal charges are oxidation states that were assumed with the composition, and not calculated, so they need not be this structure's. Against them the mean Bader charges are Rb +0.91 for +1 (91%), K +0.90 for +1 (90%), Ag +0.10 for +1 (10%), Sn +1.73 for +2 (87%) and F -0.79 for -1 (79%).

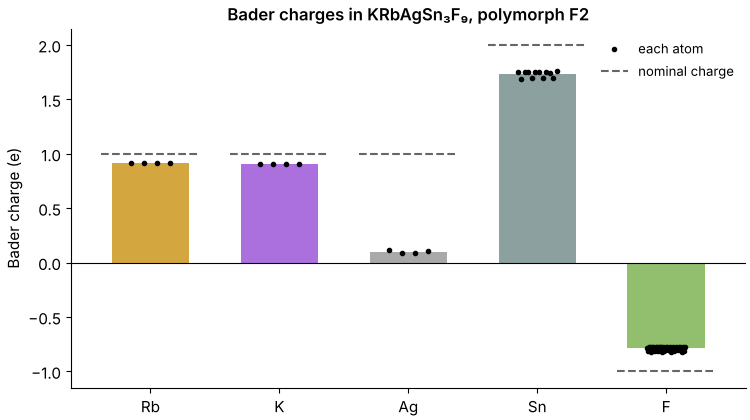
Ordering F2-58 (P1). The Bader charge of each atom (dots) and each element's mean (bars), with the assumed nominal charges (dashed).

Neighbours are pairs with no third atom in the sphere that they span, and within 1.2 times either atom's nearest distance, with each distance scaled by the two covalent radii. A contact with under a fifth of the density of the densest one between the same elements is left out, as is one whose line dips twice. Along each pair's straight line the density of all electrons was interpolated, and its least value found. That lies close to the bond critical point of an unbent bond. It is low where closed shells touch, and higher where electrons are shared. Its place divides the distance into two radii.

| Pair | Distance (Å) | In the cell | Least density (e/Å³) | First radius (Å) | Second radius (Å) |
| --- | --- | --- | --- | --- | --- |
| Sn4–F3 | 1.995 | 1 | 0.700 | 1.04 | 0.96 |
| Sn8–F19 | 1.995 | 1 | 0.700 | 1.04 | 0.96 |
| Sn3–F9 | 1.996 | 1 | 0.699 | 1.04 | 0.96 |
| Sn1–F25 | 1.997 | 1 | 0.696 | 1.04 | 0.96 |
| Sn11–F6 | 1.997 | 1 | 0.699 | 1.04 | 0.96 |
| Sn7–F30 | 1.998 | 1 | 0.695 | 1.04 | 0.96 |
| Sn8–F28 | 1.998 | 1 | 0.696 | 1.04 | 0.96 |
| Sn12–F36 | 1.999 | 1 | 0.692 | 1.04 | 0.96 |
| Sn2–F10 | 2.000 | 1 | 0.693 | 1.04 | 0.96 |
| Sn9–F22 | 2.000 | 1 | 0.691 | 1.04 | 0.96 |
| Sn3–F4 | 2.001 | 1 | 0.688 | 1.04 | 0.96 |
| Sn5–F14 | 2.001 | 1 | 0.691 | 1.04 | 0.96 |
| Sn5–F24 | 2.001 | 1 | 0.690 | 1.04 | 0.96 |
| Sn6–F13 | 2.001 | 1 | 0.689 | 1.04 | 0.96 |
| Sn10–F16 | 2.001 | 1 | 0.690 | 1.04 | 0.96 |
| Sn2–F1 | 2.002 | 1 | 0.689 | 1.04 | 0.96 |
| Sn9–F27 | 2.002 | 1 | 0.686 | 1.04 | 0.96 |
| Sn11–F32 | 2.002 | 1 | 0.689 | 1.04 | 0.96 |
| Sn12–F31 | 2.002 | 1 | 0.688 | 1.04 | 0.96 |
| Sn4–F34 | 2.003 | 1 | 0.685 | 1.04 | 0.96 |
| Sn6–F18 | 2.003 | 1 | 0.684 | 1.04 | 0.96 |
| Sn1–F12 | 2.006 | 1 | 0.681 | 1.04 | 0.96 |
| Sn7–F7 | 2.007 | 1 | 0.679 | 1.04 | 0.96 |
| Sn10–F21 | 2.007 | 1 | 0.678 | 1.04 | 0.96 |
| Sn7–F29 | 2.121 | 1 | 0.507 | 1.10 | 1.02 |
| Sn12–F35 | 2.123 | 1 | 0.503 | 1.10 | 1.02 |
| Sn10–F20 | 2.125 | 1 | 0.502 | 1.10 | 1.02 |
| Sn3–F8 | 2.129 | 1 | 0.496 | 1.11 | 1.02 |
| Sn1–F11 | 2.131 | 1 | 0.495 | 1.11 | 1.02 |
| Sn4–F2 | 2.131 | 1 | 0.497 | 1.11 | 1.02 |
| Sn9–F26 | 2.146 | 1 | 0.481 | 1.12 | 1.03 |
| Sn6–F17 | 2.151 | 1 | 0.473 | 1.12 | 1.03 |
| Sn5–F5 | 2.163 | 1 | 0.460 | 1.12 | 1.04 |
| Sn8–F33 | 2.169 | 1 | 0.455 | 1.13 | 1.04 |
| Sn11–F23 | 2.171 | 1 | 0.451 | 1.13 | 1.04 |
| Sn2–F15 | 2.178 | 1 | 0.445 | 1.13 | 1.05 |
| Sn11–F33 | 2.249 | 1 | 0.374 | 1.17 | 1.08 |
| Sn5–F15 | 2.250 | 1 | 0.375 | 1.17 | 1.08 |
| Sn8–F23 | 2.251 | 1 | 0.373 | 1.17 | 1.08 |
| Sn6–F8 | 2.252 | 1 | 0.368 | 1.17 | 1.08 |
| Sn9–F35 | 2.253 | 1 | 0.367 | 1.17 | 1.08 |
| Sn10–F29 | 2.257 | 1 | 0.362 | 1.17 | 1.08 |
| Sn7–F20 | 2.261 | 1 | 0.361 | 1.18 | 1.09 |
| Sn2–F5 | 2.262 | 1 | 0.363 | 1.18 | 1.09 |
| Sn3–F17 | 2.273 | 1 | 0.353 | 1.18 | 1.09 |
| Sn4–F11 | 2.273 | 1 | 0.351 | 1.18 | 1.09 |
| Sn12–F26 | 2.285 | 1 | 0.343 | 1.19 | 1.10 |
| Sn1–F2 | 2.288 | 1 | 0.340 | 1.19 | 1.10 |
| Ag2–Sn12 | 2.645 | 1 | 0.397 | 1.30 | 1.35 |
| Ag3–Sn3 | 2.653 | 1 | 0.393 | 1.30 | 1.35 |
| Ag4–Sn7 | 2.653 | 1 | 0.392 | 1.30 | 1.35 |
| Ag1–Sn4 | 2.654 | 1 | 0.391 | 1.30 | 1.35 |
| Ag2–Sn1 | 2.655 | 1 | 0.390 | 1.30 | 1.35 |
| Ag3–Sn10 | 2.656 | 1 | 0.389 | 1.30 | 1.35 |
| Ag4–Sn6 | 2.661 | 1 | 0.386 | 1.30 | 1.36 |
| Ag1–Sn9 | 2.662 | 1 | 0.386 | 1.30 | 1.36 |
| Ag2–Sn8 | 2.707 | 1 | 0.354 | 1.33 | 1.38 |
| Ag3–Sn5 | 2.714 | 1 | 0.350 | 1.33 | 1.38 |
| Ag4–Sn11 | 2.725 | 1 | 0.344 | 1.34 | 1.39 |
| Ag1–Sn2 | 2.745 | 1 | 0.333 | 1.35 | 1.40 |
| Rb4–F21 | 2.687 | 1 | 0.137 | 1.45 | 1.24 |
| Rb3–F18 | 2.695 | 1 | 0.135 | 1.46 | 1.24 |
| Rb2–F36 | 2.696 | 1 | 0.134 | 1.46 | 1.24 |
| Rb3–F9 | 2.698 | 1 | 0.134 | 1.46 | 1.24 |
| Rb1–F7 | 2.702 | 1 | 0.133 | 1.46 | 1.24 |
| Rb1–F16 | 2.702 | 1 | 0.134 | 1.46 | 1.24 |
| Rb2–F27 | 2.708 | 1 | 0.131 | 1.46 | 1.25 |
| Rb4–F30 | 2.716 | 1 | 0.129 | 1.47 | 1.25 |
| Rb2–F13 | 2.811 | 1 | 0.105 | 1.52 | 1.29 |
| Rb1–F31 | 2.813 | 1 | 0.105 | 1.52 | 1.29 |
| Rb1–F12 | 2.821 | 1 | 0.103 | 1.52 | 1.30 |
| Rb4–F18 | 2.821 | 1 | 0.104 | 1.52 | 1.30 |
| Rb2–F4 | 2.823 | 1 | 0.102 | 1.52 | 1.30 |
| Rb3–F31 | 2.828 | 1 | 0.102 | 1.53 | 1.30 |
| Rb1–F3 | 2.831 | 1 | 0.100 | 1.53 | 1.30 |
| Rb3–F22 | 2.832 | 1 | 0.101 | 1.53 | 1.30 |
| Rb4–F34 | 2.836 | 1 | 0.100 | 1.53 | 1.30 |
| Rb3–F12 | 2.838 | 1 | 0.100 | 1.53 | 1.31 |
| Rb4–F2 | 2.842 | 1 | 0.099 | 1.53 | 1.31 |
| Rb3–F25 | 2.845 | 1 | 0.097 | 1.54 | 1.31 |
| Rb2–F16 | 2.849 | 1 | 0.097 | 1.54 | 1.31 |
| Rb2–F21 | 2.858 | 1 | 0.096 | 1.54 | 1.31 |
| Rb4–F25 | 2.860 | 1 | 0.094 | 1.54 | 1.32 |
| Rb1–F11 | 2.865 | 1 | 0.093 | 1.55 | 1.32 |
| Rb3–F26 | 2.873 | 1 | 0.093 | 1.55 | 1.32 |
| Rb4–F13 | 2.878 | 1 | 0.091 | 1.55 | 1.32 |
| Rb2–F17 | 2.883 | 1 | 0.090 | 1.56 | 1.33 |
| Rb1–F36 | 2.900 | 1 | 0.086 | 1.57 | 1.33 |
| Rb1–F1 | 2.924 | 1 | 0.081 | 1.58 | 1.35 |
| Rb4–F19 | 2.926 | 1 | 0.080 | 1.58 | 1.35 |
| Rb2–F24 | 2.962 | 1 | 0.074 | 1.60 | 1.36 |
| Rb3–F28 | 2.962 | 1 | 0.074 | 1.60 | 1.36 |
| Rb1–F20 | 3.449 | 1 | 0.028 | 1.83 | 1.62 |
| K1–F12 | 2.586 | 1 | 0.130 | 1.34 | 1.24 |
| K3–F34 | 2.590 | 1 | 0.129 | 1.35 | 1.24 |
| K2–F31 | 2.599 | 1 | 0.126 | 1.35 | 1.25 |
| K3–F25 | 2.604 | 1 | 0.124 | 1.35 | 1.25 |
| K4–F13 | 2.613 | 1 | 0.121 | 1.36 | 1.25 |
| K4–F4 | 2.615 | 1 | 0.121 | 1.36 | 1.26 |
| K2–F22 | 2.619 | 1 | 0.120 | 1.36 | 1.26 |
| K1–F3 | 2.620 | 1 | 0.120 | 1.36 | 1.26 |
| K1–F7 | 2.646 | 1 | 0.115 | 1.38 | 1.27 |
| K3–F21 | 2.650 | 1 | 0.114 | 1.38 | 1.27 |
| K3–F30 | 2.675 | 1 | 0.107 | 1.39 | 1.28 |
| K1–F16 | 2.676 | 1 | 0.106 | 1.39 | 1.28 |
| K4–F36 | 2.682 | 1 | 0.105 | 1.39 | 1.29 |
| K4–F27 | 2.689 | 1 | 0.103 | 1.40 | 1.29 |
| K2–F18 | 2.695 | 1 | 0.102 | 1.40 | 1.29 |
| K1–F27 | 2.715 | 1 | 0.098 | 1.41 | 1.30 |
| K3–F4 | 2.716 | 1 | 0.097 | 1.41 | 1.30 |
| K2–F9 | 2.719 | 1 | 0.096 | 1.41 | 1.31 |
| K4–F7 | 2.755 | 1 | 0.089 | 1.43 | 1.32 |
| K2–F34 | 2.756 | 1 | 0.089 | 1.43 | 1.32 |
| K4–F30 | 2.780 | 1 | 0.084 | 1.45 | 1.33 |
| K4–F10 | 2.808 | 1 | 0.077 | 1.46 | 1.35 |
| K1–F22 | 2.810 | 1 | 0.078 | 1.46 | 1.35 |
| K3–F9 | 2.812 | 1 | 0.077 | 1.46 | 1.35 |
| K2–F3 | 2.814 | 1 | 0.077 | 1.46 | 1.35 |
| K2–F8 | 2.827 | 1 | 0.075 | 1.47 | 1.36 |
| K2–F6 | 2.846 | 1 | 0.070 | 1.48 | 1.37 |
| K4–F35 | 2.853 | 1 | 0.071 | 1.48 | 1.37 |
| K1–F14 | 2.879 | 1 | 0.065 | 1.50 | 1.38 |
| K3–F32 | 2.881 | 1 | 0.065 | 1.50 | 1.38 |
| K3–F20 | 3.028 | 1 | 0.048 | 1.54 | 1.48 |
| K1–F29 | 3.047 | 1 | 0.046 | 1.55 | 1.49 |

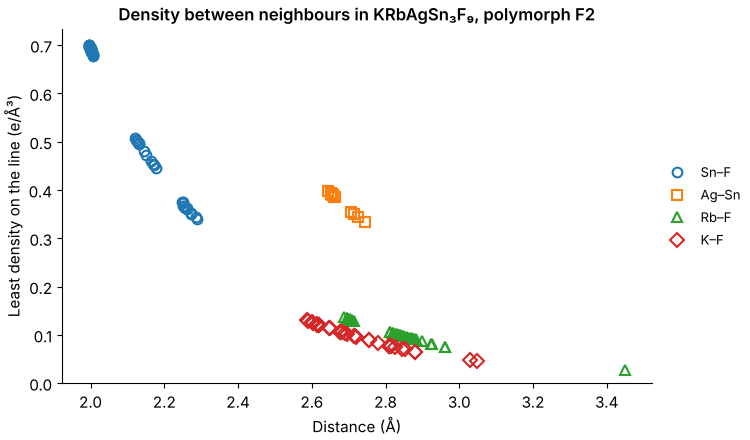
Ordering F2-58 (P1). The least electron density on the straight line between each pair of neighbours, against their distance.

This is the density in e/Å³ along the densest contact of each pair of elements, against the share of the way from the first atom to the second.

| Share | Sn–F, 2.00 Å | Ag–Sn, 2.65 Å | Rb–F, 2.69 Å | K–F, 2.59 Å |
| --- | --- | --- | --- | --- |
| 0.15 | 34.5 | 17.2 | 12.7 | 5.23 |
| 0.20 | 22.4 | 9.6 | 3.83 | 3.66 |
| 0.25 | 12.7 | 4.3 | 2.23 | 2.38 |
| 0.30 | 6.17 | 1.88 | 1.37 | 1.33 |
| 0.35 | 2.92 | 0.918 | 0.792 | 0.698 |
| 0.40 | 1.49 | 0.546 | 0.439 | 0.36 |
| 0.45 | 0.899 | 0.418 | 0.247 | 0.198 |
| 0.50 | 0.71 | 0.399 | 0.157 | 0.135 |
| 0.55 | 0.741 | 0.447 | 0.138 | 0.14 |
| 0.60 | 0.954 | 0.569 | 0.186 | 0.211 |
| 0.65 | 1.4 | 0.851 | 0.323 | 0.379 |
| 0.70 | 2.2 | 1.6 | 0.636 | 0.746 |
| 0.75 | 3.58 | 3.83 | 1.34 | 1.54 |
| 0.80 | 5.84 | 10.1 | 2.86 | 3.19 |
| 0.85 | 9.07 | 22.6 | 5.96 | 6.41 |

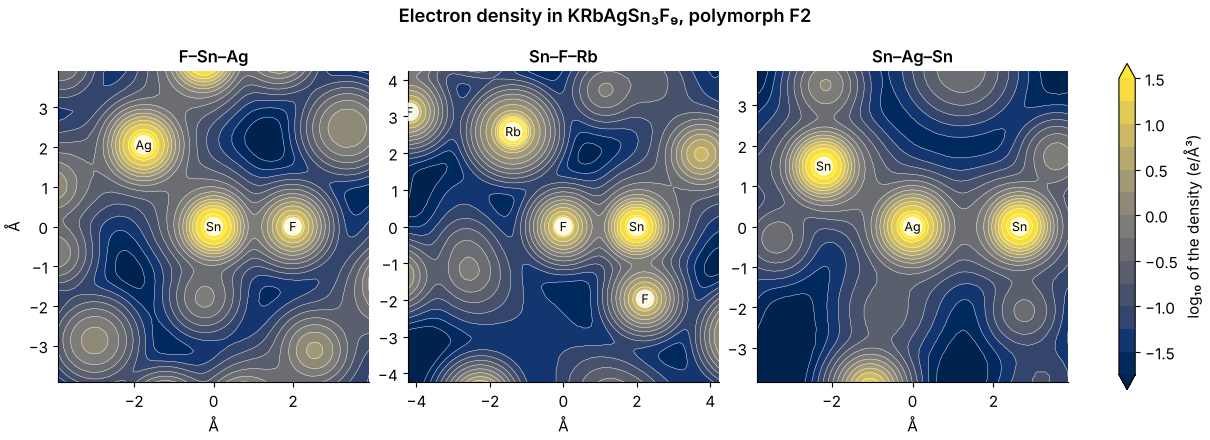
Ordering F2-58 (P1). The density of all electrons in planes through F–Sn–Ag, Sn–F–Rb and Sn–Ag–Sn, with contours a quarter of a decade apart. Atoms within 0.35 Å of a plane are labelled.

The electron localisation function, ELF, is near 1 where electrons pair, 0.5 in a uniform gas, and near 0 between closed shells. It was found from the smooth valence orbitals on a grid of 50×70×80 points, so it is only qualitative near a nucleus, and means nothing inside the cores. These are its values along the same lines.

| Share | Sn–F | Ag–Sn | Rb–F | K–F |
| --- | --- | --- | --- | --- |
| 0.25 | 0.03 | 0.56 | 0.89 | 0.87 |
| 0.30 | 0.08 | 0.42 | 0.89 | 0.86 |
| 0.35 | 0.15 | 0.26 | 0.85 | 0.78 |
| 0.40 | 0.20 | 0.19 | 0.69 | 0.51 |
| 0.45 | 0.21 | 0.24 | 0.32 | 0.15 |
| 0.50 | 0.23 | 0.38 | 0.07 | 0.03 |
| 0.55 | 0.32 | 0.48 | 0.04 | 0.04 |
| 0.60 | 0.53 | 0.50 | 0.12 | 0.21 |
| 0.65 | 0.72 | 0.47 | 0.43 | 0.55 |
| 0.70 | 0.80 | 0.38 | 0.72 | 0.76 |
| 0.75 | 0.80 | 0.22 | 0.82 | 0.83 |

| Pair | Mean ELF where the density is least |
| --- | --- |
| Sn–F | 0.20 |
| Ag–Sn | 0.34 |
| Rb–F | 0.03 |
| K–F | 0.02 |

Its maxima above 0.6 that lie over 0.45 Å from every nucleus mark bonding pairs, lone pairs, or the closed outer shell of an anion or a cation. One this close to a heavy atom can lie inside its core. In a void with almost no density the function is unreliable. Those over 0.5 Å beyond the nearest atom's covalent radius aren't listed. This is the highest beside each site.

| Nearest site | ELF | Fractional position | Distance (Å) | Next nearest | Its distance (Å) |
| --- | --- | --- | --- | --- | --- |
| Rb2 | 0.90 | 0.400 0.271 0.450 | 0.78 | F27 | 2.25 |
| Rb3 | 0.90 | 0.400 0.286 0.950 | 0.73 | F18 | 2.25 |
| Rb1 | 0.90 | 0.700 0.100 0.350 | 0.77 | F7 | 2.33 |
| Rb4 | 0.90 | 0.120 0.129 0.800 | 0.76 | F34 | 2.41 |
| K2 | 0.88 | 0.840 0.257 0.000 | 0.69 | F31 | 2.25 |
| K4 | 0.88 | 0.840 0.257 0.500 | 0.69 | F4 | 2.27 |
| K1 | 0.88 | 0.120 0.114 0.300 | 0.71 | F7 | 2.21 |
| K3 | 0.88 | 0.760 0.114 0.800 | 0.65 | F34 | 2.15 |
| F29 | 0.85 | 0.220 0.029 0.525 | 0.56 | Sn7 | 2.34 |
| F22 | 0.85 | 0.060 0.314 0.112 | 0.54 | K2 | 2.13 |
| F8 | 0.85 | 0.880 0.357 0.788 | 0.54 | Sn3 | 2.31 |
| F13 | 0.85 | 0.060 0.314 0.612 | 0.54 | K4 | 2.12 |
| F2 | 0.85 | 0.220 0.029 0.012 | 0.54 | Sn4 | 2.38 |
| F27 | 0.85 | 0.220 0.300 0.375 | 0.56 | Rb2 | 2.20 |
| F18 | 0.85 | 0.220 0.314 0.875 | 0.56 | Rb3 | 2.19 |
| F36 | 0.85 | 0.580 0.300 0.375 | 0.55 | Rb2 | 2.22 |
| F35 | 0.85 | 0.880 0.357 0.275 | 0.53 | Sn12 | 2.28 |
| F17 | 0.85 | 0.380 0.343 0.688 | 0.55 | Sn6 | 2.35 |
| F11 | 0.85 | 0.720 0.014 0.125 | 0.55 | Sn1 | 2.37 |
| F9 | 0.85 | 0.580 0.300 0.875 | 0.53 | Rb3 | 2.21 |
| F16 | 0.85 | 0.520 0.071 0.425 | 0.54 | Rb1 | 2.23 |
| F30 | 0.85 | 0.020 0.071 0.688 | 0.56 | Rb4 | 2.17 |
| F20 | 0.85 | 0.720 0.029 0.600 | 0.53 | F30 | 2.37 |
| F19 | 0.85 | 0.280 0.843 0.762 | 0.57 | Sn8 | 2.28 |
| F21 | 0.85 | 0.400 0.043 0.700 | 0.57 | Rb4 | 2.16 |
| F14 | 0.85 | 0.300 0.857 0.275 | 0.54 | Sn5 | 2.26 |
| F24 | 0.85 | 0.380 0.529 0.350 | 0.55 | Sn5 | 2.21 |
| F3 | 0.85 | 0.040 0.071 0.175 | 0.53 | K1 | 2.16 |
| F4 | 0.85 | 0.720 0.314 0.600 | 0.56 | K4 | 2.07 |
| F26 | 0.85 | 0.400 0.329 0.200 | 0.57 | Sn9 | 2.46 |
| F12 | 0.85 | 0.380 0.043 0.188 | 0.53 | K1 | 2.15 |
| F31 | 0.85 | 0.720 0.329 0.100 | 0.55 | K2 | 2.11 |
| F7 | 0.85 | 0.900 0.071 0.412 | 0.55 | Rb1 | 2.16 |
| F28 | 0.85 | 0.380 0.543 0.825 | 0.56 | Sn8 | 2.28 |
| F10 | 0.85 | 0.880 0.529 0.538 | 0.55 | Sn2 | 2.31 |
| F25 | 0.85 | 0.440 0.057 0.912 | 0.55 | Sn1 | 2.26 |
| F1 | 0.85 | 0.780 0.857 0.425 | 0.54 | Sn2 | 2.24 |
| F34 | 0.85 | 0.900 0.043 0.912 | 0.55 | K3 | 2.11 |
| F5 | 0.85 | 0.060 0.686 0.488 | 0.54 | Sn5 | 2.34 |
| F6 | 0.85 | 0.860 0.543 0.025 | 0.52 | Sn11 | 2.16 |
| F23 | 0.85 | 0.540 0.743 0.812 | 0.55 | Sn11 | 2.33 |
| F32 | 0.85 | 0.800 0.843 0.962 | 0.54 | Sn11 | 2.34 |
| F33 | 0.85 | 0.060 0.643 0.988 | 0.52 | Sn8 | 2.37 |
| F15 | 0.85 | 0.560 0.671 0.312 | 0.52 | Sn2 | 2.36 |
| Sn6 | 0.69 | 0.120 0.557 0.612 | 1.47 | Ag4 | 2.06 |
| Sn4 | 0.69 | 0.080 0.814 0.062 | 1.44 | Ag1 | 1.95 |
| Sn7 | 0.69 | 0.080 0.814 0.562 | 1.48 | Ag4 | 1.97 |
| Sn9 | 0.69 | 0.160 0.557 0.138 | 1.47 | Ag1 | 1.95 |
| Sn3 | 0.68 | 0.620 0.557 0.738 | 1.41 | Ag3 | 1.94 |
| Sn10 | 0.68 | 0.600 0.814 0.662 | 1.44 | Ag3 | 2.08 |
| Sn2 | 0.68 | 0.800 0.757 0.250 | 1.46 | Ag1 | 2.03 |
| Sn1 | 0.68 | 0.560 0.814 0.175 | 1.40 | Ag2 | 2.02 |
| Sn11 | 0.68 | 0.780 0.771 0.750 | 1.48 | Ag4 | 2.11 |
| Sn5 | 0.67 | 0.300 0.771 0.500 | 1.47 | Ag3 | 2.05 |
| Sn8 | 0.67 | 0.340 0.600 0.038 | 1.43 | Ag2 | 2.04 |
| Sn12 | 0.65 | 0.620 0.557 0.238 | 1.39 | Ag2 | 1.96 |
| Ag2 | 0.62 | 0.460 0.686 0.075 | 0.52 | Sn8 | 2.19 |
| Ag4 | 0.62 | 0.020 0.729 0.675 | 0.52 | Sn7 | 2.23 |
| Ag1 | 0.62 | 0.960 0.686 0.212 | 0.53 | Sn2 | 2.22 |
| Ag3 | 0.62 | 0.460 0.686 0.650 | 0.53 | F23 | 2.66 |

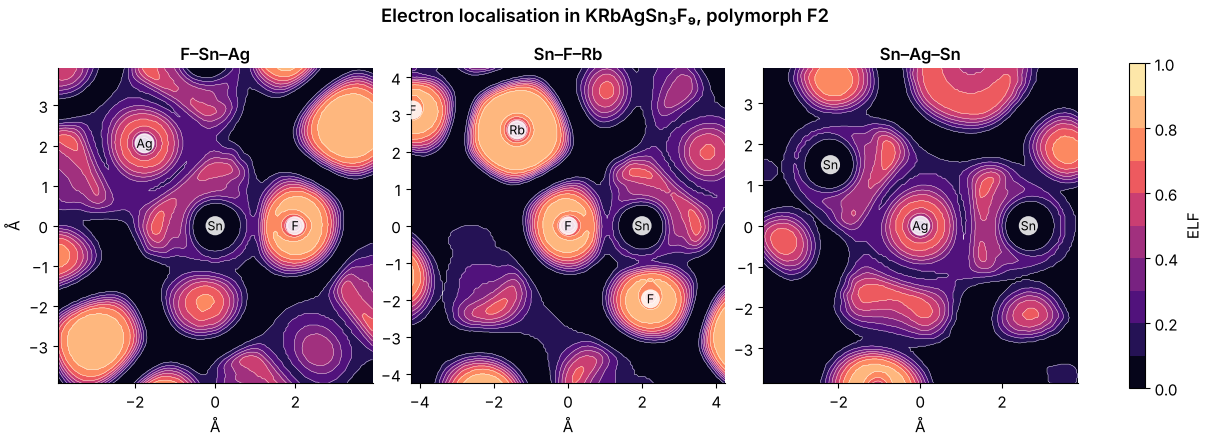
Ordering F2-58 (P1). The electron localisation function of the valence electrons in planes through F–Sn–Ag, Sn–F–Rb and Sn–Ag–Sn. Atoms within 0.35 Å of a plane are labelled, and values inside their cores mean nothing. Any specks or ragged edges where the density is low are numerical noise.

VASP averages an electron's electrostatic energy in the smooth density over a small sphere round each nucleus. Between atoms of one element, a lower energy tends to bind the core electrons more tightly. It isn't a core level, which also feels exchange and correlation, and the true shape of the atom's own shells inside its sphere. So calculated core levels can split by more or less. These are VASP's values in eV, with the atoms in order of atomic number.

```
 average (electrostatic) potential at core
       1-120.0549       2-120.2213       3-120.1147       4-120.1666       5-120.1646
       6-120.0210       7-120.1774       8-120.2434       9-120.1481      10-120.0379
      11-120.2447      12-120.1295      13-120.1259      14-120.1341      15-120.1657
      16-120.1059      17-120.2196      18-120.1420      19-120.1189      20-120.2254
      21-120.1656      22-120.1334      23-120.1574      24-120.1370      25-120.1167
      26-120.2277      27-120.1544      28-120.1119      29-120.2226      30-120.1281
      31-120.1557      32-120.0600      33-120.1759      34-120.1870      35-120.2642
      36-120.1352      37 -82.8765      38 -82.8611      39 -82.8806      40 -82.8166
      41 -57.4991      42 -57.5547      43 -57.5552      44 -57.5313      45 -97.2497
      46 -97.3040      47 -97.3085      48 -97.2643      49 -83.8949      50 -83.8396
      51 -83.9127      52 -83.9112      53 -83.9025      54 -83.8929      55 -83.8829
      56 -83.8798      57 -83.8948      58 -83.8932      59 -83.8474      60 -83.8872
```

| Site | Energy at the core (eV) | Below the element's mean (eV) | Madelung potential of the Bader charges (V) | Of the nominal charges (V) |
| --- | --- | --- | --- | --- |
| Rb1 | -57.499 | -0.04 | -11.14 | -14.97 |
| Rb2 | -57.555 | +0.02 | -11.10 | -14.94 |
| K1 | -82.876 | +0.02 | -11.61 | -15.66 |
| Rb3 | -57.555 | +0.02 | -11.03 | -14.89 |
| Rb4 | -57.531 | 0.00 | -11.13 | -15.00 |
| K2 | -82.861 | 0.00 | -11.68 | -15.80 |
| K3 | -82.881 | +0.02 | -11.58 | -15.67 |
| K4 | -82.817 | -0.04 | -11.79 | -15.90 |
| Ag1 | -97.250 | -0.03 | +4.63 | +2.67 |
| Ag2 | -97.304 | +0.02 | +5.01 | +2.93 |
| Ag3 | -97.308 | +0.03 | +4.95 | +2.90 |
| Ag4 | -97.264 | -0.02 | +4.74 | +2.72 |
| Sn1 | -83.895 | +0.01 | -15.94 | -18.01 |
| Sn2 | -83.840 | -0.05 | -13.16 | -13.18 |
| Sn3 | -83.913 | +0.03 | -16.07 | -18.22 |
| Sn4 | -83.911 | +0.02 | -15.98 | -18.14 |
| Sn5 | -83.903 | +0.02 | -13.07 | -12.84 |
| Sn6 | -83.893 | +0.01 | -15.94 | -18.05 |
| Sn7 | -83.883 | 0.00 | -16.03 | -18.22 |
| Sn8 | -83.880 | -0.01 | -12.99 | -12.79 |
| Sn9 | -83.895 | +0.01 | -15.94 | -18.12 |
| Sn10 | -83.893 | +0.01 | -15.88 | -17.92 |
| Sn11 | -83.847 | -0.04 | -13.12 | -13.09 |
| Sn12 | -83.887 | 0.00 | -16.04 | -18.11 |
| F1 | -120.055 | -0.10 | +9.17 | +12.93 |
| F2 | -120.221 | +0.07 | +7.79 | +8.54 |
| F3 | -120.115 | -0.04 | +5.39 | +4.73 |
| F4 | -120.167 | +0.01 | +5.60 | +4.96 |
| F5 | -120.165 | +0.01 | +11.12 | +15.96 |
| F6 | -120.021 | -0.13 | +8.86 | +12.27 |
| F7 | -120.177 | +0.02 | +5.66 | +5.05 |
| F8 | -120.243 | +0.09 | +7.80 | +8.63 |
| F9 | -120.148 | 0.00 | +5.39 | +4.68 |
| F10 | -120.038 | -0.11 | +8.76 | +12.21 |
| F11 | -120.245 | +0.09 | +7.86 | +8.70 |
| F12 | -120.129 | -0.02 | +5.76 | +5.28 |
| F13 | -120.126 | -0.03 | +5.56 | +5.00 |
| F14 | -120.134 | -0.02 | +9.12 | +12.81 |
| F15 | -120.166 | +0.01 | +11.07 | +15.86 |
| F16 | -120.106 | -0.05 | +5.59 | +5.08 |
| F17 | -120.220 | +0.07 | +7.66 | +8.29 |
| F18 | -120.142 | -0.01 | +5.73 | +5.22 |
| F19 | -120.119 | -0.03 | +9.20 | +12.88 |
| F20 | -120.225 | +0.07 | +7.45 | +8.11 |
| F21 | -120.166 | +0.01 | +5.92 | +5.47 |
| F22 | -120.133 | -0.02 | +5.49 | +4.85 |
| F23 | -120.157 | 0.00 | +11.15 | +15.88 |
| F24 | -120.137 | -0.02 | +9.32 | +13.09 |
| F25 | -120.117 | -0.04 | +5.50 | +4.92 |
| F26 | -120.228 | +0.08 | +7.64 | +8.18 |
| F27 | -120.154 | 0.00 | +5.53 | +4.92 |
| F28 | -120.112 | -0.04 | +9.27 | +12.87 |
| F29 | -120.223 | +0.07 | +7.48 | +8.19 |
| F30 | -120.128 | -0.02 | +5.46 | +4.78 |
| F31 | -120.156 | 0.00 | +5.77 | +5.18 |
| F32 | -120.060 | -0.09 | +9.08 | +12.49 |
| F33 | -120.176 | +0.02 | +11.19 | +15.96 |
| F34 | -120.187 | +0.03 | +5.60 | +4.96 |
| F35 | -120.264 | +0.11 | +7.97 | +8.91 |
| F36 | -120.135 | -0.02 | +5.53 | +4.94 |

The Madelung potentials are Ewald sums over point charges at the other nuclei. A higher one binds electrons more tightly, but it leaves out the atom's own charge and the shapes of its neighbours, so it need not follow small shifts. Their energy, E = ½ Σ qV, is -5.05 eV per atom with the Bader charges and -6.82 with the nominal ones.

### Ordering F2-23 (P1)

The cell has 60 atoms, and these vectors in Å, which fix the axes x, y and z and all fractional coordinates: a₁ = (8.3962, 0.0160, 0.0070); a₂ = (-2.1880, 10.9945, -0.0785); a₃ = (-0.0185, -3.3403, 11.9702). The density is that of r²SCAN+rVV10 in VASP at 600 eV, on a 2×2×2 mesh of k-points, and is tabulated on a grid of 120×162×180 points.

```
       N       E                     dE             d eps       ncg     rms          rms(c)
DAV:   1    -0.716592868467E+03   -0.71659E+03   -0.41213E+01 10192   0.540E+01    0.812E+01
DAV:   2    -0.714490587004E+03    0.21023E+01   -0.87147E+00 10512   0.379E+01    0.508E+01
DAV:   3    -0.714731031318E+03   -0.24044E+00   -0.34507E+00 10640   0.131E+01    0.416E+00
DAV:   4    -0.714581004803E+03    0.15003E+00   -0.12890E+00 10312   0.128E+01    0.320E+00
DAV:   5    -0.714590052138E+03   -0.90473E-02   -0.16186E-01 10480   0.345E+00    0.989E-01
DAV:   6    -0.714593009164E+03   -0.29570E-02   -0.38265E-02 10864   0.108E+00    0.101E+00
DAV:   7    -0.714593832096E+03   -0.82293E-03   -0.15115E-02 10880   0.763E-01    0.366E-01
DAV:   8    -0.714594956322E+03   -0.11242E-02   -0.86234E-03 10880   0.458E-01    0.969E-01
DAV:   9    -0.714595188775E+03   -0.23245E-03   -0.47678E-03 10880   0.395E-01    0.583E-02
DAV:  10    -0.714595751457E+03   -0.56268E-03   -0.28988E-03 10880   0.231E-01    0.596E-01
DAV:  11    -0.714595900252E+03   -0.14879E-03   -0.17063E-03  9616   0.220E-01    0.124E-01
DAV:  12    -0.714596017046E+03   -0.11679E-03   -0.10037E-03  7040   0.126E-01    0.201E-02
DAV:  13    -0.714596102886E+03   -0.85839E-04   -0.65961E-04  6792   0.126E-01    0.218E-01
DAV:  14    -0.714596148583E+03   -0.45697E-04   -0.44287E-04  6512   0.847E-02    0.113E-02
DAV:  15    -0.714596175609E+03   -0.27027E-04   -0.27213E-04  5712   0.866E-02    0.142E-02
DAV:  16    -0.714596204702E+03   -0.29093E-04   -0.16619E-04  5192   0.622E-02    0.715E-02
DAV:  17    -0.714596218408E+03   -0.13706E-04   -0.10886E-04  4928   0.629E-02
   1 F= -.71459622E+03 E0= -.71459622E+03  d E =-.106647E-36
```

This is critic2's table, with the atoms in order of atomic number. Volumes are in bohr³, each of 0.14818 Å³. The last column has the valence electrons in each basin, and the columns cp, ncp and mult, which label the sites, aren't used. Nor are Pop and Lap, the sums of the whole density and its Laplacian, which the cusps spoil.

```
* Integrated atomic properties
# Integrable properties 1 to 4
# Id   cp   ncp   Name  Z   mult     Volume            Pop             Lap          electrons
  1    1    1      F    9   --   1.14879978E+02  9.79939079E+00 -6.45319596E-01  7.78444534E+00
  2    2    2      F    9   --   1.04971177E+02  9.83122158E+00  1.04612669E+00  7.80569497E+00
  3    3    3      F    9   --   1.11076894E+02  9.70602027E+00  1.92993318E-01  7.77363718E+00
  4    4    4      F    9   --   1.10122699E+02  9.83085444E+00  1.45765828E+00  7.78668061E+00
  5    5    5      F    9   --   1.08231922E+02  9.79866643E+00  9.06496045E-01  7.82241443E+00
  6    6    6      F    9   --   1.17548535E+02  9.81342741E+00  3.07323643E-01  7.78065123E+00
  7    7    7      F    9   --   1.11073197E+02  9.88248416E+00 -9.08297284E-01  7.77519861E+00
  8    8    8      F    9   --   1.04752565E+02  9.95247759E+00  1.17182236E+00  7.80997938E+00
  9    9    9      F    9   --   1.07926268E+02  9.80196736E+00  1.28715207E-01  7.77181428E+00
  10   10   10     F    9   --   1.14875180E+02  9.71312278E+00 -1.07508226E+00  7.77954047E+00
  11   11   11     F    9   --   1.06123084E+02  1.00224906E+01 -1.66419469E+00  7.80807160E+00
  12   12   12     F    9   --   1.08917693E+02  9.99342143E+00  3.41015202E-01  7.77565794E+00
  13   13   13     F    9   --   1.12438552E+02  9.74452332E+00  9.81951907E-03  7.78146480E+00
  14   14   14     F    9   --   1.13989810E+02  9.73107814E+00 -7.13597522E-02  7.77957321E+00
  15   15   15     F    9   --   1.10249533E+02  9.91244990E+00  2.52164347E+00  7.82229385E+00
  16   16   16     F    9   --   1.08558920E+02  9.68543020E+00  5.14712406E-01  7.77056508E+00
  17   17   17     F    9   --   1.04884579E+02  9.78409882E+00  1.81415172E+00  7.80751275E+00
  18   18   18     F    9   --   1.08433909E+02  9.75500974E+00 -5.27881574E-01  7.77616956E+00
  19   19   19     F    9   --   1.20024181E+02  9.70874359E+00 -4.54474895E-01  7.77731686E+00
  20   20   20     F    9   --   1.05489819E+02  9.80654341E+00 -5.97114061E-01  7.80917351E+00
  21   21   21     F    9   --   1.13669393E+02  9.69704807E+00  3.47922441E-02  7.78185898E+00
  22   22   22     F    9   --   1.11403478E+02  9.86497087E+00 -2.29121079E-01  7.77585491E+00
  23   23   23     F    9   --   1.08787317E+02  9.88917394E+00  1.23570806E+00  7.82171850E+00
  24   24   24     F    9   --   1.17965385E+02  9.71775248E+00  2.34840911E-01  7.78768554E+00
  25   25   25     F    9   --   1.10159458E+02  9.77025503E+00 -3.82247851E-01  7.77868495E+00
  26   26   26     F    9   --   1.04944149E+02  9.75991428E+00  1.19594180E+00  7.81049909E+00
  27   27   27     F    9   --   1.08648353E+02  9.77014416E+00  1.63438327E-01  7.77958435E+00
  28   28   28     F    9   --   1.14231567E+02  9.81125820E+00  8.31964456E-01  7.78825191E+00
  29   29   29     F    9   --   1.05438846E+02  9.75516426E+00 -5.86309662E-01  7.80900671E+00
  30   30   30     F    9   --   1.11714011E+02  9.77042053E+00  7.25434611E-01  7.77914577E+00
  31   31   31     F    9   --   1.08046659E+02  9.80953542E+00 -1.10013806E+00  7.77751395E+00
  32   32   32     F    9   --   1.15205803E+02  9.82353447E+00 -2.63819841E-01  7.78400637E+00
  33   33   33     F    9   --   1.08971520E+02  9.75563921E+00  5.00634372E-01  7.82109992E+00
  34   34   34     F    9   --   1.12423800E+02  9.72397486E+00 -4.41415756E-01  7.77696681E+00
  35   35   35     F    9   --   1.04395961E+02  9.86613310E+00  4.50940803E-01  7.81003504E+00
  36   36   36     F    9   --   1.10663297E+02  9.71544514E+00  4.61518144E-01  7.77669392E+00
  37   37   37     K    19  --   1.29379456E+02  1.91020301E+01  2.34797904E-01  8.09597201E+00
  38   38   38     K    19  --   1.29774450E+02  1.80172752E+01  4.58533201E-01  8.09558374E+00
  39   39   39     K    19  --   1.33976457E+02  1.80670650E+01  1.01261710E+00  8.09273412E+00
  40   40   40     K    19  --   1.28051103E+02  1.75629957E+01  4.52533445E-01  8.09685551E+00
  41   41   41     Rb   37  --   1.71139876E+02  3.44886035E+01 -7.57064089E-01  8.08675594E+00
  42   42   42     Rb   37  --   1.64632971E+02  3.45230707E+01 -4.24887366E-01  8.08871790E+00
  43   43   43     Rb   37  --   1.71976205E+02  3.45426200E+01 -5.33582941E-01  8.08606786E+00
  44   44   44     Rb   37  --   1.72064747E+02  3.49542766E+01  1.72412433E+00  8.08621340E+00
  45   45   45     Ag   47  --   1.73369935E+02  4.53979701E+01  2.26437023E-01  1.88905734E+01
  46   46   46     Ag   47  --   1.75041818E+02  4.54183993E+01  1.73940291E+00  1.89121332E+01
  47   47   47     Ag   47  --   1.73878839E+02  4.52414343E+01  1.33514139E+00  1.89042352E+01
  48   48   48     Ag   47  --   1.72183115E+02  4.55672030E+01 -2.56923338E-01  1.88819252E+01
  49   49   49     Sn   50  --   1.26504227E+02  4.66581479E+01 -2.04025753E+00  1.22496513E+01
  50   50   50     Sn   50  --   1.41244345E+02  4.73999680E+01 -2.05834614E+00  1.23117279E+01
  51   51   51     Sn   50  --   1.25830497E+02  4.74762110E+01 -3.14667879E+00  1.22443553E+01
  52   52   52     Sn   50  --   1.29925782E+02  4.62563819E+01  6.19594310E-02  1.22558381E+01
  53   53   53     Sn   50  --   1.40558858E+02  4.70102324E+01 -8.96253962E-01  1.23070804E+01
  54   54   54     Sn   50  --   1.31359391E+02  4.67615460E+01 -1.35879406E+00  1.22655568E+01
  55   55   55     Sn   50  --   1.25034100E+02  4.68118976E+01 -1.44208293E+00  1.22473704E+01
  56   56   56     Sn   50  --   1.40007889E+02  4.66847890E+01 -7.63203967E-01  1.23010924E+01
  57   57   57     Sn   50  --   1.25507627E+02  4.67680465E+01 -4.29617923E-01  1.22448129E+01
  58   58   58     Sn   50  --   1.26779592E+02  4.66535233E+01  4.64845155E-01  1.22495233E+01
  59   59   59     Sn   50  --   1.39562148E+02  4.63267158E+01 -4.63183092E-01  1.23061717E+01
  60   60   60     Sn   50  --   1.26224752E+02  4.73356801E+01 -4.40430986E-01  1.22425982E+01
------------------------------------------------------------------------------------------------
  Sum                            7.44524567E+03  1.30779987E+03 -1.34325329E-11  5.68000008E+02
```

critic2 took 13.9 s, reading the grids included, with 16 threads (AMD EPYC).

The basins hold 568.000 of the cell's 568 valence electrons, and fill 1103.27 of its 1103.27 Å³. An atom's charge is the valence count that the calculation gives it, less the electrons N in its basin. Its radius is that of a sphere of the basin's volume.

| Site | Atoms | Fractional position | Valence | N | Charge (e) | Volume (Å³) | Radius (Å) |
| --- | --- | --- | --- | --- | --- | --- | --- |
| K1 | 1 | 0.301 0.086 0.710 | 9 | 8.096 | +0.904 | 19.17 | 1.66 |
| Rb1 | 1 | 0.596 0.291 0.492 | 9 | 8.087 | +0.913 | 25.36 | 1.82 |
| K2 | 1 | 0.800 0.083 0.694 | 9 | 8.096 | +0.904 | 19.23 | 1.66 |
| Rb2 | 1 | 0.595 0.284 0.992 | 9 | 8.089 | +0.911 | 24.40 | 1.80 |
| K3 | 1 | 0.799 0.079 0.191 | 9 | 8.093 | +0.907 | 19.85 | 1.68 |
| K4 | 1 | 0.095 0.285 0.008 | 9 | 8.097 | +0.903 | 18.98 | 1.65 |
| Rb3 | 1 | 0.298 0.078 0.208 | 9 | 8.086 | +0.914 | 25.48 | 1.83 |
| Rb4 | 1 | 0.095 0.291 0.511 | 9 | 8.086 | +0.914 | 25.50 | 1.83 |
| Ag1 | 1 | 0.008 0.687 0.819 | 19 | 18.891 | +0.109 | 25.69 | 1.83 |
| Ag2 | 1 | 0.510 0.685 0.885 | 19 | 18.912 | +0.088 | 25.94 | 1.84 |
| Ag3 | 1 | 0.505 0.685 0.385 | 19 | 18.904 | +0.096 | 25.77 | 1.83 |
| Ag4 | 1 | 0.020 0.686 0.323 | 19 | 18.882 | +0.118 | 25.51 | 1.83 |
| Sn1 | 1 | 0.504 0.925 0.906 | 14 | 12.250 | +1.750 | 18.75 | 1.65 |
| Sn2 | 1 | 0.177 0.691 0.632 | 14 | 12.312 | +1.688 | 20.93 | 1.71 |
| Sn3 | 1 | 0.382 0.445 0.282 | 14 | 12.244 | +1.756 | 18.65 | 1.65 |
| Sn4 | 1 | 0.003 0.930 0.908 | 14 | 12.256 | +1.744 | 19.25 | 1.66 |
| Sn5 | 1 | 0.677 0.690 0.573 | 14 | 12.307 | +1.693 | 20.83 | 1.71 |
| Sn6 | 1 | 0.876 0.442 0.282 | 14 | 12.266 | +1.734 | 19.47 | 1.67 |
| Sn7 | 1 | 0.003 0.926 0.418 | 14 | 12.247 | +1.753 | 18.53 | 1.64 |
| Sn8 | 1 | 0.679 0.687 0.073 | 14 | 12.301 | +1.699 | 20.75 | 1.70 |
| Sn9 | 1 | 0.879 0.445 0.794 | 14 | 12.245 | +1.755 | 18.60 | 1.64 |
| Sn10 | 1 | 0.499 0.928 0.420 | 14 | 12.249 | +1.751 | 18.79 | 1.65 |
| Sn11 | 1 | 0.178 0.683 0.131 | 14 | 12.306 | +1.694 | 20.68 | 1.70 |
| Sn12 | 1 | 0.378 0.444 0.795 | 14 | 12.243 | +1.757 | 18.70 | 1.65 |
| F1 | 1 | 0.266 0.841 0.576 | 7 | 7.784 | -0.784 | 17.02 | 1.60 |
| F2 | 1 | 0.774 0.981 0.948 | 7 | 7.806 | -0.806 | 15.56 | 1.55 |
| F3 | 1 | 0.028 0.066 0.830 | 7 | 7.774 | -0.774 | 16.46 | 1.58 |
| F4 | 1 | 0.331 0.316 0.368 | 7 | 7.787 | -0.787 | 16.32 | 1.57 |
| F5 | 1 | 0.938 0.716 0.565 | 7 | 7.822 | -0.822 | 16.04 | 1.56 |
| F6 | 1 | 0.184 0.535 0.000 | 7 | 7.781 | -0.781 | 17.42 | 1.61 |
| F7 | 1 | 0.060 0.055 0.566 | 7 | 7.775 | -0.775 | 16.46 | 1.58 |
| F8 | 1 | 0.126 0.401 0.244 | 7 | 7.810 | -0.810 | 15.52 | 1.55 |
| F9 | 1 | 0.360 0.309 0.137 | 7 | 7.772 | -0.772 | 15.99 | 1.56 |
| F10 | 1 | 0.164 0.565 0.482 | 7 | 7.779 | -0.779 | 17.02 | 1.60 |
| F11 | 1 | 0.275 0.982 0.895 | 7 | 7.808 | -0.808 | 15.73 | 1.55 |
| F12 | 1 | 0.559 0.055 0.822 | 7 | 7.776 | -0.776 | 16.14 | 1.57 |
| F13 | 1 | 0.870 0.309 0.363 | 7 | 7.782 | -0.782 | 16.66 | 1.58 |
| F14 | 1 | 0.730 0.835 0.711 | 7 | 7.780 | -0.780 | 16.89 | 1.59 |
| F15 | 1 | 0.426 0.667 0.640 | 7 | 7.822 | -0.822 | 16.34 | 1.57 |
| F16 | 1 | 0.529 0.065 0.564 | 7 | 7.771 | -0.771 | 16.09 | 1.57 |
| F17 | 1 | 0.619 0.380 0.289 | 7 | 7.808 | -0.808 | 15.54 | 1.55 |
| F18 | 1 | 0.842 0.305 0.137 | 7 | 7.776 | -0.776 | 16.07 | 1.57 |
| F19 | 1 | 0.763 0.828 0.208 | 7 | 7.777 | -0.777 | 17.79 | 1.62 |
| F20 | 1 | 0.278 0.989 0.405 | 7 | 7.809 | -0.809 | 15.63 | 1.55 |
| F21 | 1 | 0.571 0.052 0.331 | 7 | 7.782 | -0.782 | 16.84 | 1.59 |
| F22 | 1 | 0.876 0.310 0.872 | 7 | 7.776 | -0.776 | 16.51 | 1.58 |
| F23 | 1 | 0.439 0.698 0.150 | 7 | 7.822 | -0.822 | 16.12 | 1.57 |
| F24 | 1 | 0.695 0.554 0.646 | 7 | 7.788 | -0.788 | 17.48 | 1.61 |
| F25 | 1 | 0.529 0.055 0.056 | 7 | 7.779 | -0.779 | 16.32 | 1.57 |
| F26 | 1 | 0.624 0.391 0.809 | 7 | 7.811 | -0.811 | 15.55 | 1.55 |
| F27 | 1 | 0.832 0.310 0.648 | 7 | 7.780 | -0.780 | 16.10 | 1.57 |
| F28 | 1 | 0.668 0.544 0.143 | 7 | 7.788 | -0.788 | 16.93 | 1.59 |
| F29 | 1 | 0.772 0.968 0.463 | 7 | 7.809 | -0.809 | 15.62 | 1.55 |
| F30 | 1 | 0.014 0.060 0.337 | 7 | 7.779 | -0.779 | 16.55 | 1.58 |
| F31 | 1 | 0.326 0.307 0.871 | 7 | 7.777 | -0.777 | 16.01 | 1.56 |
| F32 | 1 | 0.239 0.816 0.050 | 7 | 7.784 | -0.784 | 17.07 | 1.60 |
| F33 | 1 | 0.931 0.669 0.053 | 7 | 7.821 | -0.821 | 16.15 | 1.57 |
| F34 | 1 | 0.056 0.058 0.057 | 7 | 7.777 | -0.777 | 16.66 | 1.58 |
| F35 | 1 | 0.125 0.397 0.750 | 7 | 7.810 | -0.810 | 15.47 | 1.55 |
| F36 | 1 | 0.371 0.313 0.648 | 7 | 7.777 | -0.777 | 16.40 | 1.58 |

For an error bar the charges were found again in r²SCAN with lighter settings: 500 eV, a 1×1×1 mesh, a grid of 100×144×150 points and no rVV10.

```
* Integrated atomic properties
# Integrable properties 1 to 4
# Id   cp   ncp   Name  Z   mult     Volume            Pop             Lap          electrons
  1    1    1      F    9   --   1.15124444E+02  9.66588686E+00 -1.70905609E-01  7.78327297E+00
  2    2    2      F    9   --   1.04384195E+02  9.78020225E+00  3.14995344E+00  7.80339915E+00
  3    3    3      F    9   --   1.10974448E+02  9.67102081E+00 -2.33275790E+00  7.77442284E+00
  4    4    4      F    9   --   1.10199811E+02  9.80677732E+00  4.91001200E+00  7.78666643E+00
  5    5    5      F    9   --   1.07879159E+02  9.91119903E+00 -1.40635307E+00  7.82368231E+00
  6    6    6      F    9   --   1.17897434E+02  9.77545159E+00 -4.86769446E-02  7.77960618E+00
  7    7    7      F    9   --   1.11005826E+02  1.04270743E+01 -1.22720323E-01  7.77535287E+00
  8    8    8      F    9   --   1.04293649E+02  9.70357078E+00 -1.08278014E+00  7.80872377E+00
  9    9    9      F    9   --   1.07765968E+02  9.72001859E+00 -1.31184243E+00  7.77175488E+00
  10   10   10     F    9   --   1.15113157E+02  9.72634208E+00  8.55333069E-01  7.77826996E+00
  11   11   11     F    9   --   1.05842430E+02  9.68599934E+00  1.77595548E+00  7.80643416E+00
  12   12   12     F    9   --   1.08967284E+02  9.96728932E+00  1.79855559E-01  7.77675383E+00
  13   13   13     F    9   --   1.12212491E+02  9.72695169E+00 -1.11889859E+00  7.78187316E+00
  14   14   14     F    9   --   1.14072980E+02  9.73166637E+00 -3.36186519E+00  7.77824322E+00
  15   15   15     F    9   --   1.10016483E+02  9.81988677E+00 -1.73674157E+00  7.82414387E+00
  16   16   16     F    9   --   1.08450280E+02  9.73105237E+00 -8.51015176E-01  7.77059794E+00
  17   17   17     F    9   --   1.04335826E+02  9.78859343E+00 -3.35976693E+00  7.80477461E+00
  18   18   18     F    9   --   1.08382566E+02  9.76347176E+00 -2.17488059E-01  7.77589119E+00
  19   19   19     F    9   --   1.20294026E+02  9.76115162E+00 -6.91516497E-01  7.77588646E+00
  20   20   20     F    9   --   1.05060981E+02  9.76692265E+00  2.97278548E+00  7.80664962E+00
  21   21   21     F    9   --   1.13705894E+02  9.72628007E+00  1.04931460E+00  7.78241418E+00
  22   22   22     F    9   --   1.11312611E+02  9.75211458E+00  4.81787389E+00  7.77684532E+00
  23   23   23     F    9   --   1.08163763E+02  9.74856683E+00 -3.22979854E-01  7.82269731E+00
  24   24   24     F    9   --   1.18360985E+02  9.73382099E+00 -1.19561374E+00  7.78668780E+00
  25   25   25     F    9   --   1.09840246E+02  9.80187171E+00  2.62892116E-01  7.77803667E+00
  26   26   26     F    9   --   1.04537561E+02  9.72260709E+00 -1.94593376E+00  7.80840356E+00
  27   27   27     F    9   --   1.08441408E+02  9.72491978E+00  1.59045239E+00  7.77894665E+00
  28   28   28     F    9   --   1.14591693E+02  9.69843574E+00 -1.14106816E+00  7.78773252E+00
  29   29   29     F    9   --   1.04860653E+02  9.71379626E+00  1.61559729E+00  7.80741305E+00
  30   30   30     F    9   --   1.11537889E+02  9.63942503E+00  3.45904124E-01  7.77952192E+00
  31   31   31     F    9   --   1.08374885E+02  9.67570262E+00  2.91321127E+00  7.77842015E+00
  32   32   32     F    9   --   1.15744620E+02  9.71428718E+00 -1.76996283E-01  7.78346537E+00
  33   33   33     F    9   --   1.08289830E+02  9.88782829E+00 -7.04039511E-01  7.82186118E+00
  34   34   34     F    9   --   1.12020437E+02  9.63506633E+00 -8.80785851E-01  7.77606840E+00
  35   35   35     F    9   --   1.03634261E+02  9.66910967E+00  1.28144308E+00  7.80711230E+00
  36   36   36     F    9   --   1.10418081E+02  9.96444196E+00 -3.60689520E-01  7.77639472E+00
  37   37   37     K    19  --   1.29556271E+02  1.74094130E+01 -7.35725936E-01  8.09688882E+00
  38   38   38     K    19  --   1.30029718E+02  2.33372097E+01 -2.85712988E+00  8.09675034E+00
  39   39   39     K    19  --   1.34339073E+02  1.74605719E+01  8.18046974E-01  8.09404739E+00
  40   40   40     K    19  --   1.28328740E+02  1.75505919E+01  6.23230929E-01  8.09819986E+00
  41   41   41     Rb   37  --   1.71561799E+02  3.51899117E+01  1.39190473E+00  8.08842118E+00
  42   42   42     Rb   37  --   1.64944132E+02  3.45134254E+01 -4.07887881E+00  8.09013703E+00
  43   43   43     Rb   37  --   1.72455786E+02  3.65189666E+01 -3.31001635E+00  8.08798863E+00
  44   44   44     Rb   37  --   1.72484467E+02  3.44275737E+01 -8.87125665E-01  8.08800277E+00
  45   45   45     Ag   47  --   1.73676454E+02  6.00451077E+01 -1.15985434E+01  1.88925574E+01
  46   46   46     Ag   47  --   1.75206653E+02  4.61679815E+01 -8.18109365E-01  1.89132876E+01
  47   47   47     Ag   47  --   1.74033661E+02  4.45859832E+01 -9.91211046E-01  1.89058631E+01
  48   48   48     Ag   47  --   1.72516509E+02  4.53007413E+01  1.21187315E+00  1.88844956E+01
  49   49   49     Sn   50  --   1.27212342E+02  4.64786656E+01  2.42731245E+00  1.22575895E+01
  50   50   50     Sn   50  --   1.40283150E+02  4.57697547E+01  6.29654501E-01  1.22977278E+01
  51   51   51     Sn   50  --   1.26524426E+02  4.81471114E+01  7.28286961E-01  1.22508278E+01
  52   52   52     Sn   50  --   1.30622976E+02  4.75410390E+01  1.12376958E+00  1.22621733E+01
  53   53   53     Sn   50  --   1.39631056E+02  4.65645186E+01  9.33331206E-01  1.22930663E+01
  54   54   54     Sn   50  --   1.31920676E+02  4.54017271E+01  5.22165388E-02  1.22723925E+01
  55   55   55     Sn   50  --   1.25564799E+02  4.56481161E+01  1.41136842E+00  1.22541416E+01
  56   56   56     Sn   50  --   1.39208662E+02  6.77858830E+01  1.59150564E+01  1.22871768E+01
  57   57   57     Sn   50  --   1.26169557E+02  7.58607095E+01  2.69599258E+00  1.22521587E+01
  58   58   58     Sn   50  --   1.27373270E+02  4.78831565E+01 -5.52742228E+00  1.22571813E+01
  59   59   59     Sn   50  --   1.38727380E+02  4.59842120E+01  1.03579575E+00  1.22919540E+01
  60   60   60     Sn   50  --   1.26765862E+02  4.78589415E+01 -3.37282610E+00  1.22485374E+01
------------------------------------------------------------------------------------------------
  Sum                            7.44524567E+03  1.37517012E+03 -2.83169044E-11  5.67999987E+02
```

critic2 took 7.2 s, reading the grids included, with 16 threads (Intel(R) Xeon(R) Processor).

Then they were found with those settings in the hybrid HSE06.

```
       N       E                     dE             d eps       ncg     rms          rms(c)
DAV:   1    -0.338279001875E+03   -0.33828E+03   -0.11189E+01  1072   0.127E+01    0.620E+00
DAV:   2    -0.338428649300E+03   -0.14965E+00   -0.93624E-01  1216   0.628E+00    0.667E+00
DAV:   3    -0.338446531704E+03   -0.17882E-01   -0.12484E-01  1120   0.208E+00    0.575E+00
DAV:   4    -0.338452187340E+03   -0.56556E-02   -0.35456E-02   912   0.127E+00    0.505E+00
DAV:   5    -0.338454887229E+03   -0.26999E-02   -0.14331E-02   544   0.652E-01    0.426E+00
DAV:   6    -0.338456316172E+03   -0.14289E-02   -0.78403E-03   400   0.669E-01    0.363E+00
DAV:   7    -0.338457279279E+03   -0.96311E-03   -0.68281E-03   448   0.559E-01    0.292E+00
DAV:   8    -0.338457914802E+03   -0.63552E-03   -0.42372E-03   400   0.605E-01    0.241E+00
DAV:   9    -0.338458471357E+03   -0.55655E-03   -0.45877E-03   432   0.524E-01    0.193E+00
DAV:  10    -0.338458812598E+03   -0.34124E-03   -0.24152E-03   352   0.550E-01    0.157E+00
DAV:  11    -0.338459054302E+03   -0.24170E-03   -0.19298E-03   352   0.456E-01    0.125E+00
DAV:  12    -0.338459234742E+03   -0.18044E-03   -0.15267E-03   352   0.494E-01    0.101E+00
DAV:  13    -0.338459378019E+03   -0.14328E-03   -0.12773E-03   352   0.419E-01    0.800E-01
DAV:  14    -0.338459477565E+03   -0.99546E-04   -0.88359E-04   304   0.445E-01
   1 F= -.33845948E+03 E0= -.33845948E+03  d E =-.459196E-85
```

```
* Integrated atomic properties
# Integrable properties 1 to 4
# Id   cp   ncp   Name  Z   mult     Volume            Pop             Lap          electrons
  1    1    1      F    9   --   1.15637323E+02  9.67587179E+00 -2.14789115E-01  7.79337889E+00
  2    2    2      F    9   --   1.04625316E+02  9.78999001E+00  3.00671413E+00  7.81289504E+00
  3    3    3      F    9   --   1.11064987E+02  9.67725299E+00 -2.28685887E+00  7.78020607E+00
  4    4    4      F    9   --   1.10259639E+02  9.81307068E+00  4.84493814E+00  7.79260486E+00
  5    5    5      F    9   --   1.08316979E+02  9.92374333E+00 -1.31361938E+00  7.83640683E+00
  6    6    6      F    9   --   1.18469815E+02  9.78546216E+00 -2.56532324E-02  7.78981845E+00
  7    7    7      F    9   --   1.11131897E+02  1.04332250E+01 -1.51658934E-01  7.78138466E+00
  8    8    8      F    9   --   1.04546366E+02  9.71360960E+00 -1.10242516E+00  7.81841473E+00
  9    9    9      F    9   --   1.07902985E+02  9.72643307E+00 -1.39400476E+00  7.77779032E+00
  10   10   10     F    9   --   1.15651731E+02  9.73708412E+00  8.38465437E-01  7.78919310E+00
  11   11   11     F    9   --   1.06095601E+02  9.69604147E+00  1.80136180E+00  7.81616146E+00
  12   12   12     F    9   --   1.09067838E+02  9.97327108E+00  2.39968178E-01  7.78247862E+00
  13   13   13     F    9   --   1.12297126E+02  9.73322076E+00 -1.08012799E+00  7.78778406E+00
  14   14   14     F    9   --   1.14581726E+02  9.74183733E+00 -3.12387794E+00  7.78853392E+00
  15   15   15     F    9   --   1.10527162E+02  9.83250069E+00 -1.61106879E+00  7.83692848E+00
  16   16   16     F    9   --   1.08525804E+02  9.73752230E+00 -8.51797981E-01  7.77663434E+00
  17   17   17     F    9   --   1.04557740E+02  9.79834782E+00 -3.43454113E+00  7.81422734E+00
  18   18   18     F    9   --   1.08458343E+02  9.76976068E+00 -3.26453632E-01  7.78178171E+00
  19   19   19     F    9   --   1.20863160E+02  9.77108737E+00 -5.34786928E-01  7.78603728E+00
  20   20   20     F    9   --   1.05301661E+02  9.77686697E+00  2.94261254E+00  7.81630882E+00
  21   21   21     F    9   --   1.13804819E+02  9.73256730E+00  1.04631691E+00  7.78837097E+00
  22   22   22     F    9   --   1.11422863E+02  9.75829147E+00  4.85386451E+00  7.78265566E+00
  23   23   23     F    9   --   1.08639463E+02  9.76127832E+00 -4.32240497E-01  7.83553892E+00
  24   24   24     F    9   --   1.18903110E+02  9.74415524E+00 -1.09186302E+00  7.79722148E+00
  25   25   25     F    9   --   1.09956527E+02  9.80851518E+00  3.01205952E-01  7.78430655E+00
  26   26   26     F    9   --   1.04794140E+02  9.73245227E+00 -2.30218938E+00  7.81797599E+00
  27   27   27     F    9   --   1.08484755E+02  9.73128770E+00  1.59872391E+00  7.78492319E+00
  28   28   28     F    9   --   1.15089882E+02  9.70875870E+00 -9.90835036E-01  7.79821928E+00
  29   29   29     F    9   --   1.05116833E+02  9.72382928E+00  1.63946093E+00  7.81715775E+00
  30   30   30     F    9   --   1.11588259E+02  9.64580907E+00  3.26100875E-01  7.78545169E+00
  31   31   31     F    9   --   1.08397862E+02  9.68175710E+00  2.92946409E+00  7.78405180E+00
  32   32   32     F    9   --   1.16235799E+02  9.72451639E+00 -2.30713152E-01  7.79387887E+00
  33   33   33     F    9   --   1.08753776E+02  9.90033508E+00 -7.48726185E-01  7.83455641E+00
  34   34   34     F    9   --   1.12159021E+02  9.64153797E+00 -8.55730562E-01  7.78217317E+00
  35   35   35     F    9   --   1.03882559E+02  9.67891700E+00  2.01750669E+00  7.81662808E+00
  36   36   36     F    9   --   1.10524163E+02  9.97081718E+00 -3.73141775E-01  7.78251674E+00
  37   37   37     K    19  --   1.29571824E+02  1.74046805E+01 -6.89269587E-01  8.09204104E+00
  38   38   38     K    19  --   1.30035364E+02  2.33329763E+01 -2.81384426E+00  8.09189712E+00
  39   39   39     K    19  --   1.34383489E+02  1.74560564E+01  7.99573260E-01  8.08941653E+00
  40   40   40     K    19  --   1.28308671E+02  1.75457951E+01  6.40094134E-01  8.09324951E+00
  41   41   41     Rb   37  --   1.71640703E+02  3.51846592E+01  1.40506521E+00  8.08282894E+00
  42   42   42     Rb   37  --   1.64931335E+02  3.45079533E+01 -4.00774153E+00  8.08429836E+00
  43   43   43     Rb   37  --   1.72541054E+02  3.65137788E+01 -3.24449211E+00  8.08249011E+00
  44   44   44     Rb   37  --   1.72570889E+02  3.44223657E+01 -9.16111875E-01  8.08240039E+00
  45   45   45     Ag   47  --   1.73177603E+02  6.00388691E+01 -1.16544399E+01  1.88868747E+01
  46   46   46     Ag   47  --   1.74663264E+02  4.61611253E+01 -1.52719665E+00  1.89070086E+01
  47   47   47     Ag   47  --   1.73499066E+02  4.45792290E+01 -1.15994129E+00  1.88997852E+01
  48   48   48     Ag   47  --   1.72018099E+02  4.52942151E+01  1.22111460E+00  1.88784888E+01
  49   49   49     Sn   50  --   1.26579098E+02  4.64575180E+01  2.46458851E+00  1.22369618E+01
  50   50   50     Sn   50  --   1.39634451E+02  4.57498283E+01  7.14193643E-01  1.22784466E+01
  51   51   51     Sn   50  --   1.25844245E+02  4.81262336E+01  7.86755158E-01  1.22303102E+01
  52   52   52     Sn   50  --   1.29991822E+02  4.75201091E+01  1.11640777E+00  1.22416443E+01
  53   53   53     Sn   50  --   1.39017390E+02  4.65446796E+01  8.64736110E-01  1.22740585E+01
  54   54   54     Sn   50  --   1.31277667E+02  4.53805814E+01  6.67014025E-02  1.22515809E+01
  55   55   55     Sn   50  --   1.24929531E+02  4.56271876E+01  1.45066686E+00  1.22335756E+01
  56   56   56     Sn   50  --   1.38577670E+02  6.77664265E+01  1.62893598E+01  1.22684266E+01
  57   57   57     Sn   50  --   1.25486630E+02  7.58395570E+01  2.03206041E+00  1.22316272E+01
  58   58   58     Sn   50  --   1.26731499E+02  4.78623418E+01 -5.52907440E+00  1.22366608E+01
  59   59   59     Sn   50  --   1.38096054E+02  4.59645248E+01  1.05656830E+00  1.22728621E+01
  60   60   60     Sn   50  --   1.26101223E+02  4.78385643E+01 -3.27537422E+00  1.22284582E+01
------------------------------------------------------------------------------------------------
  Sum                            7.44524567E+03  1.37517028E+03  1.01674225E-11  5.67999987E+02
```

The error bar is the root of the sum of the squares of the two changes in each element's mean. It covers the settings and the choice between these two functionals, and not the choice of how to divide space.

| Element | First run (e) | Lighter settings (e) | HSE06 (e) | ± |
| --- | --- | --- | --- | --- |
| Rb | +0.913 | +0.911 | +0.917 | 0.006 |
| K | +0.905 | +0.904 | +0.908 | 0.005 |
| Ag | +0.103 | +0.101 | +0.107 | 0.006 |
| Sn | +1.731 | +1.731 | +1.751 | 0.020 |
| F | -0.790 | -0.790 | -0.798 | 0.009 |

Hirshfeld's rule divides space otherwise. It shares the density at each point among the atoms in proportion to their free, neutral densities, and usually gives smaller charges. Here it was applied to the smooth valence density of the first run.

```
* Integrated atomic properties
# Integrable properties 1 to 4
# Id   cp   ncp   Name  Z   mult     Volume            Pop             Lap          electrons
  1    1    1      F    9   --   7.13055341E+01  9.27469252E+00 -2.04457355E+00  7.25719162E+00
  2    2    2      F    9   --   6.44535220E+01  9.25115844E+00 -2.33963620E+00  7.22307001E+00
  3    3    3      F    9   --   6.98331784E+01  9.18164274E+00 -2.07497361E+00  7.24678819E+00
  4    4    4      F    9   --   6.90460529E+01  9.30871036E+00 -2.10231761E+00  7.26189663E+00
  5    5    5      F    9   --   6.62653354E+01  9.23254597E+00 -2.24551407E+00  7.25384503E+00
  6    6    6      F    9   --   7.28103165E+01  9.29567357E+00 -2.01402211E+00  7.26034270E+00
  7    7    7      F    9   --   6.98570897E+01  9.36457593E+00 -2.08109971E+00  7.25484923E+00
  8    8    8      F    9   --   6.42811553E+01  9.37460985E+00 -2.33609002E+00  7.22957055E+00
  9    9    9      F    9   --   6.87306253E+01  9.28404888E+00 -2.08531835E+00  7.25123606E+00
  10   10   10     F    9   --   7.24013337E+01  9.19873399E+00 -1.99305856E+00  7.26258604E+00
  11   11   11     F    9   --   6.49725590E+01  9.44534505E+00 -2.33427678E+00  7.22853888E+00
  12   12   12     F    9   --   6.89925485E+01  9.47275654E+00 -2.09361456E+00  7.25249269E+00
  13   13   13     F    9   --   6.99508741E+01  9.22181178E+00 -2.08333889E+00  7.25616090E+00
  14   14   14     F    9   --   7.15676709E+01  9.21282859E+00 -2.02287121E+00  7.25877721E+00
  15   15   15     F    9   --   6.71127302E+01  9.34874359E+00 -2.23689014E+00  7.25614393E+00
  16   16   16     F    9   --   6.94883314E+01  9.16708459E+00 -2.06959128E+00  7.24970699E+00
  17   17   17     F    9   --   6.44057425E+01  9.20512630E+00 -2.33186431E+00  7.22602820E+00
  18   18   18     F    9   --   6.85779119E+01  9.23488592E+00 -2.09214207E+00  7.25348699E+00
  19   19   19     F    9   --   7.42002337E+01  9.19628623E+00 -1.98477733E+00  7.26227650E+00
  20   20   20     F    9   --   6.47807221E+01  9.22987426E+00 -2.32303584E+00  7.23006359E+00
  21   21   21     F    9   --   7.05207106E+01  9.17571374E+00 -2.07427910E+00  7.25805250E+00
  22   22   22     F    9   --   6.97659467E+01  9.34208506E+00 -2.08326131E+00  7.25043451E+00
  23   23   23     F    9   --   6.67097613E+01  9.32561564E+00 -2.24041859E+00  7.25571218E+00
  24   24   24     F    9   --   7.27667842E+01  9.19666780E+00 -2.00839842E+00  7.26403528E+00
  25   25   25     F    9   --   6.95856840E+01  9.25178141E+00 -2.08396122E+00  7.25765294E+00
  26   26   26     F    9   --   6.42332384E+01  9.18138802E+00 -2.33177557E+00  7.22942215E+00
  27   27   27     F    9   --   6.87722340E+01  9.25115224E+00 -2.09398959E+00  7.25800668E+00
  28   28   28     F    9   --   7.10224338E+01  9.28585570E+00 -2.04482907E+00  7.26026139E+00
  29   29   29     F    9   --   6.46325046E+01  9.17848875E+00 -2.32006783E+00  7.22983374E+00
  30   30   30     F    9   --   7.02868127E+01  9.24940185E+00 -2.07405632E+00  7.25560765E+00
  31   31   31     F    9   --   6.85926606E+01  9.28623703E+00 -2.09374439E+00  7.25168267E+00
  32   32   32     F    9   --   7.22583121E+01  9.30602010E+00 -2.00547486E+00  7.26391387E+00
  33   33   33     F    9   --   6.67004138E+01  9.19160027E+00 -2.23487412E+00  7.25457186E+00
  34   34   34     F    9   --   6.98220778E+01  9.20343121E+00 -2.08659180E+00  7.25391518E+00
  35   35   35     F    9   --   6.40273314E+01  9.28616388E+00 -2.34414409E+00  7.22739859E+00
  36   36   36     F    9   --   6.95787364E+01  9.19594272E+00 -2.08407998E+00  7.25457730E+00
  37   37   37     K    19  --   2.03929747E+02  1.97278061E+01  2.70202838E+00  8.71650473E+00
  38   38   38     K    19  --   2.04565090E+02  1.86429222E+01  2.71049149E+00  8.71600931E+00
  39   39   39     K    19  --   2.12721978E+02  1.86840848E+01  2.63209478E+00  8.70440381E+00
  40   40   40     K    19  --   2.03610308E+02  1.81906388E+01  2.72196914E+00  8.71923999E+00
  41   41   41     Rb   37  --   2.44641678E+02  3.50935044E+01  2.71330360E+00  8.68883611E+00
  42   42   42     Rb   37  --   2.35216255E+02  3.51380010E+01  2.82029567E+00  8.70143251E+00
  43   43   43     Rb   37  --   2.44800650E+02  3.51463680E+01  2.71742673E+00  8.68716468E+00
  44   44   44     Rb   37  --   2.45807875E+02  3.55584319E+01  2.72457512E+00  8.68772110E+00
  45   45   45     Ag   47  --   1.70831141E+02  4.53311799E+01 -5.46253087E-01  1.88173058E+01
  46   46   46     Ag   47  --   1.70683343E+02  4.53346644E+01 -5.89684920E-01  1.88217237E+01
  47   47   47     Ag   47  --   1.70387687E+02  4.51641248E+01 -5.72437920E-01  1.88203105E+01
  48   48   48     Ag   47  --   1.69846789E+02  4.55077183E+01 -5.18252350E-01  1.88160816E+01
  49   49   49     Sn   50  --   2.02120569E+02  4.78933426E+01  4.88717703E+00  1.34980198E+01
  50   50   50     Sn   50  --   2.16490255E+02  4.86122198E+01  4.66630761E+00  1.35347224E+01
  51   51   51     Sn   50  --   2.02484580E+02  4.87171748E+01  4.87885494E+00  1.34985176E+01
  52   52   52     Sn   50  --   2.05478095E+02  4.74766052E+01  4.81544545E+00  1.34894755E+01
  53   53   53     Sn   50  --   2.16969633E+02  4.82268912E+01  4.67720701E+00  1.35345273E+01
  54   54   54     Sn   50  --   2.05930620E+02  4.79805025E+01  4.81559553E+00  1.34976050E+01
  55   55   55     Sn   50  --   2.02868024E+02  4.80463157E+01  4.86546081E+00  1.34947491E+01
  56   56   56     Sn   50  --   2.17383836E+02  4.79064522E+01  4.69351878E+00  1.35336481E+01
  57   57   57     Sn   50  --   2.03121698E+02  4.80063162E+01  4.87668503E+00  1.34963157E+01
  58   58   58     Sn   50  --   2.03244212E+02  4.78868373E+01  4.84543318E+00  1.34959338E+01
  59   59   59     Sn   50  --   2.15950982E+02  4.75447059E+01  4.69029302E+00  1.35349361E+01
  60   60   60     Sn   50  --   2.03851517E+02  4.85743805E+01  4.86541748E+00  1.34946936E+01
------------------------------------------------------------------------------------------------
  Sum                            7.44524567E+03  1.30779987E+03 -2.36539677E-10  5.68000008E+02
```

critic2 took 30.6 s, reading the grids included, with 16 threads (AMD EPYC).

| Element | Valence | Mean N | Hirshfeld charge (e) | Bader charge (e) |
| --- | --- | --- | --- | --- |
| Rb | 9 | 8.691 | +0.309 | +0.913 |
| K | 9 | 8.714 | +0.286 | +0.905 |
| Ag | 19 | 18.819 | +0.181 | +0.103 |
| Sn | 14 | 13.509 | +0.491 | +1.731 |
| F | 7 | 7.250 | -0.250 | -0.790 |

The nominal charges are oxidation states that were assumed with the composition, and not calculated, so they need not be this structure's. Against them the mean Bader charges are Rb +0.91 for +1 (91%), K +0.90 for +1 (90%), Ag +0.10 for +1 (10%), Sn +1.73 for +2 (87%) and F -0.79 for -1 (79%).

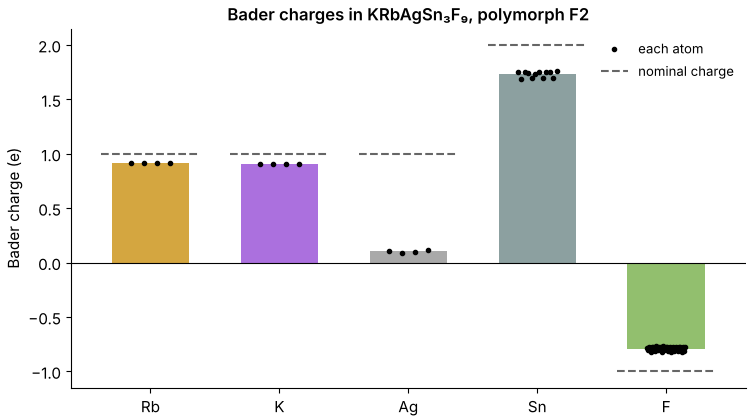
Ordering F2-23 (P1). The Bader charge of each atom (dots) and each element's mean (bars), with the assumed nominal charges (dashed).

Neighbours are pairs with no third atom in the sphere that they span, and within 1.2 times either atom's nearest distance, with each distance scaled by the two covalent radii. A contact with under a fifth of the density of the densest one between the same elements is left out, as is one whose line dips twice. Along each pair's straight line the density of all electrons was interpolated, and its least value found. That lies close to the bond critical point of an unbent bond. It is low where closed shells touch, and higher where electrons are shared. Its place divides the distance into two radii.

| Pair | Distance (Å) | In the cell | Least density (e/Å³) | First radius (Å) | Second radius (Å) |
| --- | --- | --- | --- | --- | --- |
| Sn3–F9 | 1.993 | 1 | 0.703 | 1.04 | 0.96 |
| Sn4–F3 | 1.996 | 1 | 0.698 | 1.04 | 0.96 |
| Sn8–F19 | 1.996 | 1 | 0.700 | 1.04 | 0.96 |
| Sn10–F16 | 1.997 | 1 | 0.698 | 1.04 | 0.96 |
| Sn9–F22 | 1.998 | 1 | 0.696 | 1.04 | 0.96 |
| Sn12–F31 | 1.998 | 1 | 0.693 | 1.04 | 0.96 |
| Sn2–F10 | 1.999 | 1 | 0.695 | 1.04 | 0.96 |
| Sn12–F36 | 1.999 | 1 | 0.694 | 1.04 | 0.96 |
| Sn11–F32 | 2.000 | 1 | 0.694 | 1.04 | 0.96 |
| Sn11–F6 | 2.000 | 1 | 0.692 | 1.04 | 0.96 |
| Sn5–F14 | 2.001 | 1 | 0.691 | 1.04 | 0.96 |
| Sn6–F13 | 2.001 | 1 | 0.689 | 1.04 | 0.96 |
| Sn6–F18 | 2.001 | 1 | 0.689 | 1.04 | 0.96 |
| Sn1–F12 | 2.002 | 1 | 0.687 | 1.04 | 0.96 |
| Sn2–F1 | 2.002 | 1 | 0.688 | 1.04 | 0.96 |
| Sn7–F30 | 2.002 | 1 | 0.688 | 1.04 | 0.96 |
| Sn8–F28 | 2.002 | 1 | 0.688 | 1.04 | 0.96 |
| Sn5–F24 | 2.003 | 1 | 0.688 | 1.04 | 0.96 |
| Sn9–F27 | 2.003 | 1 | 0.685 | 1.04 | 0.96 |
| Sn3–F4 | 2.004 | 1 | 0.682 | 1.04 | 0.96 |
| Sn1–F25 | 2.005 | 1 | 0.683 | 1.04 | 0.96 |
| Sn4–F34 | 2.005 | 1 | 0.682 | 1.04 | 0.96 |
| Sn7–F7 | 2.007 | 1 | 0.680 | 1.04 | 0.96 |
| Sn10–F21 | 2.009 | 1 | 0.676 | 1.04 | 0.96 |
| Sn12–F35 | 2.119 | 1 | 0.509 | 1.10 | 1.02 |
| Sn7–F29 | 2.125 | 1 | 0.501 | 1.10 | 1.02 |
| Sn10–F20 | 2.130 | 1 | 0.498 | 1.11 | 1.02 |
| Sn3–F8 | 2.131 | 1 | 0.493 | 1.11 | 1.02 |
| Sn9–F26 | 2.132 | 1 | 0.494 | 1.11 | 1.02 |
| Sn4–F2 | 2.134 | 1 | 0.492 | 1.11 | 1.02 |
| Sn6–F17 | 2.145 | 1 | 0.480 | 1.12 | 1.03 |
| Sn1–F11 | 2.150 | 1 | 0.474 | 1.12 | 1.03 |
| Sn5–F5 | 2.165 | 1 | 0.459 | 1.13 | 1.04 |
| Sn2–F15 | 2.166 | 1 | 0.459 | 1.13 | 1.04 |
| Sn8–F33 | 2.170 | 1 | 0.452 | 1.13 | 1.04 |
| Sn11–F23 | 2.177 | 1 | 0.445 | 1.13 | 1.04 |
| Sn8–F23 | 2.244 | 1 | 0.380 | 1.17 | 1.08 |
| Sn11–F33 | 2.244 | 1 | 0.379 | 1.17 | 1.08 |
| Sn1–F2 | 2.247 | 1 | 0.372 | 1.17 | 1.08 |
| Sn3–F17 | 2.251 | 1 | 0.371 | 1.15 | 1.10 |
| Sn5–F15 | 2.260 | 1 | 0.366 | 1.18 | 1.08 |
| Sn6–F8 | 2.260 | 1 | 0.361 | 1.18 | 1.08 |
| Sn2–F5 | 2.261 | 1 | 0.365 | 1.18 | 1.09 |
| Sn9–F35 | 2.261 | 1 | 0.360 | 1.18 | 1.09 |
| Sn4–F11 | 2.268 | 1 | 0.357 | 1.18 | 1.09 |
| Sn12–F26 | 2.272 | 1 | 0.352 | 1.18 | 1.09 |
| Sn10–F29 | 2.283 | 1 | 0.343 | 1.19 | 1.10 |
| Sn7–F20 | 2.296 | 1 | 0.335 | 1.19 | 1.10 |
| Ag3–Sn3 | 2.646 | 1 | 0.397 | 1.30 | 1.35 |
| Ag2–Sn12 | 2.647 | 1 | 0.396 | 1.30 | 1.35 |
| Ag2–Sn1 | 2.649 | 1 | 0.394 | 1.30 | 1.35 |
| Ag3–Sn10 | 2.653 | 1 | 0.392 | 1.30 | 1.35 |
| Ag1–Sn9 | 2.654 | 1 | 0.392 | 1.30 | 1.35 |
| Ag1–Sn4 | 2.659 | 1 | 0.388 | 1.30 | 1.36 |
| Ag4–Sn7 | 2.663 | 1 | 0.386 | 1.30 | 1.36 |
| Ag4–Sn6 | 2.674 | 1 | 0.376 | 1.31 | 1.36 |
| Ag2–Sn8 | 2.716 | 1 | 0.350 | 1.33 | 1.39 |
| Ag3–Sn5 | 2.724 | 1 | 0.344 | 1.33 | 1.39 |
| Ag4–Sn11 | 2.732 | 1 | 0.341 | 1.34 | 1.39 |
| Ag1–Sn2 | 2.736 | 1 | 0.338 | 1.34 | 1.40 |
| Rb2–F18 | 2.682 | 1 | 0.140 | 1.45 | 1.23 |
| Rb2–F9 | 2.683 | 1 | 0.139 | 1.45 | 1.23 |
| Rb4–F4 | 2.690 | 1 | 0.136 | 1.45 | 1.24 |
| Rb3–F34 | 2.701 | 1 | 0.133 | 1.46 | 1.24 |
| Rb1–F36 | 2.707 | 1 | 0.130 | 1.46 | 1.25 |
| Rb1–F27 | 2.707 | 1 | 0.131 | 1.46 | 1.25 |
| Rb4–F13 | 2.708 | 1 | 0.130 | 1.46 | 1.25 |
| Rb3–F25 | 2.709 | 1 | 0.130 | 1.46 | 1.25 |
| Rb4–F27 | 2.795 | 1 | 0.109 | 1.51 | 1.29 |
| Rb2–F22 | 2.800 | 1 | 0.108 | 1.51 | 1.29 |
| Rb2–F31 | 2.800 | 1 | 0.108 | 1.51 | 1.29 |
| Rb4–F36 | 2.807 | 1 | 0.106 | 1.52 | 1.29 |
| Rb1–F4 | 2.809 | 1 | 0.106 | 1.52 | 1.29 |
| Rb2–F12 | 2.815 | 1 | 0.105 | 1.52 | 1.29 |
| Rb1–F13 | 2.816 | 1 | 0.105 | 1.52 | 1.30 |
| Rb3–F4 | 2.826 | 1 | 0.102 | 1.53 | 1.30 |
| Rb2–F26 | 2.840 | 1 | 0.100 | 1.53 | 1.31 |
| Rb2–F25 | 2.846 | 1 | 0.098 | 1.54 | 1.31 |
| Rb1–F21 | 2.852 | 1 | 0.097 | 1.54 | 1.31 |
| Rb3–F21 | 2.854 | 1 | 0.096 | 1.54 | 1.31 |
| Rb4–F30 | 2.855 | 1 | 0.095 | 1.54 | 1.31 |
| Rb1–F16 | 2.871 | 1 | 0.092 | 1.55 | 1.32 |
| Rb4–F7 | 2.873 | 1 | 0.092 | 1.55 | 1.32 |
| Rb3–F20 | 2.876 | 1 | 0.092 | 1.55 | 1.32 |
| Rb4–F35 | 2.880 | 1 | 0.090 | 1.56 | 1.32 |
| Rb3–F30 | 2.881 | 1 | 0.090 | 1.56 | 1.33 |
| Rb3–F9 | 2.914 | 1 | 0.083 | 1.57 | 1.34 |
| Rb1–F17 | 2.951 | 1 | 0.078 | 1.59 | 1.36 |
| Rb2–F28 | 2.955 | 1 | 0.076 | 1.60 | 1.36 |
| Rb1–F24 | 3.002 | 1 | 0.069 | 1.62 | 1.38 |
| Rb3–F32 | 3.006 | 1 | 0.068 | 1.62 | 1.38 |
| Rb4–F10 | 3.125 | 1 | 0.053 | 1.69 | 1.44 |
| K2–F12 | 2.595 | 1 | 0.127 | 1.35 | 1.25 |
| K4–F22 | 2.597 | 1 | 0.127 | 1.35 | 1.25 |
| K4–F31 | 2.600 | 1 | 0.126 | 1.35 | 1.25 |
| K1–F7 | 2.602 | 1 | 0.125 | 1.35 | 1.25 |
| K2–F3 | 2.615 | 1 | 0.122 | 1.36 | 1.26 |
| K3–F21 | 2.621 | 1 | 0.119 | 1.36 | 1.26 |
| K1–F16 | 2.637 | 1 | 0.115 | 1.37 | 1.27 |
| K3–F30 | 2.646 | 1 | 0.112 | 1.38 | 1.27 |
| K4–F9 | 2.669 | 1 | 0.108 | 1.39 | 1.28 |
| K4–F18 | 2.671 | 1 | 0.108 | 1.39 | 1.28 |
| K1–F31 | 2.699 | 1 | 0.102 | 1.40 | 1.30 |
| K1–F12 | 2.702 | 1 | 0.100 | 1.41 | 1.30 |
| K2–F27 | 2.716 | 1 | 0.098 | 1.41 | 1.30 |
| K2–F7 | 2.718 | 1 | 0.097 | 1.41 | 1.30 |
| K3–F34 | 2.729 | 1 | 0.094 | 1.42 | 1.31 |
| K2–F16 | 2.730 | 1 | 0.093 | 1.42 | 1.31 |
| K4–F34 | 2.737 | 1 | 0.093 | 1.42 | 1.31 |
| K3–F18 | 2.745 | 1 | 0.091 | 1.43 | 1.32 |
| K3–F25 | 2.747 | 1 | 0.090 | 1.43 | 1.32 |
| K1–F3 | 2.748 | 1 | 0.089 | 1.43 | 1.32 |
| K1–F1 | 2.765 | 1 | 0.085 | 1.44 | 1.33 |
| K4–F3 | 2.785 | 1 | 0.083 | 1.45 | 1.34 |
| K4–F6 | 2.789 | 1 | 0.080 | 1.45 | 1.34 |
| K2–F14 | 2.791 | 1 | 0.080 | 1.45 | 1.34 |
| K2–F29 | 2.798 | 1 | 0.080 | 1.45 | 1.34 |
| K1–F36 | 2.799 | 1 | 0.080 | 1.46 | 1.34 |
| K3–F13 | 2.823 | 1 | 0.075 | 1.47 | 1.36 |
| K3–F19 | 2.840 | 1 | 0.071 | 1.48 | 1.36 |
| K2–F22 | 2.848 | 1 | 0.071 | 1.48 | 1.37 |
| K1–F11 | 2.849 | 1 | 0.072 | 1.48 | 1.37 |
| K4–F8 | 2.854 | 1 | 0.071 | 1.48 | 1.37 |
| K3–F2 | 2.913 | 1 | 0.061 | 1.51 | 1.40 |

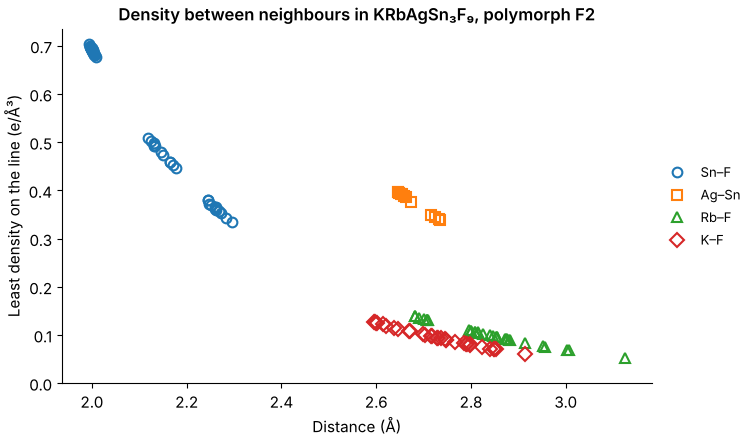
Ordering F2-23 (P1). The least electron density on the straight line between each pair of neighbours, against their distance.

This is the density in e/Å³ along the densest contact of each pair of elements, against the share of the way from the first atom to the second.

| Share | Sn–F, 1.99 Å | Ag–Sn, 2.65 Å | Rb–F, 2.68 Å | K–F, 2.60 Å |
| --- | --- | --- | --- | --- |
| 0.15 | 34.4 | 17.2 | 12.8 | 5.18 |
| 0.20 | 22.5 | 9.58 | 3.86 | 3.64 |
| 0.25 | 12.7 | 4.29 | 2.24 | 2.35 |
| 0.30 | 6.2 | 1.88 | 1.38 | 1.31 |
| 0.35 | 2.94 | 0.916 | 0.8 | 0.685 |
| 0.40 | 1.49 | 0.545 | 0.445 | 0.352 |
| 0.45 | 0.901 | 0.418 | 0.25 | 0.193 |
| 0.50 | 0.712 | 0.399 | 0.16 | 0.132 |
| 0.55 | 0.744 | 0.447 | 0.141 | 0.138 |
| 0.60 | 0.96 | 0.569 | 0.189 | 0.207 |
| 0.65 | 1.41 | 0.851 | 0.328 | 0.373 |
| 0.70 | 2.22 | 1.6 | 0.646 | 0.737 |
| 0.75 | 3.6 | 3.83 | 1.36 | 1.53 |
| 0.80 | 5.86 | 10.1 | 2.89 | 3.17 |
| 0.85 | 9.1 | 22.6 | 6.01 | 6.39 |

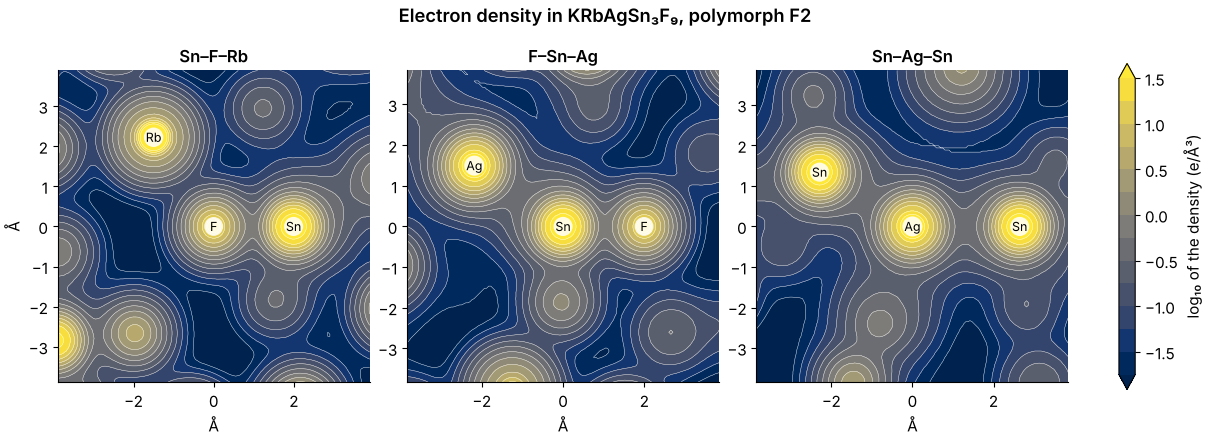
Ordering F2-23 (P1). The density of all electrons in planes through Sn–F–Rb, F–Sn–Ag and Sn–Ag–Sn, with contours a quarter of a decade apart. Atoms within 0.35 Å of a plane are labelled.

The electron localisation function, ELF, is near 1 where electrons pair, 0.5 in a uniform gas, and near 0 between closed shells. It was found from the smooth valence orbitals on a grid of 50×70×80 points, so it is only qualitative near a nucleus, and means nothing inside the cores. These are its values along the same lines.

| Share | Sn–F | Ag–Sn | Rb–F | K–F |
| --- | --- | --- | --- | --- |
| 0.25 | 0.03 | 0.56 | 0.89 | 0.87 |
| 0.30 | 0.08 | 0.42 | 0.89 | 0.86 |
| 0.35 | 0.15 | 0.26 | 0.85 | 0.78 |
| 0.40 | 0.20 | 0.19 | 0.69 | 0.50 |
| 0.45 | 0.21 | 0.24 | 0.33 | 0.15 |
| 0.50 | 0.23 | 0.38 | 0.07 | 0.03 |
| 0.55 | 0.32 | 0.48 | 0.04 | 0.04 |
| 0.60 | 0.53 | 0.50 | 0.13 | 0.21 |
| 0.65 | 0.73 | 0.47 | 0.44 | 0.55 |
| 0.70 | 0.80 | 0.38 | 0.72 | 0.76 |
| 0.75 | 0.80 | 0.22 | 0.83 | 0.83 |

| Pair | Mean ELF where the density is least |
| --- | --- |
| Sn–F | 0.20 |
| Ag–Sn | 0.34 |
| Rb–F | 0.03 |
| K–F | 0.02 |

Its maxima above 0.6 that lie over 0.45 Å from every nucleus mark bonding pairs, lone pairs, or the closed outer shell of an anion or a cation. One this close to a heavy atom can lie inside its core. In a void with almost no density the function is unreliable. Those over 0.5 Å beyond the nearest atom's covalent radius aren't listed. This is the highest beside each site.

| Nearest site | ELF | Fractional position | Distance (Å) | Next nearest | Its distance (Å) |
| --- | --- | --- | --- | --- | --- |
| Rb3 | 0.90 | 0.300 0.086 0.150 | 0.75 | F34 | 2.28 |
| Rb2 | 0.90 | 0.600 0.271 0.050 | 0.78 | F18 | 2.22 |
| Rb4 | 0.90 | 0.100 0.286 0.450 | 0.75 | F4 | 2.21 |
| Rb1 | 0.90 | 0.600 0.286 0.550 | 0.74 | F27 | 2.23 |
| K3 | 0.88 | 0.740 0.114 0.200 | 0.68 | F21 | 2.32 |
| K1 | 0.88 | 0.380 0.114 0.725 | 0.68 | F12 | 2.23 |
| K4 | 0.88 | 0.020 0.243 0.000 | 0.70 | F18 | 2.33 |
| K2 | 0.88 | 0.880 0.114 0.700 | 0.68 | F3 | 2.27 |
| F2 | 0.85 | 0.780 0.029 0.975 | 0.54 | F25 | 2.37 |
| F9 | 0.85 | 0.420 0.300 0.125 | 0.55 | Rb2 | 2.21 |
| F17 | 0.85 | 0.600 0.329 0.275 | 0.55 | Sn6 | 2.41 |
| F22 | 0.85 | 0.940 0.314 0.888 | 0.56 | K4 | 2.11 |
| F7 | 0.85 | 0.120 0.057 0.588 | 0.56 | K1 | 2.06 |
| F8 | 0.85 | 0.120 0.357 0.212 | 0.53 | Sn3 | 2.29 |
| F35 | 0.85 | 0.120 0.357 0.712 | 0.55 | Sn12 | 2.31 |
| F26 | 0.85 | 0.620 0.343 0.812 | 0.55 | Sn9 | 2.29 |
| F34 | 0.85 | 0.120 0.071 0.075 | 0.56 | Rb3 | 2.21 |
| F11 | 0.85 | 0.280 0.029 0.888 | 0.56 | F3 | 2.38 |
| F19 | 0.85 | 0.720 0.857 0.225 | 0.54 | Sn8 | 2.27 |
| F12 | 0.85 | 0.600 0.043 0.788 | 0.55 | K2 | 2.09 |
| F18 | 0.85 | 0.780 0.300 0.125 | 0.53 | Sn6 | 2.19 |
| F30 | 0.85 | 0.960 0.057 0.312 | 0.54 | K3 | 2.12 |
| F27 | 0.85 | 0.780 0.314 0.625 | 0.54 | Rb1 | 2.18 |
| F1 | 0.85 | 0.220 0.871 0.575 | 0.57 | Sn2 | 2.29 |
| F20 | 0.85 | 0.300 0.043 0.412 | 0.57 | Sn10 | 2.32 |
| F14 | 0.85 | 0.680 0.843 0.738 | 0.54 | Sn5 | 2.28 |
| F36 | 0.85 | 0.420 0.286 0.650 | 0.56 | Sn12 | 2.24 |
| F16 | 0.85 | 0.580 0.057 0.588 | 0.54 | K2 | 2.20 |
| F31 | 0.85 | 0.260 0.300 0.875 | 0.55 | K4 | 2.18 |
| F6 | 0.85 | 0.120 0.514 0.988 | 0.55 | Sn11 | 2.20 |
| F32 | 0.85 | 0.300 0.843 0.062 | 0.54 | Sn11 | 2.26 |
| F10 | 0.85 | 0.100 0.543 0.462 | 0.57 | Sn2 | 2.30 |
| F29 | 0.85 | 0.780 0.014 0.500 | 0.58 | K2 | 2.32 |
| F24 | 0.85 | 0.640 0.514 0.638 | 0.56 | Sn5 | 2.28 |
| F21 | 0.85 | 0.620 0.043 0.300 | 0.57 | K3 | 2.08 |
| F3 | 0.85 | 0.980 0.057 0.800 | 0.52 | K2 | 2.11 |
| F28 | 0.85 | 0.620 0.543 0.175 | 0.57 | Sn8 | 2.29 |
| F25 | 0.85 | 0.480 0.086 0.062 | 0.58 | Sn1 | 2.30 |
| F13 | 0.85 | 0.920 0.286 0.350 | 0.53 | Sn6 | 2.23 |
| F15 | 0.85 | 0.420 0.629 0.662 | 0.57 | Sn2 | 2.35 |
| F5 | 0.85 | 0.960 0.757 0.550 | 0.54 | Sn5 | 2.40 |
| F33 | 0.85 | 0.940 0.671 0.012 | 0.52 | Sn8 | 2.34 |
| F4 | 0.85 | 0.380 0.286 0.362 | 0.57 | Sn3 | 2.27 |
| F23 | 0.85 | 0.440 0.686 0.188 | 0.52 | Sn11 | 2.30 |
| Sn6 | 0.72 | 0.860 0.557 0.375 | 1.51 | Ag4 | 2.01 |
| Sn1 | 0.70 | 0.440 0.814 0.812 | 1.47 | Ag2 | 2.08 |
| Sn5 | 0.70 | 0.660 0.600 0.462 | 1.45 | Ag3 | 2.12 |
| Sn4 | 0.69 | 0.940 0.814 0.938 | 1.44 | Ag1 | 1.93 |
| Sn10 | 0.69 | 0.420 0.814 0.338 | 1.44 | Ag3 | 1.96 |
| Sn9 | 0.68 | 0.880 0.557 0.888 | 1.47 | Ag1 | 2.01 |
| Sn3 | 0.68 | 0.380 0.557 0.250 | 1.42 | Ag3 | 2.02 |
| Sn11 | 0.68 | 0.200 0.771 0.238 | 1.41 | Ag4 | 2.09 |
| Sn2 | 0.68 | 0.160 0.600 0.700 | 1.48 | Ag1 | 2.11 |
| Sn8 | 0.68 | 0.720 0.771 0.000 | 1.47 | Ag2 | 2.16 |
| Sn12 | 0.67 | 0.360 0.557 0.775 | 1.39 | Ag2 | 1.94 |
| Sn7 | 0.64 | 0.920 0.800 0.412 | 1.43 | Ag4 | 1.80 |
| Ag4 | 0.62 | 0.980 0.643 0.312 | 0.51 | Sn6 | 2.18 |
| Ag2 | 0.62 | 0.560 0.686 0.912 | 0.53 | Sn8 | 2.22 |
| Ag3 | 0.62 | 0.540 0.671 0.412 | 0.52 | Sn5 | 2.24 |
| Ag1 | 0.62 | 0.060 0.700 0.850 | 0.55 | Sn4 | 2.62 |

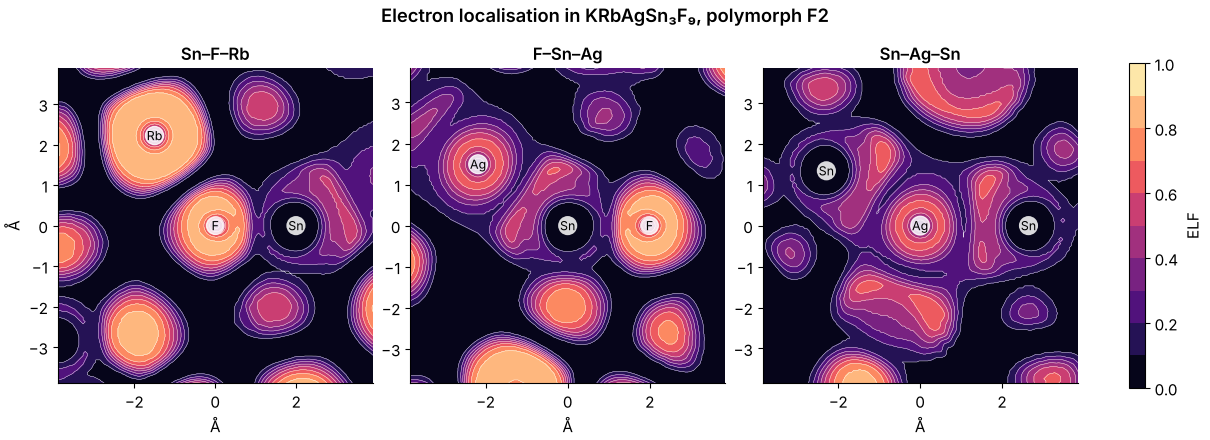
Ordering F2-23 (P1). The electron localisation function of the valence electrons in planes through Sn–F–Rb, F–Sn–Ag and Sn–Ag–Sn. Atoms within 0.35 Å of a plane are labelled, and values inside their cores mean nothing. Any specks or ragged edges where the density is low are numerical noise.

VASP averages an electron's electrostatic energy in the smooth density over a small sphere round each nucleus. Between atoms of one element, a lower energy tends to bind the core electrons more tightly. It isn't a core level, which also feels exchange and correlation, and the true shape of the atom's own shells inside its sphere. So calculated core levels can split by more or less. These are VASP's values in eV, with the atoms in order of atomic number.

```
 average (electrostatic) potential at core
       1-120.1476       2-120.2614       3-120.1409       4-120.1775       5-120.2033
       6-120.0829       7-120.1302       8-120.2044       9-120.1813      10-120.1162
      11-120.2185      12-120.1842      13-120.1319      14-120.0915      15-120.1842
      16-120.1121      17-120.2835      18-120.1856      19-120.0565      20-120.2615
      21-120.1533      22-120.1030      23-120.1617      24-120.1209      25-120.1019
      26-120.2622      27-120.1575      28-120.1262      29-120.2516      30-120.0941
      31-120.1768      32-120.0713      33-120.1882      34-120.2205      35-120.2907
      36-120.1440      37 -82.8274      38 -82.8129      39 -82.9818      40 -82.7714
      41 -57.6636      42 -57.4706      43 -57.6676      44 -57.6377      45 -97.2847
      46 -97.3090      47 -97.3017      48 -97.2490      49 -83.9073      50 -83.8957
      51 -83.9104      52 -83.9460      53 -83.8882      54 -83.9093      55 -83.8888
      56 -83.8732      57 -83.8893      58 -83.9130      59 -83.8680      60 -83.9047
```

| Site | Energy at the core (eV) | Below the element's mean (eV) | Madelung potential of the Bader charges (V) | Of the nominal charges (V) |
| --- | --- | --- | --- | --- |
| K1 | -82.827 | -0.02 | -11.82 | -16.01 |
| Rb1 | -57.664 | +0.05 | -10.79 | -14.46 |
| K2 | -82.813 | -0.04 | -11.87 | -16.06 |
| Rb2 | -57.471 | -0.14 | -11.27 | -15.25 |
| K3 | -82.982 | +0.13 | -11.46 | -15.40 |
| K4 | -82.771 | -0.08 | -11.91 | -16.13 |
| Rb3 | -57.668 | +0.06 | -10.81 | -14.49 |
| Rb4 | -57.638 | +0.03 | -10.90 | -14.58 |
| Ag1 | -97.285 | 0.00 | +4.72 | +2.72 |
| Ag2 | -97.309 | +0.02 | +4.94 | +2.82 |
| Ag3 | -97.302 | +0.02 | +4.89 | +2.85 |
| Ag4 | -97.249 | -0.04 | +4.64 | +2.70 |
| Sn1 | -83.907 | +0.01 | -16.04 | -18.16 |
| Sn2 | -83.896 | 0.00 | -13.06 | -12.97 |
| Sn3 | -83.910 | +0.01 | -15.97 | -17.95 |
| Sn4 | -83.946 | +0.05 | -15.96 | -18.22 |
| Sn5 | -83.888 | -0.01 | -13.09 | -12.99 |
| Sn6 | -83.909 | +0.01 | -15.80 | -18.02 |
| Sn7 | -83.889 | -0.01 | -15.98 | -18.12 |
| Sn8 | -83.873 | -0.03 | -13.12 | -13.05 |
| Sn9 | -83.889 | -0.01 | -16.05 | -18.16 |
| Sn10 | -83.913 | +0.01 | -15.95 | -18.05 |
| Sn11 | -83.868 | -0.03 | -13.07 | -13.04 |
| Sn12 | -83.905 | +0.01 | -16.07 | -18.14 |
| F1 | -120.148 | -0.02 | +8.92 | +12.21 |
| F2 | -120.261 | +0.10 | +7.54 | +8.22 |
| F3 | -120.141 | -0.03 | +5.23 | +4.50 |
| F4 | -120.177 | +0.01 | +6.09 | +5.73 |
| F5 | -120.203 | +0.04 | +11.08 | +15.78 |
| F6 | -120.083 | -0.08 | +8.85 | +12.14 |
| F7 | -120.130 | -0.04 | +5.50 | +4.91 |
| F8 | -120.204 | +0.04 | +7.85 | +8.87 |
| F9 | -120.181 | +0.02 | +5.46 | +4.83 |
| F10 | -120.116 | -0.05 | +9.28 | +13.55 |
| F11 | -120.219 | +0.05 | +7.54 | +8.20 |
| F12 | -120.184 | +0.02 | +5.51 | +4.87 |
| F13 | -120.132 | -0.03 | +5.65 | +5.16 |
| F14 | -120.091 | -0.07 | +8.80 | +12.16 |
| F15 | -120.184 | +0.02 | +11.12 | +15.90 |
| F16 | -120.112 | -0.05 | +5.25 | +4.60 |
| F17 | -120.284 | +0.12 | +7.62 | +8.25 |
| F18 | -120.186 | +0.02 | +5.52 | +4.92 |
| F19 | -120.056 | -0.11 | +8.98 | +12.44 |
| F20 | -120.261 | +0.10 | +7.70 | +8.32 |
| F21 | -120.153 | -0.01 | +5.87 | +5.43 |
| F22 | -120.103 | -0.06 | +5.32 | +4.59 |
| F23 | -120.162 | 0.00 | +11.15 | +15.90 |
| F24 | -120.121 | -0.05 | +9.42 | +13.26 |
| F25 | -120.102 | -0.06 | +5.65 | +5.15 |
| F26 | -120.262 | +0.10 | +7.80 | +8.52 |
| F27 | -120.157 | -0.01 | +5.71 | +5.14 |
| F28 | -120.126 | -0.04 | +9.34 | +12.82 |
| F29 | -120.252 | +0.09 | +7.90 | +8.84 |
| F30 | -120.094 | -0.07 | +5.61 | +5.07 |
| F31 | -120.177 | +0.01 | +5.51 | +4.81 |
| F32 | -120.071 | -0.09 | +9.25 | +13.07 |
| F33 | -120.188 | +0.02 | +11.16 | +15.79 |
| F34 | -120.221 | +0.05 | +5.68 | +5.12 |
| F35 | -120.291 | +0.12 | +7.92 | +8.76 |
| F36 | -120.144 | -0.02 | +5.59 | +5.02 |

The Madelung potentials are Ewald sums over point charges at the other nuclei. A higher one binds electrons more tightly, but it leaves out the atom's own charge and the shapes of its neighbours, so it need not follow small shifts. Their energy, E = ½ Σ qV, is -5.05 eV per atom with the Bader charges and -6.82 with the nominal ones.

### Means over the orderings

The weights are scaled to add to one: 0.431, 0.356, 0.128 and 0.085. The spread is the weighted standard deviation.

| Element | Bader charge (e) | Spread between orderings (e) | Volume (Å³) |
| --- | --- | --- | --- |
| Rb | +0.914 | 0.001 | 25.47 |
| K | +0.903 | 0.001 | 18.99 |
| Ag | +0.099 | 0.003 | 25.73 |
| Sn | +1.733 | 0.001 | 19.45 |
| F | -0.790 | 0.000 | 16.31 |

| Pair | Distance (Å) | Least density (e/Å³) | Orderings that have it |
| --- | --- | --- | --- |
| Sn–F | 2.102 | 0.556 | F2-1 (P1), F2-8 (P1), F2-58 (P1) and F2-23 (P1) |
| Ag–Sn | 2.675 | 0.377 | F2-1 (P1), F2-8 (P1), F2-58 (P1) and F2-23 (P1) |
| K–F | 2.714 | 0.099 | F2-1 (P1), F2-8 (P1), F2-58 (P1) and F2-23 (P1) |
| Rb–F | 2.846 | 0.100 | F2-1 (P1), F2-8 (P1), F2-58 (P1) and F2-23 (P1) |

## Thermal expansion and heat capacity of polymorph F2

The phonons here are calculated in the learned interatomic potential that was used for the structure search.

A harmonic crystal doesn't expand. A real one does because its frequencies change with strain, so that straining it can lower the phonons' free energy at the cost of some elastic energy. Two routes are taken. The first expands to first order about the static structure, which gives every direction. The second finds the least of the free energy over several volumes, which also gives the bulk modulus against temperature, but it keeps the static shape of the cell at each volume. Neither includes the change of frequency that the phonons' own amplitudes bring.

Polymorph F2 is an ensemble of orderings. The values are for ordering F2-1 (P1, 60 atoms), ordering F2-8 (P1, 60 atoms), ordering F2-58 (P1, 60 atoms) and ordering F2-23 (P1, 60 atoms), which stand for 43%, 36%, 13% and 8% of its weight at 300 K, each for itself and for any uncalculated orderings that are assigned to it. Its values are their averages with those weights, scaled to add up to one, at every temperature, and a spread is their weighted standard deviation. Each is a periodic ordering, so disorder within a crystal isn't included.

### Ordering F2-1

The ordering (P1, 60 atoms) was taken from DFT and relaxed again in the learned potential, since phonons need a structure at rest in the forces that are used. Its volume went from 18.348 to 18.448 Å³ per atom, a change of 0.5%, and the furthest that an atom moved within the cell was 0.140 Å. The conventional cell is then a = 8.368, b = 11.216 and c = 12.533 Å, with α = 106.2°, β = 90.0° and γ = 101.0°.

The force constants come from moving each of the 60 atoms of the primitive cell by ±0.02 Å along three axes, in a supercell of 2100 atoms whose shortest repeat is 36.6 Å. On a mesh of 8×6×6 wave vectors, which avoids Γ, the frequencies reach 16.97 THz and average 6.07 THz. As interpolated, the lowest is imaginary, at 0.04i THz, and the 0.00% of the modes that are imaginary or under 0.1 THz are left out of every sum.

The softest interpolated modes were calculated again in supercells that hold their wave vectors, which are given in the conventional cell's reciprocal axes.

| q | Atoms in the supercell | Lowest mode as interpolated (THz) | Calculated directly (THz) |
| --- | --- | --- | --- |
| (−1/20, 1/10, 1/10) | 1200 | 0.09i | 0.19 |
| (0, 1/4, −1/4) | 240 | 0.15i | 0.35 |

The mesh's modes are spread as follows, per atom of the crystal. Each mode is divided among the elements by their shares of its kinetic energy.

| Frequency (THz) | All | F | K | Rb | Ag | Sn |
| --- | --- | --- | --- | --- | --- | --- |
| 0.00 to 0.57 | 0.0206 | 0.0106 | 0.0004 | 0.0011 | 0.0026 | 0.0059 |
| 0.57 to 1.13 | 0.1281 | 0.0373 | 0.0023 | 0.0066 | 0.0391 | 0.0428 |
| 1.13 to 1.70 | 0.2253 | 0.0549 | 0.0044 | 0.0211 | 0.0541 | 0.0908 |
| 1.70 to 2.26 | 0.1675 | 0.0475 | 0.0056 | 0.0389 | 0.0146 | 0.0608 |
| 2.26 to 2.83 | 0.2652 | 0.1103 | 0.0115 | 0.0635 | 0.0119 | 0.0679 |
| 2.83 to 3.39 | 0.2135 | 0.0840 | 0.0304 | 0.0323 | 0.0112 | 0.0557 |
| 3.39 to 3.96 | 0.2470 | 0.1133 | 0.0411 | 0.0178 | 0.0203 | 0.0545 |
| 3.96 to 4.53 | 0.1887 | 0.1017 | 0.0389 | 0.0103 | 0.0059 | 0.0318 |
| 4.53 to 5.09 | 0.1634 | 0.0724 | 0.0385 | 0.0029 | 0.0249 | 0.0247 |
| 5.09 to 5.66 | 0.1846 | 0.1344 | 0.0166 | 0.0026 | 0.0106 | 0.0204 |
| 5.66 to 6.22 | 0.1159 | 0.0937 | 0.0027 | 0.0006 | 0.0009 | 0.0180 |
| 6.22 to 6.79 | 0.1285 | 0.1084 | 0.0023 | 0.0007 | 0.0013 | 0.0158 |
| 6.79 to 7.35 | 0.1067 | 0.0898 | 0.0015 | 0.0005 | 0.0012 | 0.0136 |
| 7.35 to 7.92 | 0.1116 | 0.0962 | 0.0017 | 0.0005 | 0.0006 | 0.0126 |
| 7.92 to 8.49 | 0.0025 | 0.0021 | 0.0000 | 0.0000 | 0.0000 | 0.0004 |
| 8.49 to 9.05 | 0.1221 | 0.1039 | 0.0010 | 0.0003 | 0.0003 | 0.0166 |
| 9.05 to 9.62 | 0.0318 | 0.0278 | 0.0004 | 0.0001 | 0.0000 | 0.0034 |
| 9.62 to 10.18 | 0.0102 | 0.0095 | 0.0000 | 0.0000 | 0.0000 | 0.0006 |
| 10.18 to 10.75 | 0.0387 | 0.0374 | 0.0000 | 0.0000 | 0.0000 | 0.0011 |
| 10.75 to 11.31 | 0.0369 | 0.0353 | 0.0000 | 0.0000 | 0.0001 | 0.0015 |
| 11.31 to 11.88 | 0.0463 | 0.0438 | 0.0001 | 0.0000 | 0.0001 | 0.0023 |
| 11.88 to 12.45 | 0.0387 | 0.0362 | 0.0001 | 0.0000 | 0.0000 | 0.0024 |
| 12.45 to 13.01 | 0.0059 | 0.0054 | 0.0000 | 0.0000 | 0.0000 | 0.0004 |
| 13.01 to 13.58 | 0.0002 | 0.0002 | 0.0000 | 0.0000 | 0.0000 | 0.0000 |
| 14.14 to 14.71 | 0.0905 | 0.0788 | 0.0000 | 0.0000 | 0.0000 | 0.0117 |
| 14.71 to 15.27 | 0.1494 | 0.1284 | 0.0001 | 0.0000 | 0.0001 | 0.0208 |
| 15.27 to 15.84 | 0.0676 | 0.0579 | 0.0000 | 0.0000 | 0.0001 | 0.0095 |
| 15.84 to 16.40 | 0.0527 | 0.0450 | 0.0000 | 0.0000 | 0.0000 | 0.0076 |
| 16.40 to 16.97 | 0.0398 | 0.0337 | 0.0000 | 0.0000 | 0.0000 | 0.0061 |

#### Heat capacity and entropy

With x = hν/kT, a mode adds k·x²eˣ/(eˣ − 1)² to the heat capacity, k[x/(eˣ − 1) − ln(1 − e⁻ˣ)] to the entropy, and hν/2 + kT ln(1 − e⁻ˣ) to the free energy. These are averaged over the mesh, and given per atom. The mean square frequency is 57.01 THz², which corresponds to a Debye temperature of (h/k)·√(5⟨ν²⟩/3) = 468 K.

| T (K) | Free energy (meV) | Energy (meV) | Entropy (k) | Cv (k) | Cv (J/(g K)) |
| --- | --- | --- | --- | --- | --- |
| 0 | 37.69 | 37.69 | 0.0000 | 0.0000 | 0.0000 |
| 30 | 37.44 | 38.18 | 0.2867 | 0.5160 | 0.0847 |
| 40 | 37.12 | 38.73 | 0.4686 | 0.7582 | 0.1245 |
| 50 | 36.63 | 39.48 | 0.6623 | 0.9822 | 0.1613 |
| 75 | 34.67 | 42.11 | 1.1513 | 1.4356 | 0.2357 |
| 100 | 31.69 | 45.58 | 1.6113 | 1.7601 | 0.2890 |
| 125 | 27.76 | 49.64 | 2.0310 | 1.9993 | 0.3283 |
| 150 | 22.97 | 54.15 | 2.4124 | 2.1816 | 0.3582 |
| 200 | 11.10 | 64.14 | 3.0775 | 2.4345 | 0.3997 |
| 250 | −3.40 | 74.99 | 3.6391 | 2.5934 | 0.4258 |
| 300 | −20.15 | 86.41 | 4.1218 | 2.6969 | 0.4428 |
| 350 | −38.84 | 98.19 | 4.5431 | 2.7669 | 0.4543 |
| 400 | −59.23 | 110.22 | 4.9159 | 2.8159 | 0.4624 |
| 450 | −81.14 | 122.43 | 5.2498 | 2.8513 | 0.4682 |
| 500 | −104.42 | 134.78 | 5.5516 | 2.8776 | 0.4725 |
| 600 | −154.60 | 159.74 | 6.0797 | 2.9132 | 0.4783 |
| 700 | −208.98 | 184.95 | 6.5305 | 2.9353 | 0.4820 |
| 800 | −266.99 | 210.31 | 6.9235 | 2.9500 | 0.4844 |
| 900 | −328.18 | 235.78 | 7.2716 | 2.9603 | 0.4861 |
| 1000 | −392.21 | 261.32 | 7.5839 | 2.9677 | 0.4873 |

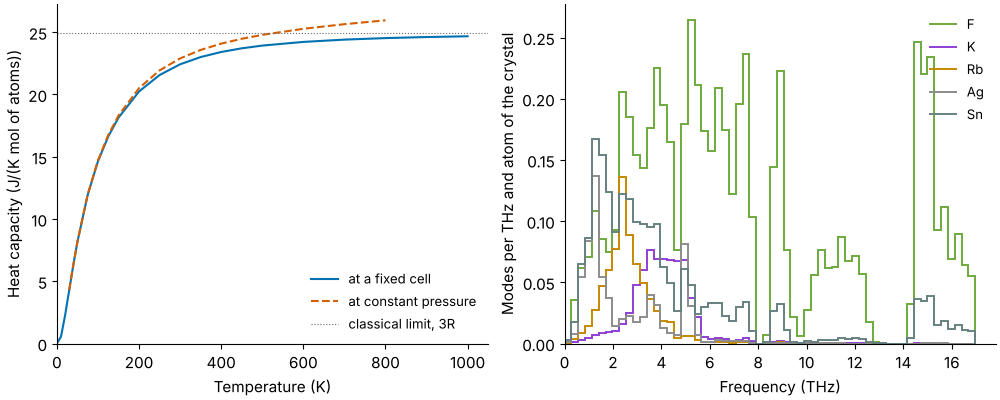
The lattice's heat capacity in ordering F2-1 (left), and the density of the phonons from which it comes, divided among the elements by their shares of each mode's kinetic energy (right). The curve at constant pressure ends before the strain from warming passes 1.7% in the mean or 3% in one direction.

#### Stiffness

The cell was strained by ±0.6% in each of the six Voigt directions, with shears as engineering strains, and its atoms were relaxed each time. x, y and z are the Cartesian axes in which the conventional cell's unit vectors are a = (1.000, 0.002, 0.000), b = (−0.192, 0.981, −0.002), c = (0.000, −0.283, 0.959). Stresses are in GPa, and positive in tension.

| Strain | xx | yy | zz | yz | xz | xy | Energy (meV/atom) | Largest shift (Å) |
| --- | --- | --- | --- | --- | --- | --- | --- | --- |
| +xx | 0.381 | 0.115 | 0.171 | −0.019 | −0.002 | −0.001 | 0.134 | 0.027 |
| −xx | −0.423 | −0.113 | −0.180 | 0.022 | 0.004 | 0.001 | 0.145 | 0.050 |
| +yy | 0.113 | 0.322 | 0.126 | 0.036 | −0.002 | −0.004 | 0.112 | 0.023 |
| −yy | −0.116 | −0.332 | −0.129 | −0.039 | 0.003 | 0.004 | 0.114 | 0.048 |
| +zz | 0.171 | 0.126 | 0.221 | −0.004 | −0.001 | −0.001 | 0.079 | 0.022 |
| −zz | −0.181 | −0.130 | −0.226 | 0.004 | 0.001 | 0.002 | 0.080 | 0.023 |
| +yz | −0.020 | 0.037 | −0.004 | 0.055 | −0.001 | 0.000 | 0.021 | 0.012 |
| −yz | 0.020 | −0.038 | 0.004 | −0.055 | 0.001 | 0.001 | 0.021 | 0.012 |
| +xz | −0.004 | −0.003 | −0.004 | −0.001 | 0.122 | −0.026 | 0.044 | 0.024 |
| −xz | 0.001 | 0.001 | −0.001 | 0.002 | −0.122 | 0.027 | 0.044 | 0.019 |
| +xy | −0.001 | −0.005 | −0.001 | −0.001 | −0.027 | 0.040 | 0.016 | 0.011 |
| −xy | 0.001 | 0.005 | 0.001 | 0.001 | 0.027 | −0.039 | 0.016 | 0.012 |

Each column of the stiffness is the difference between two such stresses over 0.012. So C₁₁ = (0.381 − (−0.423))/0.012 = 67.0 GPa. Making the matrix symmetric and giving it the relaxed structure's symmetry changes no entry by more than 0.1 GPa.

| C (GPa) | xx | yy | zz | yz | xz | xy |
| --- | --- | --- | --- | --- | --- | --- |
| xx | 67.0 | 19.0 | 29.3 | −3.4 | −0.4 | −0.2 |
| yy | 19.0 | 54.5 | 21.3 | 6.3 | −0.4 | −0.7 |
| zz | 29.3 | 21.3 | 37.2 | −0.7 | −0.2 | −0.2 |
| yz | −3.4 | 6.3 | −0.7 | 9.2 | −0.2 | −0.1 |
| xz | −0.4 | −0.4 | −0.2 | −0.2 | 20.3 | −4.4 |
| xy | −0.2 | −0.7 | −0.2 | −0.1 | −4.4 | 6.6 |

Its least eigenvalue is 5.3 GPa, so it resists every strain. Its inverse is the compliance S, and one over the sum of S's upper left nine entries is the static bulk modulus under even pressure, 31.0 GPa.

#### Grüneisen parameters

The force constants were calculated again in each of the twelve strained cells. A mode with eigenvector e and angular frequency ω then has γᵢ = −⟨e|∂D/∂εᵢ|e⟩/(2ω²) = −∂ln ω/∂εᵢ, where D is the dynamical matrix, and its volume parameter is the mean of γ along x, y and z. The optical modes at Γ are these. Modes within 0.005 THz share their mean. No separate long-range electric term is added to the phonons, so the splitting of longitudinal from transverse optical modes is missing at Γ and rough near it.

| Mode | THz | Mostly | γ xx | γ yy | γ zz | γ volume |
| --- | --- | --- | --- | --- | --- | --- |
| 4 | 0.36 | F 91% | −43.79 | −49.01 | −25.23 | −39.34 |
| 5 | 0.47 | F 96% | −21.70 | −18.30 | −6.19 | −15.39 |
| 6 | 0.64 | Ag 49% | −4.64 | −2.61 | 1.48 | −1.92 |
| 7 | 0.71 | Sn 61% | −1.02 | −4.30 | −0.37 | −1.90 |
| 8 | 0.94 | Sn 59% | −0.98 | 0.80 | 2.40 | 0.74 |
| 9 | 0.95 | Ag 45% | −0.94 | −1.14 | −2.97 | −1.68 |
| 10 | 0.99 | Ag 56% | 2.49 | 1.58 | 0.56 | 1.54 |
| 11 | 1.07 | Sn 37% | −0.41 | 0.82 | −0.78 | −0.12 |
| 12 | 1.14 | Sn 51% | 0.71 | 2.65 | 1.35 | 1.57 |
| 13 | 1.16 | Sn 38% | 0.90 | 0.61 | 0.78 | 0.76 |
| 14 | 1.18 | Ag 43% | 0.43 | 0.59 | 1.14 | 0.72 |
| 15 | 1.19 | Ag 54% | 2.37 | 0.27 | −0.28 | 0.79 |
| 16 | 1.23 | Ag 54% | −0.96 | 0.53 | 0.71 | 0.09 |
| 17 | 1.32 | Ag 43% | 2.06 | 1.25 | 2.60 | 1.97 |
| 18 | 1.44 | Sn 83% | 2.49 | 0.68 | 2.76 | 1.98 |
| 19 | 1.48 | Sn 64% | 1.09 | 0.37 | 0.18 | 0.55 |
| 20 | 1.52 | Rb 33% | −0.46 | 0.55 | 0.05 | 0.05 |
| 21 | 1.64 | Sn 48% | 0.34 | 4.53 | 0.94 | 1.94 |
| 22 | 1.68 | Sn 56% | 0.84 | 0.98 | 0.37 | 0.73 |
| 23 | 1.69 | Sn 41% | 0.84 | 0.98 | 0.37 | 0.73 |
| 24 | 1.73 | Sn 38% | 0.21 | 0.42 | −0.10 | 0.18 |
| 25 | 1.84 | Sn 30% | 0.31 | 1.08 | 0.10 | 0.50 |
| 26 | 1.87 | Sn 38% | −0.12 | 1.12 | 0.51 | 0.50 |
| 27 | 1.96 | Sn 41% | 0.93 | 1.99 | 1.04 | 1.32 |
| 28 | 2.00 | Sn 46% | 1.01 | 1.13 | 0.83 | 0.99 |
| 29 | 2.01 | Sn 45% | 1.08 | 0.19 | 0.20 | 0.49 |
| 30 | 2.20 | Rb 40% | 1.55 | 1.46 | 2.07 | 1.69 |
| 31 | 2.22 | Rb 48% | 0.96 | 3.16 | 2.03 | 2.05 |
| 32 | 2.25 | F 43% | 0.71 | 2.05 | 1.65 | 1.47 |
| 33 | 2.30 | F 49% | 0.44 | 2.49 | 1.15 | 1.36 |
| 34 | 2.30 | Rb 37% | 0.48 | 3.47 | 1.28 | 1.74 |
| 35 | 2.33 | F 37% | 0.37 | 3.60 | 1.06 | 1.68 |
| 36 | 2.36 | Rb 38% | −0.10 | 3.07 | 1.36 | 1.44 |
| 37 | 2.41 | F 44% | −1.00 | 1.41 | 0.70 | 0.37 |
| 38 | 2.44 | Rb 44% | 1.56 | 3.28 | 1.72 | 2.18 |
| 39 | 2.46 | F 47% | 1.48 | 1.49 | 1.02 | 1.33 |
| 40 | 2.50 | F 63% | 0.90 | 1.77 | 0.84 | 1.17 |
| 41 | 2.54 | Rb 53% | 2.49 | 1.51 | 2.01 | 2.00 |
| 42 | 2.57 | F 64% | 2.11 | 2.34 | 2.21 | 2.22 |
| 43 | 2.60 | Sn 40% | 1.29 | 0.87 | 1.35 | 1.17 |
| 44 | 2.62 | F 44% | 1.55 | 2.43 | 1.32 | 1.77 |
| 45 | 2.63 | F 51% | 1.16 | 1.94 | 1.23 | 1.44 |
| 46 | 2.67 | F 39% | 1.94 | 1.39 | 1.54 | 1.63 |
| 47 | 2.69 | F 49% | 0.99 | 2.28 | 2.10 | 1.79 |
| 48 | 2.70 | F 61% | 0.01 | 1.63 | 1.18 | 0.94 |
| 49 | 2.76 | F 31% | 1.19 | 1.80 | 1.44 | 1.48 |
| 50 | 2.81 | F 45% | 1.39 | 2.40 | 1.23 | 1.67 |
| 51 | 2.84 | F 65% | 0.55 | 1.12 | 0.65 | 0.77 |
| 52 | 2.87 | F 44% | 1.32 | 1.42 | 1.28 | 1.34 |
| 53 | 2.94 | F 44% | 1.72 | 1.35 | 1.46 | 1.51 |
| 54 | 2.98 | F 55% | 1.30 | 1.35 | 0.32 | 0.99 |
| 55 | 3.05 | F 44% | 0.55 | 0.85 | 1.32 | 0.91 |
| 56 | 3.06 | F 35% | 0.83 | 1.35 | 1.48 | 1.22 |
| 57 | 3.13 | F 42% | 0.70 | 1.09 | 1.18 | 0.99 |
| 58 | 3.14 | F 39% | 1.27 | 1.99 | 1.25 | 1.50 |
| 59 | 3.21 | F 43% | 1.35 | 1.44 | 0.81 | 1.20 |
| 60 | 3.22 | K 26% | 0.80 | 1.95 | 0.98 | 1.24 |
| 61 | 3.29 | F 41% | 1.48 | 1.69 | 1.49 | 1.55 |
| 62 | 3.36 | F 26% | 1.12 | 1.90 | 1.40 | 1.47 |
| 63 | 3.41 | Sn 27% | 1.32 | 1.50 | 1.68 | 1.50 |
| 64 | 3.43 | K 31% | 1.33 | 1.96 | 1.39 | 1.56 |
| 65 | 3.45 | F 35% | 1.60 | 1.59 | 1.69 | 1.63 |
| 66 | 3.50 | K 37% | 2.29 | 1.17 | 1.61 | 1.69 |
| 67 | 3.57 | F 40% | 1.61 | 1.59 | 1.29 | 1.50 |
| 68 | 3.62 | F 47% | 1.48 | 2.20 | 1.27 | 1.65 |
| 69 | 3.65 | F 43% | 1.61 | 1.86 | 1.18 | 1.55 |
| 70 | 3.68 | F 45% | 1.83 | 2.44 | 1.46 | 1.91 |
| 71 | 3.71 | F 52% | 2.41 | 1.43 | 1.14 | 1.66 |
| 72 | 3.75 | F 50% | 1.43 | 2.51 | 1.37 | 1.77 |
| 73 | 3.79 | F 46% | 1.65 | 3.05 | 1.30 | 2.00 |
| 74 | 3.84 | F 54% | 2.83 | 1.52 | 0.39 | 1.58 |
| 75 | 3.87 | F 46% | 2.01 | 2.61 | 1.21 | 1.94 |
| 76 | 3.94 | F 52% | 1.71 | 2.72 | 1.43 | 1.95 |
| 77 | 3.97 | F 52% | 2.16 | 2.71 | 1.15 | 2.01 |
| 78 | 4.04 | F 49% | 1.36 | 2.76 | 1.53 | 1.88 |
| 79 | 4.07 | F 55% | 1.78 | 2.49 | 1.44 | 1.90 |
| 80 | 4.11 | F 66% | 1.34 | 2.25 | 1.32 | 1.64 |
| 81 | 4.16 | F 58% | 1.90 | 2.48 | 1.58 | 1.99 |
| 82 | 4.27 | F 75% | 2.01 | 1.89 | 1.44 | 1.78 |
| 83 | 4.28 | F 57% | 2.01 | 1.89 | 1.44 | 1.78 |
| 84 | 4.32 | F 59% | 2.30 | 1.23 | 1.42 | 1.65 |
| 85 | 4.41 | F 53% | 3.10 | 1.62 | 1.74 | 2.15 |
| 86 | 4.47 | F 54% | 1.93 | 2.94 | 1.49 | 2.12 |
| 87 | 4.50 | F 39% | 2.86 | 1.63 | 1.73 | 2.08 |
| 88 | 4.64 | F 43% | 2.59 | 1.76 | 1.87 | 2.08 |
| 89 | 4.67 | F 47% | 2.67 | 1.64 | 2.03 | 2.11 |
| 90 | 4.71 | F 49% | 3.22 | 2.00 | 2.22 | 2.48 |
| 91 | 4.86 | Ag 37% | 2.26 | 2.33 | 1.29 | 1.96 |
| 92 | 4.91 | F 46% | 3.01 | 1.49 | 1.47 | 1.99 |
| 93 | 4.94 | F 41% | 2.89 | 1.74 | 1.29 | 1.97 |
| 94 | 4.96 | Ag 43% | 1.79 | 2.63 | 1.22 | 1.88 |
| 95 | 4.98 | F 68% | 2.42 | 1.47 | 1.30 | 1.73 |
| 96 | 5.02 | F 83% | 1.73 | 1.32 | 1.04 | 1.36 |
| 97 | 5.06 | F 54% | 3.47 | 1.56 | 2.01 | 2.35 |
| 98 | 5.12 | F 49% | 2.18 | 2.24 | 1.26 | 1.89 |
| 99 | 5.13 | F 54% | 2.72 | 1.84 | 1.64 | 2.07 |
| 100 | 5.16 | F 63% | 2.03 | 1.63 | 1.13 | 1.60 |
| 101 | 5.18 | F 80% | 2.25 | 1.05 | 1.44 | 1.58 |
| 102 | 5.20 | F 67% | 1.94 | 1.47 | 0.78 | 1.40 |
| 103 | 5.22 | F 82% | 1.60 | 0.97 | 0.92 | 1.16 |
| 104 | 5.23 | F 68% | 2.38 | 1.21 | 1.27 | 1.62 |
| 105 | 5.25 | F 72% | 2.09 | 0.89 | 1.18 | 1.39 |
| 106 | 5.30 | F 54% | 2.71 | 1.53 | 1.49 | 1.91 |
| 107 | 5.33 | F 53% | 2.83 | 2.01 | 1.72 | 2.19 |
| 108 | 5.34 | F 73% | 3.55 | 1.38 | 2.01 | 2.31 |
| 109 | 5.79 | F 90% | 3.52 | 0.43 | 1.30 | 1.75 |
| 110 | 5.84 | F 83% | 2.93 | 0.71 | 1.05 | 1.56 |
| 111 | 5.84 | F 90% | 2.93 | 0.71 | 1.05 | 1.56 |
| 112 | 5.97 | F 87% | 2.47 | 0.80 | 1.22 | 1.50 |
| 113 | 6.02 | F 84% | 0.26 | 1.31 | 1.47 | 1.01 |
| 114 | 6.10 | F 85% | 0.57 | 1.37 | 1.51 | 1.15 |
| 115 | 6.19 | F 85% | 1.36 | 1.11 | 1.40 | 1.29 |
| 116 | 6.24 | F 82% | 0.87 | 1.14 | 1.03 | 1.01 |
| 117 | 6.26 | F 64% | 1.71 | 0.50 | 0.57 | 0.93 |
| 118 | 6.28 | F 75% | 1.23 | 1.02 | 0.93 | 1.06 |
| 119 | 6.30 | F 82% | 1.31 | 1.26 | 1.21 | 1.26 |
| 120 | 6.35 | F 91% | 1.12 | 0.92 | 1.40 | 1.15 |
| 121 | 6.36 | F 83% | 0.95 | 1.54 | 1.31 | 1.26 |
| 122 | 6.43 | F 94% | 1.09 | 0.80 | 1.24 | 1.04 |
| 123 | 6.46 | F 88% | 1.11 | 1.12 | 1.58 | 1.27 |
| 124 | 6.54 | F 87% | 0.90 | 1.18 | 1.23 | 1.10 |
| 125 | 6.56 | F 90% | 1.09 | 0.33 | 0.50 | 0.64 |
| 126 | 6.61 | F 90% | 1.06 | 0.27 | 0.65 | 0.66 |
| 127 | 7.08 | F 77% | 1.98 | 0.33 | −0.31 | 0.67 |
| 128 | 7.21 | F 81% | 1.49 | 0.62 | 1.15 | 1.09 |
| 129 | 7.24 | F 77% | 1.42 | 0.65 | 1.15 | 1.07 |
| 130 | 7.41 | F 78% | 1.25 | 0.55 | 1.03 | 0.94 |
| 131 | 7.43 | F 78% | 1.24 | 0.61 | 1.09 | 0.98 |
| 132 | 7.46 | F 79% | 1.94 | 0.50 | 0.23 | 0.89 |
| 133 | 7.55 | F 89% | 1.73 | 0.58 | 0.66 | 0.99 |
| 134 | 7.63 | F 85% | 1.42 | 0.63 | 0.75 | 0.93 |
| 135 | 7.69 | F 86% | 1.59 | 0.65 | 0.81 | 1.02 |
| 136 | 7.73 | F 87% | 1.58 | 0.59 | 0.83 | 1.00 |
| 137 | 8.62 | F 85% | 2.05 | 0.50 | 0.74 | 1.10 |
| 138 | 8.70 | F 99% | 0.36 | 0.46 | 0.41 | 0.41 |
| 139 | 8.75 | F 86% | 2.26 | 0.34 | 0.53 | 1.04 |
| 140 | 8.81 | F 87% | 2.20 | 0.26 | 0.67 | 1.04 |
| 141 | 8.87 | F 94% | 0.94 | 0.52 | 0.55 | 0.67 |
| 142 | 8.93 | F 86% | 2.13 | 0.31 | 0.62 | 1.02 |
| 143 | 8.94 | F 87% | 2.08 | 0.37 | 0.72 | 1.06 |
| 144 | 8.97 | F 85% | 2.21 | 0.37 | 0.54 | 1.04 |
| 145 | 9.08 | F 82% | 2.47 | 0.15 | 0.60 | 1.07 |
| 146 | 9.12 | F 82% | 2.48 | 0.16 | 0.61 | 1.08 |
| 147 | 10.29 | F 98% | 2.37 | 1.28 | 1.13 | 1.59 |
| 148 | 10.30 | F 98% | 2.37 | 1.28 | 1.13 | 1.59 |
| 149 | 10.33 | F 98% | 2.85 | 1.66 | 1.03 | 1.85 |
| 150 | 10.37 | F 98% | 2.33 | 1.52 | 1.18 | 1.68 |
| 151 | 11.39 | F 95% | −0.24 | 0.68 | 0.49 | 0.31 |
| 152 | 11.57 | F 95% | −0.33 | 0.60 | 0.45 | 0.24 |
| 153 | 11.93 | F 94% | 0.41 | 1.03 | 0.73 | 0.72 |
| 154 | 12.03 | F 94% | 0.45 | 0.96 | 0.75 | 0.72 |
| 155 | 12.20 | F 94% | 0.40 | 1.07 | 0.64 | 0.71 |
| 156 | 12.44 | F 93% | −0.01 | 0.92 | 0.56 | 0.49 |
| 157 | 14.37 | F 87% | 0.21 | 0.65 | 0.30 | 0.39 |
| 158 | 14.50 | F 86% | −0.15 | 0.51 | 0.01 | 0.13 |
| 159 | 14.52 | F 86% | −0.18 | 0.40 | −0.01 | 0.07 |
| 160 | 14.56 | F 88% | 0.25 | 0.74 | 0.40 | 0.47 |
| 161 | 14.57 | F 88% | 0.25 | 0.72 | 0.34 | 0.44 |
| 162 | 14.70 | F 87% | −0.10 | 0.48 | 0.07 | 0.15 |
| 163 | 14.72 | F 87% | 0.14 | 0.72 | 0.46 | 0.44 |
| 164 | 14.77 | F 87% | 0.00 | 0.57 | 0.20 | 0.25 |
| 165 | 14.91 | F 86% | −0.06 | 0.46 | 0.10 | 0.17 |
| 166 | 14.92 | F 86% | −0.11 | 0.46 | 0.03 | 0.13 |
| 167 | 15.00 | F 86% | −0.10 | 0.47 | 0.14 | 0.17 |
| 168 | 15.02 | F 86% | −0.14 | 0.43 | 0.07 | 0.12 |
| 169 | 15.12 | F 85% | −0.35 | 0.39 | −0.10 | −0.02 |
| 170 | 15.21 | F 85% | −0.13 | 0.45 | 0.05 | 0.12 |
| 171 | 15.25 | F 86% | 0.05 | 0.47 | 0.25 | 0.25 |
| 172 | 15.47 | F 86% | 0.36 | 0.58 | 0.44 | 0.46 |
| 173 | 15.49 | F 86% | 0.18 | 0.49 | 0.42 | 0.36 |
| 174 | 15.66 | F 86% | 0.34 | 0.58 | 0.46 | 0.46 |
| 175 | 15.78 | F 86% | 0.19 | 0.59 | 0.23 | 0.34 |
| 176 | 15.87 | F 86% | 0.22 | 0.55 | 0.34 | 0.37 |
| 177 | 16.05 | F 86% | 0.35 | 0.53 | 0.20 | 0.36 |
| 178 | 16.25 | F 86% | 0.31 | 0.50 | 0.25 | 0.35 |
| 179 | 16.80 | F 84% | 0.19 | 0.43 | 0.38 | 0.34 |
| 180 | 16.86 | F 84% | 0.09 | 0.39 | 0.18 | 0.22 |

Over the whole mesh, with the branches numbered by frequency at each wave vector:

| Branch | Range (THz) | Mean γ | Its standard deviation | Heat capacity at 300 K (k) | Mostly |
| --- | --- | --- | --- | --- | --- |
| 1 | 0.04i to 0.82 | −5.37 | 9.04 | 0.992 | Sn 35% |
| 2 | 0.19 to 0.88 | −4.39 | 6.66 | 0.999 | F 38% |
| 3 | 0.37 to 0.95 | −3.56 | 5.83 | 0.999 | F 41% |
| 4 | 0.39 to 0.99 | −1.93 | 4.05 | 0.999 | F 39% |
| 5 | 0.50 to 1.02 | −0.70 | 1.99 | 0.999 | F 33% |
| 6 | 0.64 to 1.07 | −0.15 | 0.79 | 0.998 | Ag 33% |
| 7 | 0.69 to 1.13 | 0.12 | 0.52 | 0.998 | Sn 35% |
| 8 | 0.81 to 1.16 | 0.21 | 0.51 | 0.998 | Sn 37% |
| 9 | 0.87 to 1.23 | 0.18 | 0.50 | 0.997 | Sn 37% |
| 10 | 0.96 to 1.25 | 0.40 | 0.40 | 0.997 | Sn 37% |
| 11 | 1.00 to 1.28 | 0.50 | 0.46 | 0.997 | Sn 37% |
| 12 | 1.12 to 1.32 | 0.57 | 0.47 | 0.997 | Ag 37% |
| 13 | 1.16 to 1.34 | 0.66 | 0.42 | 0.997 | Ag 42% |
| 14 | 1.18 to 1.39 | 0.77 | 0.44 | 0.996 | Sn 36% |
| 15 | 1.20 to 1.41 | 0.91 | 0.46 | 0.996 | Sn 41% |
| 16 | 1.25 to 1.45 | 0.93 | 0.35 | 0.996 | Sn 42% |
| 17 | 1.30 to 1.52 | 0.83 | 0.40 | 0.996 | Sn 45% |
| 18 | 1.33 to 1.55 | 0.70 | 0.41 | 0.995 | Sn 46% |
| 19 | 1.40 to 1.57 | 0.62 | 0.27 | 0.995 | Sn 45% |
| 20 | 1.48 to 1.63 | 0.68 | 0.35 | 0.995 | Sn 43% |
| 21 | 1.52 to 1.69 | 0.92 | 0.40 | 0.994 | Sn 45% |
| 22 | 1.55 to 1.72 | 0.79 | 0.33 | 0.994 | Sn 44% |
| 23 | 1.59 to 1.75 | 0.93 | 0.34 | 0.994 | Sn 43% |
| 24 | 1.69 to 1.81 | 1.04 | 0.35 | 0.994 | Sn 42% |
| 25 | 1.74 to 1.87 | 1.06 | 0.33 | 0.993 | Sn 42% |
| 26 | 1.78 to 1.93 | 1.05 | 0.32 | 0.993 | Sn 42% |
| 27 | 1.83 to 1.98 | 0.94 | 0.28 | 0.992 | Sn 36% |
| 28 | 1.85 to 2.09 | 0.94 | 0.24 | 0.992 | Sn 37% |
| 29 | 1.92 to 2.11 | 1.02 | 0.29 | 0.991 | Sn 35% |
| 30 | 2.04 to 2.21 | 1.47 | 0.30 | 0.991 | F 34% |
| 31 | 2.06 to 2.23 | 1.44 | 0.26 | 0.990 | F 34% |
| 32 | 2.16 to 2.28 | 1.44 | 0.24 | 0.990 | F 36% |
| 33 | 2.20 to 2.31 | 1.51 | 0.23 | 0.989 | F 37% |
| 34 | 2.26 to 2.34 | 1.68 | 0.21 | 0.989 | F 43% |
| 35 | 2.28 to 2.39 | 1.63 | 0.21 | 0.988 | F 42% |
| 36 | 2.33 to 2.42 | 1.72 | 0.27 | 0.988 | F 42% |
| 37 | 2.37 to 2.47 | 1.71 | 0.29 | 0.988 | F 40% |
| 38 | 2.39 to 2.49 | 1.80 | 0.28 | 0.987 | F 42% |
| 39 | 2.42 to 2.51 | 1.69 | 0.36 | 0.987 | F 41% |
| 40 | 2.44 to 2.58 | 1.71 | 0.31 | 0.987 | F 41% |
| 41 | 2.46 to 2.61 | 1.70 | 0.20 | 0.986 | F 41% |
| 42 | 2.50 to 2.66 | 1.67 | 0.21 | 0.986 | F 40% |
| 43 | 2.54 to 2.73 | 1.49 | 0.25 | 0.986 | F 38% |
| 44 | 2.57 to 2.75 | 1.43 | 0.27 | 0.985 | F 39% |
| 45 | 2.61 to 2.79 | 1.40 | 0.24 | 0.985 | F 41% |
| 46 | 2.65 to 2.82 | 1.30 | 0.26 | 0.984 | F 40% |
| 47 | 2.69 to 2.85 | 1.38 | 0.24 | 0.984 | F 42% |
| 48 | 2.71 to 2.88 | 1.35 | 0.23 | 0.984 | F 43% |
| 49 | 2.74 to 2.91 | 1.41 | 0.18 | 0.983 | F 45% |
| 50 | 2.77 to 2.94 | 1.30 | 0.22 | 0.983 | F 45% |
| 51 | 2.80 to 2.98 | 1.20 | 0.26 | 0.982 | F 44% |
| 52 | 2.84 to 3.04 | 1.26 | 0.24 | 0.982 | F 41% |
| 53 | 2.91 to 3.08 | 1.36 | 0.14 | 0.981 | F 38% |
| 54 | 2.95 to 3.14 | 1.36 | 0.17 | 0.980 | F 38% |
| 55 | 2.98 to 3.18 | 1.40 | 0.17 | 0.980 | F 38% |
| 56 | 3.03 to 3.23 | 1.33 | 0.18 | 0.979 | F 41% |
| 57 | 3.06 to 3.27 | 1.33 | 0.17 | 0.979 | F 43% |
| 58 | 3.14 to 3.31 | 1.35 | 0.17 | 0.978 | F 40% |
| 59 | 3.18 to 3.35 | 1.38 | 0.17 | 0.977 | F 39% |
| 60 | 3.23 to 3.38 | 1.33 | 0.15 | 0.977 | F 39% |
| 61 | 3.28 to 3.42 | 1.42 | 0.15 | 0.976 | F 38% |
| 62 | 3.33 to 3.47 | 1.45 | 0.14 | 0.976 | F 39% |
| 63 | 3.37 to 3.51 | 1.49 | 0.15 | 0.975 | F 38% |
| 64 | 3.41 to 3.55 | 1.51 | 0.12 | 0.975 | F 40% |
| 65 | 3.44 to 3.58 | 1.61 | 0.13 | 0.974 | F 39% |
| 66 | 3.50 to 3.62 | 1.61 | 0.12 | 0.973 | F 41% |
| 67 | 3.56 to 3.66 | 1.61 | 0.15 | 0.973 | F 43% |
| 68 | 3.59 to 3.68 | 1.59 | 0.15 | 0.972 | F 44% |
| 69 | 3.64 to 3.72 | 1.62 | 0.20 | 0.972 | F 46% |
| 70 | 3.68 to 3.76 | 1.65 | 0.21 | 0.971 | F 48% |
| 71 | 3.71 to 3.79 | 1.71 | 0.18 | 0.971 | F 48% |
| 72 | 3.75 to 3.83 | 1.75 | 0.12 | 0.970 | F 48% |
| 73 | 3.78 to 3.85 | 1.74 | 0.15 | 0.969 | F 48% |
| 74 | 3.82 to 3.92 | 1.73 | 0.13 | 0.969 | F 51% |
| 75 | 3.86 to 3.95 | 1.77 | 0.17 | 0.968 | F 53% |
| 76 | 3.91 to 3.98 | 1.89 | 0.18 | 0.968 | F 55% |
| 77 | 3.93 to 4.03 | 1.80 | 0.17 | 0.967 | F 53% |
| 78 | 3.99 to 4.07 | 1.76 | 0.20 | 0.966 | F 55% |
| 79 | 4.02 to 4.13 | 1.65 | 0.18 | 0.965 | F 57% |
| 80 | 4.07 to 4.19 | 1.68 | 0.16 | 0.965 | F 54% |
| 81 | 4.09 to 4.25 | 1.77 | 0.16 | 0.964 | F 54% |
| 82 | 4.12 to 4.27 | 1.73 | 0.21 | 0.963 | F 57% |
| 83 | 4.18 to 4.31 | 1.84 | 0.19 | 0.962 | F 54% |
| 84 | 4.24 to 4.37 | 1.95 | 0.18 | 0.961 | F 53% |
| 85 | 4.29 to 4.47 | 2.00 | 0.16 | 0.960 | F 55% |
| 86 | 4.36 to 4.54 | 2.03 | 0.11 | 0.959 | F 53% |
| 87 | 4.43 to 4.59 | 2.09 | 0.12 | 0.958 | F 50% |
| 88 | 4.47 to 4.67 | 2.14 | 0.12 | 0.957 | F 47% |
| 89 | 4.56 to 4.73 | 2.12 | 0.48 | 0.955 | F 43% |
| 90 | 4.62 to 4.77 | 2.19 | 0.42 | 0.954 | F 40% |
| 91 | 4.73 to 4.94 | 2.05 | 0.05 | 0.951 | F 42% |
| 92 | 4.78 to 4.98 | 2.11 | 0.10 | 0.950 | F 41% |
| 93 | 4.82 to 5.00 | 2.01 | 0.12 | 0.950 | F 42% |
| 94 | 4.85 to 5.02 | 1.98 | 0.10 | 0.949 | F 42% |
| 95 | 4.91 to 5.07 | 1.91 | 0.16 | 0.948 | F 48% |
| 96 | 4.94 to 5.11 | 1.84 | 0.20 | 0.948 | F 52% |
| 97 | 4.96 to 5.14 | 1.74 | 0.16 | 0.947 | F 52% |
| 98 | 4.98 to 5.17 | 1.66 | 0.22 | 0.946 | F 55% |
| 99 | 5.01 to 5.20 | 1.57 | 0.38 | 0.946 | F 63% |
| 100 | 5.08 to 5.25 | 1.79 | 0.26 | 0.945 | F 59% |
| 101 | 5.18 to 5.34 | 1.75 | 0.23 | 0.943 | F 75% |
| 102 | 5.21 to 5.37 | 1.67 | 0.24 | 0.942 | F 77% |
| 103 | 5.23 to 5.41 | 1.69 | 0.32 | 0.941 | F 77% |
| 104 | 5.25 to 5.44 | 1.68 | 0.36 | 0.941 | F 77% |
| 105 | 5.27 to 5.48 | 1.70 | 0.37 | 0.940 | F 78% |
| 106 | 5.29 to 5.51 | 1.74 | 0.41 | 0.939 | F 78% |
| 107 | 5.33 to 5.58 | 1.83 | 0.29 | 0.939 | F 75% |
| 108 | 5.37 to 5.60 | 1.98 | 0.20 | 0.937 | F 77% |
| 109 | 5.61 to 5.82 | 1.27 | 0.49 | 0.933 | F 85% |
| 110 | 5.68 to 5.86 | 1.22 | 0.44 | 0.932 | F 84% |
| 111 | 5.75 to 5.90 | 1.33 | 0.41 | 0.931 | F 81% |
| 112 | 5.82 to 5.98 | 1.37 | 0.30 | 0.929 | F 79% |
| 113 | 5.99 to 6.15 | 0.91 | 0.21 | 0.925 | F 79% |
| 114 | 6.02 to 6.17 | 0.93 | 0.22 | 0.925 | F 77% |
| 115 | 6.12 to 6.36 | 0.86 | 0.24 | 0.921 | F 85% |
| 116 | 6.19 to 6.39 | 0.85 | 0.24 | 0.920 | F 84% |
| 117 | 6.23 to 6.70 | 0.96 | 0.11 | 0.917 | F 77% |
| 118 | 6.26 to 6.74 | 0.97 | 0.13 | 0.916 | F 78% |
| 119 | 6.28 to 6.81 | 1.02 | 0.14 | 0.915 | F 81% |
| 120 | 6.31 to 6.85 | 0.93 | 0.20 | 0.913 | F 85% |
| 121 | 6.39 to 6.91 | 0.92 | 0.19 | 0.911 | F 85% |
| 122 | 6.44 to 7.02 | 0.99 | 0.11 | 0.909 | F 86% |
| 123 | 6.53 to 7.07 | 1.06 | 0.10 | 0.907 | F 87% |
| 124 | 6.55 to 7.12 | 1.00 | 0.15 | 0.906 | F 89% |
| 125 | 6.58 to 7.15 | 1.05 | 0.08 | 0.905 | F 88% |
| 126 | 6.61 to 7.20 | 0.99 | 0.14 | 0.904 | F 87% |
| 127 | 7.04 to 7.24 | 0.93 | 0.15 | 0.897 | F 84% |
| 128 | 7.21 to 7.30 | 1.02 | 0.08 | 0.895 | F 84% |
| 129 | 7.23 to 7.36 | 1.03 | 0.10 | 0.894 | F 82% |
| 130 | 7.30 to 7.41 | 1.01 | 0.09 | 0.892 | F 82% |
| 131 | 7.37 to 7.50 | 0.97 | 0.10 | 0.890 | F 83% |
| 132 | 7.40 to 7.58 | 1.02 | 0.11 | 0.889 | F 84% |
| 133 | 7.45 to 7.64 | 1.04 | 0.07 | 0.887 | F 88% |
| 134 | 7.49 to 7.71 | 1.06 | 0.06 | 0.885 | F 88% |
| 135 | 7.56 to 7.77 | 1.02 | 0.08 | 0.884 | F 87% |
| 136 | 7.63 to 7.85 | 1.04 | 0.10 | 0.881 | F 90% |
| 137 | 8.46 to 8.72 | 1.04 | 0.15 | 0.857 | F 85% |
| 138 | 8.52 to 8.75 | 1.06 | 0.08 | 0.855 | F 84% |
| 139 | 8.56 to 8.86 | 0.98 | 0.18 | 0.853 | F 84% |
| 140 | 8.59 to 8.88 | 1.01 | 0.16 | 0.851 | F 85% |
| 141 | 8.86 to 8.93 | 1.06 | 0.09 | 0.847 | F 85% |
| 142 | 8.88 to 8.98 | 1.08 | 0.04 | 0.846 | F 85% |
| 143 | 8.93 to 9.09 | 1.05 | 0.11 | 0.844 | F 85% |
| 144 | 8.97 to 9.22 | 0.98 | 0.25 | 0.841 | F 86% |
| 145 | 9.03 to 9.98 | 0.68 | 0.33 | 0.831 | F 90% |
| 146 | 9.10 to 10.09 | 0.79 | 0.23 | 0.828 | F 90% |
| 147 | 10.30 to 10.78 | 1.20 | 0.49 | 0.794 | F 96% |
| 148 | 10.32 to 10.81 | 1.23 | 0.48 | 0.793 | F 96% |
| 149 | 10.36 to 11.12 | 1.33 | 0.32 | 0.787 | F 96% |
| 150 | 10.40 to 11.21 | 1.12 | 0.45 | 0.782 | F 96% |
| 151 | 11.11 to 11.46 | 0.65 | 0.33 | 0.767 | F 95% |
| 152 | 11.19 to 11.71 | 0.69 | 0.37 | 0.762 | F 95% |
| 153 | 11.45 to 11.96 | 0.82 | 0.10 | 0.751 | F 94% |
| 154 | 11.61 to 12.06 | 0.84 | 0.07 | 0.747 | F 94% |
| 155 | 11.72 to 12.55 | 0.72 | 0.08 | 0.737 | F 94% |
| 156 | 11.93 to 13.04 | 0.63 | 0.10 | 0.728 | F 93% |
| 157 | 14.31 to 14.52 | 0.28 | 0.07 | 0.654 | F 87% |
| 158 | 14.41 to 14.54 | 0.21 | 0.12 | 0.651 | F 87% |
| 159 | 14.48 to 14.61 | 0.28 | 0.12 | 0.649 | F 87% |
| 160 | 14.53 to 14.64 | 0.26 | 0.11 | 0.647 | F 87% |
| 161 | 14.58 to 14.76 | 0.36 | 0.07 | 0.645 | F 87% |
| 162 | 14.63 to 14.80 | 0.34 | 0.07 | 0.643 | F 87% |
| 163 | 14.73 to 14.86 | 0.31 | 0.08 | 0.640 | F 87% |
| 164 | 14.78 to 14.96 | 0.19 | 0.07 | 0.638 | F 86% |
| 165 | 14.81 to 14.98 | 0.21 | 0.06 | 0.635 | F 86% |
| 166 | 14.91 to 15.05 | 0.20 | 0.05 | 0.633 | F 86% |
| 167 | 14.98 to 15.09 | 0.17 | 0.06 | 0.630 | F 86% |
| 168 | 15.03 to 15.13 | 0.13 | 0.08 | 0.629 | F 86% |
| 169 | 15.12 to 15.21 | 0.11 | 0.06 | 0.626 | F 85% |
| 170 | 15.16 to 15.30 | 0.18 | 0.05 | 0.624 | F 85% |
| 171 | 15.19 to 15.43 | 0.25 | 0.06 | 0.621 | F 86% |
| 172 | 15.26 to 15.52 | 0.34 | 0.08 | 0.617 | F 86% |
| 173 | 15.48 to 15.72 | 0.38 | 0.05 | 0.610 | F 86% |
| 174 | 15.54 to 15.83 | 0.39 | 0.04 | 0.607 | F 86% |
| 175 | 15.64 to 16.11 | 0.36 | 0.03 | 0.600 | F 86% |
| 176 | 15.76 to 16.21 | 0.36 | 0.02 | 0.593 | F 85% |
| 177 | 16.04 to 16.35 | 0.34 | 0.03 | 0.586 | F 85% |
| 178 | 16.24 to 16.83 | 0.33 | 0.02 | 0.580 | F 85% |
| 179 | 16.40 to 16.91 | 0.29 | 0.03 | 0.571 | F 85% |
| 180 | 16.48 to 16.97 | 0.28 | 0.04 | 0.569 | F 85% |

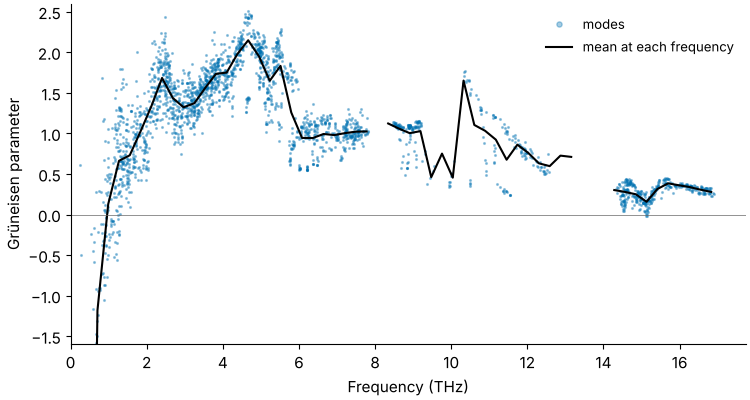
The volume Grüneisen parameters of 2,500 modes of ordering F2-1 picked at random from the mesh, of which 21 lie outside the plot. A positive one softens as the crystal swells. Modes with a negative one hold 3.9% of the heat capacity at 300 K.

#### Expansion to first order

Warming at a fixed cell builds up a thermal pressure, positive in compression, whose slope with temperature is Σ c·γᵢ/V over the modes, where c is a mode's heat capacity. Letting the cell yield turns that into α = S·Σ c·γ/V. At 300 K, Cv = 2.6969 k per atom and V = 18.448 Å³ per atom, so Cv/V = 2.0183 MPa/K.

| Direction | γ, weighted by heat capacity | Thermal pressure's slope (MPa/K) | α (10⁻⁶/K) |
| --- | --- | --- | --- |
| xx | 1.225 | 2.472 | 21.81 |
| yy | 1.078 | 2.176 | 26.52 |
| zz | 0.903 | 1.823 | 16.56 |
| yz | 0.013 | 0.026 | −5.98 |
| xz | −0.024 | −0.049 | −1.30 |
| xy | −0.010 | −0.020 | 0.08 |

The first three add up to a volume coefficient of 64.9×10⁻⁶/K, and the shears are engineering strains. The tensor's principal values are 15.7, 21.9, 27.4×10⁻⁶/K. Zero-point motion alone swells the static cell by 0.89% in volume. The heat capacity at constant pressure adds T·V·α·C·α, which is 0.0568 k per atom at 300 K.

| T (K) | γ = αBV/Cv | α along a (10⁻⁶/K) | along b | along c | α volume | Volume over the static one (%) | Cp (J/(K mol of atoms)) |
| --- | --- | --- | --- | --- | --- | --- | --- |
| 30 | 0.443 | −1.44 | 1.96 | 7.25 | 5.52 | 0.888 | 4.291 |
| 40 | 0.711 | 0.50 | 5.68 | 9.09 | 12.99 | 0.897 | 6.307 |
| 50 | 0.855 | 2.79 | 9.02 | 10.71 | 20.25 | 0.914 | 8.174 |
| 75 | 1.002 | 8.35 | 14.97 | 13.60 | 34.67 | 0.984 | 11.969 |
| 100 | 1.040 | 12.59 | 18.48 | 15.34 | 44.14 | 1.083 | 14.706 |
| 125 | 1.046 | 15.52 | 20.75 | 16.45 | 50.42 | 1.202 | 16.740 |
| 150 | 1.041 | 17.51 | 22.32 | 17.19 | 54.73 | 1.333 | 18.305 |
| 200 | 1.023 | 19.87 | 24.36 | 18.12 | 60.06 | 1.622 | 20.510 |
| 250 | 1.008 | 21.10 | 25.57 | 18.65 | 63.06 | 1.930 | 21.934 |
| 300 | 0.998 | 21.80 | 26.34 | 18.97 | 64.88 | 2.250 | 22.896 |
| 350 | 0.990 | 22.24 | 26.86 | 19.19 | 66.07 | 2.578 | 23.577 |
| 400 | 0.985 | 22.53 | 27.21 | 19.33 | 66.87 | 2.910 | 24.083 |
| 450 | 0.981 | 22.74 | 27.47 | 19.44 | 67.44 | 3.246 | 24.474 |
| 500 | 0.978 | 22.88 | 27.66 | 19.52 | 67.86 | 3.585 | 24.788 |
| 600 | 0.974 | 23.07 | 27.91 | 19.62 | 68.42 | 4.266 | 25.273 |
| 700 | 0.972 | 23.19 | 28.07 | 19.68 | 68.76 | 4.952 | 25.646 |
| 800 | 0.970 | 23.26 | 28.17 | 19.73 | 68.99 | 5.641 | 25.954 |

Under 30 K the mesh is too coarse for the few modes that count. By 900 K the strain from warming has passed 1.7% in the mean or 3% in one direction, and a theory of first order gives no value.

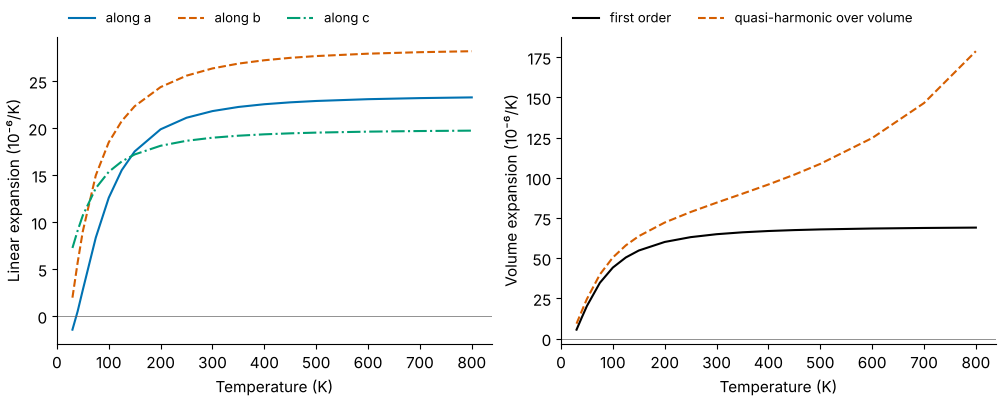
The coefficients of thermal expansion of ordering F2-1, along the conventional cell's axes to first order (left) and of its volume (right). The first-order curves end before the strain from warming passes 1.7% in the mean or 3% in one direction. The quasi-harmonic curve ends where its least free energy leaves the volumes in the fit, or at 1,000 K.

#### The quasi-harmonic approximation over volume

At each of these volumes the cell's shape and the atoms were relaxed in the static potential, and the phonons were calculated again. Energies are in meV per atom, the static one being measured from the static minimum.

| Change (%) | Volume (Å³/atom) | Static energy | Static pressure (GPa) | Lowest mode (THz) | Mean (THz) | Phonons' free energy at 0 K | 300 K | 600 K | 900 K | In the fit |
| --- | --- | --- | --- | --- | --- | --- | --- | --- | --- | --- |
| −3.5 | 17.803 | 2.29 | 1.154 | 0.08i | 6.250 | 38.77 | −17.45 | −149.50 | −320.61 | yes |
| −2.0 | 18.079 | 0.74 | 0.646 | 0.07i | 6.176 | 38.32 | −18.60 | −151.66 | −323.82 | yes |
| −1.0 | 18.264 | 0.18 | 0.318 | 0.05i | 6.125 | 38.00 | −19.40 | −153.19 | −326.08 | yes |
| 0.0 | 18.448 | 0.00 | 0.000 | 0.03i | 6.075 | 37.69 | −20.15 | −154.60 | −328.18 | yes |
| 1.0 | 18.633 | 0.18 | −0.302 | 0.05i | 6.024 | 37.37 | −20.97 | −156.17 | −330.50 | yes |
| 2.0 | 18.817 | 0.69 | −0.588 | 0.03i | 5.974 | 37.06 | −21.80 | −157.74 | −332.84 | yes |
| 3.5 | 19.094 | 2.05 | −0.985 | 0.03i | 5.903 | 36.62 | −23.04 | −160.12 | −336.38 | yes |
| 5.0 | 19.371 | 4.07 | −1.344 | 0.05i | 5.834 | 36.19 | −24.37 | −162.67 | −340.18 | yes |
| 7.0 | 19.740 | 7.66 | −1.763 | 0.04i | 5.748 | 35.66 | −26.17 | −166.17 | −345.39 | yes |
| 9.5 | 20.201 | 13.38 | −2.194 | 0.08i | 5.651 | 35.06 | −28.48 | −170.67 | −352.11 | yes |

Modes that are imaginary or under 0.1 THz are left out of the sums, and take their entropy with them. So the fit uses the longest run of volumes round the static one in which a real lowest mode keeps a third of its frequency, the share that is left out changes by under 0.05%, the cell relaxed, and the results lie on smooth curves.

The static energy is fitted by a third-order Birch–Murnaghan curve, which gives the calculated pressures within 0.05 GPa, and the phonons' free energy by a parabola, which misses it at 300 K by at most 0.030 meV per atom. Their sum F is least at the equilibrium volume. There B = V·∂²F/∂V², α = (∂s/∂V)/B with s the entropy, and Cp = Cv + T·V·B·α².

| T (K) | Volume (Å³/atom) | B (GPa) | α volume (10⁻⁶/K) | The same to first order | Cp (J/(K mol of atoms)) |
| --- | --- | --- | --- | --- | --- |
| 0 | 18.6050 | 30.1 | 0.0 | 0.0 | 0.000 |
| 50 | 18.6122 | 29.9 | 24.6 | 20.3 | 8.285 |
| 75 | 18.6272 | 29.5 | 39.9 | 34.7 | 12.094 |
| 100 | 18.6487 | 29.1 | 50.4 | 44.1 | 14.832 |
| 125 | 18.6739 | 28.7 | 57.9 | 50.4 | 16.867 |
| 150 | 18.7027 | 28.3 | 63.7 | 54.7 | 18.434 |
| 200 | 18.7663 | 27.4 | 72.1 | 60.1 | 20.654 |
| 250 | 18.8370 | 26.5 | 78.7 | 63.1 | 22.108 |
| 300 | 18.9144 | 25.6 | 84.5 | 64.9 | 23.120 |
| 350 | 18.9971 | 24.7 | 90.1 | 66.1 | 23.872 |
| 400 | 19.0852 | 23.7 | 95.8 | 66.9 | 24.472 |
| 450 | 19.1800 | 22.7 | 101.9 | 67.4 | 24.988 |
| 500 | 19.2813 | 21.7 | 108.6 | 67.9 | 25.462 |
| 600 | 19.5067 | 19.5 | 124.7 | 68.4 | 26.407 |
| 700 | 19.7718 | 17.2 | 146.5 | 68.8 | 27.525 |
| 800 | 20.0937 | 14.7 | 178.7 | 69.0 | 29.100 |

By 900 K the least free energy has left the volumes in the fit, and no value is given.

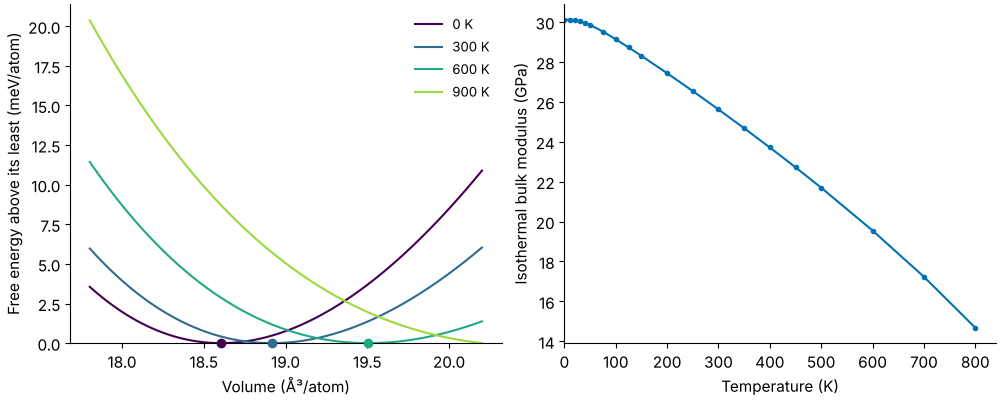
The fitted quasi-harmonic free energy of ordering F2-1 against volume, each curve measured from its own lowest value, with a dot on each minimum that lies inside the range (left). The bulk modulus is the curvature at the minimum (right).

#### Error bars

A repeat of ordering F2-1 in a supercell of 960 atoms had atoms that moved by 0.21 Å under one sign of the yy strain and 0.03 Å under the other, and so fell into another minimum, so it gives no value, and the results are sensitive to those settings.

The fit over volume was repeated without an outer volume.

| Fit | B (GPa) | α volume (10⁻⁶/K) |
| --- | --- | --- |
| All volumes | 25.62 | 84.49 |
| Without the smallest | 25.79 | 83.65 |
| Without the largest | 25.79 | 83.94 |

| Value | Source | Arithmetic | Change |
| --- | --- | --- | --- |
| Volume expansion, first order (10⁻⁶/K) | the two theories | 84.49 − 64.88 | 19.61 |
| Volume expansion, quasi-harmonic over volume (10⁻⁶/K) | the two theories | 64.88 − 84.49 | −19.61 |
| Volume expansion, quasi-harmonic over volume (10⁻⁶/K) | the fit's range | 83.65 − 84.49 | −0.84 |
| Grüneisen parameter, αBV/Cv | the two theories | 19.61 × 0.0154, which is BV/Cv in 10⁶ K | 0.30 |
| Cp (J/(K mol of atoms)) | the expansion's bar | 2 × 19.61/64.88 × 0.47, which is Cp − Cv | 0.28 |
| Bulk modulus, quasi-harmonic over volume (GPa) | the fit's range | 25.79 − 25.62 | 0.17 |

A value's bar is the root of the sum of the squares of its changes, and at least one in the last place that is printed.

### Ordering F2-8

The ordering (P1, 60 atoms) was taken from DFT and relaxed again in the learned potential, since phonons need a structure at rest in the forces that are used. Its volume went from 18.353 to 18.451 Å³ per atom, a change of 0.5%, and the furthest that an atom moved within the cell was 0.295 Å. The conventional cell is then a = 8.370, b = 11.215 and c = 12.526 Å, with α = 73.9°, β = 89.9° and γ = 79.0°.

The force constants come from moving each of the 60 atoms of the primitive cell by ±0.02 Å along three axes, in a supercell of 2220 atoms whose shortest repeat is 36.6 Å. On a mesh of 8×6×6 wave vectors, which avoids Γ, the frequencies reach 16.95 THz and average 6.07 THz. As interpolated, the lowest is imaginary, at 0.18i THz, and the 0.00% of the modes that are imaginary or under 0.1 THz are left out of every sum.

The softest interpolated modes were calculated again in supercells that hold their wave vectors, which are given in the conventional cell's reciprocal axes.

| q | Atoms in the supercell | Lowest mode as interpolated (THz) | Calculated directly (THz) |
| --- | --- | --- | --- |
| (−1/19, −2/19, 2/19) | 1140 | 0.20i | 0.19 |
| (0, 1/8, −1/8) | 480 | 0.18i | 0.26 |

The mesh's modes are spread as follows, per atom of the crystal. Each mode is divided among the elements by their shares of its kinetic energy.

| Frequency (THz) | All | F | K | Rb | Ag | Sn |
| --- | --- | --- | --- | --- | --- | --- |
| 0.00 to 0.57 | 0.0135 | 0.0033 | 0.0005 | 0.0011 | 0.0026 | 0.0060 |
| 0.57 to 1.13 | 0.1350 | 0.0435 | 0.0023 | 0.0071 | 0.0381 | 0.0440 |
| 1.13 to 1.70 | 0.2269 | 0.0563 | 0.0046 | 0.0205 | 0.0550 | 0.0904 |
| 1.70 to 2.26 | 0.1684 | 0.0516 | 0.0060 | 0.0348 | 0.0151 | 0.0610 |
| 2.26 to 2.83 | 0.2659 | 0.1080 | 0.0162 | 0.0628 | 0.0108 | 0.0680 |
| 2.83 to 3.39 | 0.2207 | 0.0864 | 0.0329 | 0.0339 | 0.0121 | 0.0555 |
| 3.39 to 3.96 | 0.2360 | 0.1060 | 0.0412 | 0.0167 | 0.0197 | 0.0524 |
| 3.96 to 4.52 | 0.1942 | 0.1004 | 0.0445 | 0.0117 | 0.0057 | 0.0318 |
| 4.52 to 5.09 | 0.1689 | 0.0826 | 0.0295 | 0.0051 | 0.0248 | 0.0268 |
| 5.09 to 5.65 | 0.1737 | 0.1272 | 0.0134 | 0.0028 | 0.0112 | 0.0191 |
| 5.65 to 6.22 | 0.1153 | 0.0929 | 0.0024 | 0.0007 | 0.0009 | 0.0184 |
| 6.22 to 6.78 | 0.1279 | 0.1088 | 0.0020 | 0.0007 | 0.0013 | 0.0151 |
| 6.78 to 7.35 | 0.1125 | 0.0947 | 0.0013 | 0.0006 | 0.0013 | 0.0145 |
| 7.35 to 7.91 | 0.1078 | 0.0932 | 0.0014 | 0.0006 | 0.0006 | 0.0120 |
| 7.91 to 8.48 | 0.0061 | 0.0050 | 0.0000 | 0.0000 | 0.0000 | 0.0010 |
| 8.48 to 9.04 | 0.1147 | 0.0978 | 0.0009 | 0.0004 | 0.0003 | 0.0154 |
| 9.04 to 9.61 | 0.0360 | 0.0314 | 0.0004 | 0.0002 | 0.0001 | 0.0040 |
| 9.61 to 10.17 | 0.0098 | 0.0092 | 0.0000 | 0.0000 | 0.0000 | 0.0006 |
| 10.17 to 10.74 | 0.0454 | 0.0437 | 0.0001 | 0.0000 | 0.0001 | 0.0015 |
| 10.74 to 11.30 | 0.0322 | 0.0306 | 0.0000 | 0.0000 | 0.0000 | 0.0015 |
| 11.30 to 11.87 | 0.0362 | 0.0343 | 0.0000 | 0.0000 | 0.0000 | 0.0019 |
| 11.87 to 12.43 | 0.0435 | 0.0408 | 0.0001 | 0.0000 | 0.0000 | 0.0026 |
| 12.43 to 13.00 | 0.0091 | 0.0085 | 0.0000 | 0.0000 | 0.0000 | 0.0007 |
| 13.00 to 13.56 | 0.0002 | 0.0002 | 0.0000 | 0.0000 | 0.0000 | 0.0000 |
| 14.13 to 14.70 | 0.0860 | 0.0747 | 0.0000 | 0.0000 | 0.0000 | 0.0112 |
| 14.70 to 15.26 | 0.1463 | 0.1259 | 0.0001 | 0.0000 | 0.0001 | 0.0202 |
| 15.26 to 15.83 | 0.0750 | 0.0642 | 0.0000 | 0.0000 | 0.0001 | 0.0106 |
| 15.83 to 16.39 | 0.0520 | 0.0444 | 0.0000 | 0.0000 | 0.0000 | 0.0075 |
| 16.39 to 16.96 | 0.0407 | 0.0345 | 0.0000 | 0.0000 | 0.0000 | 0.0062 |

#### Heat capacity and entropy

With x = hν/kT, a mode adds k·x²eˣ/(eˣ − 1)² to the heat capacity, k[x/(eˣ − 1) − ln(1 − e⁻ˣ)] to the entropy, and hν/2 + kT ln(1 − e⁻ˣ) to the free energy. These are averaged over the mesh, and given per atom. The mean square frequency is 56.95 THz², which corresponds to a Debye temperature of (h/k)·√(5⟨ν²⟩/3) = 468 K.

| T (K) | Free energy (meV) | Energy (meV) | Entropy (k) | Cv (k) | Cv (J/(g K)) |
| --- | --- | --- | --- | --- | --- |
| 0 | 37.65 | 37.65 | 0.0000 | 0.0000 | 0.0000 |
| 30 | 37.42 | 38.15 | 0.2813 | 0.5161 | 0.0847 |
| 40 | 37.10 | 38.70 | 0.4634 | 0.7596 | 0.1247 |
| 50 | 36.62 | 39.45 | 0.6575 | 0.9844 | 0.1616 |
| 75 | 34.67 | 42.09 | 1.1475 | 1.4380 | 0.2361 |
| 100 | 31.70 | 45.55 | 1.6081 | 1.7620 | 0.2893 |
| 125 | 27.77 | 49.62 | 2.0282 | 2.0008 | 0.3285 |
| 150 | 22.98 | 54.13 | 2.4098 | 2.1827 | 0.3584 |
| 200 | 11.13 | 64.12 | 3.0752 | 2.4352 | 0.3998 |
| 250 | −3.37 | 74.98 | 3.6369 | 2.5938 | 0.4259 |
| 300 | −20.10 | 86.40 | 4.1196 | 2.6973 | 0.4429 |
| 350 | −38.78 | 98.18 | 4.5410 | 2.7672 | 0.4544 |
| 400 | −59.16 | 110.21 | 4.9139 | 2.8161 | 0.4624 |
| 450 | −81.07 | 122.43 | 5.2477 | 2.8515 | 0.4682 |
| 500 | −104.34 | 134.77 | 5.5496 | 2.8777 | 0.4725 |
| 600 | −154.50 | 159.74 | 6.0776 | 2.9132 | 0.4784 |
| 700 | −208.86 | 184.94 | 6.5285 | 2.9354 | 0.4820 |
| 800 | −266.85 | 210.31 | 6.9215 | 2.9501 | 0.4844 |
| 900 | −328.02 | 235.78 | 7.2696 | 2.9603 | 0.4861 |
| 1000 | −392.04 | 261.32 | 7.5819 | 2.9677 | 0.4873 |

#### Stiffness

The cell was strained by ±0.6% in each of the six Voigt directions, with shears as engineering strains, and its atoms were relaxed each time. x, y and z are the Cartesian axes in which the conventional cell's unit vectors are a = (1.000, 0.000, 0.000), b = (0.191, 0.982, 0.000), c = (0.001, 0.283, 0.959). Stresses are in GPa, and positive in tension.

| Strain | xx | yy | zz | yz | xz | xy | Energy (meV/atom) | Largest shift (Å) |
| --- | --- | --- | --- | --- | --- | --- | --- | --- |
| +xx | 0.369 | 0.104 | 0.174 | 0.012 | 0.000 | 0.001 | 0.132 | 0.042 |
| −xx | −0.404 | −0.094 | −0.181 | −0.015 | −0.001 | −0.001 | 0.140 | 0.056 |
| +yy | 0.101 | 0.314 | 0.126 | −0.034 | 0.000 | 0.004 | 0.111 | 0.043 |
| −yy | −0.098 | −0.322 | −0.127 | 0.035 | 0.000 | −0.004 | 0.112 | 0.050 |
| +zz | 0.173 | 0.125 | 0.215 | 0.006 | 0.000 | 0.001 | 0.077 | 0.020 |
| −zz | −0.181 | −0.127 | −0.220 | −0.007 | 0.001 | −0.001 | 0.077 | 0.023 |
| +yz | 0.014 | −0.034 | 0.007 | 0.052 | 0.001 | 0.000 | 0.020 | 0.026 |
| −yz | −0.014 | 0.035 | −0.006 | −0.054 | −0.001 | 0.000 | 0.021 | 0.017 |
| +xz | −0.001 | 0.000 | −0.001 | 0.000 | 0.123 | 0.028 | 0.045 | 0.013 |
| −xz | −0.002 | 0.000 | −0.001 | −0.002 | −0.122 | −0.028 | 0.044 | 0.013 |
| +xy | 0.002 | 0.005 | 0.001 | 0.000 | 0.028 | 0.040 | 0.016 | 0.010 |
| −xy | −0.002 | −0.004 | −0.001 | −0.001 | −0.028 | −0.040 | 0.016 | 0.011 |

Each column of the stiffness is the difference between two such stresses over 0.012. So C₁₁ = (0.369 − (−0.404))/0.012 = 64.4 GPa. Making the matrix symmetric and giving it the relaxed structure's symmetry changes no entry by more than 0.1 GPa.

| C (GPa) | xx | yy | zz | yz | xz | xy |
| --- | --- | --- | --- | --- | --- | --- |
| xx | 64.4 | 16.5 | 29.5 | 2.3 | 0.1 | 0.3 |
| yy | 16.5 | 52.9 | 21.0 | −5.7 | 0.0 | 0.7 |
| zz | 29.5 | 21.0 | 36.2 | 1.1 | 0.0 | 0.2 |
| yz | 2.3 | −5.7 | 1.1 | 8.8 | 0.2 | 0.0 |
| xz | 0.1 | 0.0 | 0.0 | 0.2 | 20.4 | 4.7 |
| xy | 0.3 | 0.7 | 0.2 | 0.0 | 4.7 | 6.7 |

Its least eigenvalue is 5.2 GPa, so it resists every strain. Its inverse is the compliance S, and one over the sum of S's upper left nine entries is the static bulk modulus under even pressure, 30.3 GPa.

#### Grüneisen parameters

The force constants were calculated again in each of the twelve strained cells. A mode with eigenvector e and angular frequency ω then has γᵢ = −⟨e|∂D/∂εᵢ|e⟩/(2ω²) = −∂ln ω/∂εᵢ, where D is the dynamical matrix, and its volume parameter is the mean of γ along x, y and z. The optical modes at Γ are these. Modes within 0.005 THz share their mean. No separate long-range electric term is added to the phonons, so the splitting of longitudinal from transverse optical modes is missing at Γ and rough near it.

| Mode | THz | Mostly | γ xx | γ yy | γ zz | γ volume |
| --- | --- | --- | --- | --- | --- | --- |
| 4 | 0.60 | F 40% | −6.01 | −3.64 | 3.81 | −1.95 |
| 5 | 0.67 | F 90% | 4.73 | 5.63 | −0.88 | 3.16 |
| 6 | 0.71 | Sn 60% | −0.78 | −4.98 | −0.20 | −1.99 |
| 7 | 0.74 | F 73% | 9.50 | 6.66 | 0.37 | 5.51 |
| 8 | 0.94 | Sn 58% | −0.29 | 0.42 | 2.65 | 0.93 |
| 9 | 0.95 | Ag 47% | −1.01 | −1.34 | −2.51 | −1.62 |
| 10 | 1.00 | Ag 55% | 2.32 | 1.01 | 0.94 | 1.42 |
| 11 | 1.07 | Ag 38% | −0.85 | 0.84 | −0.04 | −0.02 |
| 12 | 1.11 | Sn 46% | −0.13 | 0.82 | 0.12 | 0.27 |
| 13 | 1.12 | Sn 43% | −1.08 | 1.19 | −0.45 | −0.12 |
| 14 | 1.19 | Sn 46% | −0.07 | 1.58 | 0.90 | 0.80 |
| 15 | 1.21 | Ag 67% | 0.37 | −0.05 | 0.69 | 0.34 |
| 16 | 1.25 | Ag 61% | 1.23 | 1.04 | 0.95 | 1.07 |
| 17 | 1.32 | Ag 43% | 2.03 | 1.30 | 2.40 | 1.91 |
| 18 | 1.45 | Sn 82% | 2.27 | 0.59 | 2.72 | 1.86 |
| 19 | 1.48 | Sn 72% | 1.55 | 0.76 | 0.71 | 1.00 |
| 20 | 1.56 | Rb 30% | −0.86 | −0.25 | −0.16 | −0.42 |
| 21 | 1.64 | Sn 50% | −0.09 | 4.16 | 0.65 | 1.57 |
| 22 | 1.68 | Sn 54% | 1.04 | 0.98 | 0.66 | 0.89 |
| 23 | 1.68 | Sn 41% | 1.04 | 0.98 | 0.66 | 0.89 |
| 24 | 1.76 | Sn 42% | −0.01 | −0.04 | −0.41 | −0.16 |
| 25 | 1.79 | Sn 35% | −0.08 | 0.91 | 0.02 | 0.28 |
| 26 | 1.86 | Rb 33% | −0.45 | 2.03 | 1.00 | 0.86 |
| 27 | 1.96 | Sn 39% | 0.83 | 0.42 | 0.79 | 0.68 |
| 28 | 1.97 | Sn 45% | 0.75 | 1.13 | 0.77 | 0.88 |
| 29 | 2.00 | Sn 42% | 0.86 | 0.85 | 1.02 | 0.91 |
| 30 | 2.19 | Rb 50% | 0.58 | 3.01 | 2.21 | 1.93 |
| 31 | 2.22 | F 74% | 0.61 | 1.90 | 1.17 | 1.23 |
| 32 | 2.28 | F 38% | 0.53 | 3.42 | 1.65 | 1.87 |
| 33 | 2.29 | F 48% | −0.17 | 2.52 | 1.18 | 1.18 |
| 34 | 2.32 | F 47% | 0.63 | 2.62 | 0.93 | 1.39 |
| 35 | 2.36 | Rb 43% | 0.28 | 2.03 | 0.56 | 0.96 |
| 36 | 2.37 | F 40% | 0.47 | 1.71 | 1.52 | 1.24 |
| 37 | 2.42 | F 37% | 0.53 | 1.57 | 1.61 | 1.24 |
| 38 | 2.45 | F 40% | 0.28 | 1.18 | 0.75 | 0.74 |
| 39 | 2.50 | F 59% | 0.89 | 1.14 | 1.75 | 1.26 |
| 40 | 2.52 | F 40% | 1.30 | 1.73 | 1.39 | 1.48 |
| 41 | 2.53 | Sn 33% | 1.05 | 0.46 | 0.97 | 0.83 |
| 42 | 2.56 | Rb 37% | 1.50 | 1.39 | 1.88 | 1.59 |
| 43 | 2.58 | F 54% | 1.20 | 1.86 | 1.69 | 1.58 |
| 44 | 2.62 | F 46% | 0.67 | 1.87 | 1.16 | 1.23 |
| 45 | 2.64 | Rb 28% | 1.51 | 1.53 | 1.26 | 1.44 |
| 46 | 2.65 | F 38% | 1.48 | 1.35 | 1.76 | 1.53 |
| 47 | 2.66 | F 40% | −0.21 | 1.33 | 1.31 | 0.81 |
| 48 | 2.72 | F 44% | 0.89 | 1.70 | 1.33 | 1.31 |
| 49 | 2.73 | Sn 47% | 1.10 | 1.30 | 1.05 | 1.15 |
| 50 | 2.80 | F 52% | 0.65 | 1.06 | 1.28 | 1.00 |
| 51 | 2.81 | F 49% | 1.17 | 3.13 | 1.14 | 1.81 |
| 52 | 2.86 | F 40% | 0.43 | 1.73 | 0.95 | 1.03 |
| 53 | 2.88 | F 46% | 0.86 | 1.93 | 1.24 | 1.34 |
| 54 | 2.91 | F 47% | 0.81 | 0.94 | 1.01 | 0.92 |
| 55 | 2.99 | F 50% | 1.51 | 1.60 | 1.11 | 1.41 |
| 56 | 3.06 | F 39% | 0.58 | 2.68 | 1.30 | 1.52 |
| 57 | 3.10 | F 50% | 1.01 | 1.67 | 0.93 | 1.20 |
| 58 | 3.12 | F 48% | 1.24 | 1.35 | 0.89 | 1.16 |
| 59 | 3.18 | F 28% | 1.33 | 1.75 | 1.26 | 1.45 |
| 60 | 3.25 | F 38% | 1.34 | 1.54 | 1.13 | 1.34 |
| 61 | 3.27 | F 35% | 0.93 | 1.61 | 1.67 | 1.40 |
| 62 | 3.29 | F 31% | 1.42 | 2.26 | 1.27 | 1.65 |
| 63 | 3.35 | F 39% | 0.93 | 2.31 | 1.21 | 1.49 |
| 64 | 3.40 | Rb 28% | 1.87 | 1.84 | 1.81 | 1.84 |
| 65 | 3.48 | K 35% | 1.58 | 2.09 | 1.51 | 1.73 |
| 66 | 3.50 | K 46% | 1.19 | 2.00 | 1.61 | 1.60 |
| 67 | 3.58 | F 43% | 1.50 | 1.66 | 1.04 | 1.40 |
| 68 | 3.60 | F 50% | 1.50 | 1.39 | 0.83 | 1.24 |
| 69 | 3.62 | F 53% | 1.48 | 1.77 | 1.30 | 1.52 |
| 70 | 3.68 | F 43% | 2.38 | 2.67 | 1.80 | 2.28 |
| 71 | 3.73 | F 44% | 1.61 | 2.38 | 0.85 | 1.62 |
| 72 | 3.79 | F 56% | 1.62 | 2.33 | 1.02 | 1.66 |
| 73 | 3.81 | F 47% | 1.33 | 1.93 | 1.35 | 1.54 |
| 74 | 3.83 | F 37% | 1.89 | 2.39 | 1.53 | 1.94 |
| 75 | 3.85 | F 46% | 2.28 | 1.84 | 1.32 | 1.81 |
| 76 | 3.91 | F 48% | 1.92 | 2.14 | 0.91 | 1.65 |
| 77 | 3.98 | F 33% | 2.10 | 1.58 | 1.34 | 1.67 |
| 78 | 4.02 | F 66% | 1.15 | 2.90 | 1.39 | 1.82 |
| 79 | 4.04 | F 74% | 1.84 | 2.59 | 1.39 | 1.94 |
| 80 | 4.10 | F 63% | 1.69 | 1.73 | 1.04 | 1.49 |
| 81 | 4.23 | F 72% | 1.28 | 0.59 | 1.00 | 0.95 |
| 82 | 4.26 | K 38% | 2.22 | 2.27 | 2.25 | 2.25 |
| 83 | 4.31 | F 66% | 2.00 | 1.00 | 1.26 | 1.42 |
| 84 | 4.34 | K 42% | 3.04 | 1.61 | 2.22 | 2.29 |
| 85 | 4.38 | F 48% | 2.22 | 1.76 | 1.87 | 1.95 |
| 86 | 4.42 | F 58% | 2.06 | 2.40 | 1.88 | 2.11 |
| 87 | 4.48 | K 35% | 3.07 | 2.04 | 2.29 | 2.46 |
| 88 | 4.52 | F 52% | 2.47 | 2.50 | 2.01 | 2.32 |
| 89 | 4.60 | F 62% | 1.75 | 1.68 | 1.21 | 1.55 |
| 90 | 4.63 | F 45% | 3.28 | 1.42 | 2.51 | 2.40 |
| 91 | 4.85 | F 46% | 4.21 | 0.92 | 1.49 | 2.21 |
| 92 | 4.86 | F 52% | 2.71 | 1.95 | 1.50 | 2.05 |
| 93 | 4.93 | F 43% | 2.84 | 1.63 | 1.34 | 1.94 |
| 94 | 4.95 | Ag 53% | 1.78 | 1.99 | 1.29 | 1.69 |
| 95 | 4.95 | F 79% | 1.78 | 1.99 | 1.29 | 1.69 |
| 96 | 5.01 | F 73% | 2.52 | 1.22 | 1.46 | 1.73 |
| 97 | 5.02 | F 57% | 2.61 | 1.73 | 1.34 | 1.89 |
| 98 | 5.09 | F 60% | 1.67 | 1.72 | 1.09 | 1.49 |
| 99 | 5.12 | F 72% | 1.13 | 1.20 | 0.32 | 0.88 |
| 100 | 5.14 | F 72% | 1.55 | 0.96 | 1.03 | 1.18 |
| 101 | 5.14 | F 56% | 3.11 | 1.79 | 1.78 | 2.23 |
| 102 | 5.19 | F 59% | 2.29 | 1.44 | 1.31 | 1.68 |
| 103 | 5.20 | F 53% | 2.63 | 1.87 | 1.41 | 1.97 |
| 104 | 5.24 | F 82% | 0.59 | 0.73 | 0.65 | 0.66 |
| 105 | 5.25 | F 69% | 3.42 | 1.52 | 1.85 | 2.26 |
| 106 | 5.28 | F 71% | 1.80 | 1.58 | 0.74 | 1.37 |
| 107 | 5.31 | F 56% | 3.04 | 1.63 | 1.85 | 2.17 |
| 108 | 5.32 | F 72% | 3.36 | 1.23 | 1.87 | 2.15 |
| 109 | 5.80 | F 87% | 2.99 | 0.71 | 1.13 | 1.61 |
| 110 | 5.81 | F 85% | 2.63 | 0.73 | 1.08 | 1.48 |
| 111 | 5.85 | F 88% | 3.45 | 0.53 | 1.02 | 1.67 |
| 112 | 5.99 | F 89% | 2.80 | 0.83 | 1.25 | 1.63 |
| 113 | 6.02 | F 82% | 0.28 | 1.27 | 1.39 | 0.98 |
| 114 | 6.10 | F 83% | 0.37 | 1.31 | 1.37 | 1.02 |
| 115 | 6.15 | F 84% | 1.13 | 0.97 | 1.36 | 1.16 |
| 116 | 6.23 | F 79% | 0.81 | 0.88 | 1.04 | 0.91 |
| 117 | 6.25 | F 81% | 0.74 | 1.05 | 1.04 | 0.94 |
| 118 | 6.28 | F 65% | 1.73 | 0.49 | 0.54 | 0.92 |
| 119 | 6.33 | F 80% | 1.52 | 0.92 | 1.27 | 1.24 |
| 120 | 6.37 | F 87% | 1.19 | 1.32 | 1.29 | 1.27 |
| 121 | 6.39 | F 87% | 1.29 | 1.32 | 1.48 | 1.36 |
| 122 | 6.45 | F 90% | 0.93 | 0.96 | 1.44 | 1.11 |
| 123 | 6.49 | F 92% | 1.14 | 1.12 | 1.56 | 1.27 |
| 124 | 6.51 | F 88% | 0.65 | 0.74 | 0.88 | 0.76 |
| 125 | 6.53 | F 93% | 1.29 | 0.39 | 0.68 | 0.78 |
| 126 | 6.63 | F 93% | 1.11 | 0.37 | 0.72 | 0.74 |
| 127 | 7.04 | F 77% | 1.71 | 0.15 | −0.45 | 0.47 |
| 128 | 7.20 | F 82% | 1.37 | 0.62 | 1.18 | 1.06 |
| 129 | 7.24 | F 78% | 1.37 | 0.54 | 1.08 | 1.00 |
| 130 | 7.38 | F 79% | 1.17 | 0.50 | 1.03 | 0.90 |
| 131 | 7.41 | F 78% | 1.22 | 0.54 | 1.11 | 0.96 |
| 132 | 7.45 | F 77% | 1.78 | 0.39 | 0.00 | 0.72 |
| 133 | 7.56 | F 91% | 1.67 | 0.62 | 0.89 | 1.06 |
| 134 | 7.64 | F 86% | 1.44 | 0.67 | 0.74 | 0.95 |
| 135 | 7.71 | F 87% | 1.54 | 0.60 | 0.83 | 0.99 |
| 136 | 7.73 | F 86% | 1.59 | 0.73 | 0.82 | 1.05 |
| 137 | 8.59 | F 85% | 2.10 | 0.49 | 0.67 | 1.09 |
| 138 | 8.67 | F 98% | 0.07 | 0.49 | 0.30 | 0.29 |
| 139 | 8.69 | F 86% | 2.47 | 0.47 | 0.42 | 1.12 |
| 140 | 8.80 | F 86% | 2.01 | 0.17 | 0.62 | 0.93 |
| 141 | 8.84 | F 94% | 0.78 | 0.41 | 0.48 | 0.55 |
| 142 | 8.88 | F 88% | 2.11 | 0.46 | 0.69 | 1.09 |
| 143 | 8.94 | F 86% | 2.26 | 0.52 | 0.58 | 1.12 |
| 144 | 9.01 | F 85% | 2.14 | 0.14 | 0.72 | 1.00 |
| 145 | 9.08 | F 83% | 2.41 | 0.27 | 0.62 | 1.10 |
| 146 | 9.16 | F 83% | 2.22 | 0.01 | 0.72 | 0.98 |
| 147 | 10.24 | F 98% | 2.07 | 1.29 | 1.07 | 1.48 |
| 148 | 10.29 | F 98% | 2.85 | 1.60 | 1.04 | 1.83 |
| 149 | 10.34 | F 98% | 2.32 | 1.23 | 1.14 | 1.56 |
| 150 | 10.38 | F 98% | 2.25 | 1.45 | 1.17 | 1.62 |
| 151 | 11.38 | F 94% | −0.56 | 0.60 | 0.44 | 0.16 |
| 152 | 11.54 | F 95% | −0.59 | 0.51 | 0.34 | 0.09 |
| 153 | 11.97 | F 94% | 0.38 | 0.84 | 0.81 | 0.68 |
| 154 | 12.09 | F 94% | 0.47 | 0.94 | 0.87 | 0.76 |
| 155 | 12.23 | F 94% | 0.35 | 0.87 | 0.72 | 0.65 |
| 156 | 12.47 | F 93% | −0.02 | 0.84 | 0.64 | 0.49 |
| 157 | 14.36 | F 87% | 0.20 | 0.67 | 0.28 | 0.38 |
| 158 | 14.48 | F 86% | −0.17 | 0.45 | 0.02 | 0.10 |
| 159 | 14.51 | F 86% | −0.24 | 0.37 | −0.10 | 0.01 |
| 160 | 14.56 | F 88% | 0.21 | 0.75 | 0.40 | 0.45 |
| 161 | 14.58 | F 88% | 0.26 | 0.73 | 0.34 | 0.44 |
| 162 | 14.72 | F 87% | −0.01 | 0.61 | 0.28 | 0.29 |
| 163 | 14.72 | F 87% | −0.01 | 0.61 | 0.28 | 0.29 |
| 164 | 14.77 | F 87% | 0.02 | 0.61 | 0.24 | 0.29 |
| 165 | 14.91 | F 86% | −0.11 | 0.45 | 0.11 | 0.15 |
| 166 | 14.93 | F 86% | −0.13 | 0.42 | 0.01 | 0.10 |
| 167 | 14.99 | F 85% | −0.21 | 0.33 | 0.00 | 0.04 |
| 168 | 15.00 | F 86% | −0.03 | 0.51 | 0.15 | 0.21 |
| 169 | 15.13 | F 86% | −0.13 | 0.49 | 0.06 | 0.14 |
| 170 | 15.21 | F 85% | −0.15 | 0.46 | 0.00 | 0.10 |
| 171 | 15.26 | F 85% | 0.02 | 0.50 | 0.22 | 0.25 |
| 172 | 15.47 | F 86% | 0.21 | 0.51 | 0.40 | 0.37 |
| 173 | 15.49 | F 86% | 0.31 | 0.54 | 0.40 | 0.42 |
| 174 | 15.63 | F 86% | 0.36 | 0.56 | 0.46 | 0.46 |
| 175 | 15.80 | F 86% | 0.21 | 0.55 | 0.26 | 0.34 |
| 176 | 15.84 | F 86% | 0.21 | 0.57 | 0.29 | 0.36 |
| 177 | 16.08 | F 86% | 0.38 | 0.57 | 0.20 | 0.38 |
| 178 | 16.24 | F 86% | 0.31 | 0.49 | 0.24 | 0.35 |
| 179 | 16.79 | F 84% | 0.22 | 0.43 | 0.39 | 0.35 |
| 180 | 16.86 | F 84% | 0.06 | 0.39 | 0.17 | 0.20 |

Over the whole mesh, with the branches numbered by frequency at each wave vector:

| Branch | Range (THz) | Mean γ | Its standard deviation | Heat capacity at 300 K (k) | Mostly |
| --- | --- | --- | --- | --- | --- |
| 1 | 0.18i to 0.83 | −1.17 | 0.96 | 0.992 | Sn 41% |
| 2 | 0.16 to 0.87 | −0.40 | 0.91 | 0.999 | Sn 38% |
| 3 | 0.29 to 0.95 | −0.48 | 0.88 | 0.999 | Sn 34% |
| 4 | 0.60 to 0.98 | 0.07 | 1.20 | 0.999 | F 35% |
| 5 | 0.66 to 1.02 | 1.07 | 1.35 | 0.998 | F 39% |
| 6 | 0.72 to 1.09 | 1.59 | 1.50 | 0.998 | F 40% |
| 7 | 0.76 to 1.15 | 1.38 | 1.15 | 0.998 | F 36% |
| 8 | 0.82 to 1.19 | 0.59 | 0.71 | 0.998 | Sn 35% |
| 9 | 0.88 to 1.23 | 0.38 | 0.58 | 0.997 | Sn 37% |
| 10 | 0.98 to 1.26 | 0.42 | 0.40 | 0.997 | Sn 38% |
| 11 | 1.01 to 1.29 | 0.48 | 0.41 | 0.997 | Sn 36% |
| 12 | 1.11 to 1.31 | 0.49 | 0.32 | 0.997 | Sn 35% |
| 13 | 1.14 to 1.35 | 0.52 | 0.38 | 0.997 | Ag 40% |
| 14 | 1.19 to 1.38 | 0.75 | 0.40 | 0.996 | Ag 35% |
| 15 | 1.22 to 1.40 | 0.88 | 0.42 | 0.996 | Sn 37% |
| 16 | 1.25 to 1.42 | 0.92 | 0.33 | 0.996 | Sn 41% |
| 17 | 1.29 to 1.50 | 0.80 | 0.46 | 0.996 | Sn 44% |
| 18 | 1.34 to 1.52 | 0.71 | 0.48 | 0.996 | Sn 47% |
| 19 | 1.42 to 1.59 | 0.59 | 0.31 | 0.995 | Sn 45% |
| 20 | 1.48 to 1.62 | 0.66 | 0.37 | 0.995 | Sn 43% |
| 21 | 1.50 to 1.69 | 0.89 | 0.40 | 0.995 | Sn 45% |
| 22 | 1.56 to 1.73 | 0.72 | 0.39 | 0.994 | Sn 43% |
| 23 | 1.61 to 1.76 | 0.84 | 0.35 | 0.994 | Sn 42% |
| 24 | 1.68 to 1.81 | 0.97 | 0.39 | 0.994 | Sn 43% |
| 25 | 1.71 to 1.86 | 0.92 | 0.36 | 0.993 | Sn 41% |
| 26 | 1.76 to 1.92 | 1.08 | 0.29 | 0.993 | Sn 43% |
| 27 | 1.80 to 1.99 | 0.81 | 0.28 | 0.992 | Sn 39% |
| 28 | 1.85 to 2.09 | 1.01 | 0.29 | 0.992 | Sn 40% |
| 29 | 1.95 to 2.13 | 1.03 | 0.28 | 0.991 | Sn 34% |
| 30 | 2.05 to 2.19 | 1.25 | 0.26 | 0.991 | F 36% |
| 31 | 2.09 to 2.23 | 1.27 | 0.28 | 0.990 | F 37% |
| 32 | 2.17 to 2.27 | 1.22 | 0.24 | 0.990 | F 39% |
| 33 | 2.19 to 2.31 | 1.30 | 0.21 | 0.989 | F 42% |
| 34 | 2.22 to 2.35 | 1.42 | 0.26 | 0.989 | F 46% |
| 35 | 2.28 to 2.40 | 1.46 | 0.24 | 0.988 | F 44% |
| 36 | 2.32 to 2.42 | 1.46 | 0.25 | 0.988 | F 45% |
| 37 | 2.35 to 2.46 | 1.42 | 0.22 | 0.988 | F 42% |
| 38 | 2.41 to 2.50 | 1.46 | 0.28 | 0.987 | F 42% |
| 39 | 2.43 to 2.54 | 1.40 | 0.21 | 0.987 | F 39% |
| 40 | 2.46 to 2.57 | 1.31 | 0.26 | 0.987 | F 38% |
| 41 | 2.49 to 2.62 | 1.30 | 0.22 | 0.986 | F 38% |
| 42 | 2.53 to 2.68 | 1.32 | 0.21 | 0.986 | F 37% |
| 43 | 2.56 to 2.70 | 1.37 | 0.20 | 0.986 | F 39% |
| 44 | 2.59 to 2.75 | 1.34 | 0.22 | 0.985 | F 41% |
| 45 | 2.63 to 2.79 | 1.32 | 0.22 | 0.985 | F 37% |
| 46 | 2.66 to 2.82 | 1.32 | 0.20 | 0.984 | F 37% |
| 47 | 2.68 to 2.87 | 1.34 | 0.19 | 0.984 | F 39% |
| 48 | 2.69 to 2.90 | 1.33 | 0.18 | 0.984 | F 38% |
| 49 | 2.73 to 2.94 | 1.36 | 0.20 | 0.983 | F 39% |
| 50 | 2.75 to 2.97 | 1.38 | 0.22 | 0.983 | F 40% |
| 51 | 2.80 to 3.01 | 1.36 | 0.19 | 0.982 | F 40% |
| 52 | 2.82 to 3.06 | 1.37 | 0.21 | 0.982 | F 41% |
| 53 | 2.87 to 3.09 | 1.31 | 0.22 | 0.981 | F 40% |
| 54 | 2.91 to 3.11 | 1.34 | 0.19 | 0.981 | F 39% |
| 55 | 2.95 to 3.16 | 1.40 | 0.18 | 0.980 | F 39% |
| 56 | 2.99 to 3.21 | 1.36 | 0.17 | 0.979 | F 40% |
| 57 | 3.05 to 3.25 | 1.36 | 0.16 | 0.979 | F 40% |
| 58 | 3.07 to 3.28 | 1.33 | 0.16 | 0.978 | F 41% |
| 59 | 3.14 to 3.32 | 1.38 | 0.17 | 0.978 | F 39% |
| 60 | 3.17 to 3.36 | 1.43 | 0.20 | 0.977 | F 39% |
| 61 | 3.22 to 3.40 | 1.51 | 0.14 | 0.977 | F 38% |
| 62 | 3.28 to 3.44 | 1.51 | 0.16 | 0.976 | F 38% |
| 63 | 3.35 to 3.47 | 1.56 | 0.14 | 0.975 | F 37% |
| 64 | 3.39 to 3.51 | 1.59 | 0.15 | 0.975 | F 37% |
| 65 | 3.42 to 3.56 | 1.54 | 0.18 | 0.974 | F 40% |
| 66 | 3.50 to 3.59 | 1.59 | 0.15 | 0.974 | F 43% |
| 67 | 3.55 to 3.63 | 1.61 | 0.21 | 0.973 | F 45% |
| 68 | 3.59 to 3.66 | 1.60 | 0.20 | 0.972 | F 46% |
| 69 | 3.62 to 3.70 | 1.62 | 0.19 | 0.972 | F 46% |
| 70 | 3.66 to 3.75 | 1.60 | 0.18 | 0.971 | F 48% |
| 71 | 3.69 to 3.78 | 1.60 | 0.18 | 0.971 | F 48% |
| 72 | 3.74 to 3.80 | 1.64 | 0.17 | 0.970 | F 47% |
| 73 | 3.78 to 3.84 | 1.72 | 0.17 | 0.970 | F 48% |
| 74 | 3.81 to 3.88 | 1.69 | 0.16 | 0.969 | F 48% |
| 75 | 3.85 to 3.96 | 1.71 | 0.14 | 0.968 | F 48% |
| 76 | 3.89 to 3.99 | 1.72 | 0.15 | 0.968 | F 48% |
| 77 | 3.93 to 4.02 | 1.68 | 0.17 | 0.967 | F 52% |
| 78 | 3.99 to 4.06 | 1.69 | 0.21 | 0.966 | F 56% |
| 79 | 4.02 to 4.13 | 1.65 | 0.17 | 0.966 | F 58% |
| 80 | 4.06 to 4.20 | 1.63 | 0.24 | 0.965 | F 56% |
| 81 | 4.09 to 4.24 | 1.68 | 0.21 | 0.964 | F 56% |
| 82 | 4.13 to 4.28 | 1.77 | 0.22 | 0.963 | F 52% |
| 83 | 4.19 to 4.30 | 1.86 | 0.28 | 0.962 | F 48% |
| 84 | 4.24 to 4.37 | 2.06 | 0.21 | 0.961 | F 43% |
| 85 | 4.30 to 4.42 | 2.04 | 0.16 | 0.960 | F 47% |
| 86 | 4.34 to 4.47 | 2.05 | 0.14 | 0.960 | F 50% |
| 87 | 4.39 to 4.53 | 2.06 | 0.13 | 0.959 | F 52% |
| 88 | 4.46 to 4.58 | 2.07 | 0.18 | 0.958 | F 52% |
| 89 | 4.51 to 4.66 | 1.98 | 0.39 | 0.956 | F 51% |
| 90 | 4.58 to 4.72 | 2.21 | 0.33 | 0.955 | F 44% |
| 91 | 4.63 to 4.91 | 2.10 | 0.14 | 0.953 | F 48% |
| 92 | 4.66 to 4.94 | 1.96 | 0.15 | 0.952 | F 47% |
| 93 | 4.79 to 4.98 | 1.92 | 0.10 | 0.950 | F 44% |
| 94 | 4.85 to 5.01 | 1.80 | 0.22 | 0.950 | F 45% |
| 95 | 4.87 to 5.04 | 1.70 | 0.27 | 0.949 | F 51% |
| 96 | 4.91 to 5.08 | 1.73 | 0.24 | 0.948 | F 52% |
| 97 | 4.93 to 5.11 | 1.47 | 0.24 | 0.948 | F 59% |
| 98 | 4.97 to 5.15 | 1.66 | 0.26 | 0.947 | F 54% |
| 99 | 4.99 to 5.18 | 1.47 | 0.42 | 0.946 | F 58% |
| 100 | 5.03 to 5.20 | 1.52 | 0.54 | 0.946 | F 56% |
| 101 | 5.16 to 5.33 | 1.72 | 0.23 | 0.943 | F 71% |
| 102 | 5.18 to 5.39 | 1.70 | 0.29 | 0.942 | F 76% |
| 103 | 5.20 to 5.41 | 1.83 | 0.17 | 0.942 | F 73% |
| 104 | 5.23 to 5.42 | 1.76 | 0.30 | 0.941 | F 77% |
| 105 | 5.26 to 5.47 | 1.64 | 0.37 | 0.940 | F 78% |
| 106 | 5.28 to 5.50 | 1.61 | 0.44 | 0.940 | F 80% |
| 107 | 5.31 to 5.57 | 1.76 | 0.36 | 0.939 | F 77% |
| 108 | 5.34 to 5.66 | 1.87 | 0.18 | 0.937 | F 79% |
| 109 | 5.62 to 5.81 | 1.27 | 0.48 | 0.933 | F 82% |
| 110 | 5.69 to 5.84 | 1.14 | 0.46 | 0.932 | F 82% |
| 111 | 5.73 to 5.88 | 1.14 | 0.52 | 0.931 | F 84% |
| 112 | 5.78 to 5.94 | 1.17 | 0.45 | 0.929 | F 81% |
| 113 | 6.00 to 6.16 | 0.91 | 0.07 | 0.925 | F 77% |
| 114 | 6.05 to 6.18 | 0.94 | 0.12 | 0.924 | F 77% |
| 115 | 6.12 to 6.34 | 0.85 | 0.18 | 0.921 | F 86% |
| 116 | 6.16 to 6.38 | 0.84 | 0.19 | 0.920 | F 84% |
| 117 | 6.23 to 6.69 | 0.95 | 0.10 | 0.917 | F 78% |
| 118 | 6.27 to 6.72 | 0.92 | 0.16 | 0.916 | F 79% |
| 119 | 6.29 to 6.79 | 1.00 | 0.17 | 0.915 | F 81% |
| 120 | 6.31 to 6.85 | 0.89 | 0.18 | 0.913 | F 84% |
| 121 | 6.42 to 6.91 | 0.97 | 0.19 | 0.911 | F 86% |
| 122 | 6.48 to 7.02 | 0.98 | 0.12 | 0.909 | F 87% |
| 123 | 6.51 to 7.10 | 1.03 | 0.10 | 0.907 | F 88% |
| 124 | 6.54 to 7.14 | 1.05 | 0.11 | 0.906 | F 88% |
| 125 | 6.56 to 7.18 | 1.03 | 0.10 | 0.905 | F 89% |
| 126 | 6.62 to 7.19 | 0.93 | 0.14 | 0.904 | F 88% |
| 127 | 7.02 to 7.23 | 0.84 | 0.18 | 0.897 | F 83% |
| 128 | 7.19 to 7.27 | 0.96 | 0.10 | 0.896 | F 84% |
| 129 | 7.23 to 7.34 | 0.99 | 0.09 | 0.894 | F 83% |
| 130 | 7.30 to 7.40 | 0.96 | 0.08 | 0.892 | F 82% |
| 131 | 7.35 to 7.48 | 0.92 | 0.11 | 0.891 | F 83% |
| 132 | 7.40 to 7.59 | 0.99 | 0.13 | 0.889 | F 84% |
| 133 | 7.46 to 7.64 | 1.07 | 0.06 | 0.887 | F 89% |
| 134 | 7.48 to 7.69 | 1.07 | 0.07 | 0.885 | F 88% |
| 135 | 7.57 to 7.78 | 1.06 | 0.09 | 0.884 | F 88% |
| 136 | 7.63 to 7.84 | 1.03 | 0.08 | 0.881 | F 90% |
| 137 | 8.42 to 8.69 | 1.03 | 0.16 | 0.858 | F 85% |
| 138 | 8.48 to 8.70 | 1.09 | 0.11 | 0.857 | F 84% |
| 139 | 8.56 to 8.81 | 0.94 | 0.20 | 0.853 | F 84% |
| 140 | 8.63 to 8.87 | 1.03 | 0.14 | 0.851 | F 84% |
| 141 | 8.81 to 8.93 | 1.02 | 0.17 | 0.848 | F 86% |
| 142 | 8.87 to 9.01 | 1.06 | 0.05 | 0.846 | F 85% |
| 143 | 8.93 to 9.08 | 0.95 | 0.23 | 0.844 | F 87% |
| 144 | 9.00 to 9.23 | 1.00 | 0.15 | 0.841 | F 85% |
| 145 | 9.05 to 9.93 | 0.57 | 0.39 | 0.832 | F 90% |
| 146 | 9.14 to 10.07 | 0.70 | 0.26 | 0.828 | F 90% |
| 147 | 10.26 to 10.68 | 1.03 | 0.49 | 0.796 | F 96% |
| 148 | 10.31 to 10.75 | 1.26 | 0.56 | 0.794 | F 96% |
| 149 | 10.36 to 10.99 | 1.19 | 0.31 | 0.788 | F 96% |
| 150 | 10.40 to 11.18 | 1.10 | 0.42 | 0.783 | F 96% |
| 151 | 11.05 to 11.42 | 0.52 | 0.38 | 0.768 | F 95% |
| 152 | 11.16 to 11.74 | 0.57 | 0.39 | 0.762 | F 95% |
| 153 | 11.55 to 12.00 | 0.79 | 0.10 | 0.749 | F 94% |
| 154 | 11.74 to 12.11 | 0.83 | 0.06 | 0.744 | F 94% |
| 155 | 11.84 to 12.55 | 0.67 | 0.10 | 0.736 | F 94% |
| 156 | 12.07 to 13.04 | 0.63 | 0.10 | 0.726 | F 93% |
| 157 | 14.29 to 14.49 | 0.23 | 0.08 | 0.655 | F 87% |
| 158 | 14.42 to 14.52 | 0.15 | 0.11 | 0.651 | F 86% |
| 159 | 14.50 to 14.62 | 0.30 | 0.11 | 0.649 | F 87% |
| 160 | 14.53 to 14.65 | 0.28 | 0.10 | 0.647 | F 87% |
| 161 | 14.59 to 14.77 | 0.35 | 0.07 | 0.645 | F 87% |
| 162 | 14.65 to 14.81 | 0.35 | 0.05 | 0.643 | F 87% |
| 163 | 14.73 to 14.86 | 0.32 | 0.06 | 0.640 | F 87% |
| 164 | 14.78 to 14.94 | 0.21 | 0.07 | 0.637 | F 86% |
| 165 | 14.84 to 14.99 | 0.19 | 0.04 | 0.635 | F 86% |
| 166 | 14.89 to 15.04 | 0.18 | 0.06 | 0.633 | F 86% |
| 167 | 14.98 to 15.08 | 0.17 | 0.06 | 0.631 | F 86% |
| 168 | 15.02 to 15.14 | 0.16 | 0.08 | 0.629 | F 86% |
| 169 | 15.11 to 15.22 | 0.15 | 0.05 | 0.626 | F 85% |
| 170 | 15.17 to 15.31 | 0.19 | 0.04 | 0.624 | F 85% |
| 171 | 15.22 to 15.43 | 0.24 | 0.06 | 0.621 | F 86% |
| 172 | 15.28 to 15.49 | 0.33 | 0.08 | 0.617 | F 86% |
| 173 | 15.48 to 15.70 | 0.38 | 0.05 | 0.610 | F 86% |
| 174 | 15.54 to 15.84 | 0.39 | 0.04 | 0.607 | F 86% |
| 175 | 15.64 to 16.10 | 0.35 | 0.04 | 0.600 | F 86% |
| 176 | 15.72 to 16.20 | 0.36 | 0.02 | 0.594 | F 85% |
| 177 | 16.07 to 16.36 | 0.34 | 0.03 | 0.586 | F 85% |
| 178 | 16.23 to 16.77 | 0.33 | 0.02 | 0.580 | F 85% |
| 179 | 16.41 to 16.90 | 0.29 | 0.04 | 0.571 | F 85% |
| 180 | 16.49 to 16.95 | 0.27 | 0.04 | 0.569 | F 85% |

#### Expansion to first order

Warming at a fixed cell builds up a thermal pressure, positive in compression, whose slope with temperature is Σ c·γᵢ/V over the modes, where c is a mode's heat capacity. Letting the cell yield turns that into α = S·Σ c·γ/V. At 300 K, Cv = 2.6973 k per atom and V = 18.451 Å³ per atom, so Cv/V = 2.0183 MPa/K.

| Direction | γ, weighted by heat capacity | Thermal pressure's slope (MPa/K) | α (10⁻⁶/K) |
| --- | --- | --- | --- |
| xx | 1.284 | 2.591 | 25.92 |
| yy | 1.171 | 2.364 | 31.60 |
| zz | 0.950 | 1.917 | 13.42 |
| yz | −0.043 | −0.088 | 2.11 |
| xz | 0.000 | 0.000 | 2.21 |
| xy | −0.012 | −0.025 | −9.94 |

The first three add up to a volume coefficient of 70.9×10⁻⁶/K, and the shears are engineering strains. The tensor's principal values are 13.2, 23.3, 34.5×10⁻⁶/K. Zero-point motion alone swells the static cell by 0.90% in volume. The heat capacity at constant pressure adds T·V·α·C·α, which is 0.0672 k per atom at 300 K.

| T (K) | γ = αBV/Cv | α along a (10⁻⁶/K) | along b | along c | α volume | Volume over the static one (%) | Cp (J/(K mol of atoms)) |
| --- | --- | --- | --- | --- | --- | --- | --- |
| 30 | 0.867 | 2.44 | 5.24 | 3.81 | 11.03 | 0.909 | 4.292 |
| 40 | 0.997 | 4.41 | 8.87 | 5.68 | 18.69 | 0.924 | 6.321 |
| 50 | 1.073 | 6.72 | 12.13 | 7.31 | 26.06 | 0.946 | 8.197 |
| 75 | 1.145 | 12.37 | 18.02 | 10.20 | 40.61 | 1.031 | 12.001 |
| 100 | 1.153 | 16.67 | 21.58 | 11.90 | 50.13 | 1.145 | 14.743 |
| 125 | 1.143 | 19.63 | 23.87 | 12.98 | 56.43 | 1.279 | 16.782 |
| 150 | 1.128 | 21.63 | 25.48 | 13.71 | 60.76 | 1.425 | 18.352 |
| 200 | 1.100 | 23.99 | 27.54 | 14.61 | 66.10 | 1.744 | 20.570 |
| 250 | 1.080 | 25.21 | 28.76 | 15.13 | 69.11 | 2.083 | 22.008 |
| 300 | 1.066 | 25.92 | 29.53 | 15.45 | 70.94 | 2.433 | 22.985 |
| 350 | 1.057 | 26.35 | 30.05 | 15.66 | 72.13 | 2.791 | 23.682 |
| 400 | 1.050 | 26.64 | 30.41 | 15.80 | 72.93 | 3.154 | 24.202 |
| 450 | 1.045 | 26.84 | 30.66 | 15.90 | 73.51 | 3.520 | 24.609 |
| 500 | 1.041 | 26.98 | 30.85 | 15.98 | 73.93 | 3.889 | 24.939 |
| 600 | 1.036 | 27.17 | 31.11 | 16.08 | 74.49 | 4.631 | 25.455 |
| 700 | 1.033 | 27.29 | 31.27 | 16.14 | 74.83 | 5.378 | 25.858 |

Under 30 K the mesh is too coarse for the few modes that count. By 800 K the strain from warming has passed 1.7% in the mean or 3% in one direction, and a theory of first order gives no value.

#### The quasi-harmonic approximation over volume

At each of these volumes the cell's shape and the atoms were relaxed in the static potential, and the phonons were calculated again. Energies are in meV per atom, the static one being measured from the static minimum.

| Change (%) | Volume (Å³/atom) | Static energy | Static pressure (GPa) | Lowest mode (THz) | Mean (THz) | Phonons' free energy at 0 K | 300 K | 600 K | 900 K | In the fit |
| --- | --- | --- | --- | --- | --- | --- | --- | --- | --- | --- |
| −3.5 | 17.805 | 2.25 | 1.141 | 0.18i | 6.246 | 38.74 | −17.37 | −149.33 | −320.36 | yes |
| −2.0 | 18.082 | 0.72 | 0.633 | 0.18i | 6.170 | 38.28 | −18.50 | −151.47 | −323.52 | yes |
| −1.0 | 18.267 | 0.18 | 0.310 | 0.18i | 6.120 | 37.96 | −19.30 | −152.98 | −325.76 | yes |
| 0.0 | 18.451 | 0.00 | 0.000 | 0.17i | 6.070 | 37.66 | −20.10 | −154.49 | −328.01 | yes |
| 1.0 | 18.636 | 0.17 | −0.297 | 0.17i | 6.019 | 37.34 | −20.97 | −156.16 | −330.48 | yes |
| 2.0 | 18.820 | 0.68 | −0.579 | 0.18i | 5.971 | 37.04 | −21.79 | −157.71 | −332.80 | yes |
| 3.5 | 19.097 | 2.02 | −0.972 | 0.17i | 5.901 | 36.60 | −23.06 | −160.16 | −336.44 | yes |
| 5.0 | 19.374 | 4.01 | −1.327 | 0.17i | 5.831 | 36.17 | −24.44 | −162.81 | −340.39 | yes |
| 7.0 | 19.743 | 7.56 | −1.744 | 0.17i | 5.746 | 35.65 | −26.21 | −166.24 | −345.49 | yes |
| 9.5 | 20.204 | 13.23 | −2.175 | 0.18i | 5.650 | 35.05 | −28.53 | −170.77 | −352.25 | yes |

Modes that are imaginary or under 0.1 THz are left out of the sums, and take their entropy with them. So the fit uses the longest run of volumes round the static one in which a real lowest mode keeps a third of its frequency, the share that is left out changes by under 0.05%, the cell relaxed, and the results lie on smooth curves.

The static energy is fitted by a third-order Birch–Murnaghan curve, which gives the calculated pressures within 0.04 GPa, and the phonons' free energy by a parabola, which misses it at 300 K by at most 0.043 meV per atom. Their sum F is least at the equilibrium volume. There B = V·∂²F/∂V², α = (∂s/∂V)/B with s the entropy, and Cp = Cv + T·V·B·α².

| T (K) | Volume (Å³/atom) | B (GPa) | α volume (10⁻⁶/K) | The same to first order | Cp (J/(K mol of atoms)) |
| --- | --- | --- | --- | --- | --- |
| 0 | 18.6089 | 29.7 | 0.0 | 0.0 | 0.000 |
| 50 | 18.6179 | 29.4 | 27.3 | 26.1 | 8.307 |
| 75 | 18.6347 | 29.1 | 42.7 | 40.6 | 12.121 |
| 100 | 18.6575 | 28.7 | 53.3 | 50.1 | 14.859 |
| 125 | 18.6839 | 28.3 | 60.9 | 56.4 | 16.893 |
| 150 | 18.7138 | 27.9 | 66.6 | 60.8 | 18.461 |
| 200 | 18.7804 | 27.1 | 75.1 | 66.1 | 20.684 |
| 250 | 18.8542 | 26.2 | 81.6 | 69.1 | 22.143 |
| 300 | 18.9339 | 25.3 | 87.3 | 70.9 | 23.160 |
| 350 | 19.0197 | 24.4 | 92.9 | 72.1 | 23.918 |
| 400 | 19.1108 | 23.5 | 98.5 | 72.9 | 24.524 |
| 450 | 19.2080 | 22.6 | 104.5 | 73.5 | 25.045 |
| 500 | 19.3117 | 21.6 | 111.0 | 73.9 | 25.523 |
| 600 | 19.5414 | 19.5 | 126.4 | 74.5 | 26.471 |
| 700 | 19.8094 | 17.3 | 147.0 | 74.8 | 27.575 |
| 800 | 20.1302 | 15.0 | 176.5 | none | 29.083 |

By 900 K the least free energy has left the volumes in the fit, and no value is given.

#### Error bars

The first-order calculation was repeated with a supercell of 960 atoms, a mesh of 6×4×4 and strains of ±1.0%. Its lowest mode is 0.21i THz. At 300 K the two runs give the following.

| Run | α along a (10⁻⁶/K) | along b | along c | α volume | γ = αBV/Cv | Static B (GPa) | Cp (J/(K mol of atoms)) | Entropy (J/(K mol of atoms)) |
| --- | --- | --- | --- | --- | --- | --- | --- | --- |
| Main | 25.92 | 29.53 | 15.45 | 70.94 | 1.07 | 30.33 | 22.99 | 34.25 |
| Repeated | 30.32 | 30.44 | 9.93 | 70.21 | 1.05 | 30.28 | 22.99 | 34.22 |

The fit over volume was repeated without an outer volume.

| Fit | B (GPa) | α volume (10⁻⁶/K) |
| --- | --- | --- |
| All volumes | 25.34 | 87.32 |
| Without the smallest | 25.62 | 86.59 |
| Without the largest | 25.43 | 87.21 |

| Value | Source | Arithmetic | Change |
| --- | --- | --- | --- |
| Volume expansion, first order (10⁻⁶/K) | supercell, mesh and strain | 70.21 − 70.94 | −0.73 |
| Volume expansion, first order (10⁻⁶/K) | the two theories | 87.32 − 70.94 | 16.38 |
| Volume expansion, quasi-harmonic over volume (10⁻⁶/K) | the two theories | 70.94 − 87.32 | −16.38 |
| Volume expansion, quasi-harmonic over volume (10⁻⁶/K) | the fit's range | 86.59 − 87.32 | −0.73 |
| Grüneisen parameter, αBV/Cv | supercell, mesh and strain | 1.05 − 1.07 | −0.02 |
| Grüneisen parameter, αBV/Cv | the two theories | 16.38 × 0.0150, which is BV/Cv in 10⁶ K | 0.25 |
| Cp (J/(K mol of atoms)) | supercell, mesh and strain | 22.99 − 22.99 | 0.00 |
| Cp (J/(K mol of atoms)) | the expansion's bar | 2 × 16.40/70.94 × 0.56, which is Cp − Cv | 0.26 |
| Vibrational entropy (J/(K mol of atoms)) | supercell, mesh and strain | 34.22 − 34.25 | −0.03 |
| Static bulk modulus (GPa) | supercell, mesh and strain | 30.28 − 30.33 | −0.05 |
| Bulk modulus, quasi-harmonic over volume (GPa) | the fit's range | 25.62 − 25.34 | 0.28 |

A value's bar is the root of the sum of the squares of its changes, and at least one in the last place that is printed.

### Ordering F2-58

The ordering (P1, 60 atoms) was taken from DFT and relaxed again in the learned potential, since phonons need a structure at rest in the forces that are used. Its volume went from 18.342 to 18.459 Å³ per atom, a change of 0.6%, and the furthest that an atom moved within the cell was 0.286 Å. The conventional cell is then a = 8.376, b = 11.220 and c = 12.517 Å, with α = 73.8°, β = 89.9° and γ = 79.0°.

The force constants come from moving each of the 60 atoms of the primitive cell by ±0.02 Å along three axes, in a supercell of 2220 atoms whose shortest repeat is 36.6 Å. On a mesh of 8×6×6 wave vectors, which avoids Γ, the frequencies reach 16.96 THz and average 6.06 THz. As interpolated, the lowest is imaginary, at 0.16i THz, and the 0.00% of the modes that are imaginary or under 0.1 THz are left out of every sum.

The softest interpolated modes were calculated again in supercells that hold their wave vectors, which are given in the conventional cell's reciprocal axes.

| q | Atoms in the supercell | Lowest mode as interpolated (THz) | Calculated directly (THz) |
| --- | --- | --- | --- |
| (−1/19, −2/19, 2/19) | 1140 | 0.17i | 0.19 |
| (0, 1/8, −1/8) | 480 | 0.15i | 0.26 |

The mesh's modes are spread as follows, per atom of the crystal. Each mode is divided among the elements by their shares of its kinetic energy.

| Frequency (THz) | All | Sn | Rb | F | Ag | K |
| --- | --- | --- | --- | --- | --- | --- |
| 0.00 to 0.57 | 0.0133 | 0.0060 | 0.0011 | 0.0033 | 0.0025 | 0.0005 |
| 0.57 to 1.13 | 0.1361 | 0.0451 | 0.0072 | 0.0443 | 0.0370 | 0.0024 |
| 1.13 to 1.70 | 0.2323 | 0.0905 | 0.0204 | 0.0605 | 0.0561 | 0.0049 |
| 1.70 to 2.26 | 0.1721 | 0.0601 | 0.0329 | 0.0573 | 0.0152 | 0.0066 |
| 2.26 to 2.83 | 0.2542 | 0.0674 | 0.0596 | 0.0974 | 0.0106 | 0.0192 |
| 2.83 to 3.39 | 0.2312 | 0.0558 | 0.0366 | 0.0892 | 0.0125 | 0.0372 |
| 3.39 to 3.96 | 0.2228 | 0.0512 | 0.0144 | 0.1026 | 0.0188 | 0.0359 |
| 3.96 to 4.52 | 0.2068 | 0.0318 | 0.0147 | 0.1012 | 0.0062 | 0.0530 |
| 4.52 to 5.09 | 0.1693 | 0.0285 | 0.0062 | 0.0856 | 0.0257 | 0.0234 |
| 5.09 to 5.65 | 0.1656 | 0.0184 | 0.0032 | 0.1245 | 0.0104 | 0.0091 |
| 5.65 to 6.22 | 0.1133 | 0.0184 | 0.0008 | 0.0911 | 0.0008 | 0.0022 |
| 6.22 to 6.78 | 0.1263 | 0.0154 | 0.0008 | 0.1069 | 0.0014 | 0.0017 |
| 6.78 to 7.35 | 0.1146 | 0.0151 | 0.0007 | 0.0962 | 0.0014 | 0.0012 |
| 7.35 to 7.91 | 0.1086 | 0.0117 | 0.0007 | 0.0944 | 0.0005 | 0.0012 |
| 7.91 to 8.48 | 0.0125 | 0.0020 | 0.0000 | 0.0103 | 0.0001 | 0.0001 |
| 8.48 to 9.04 | 0.1023 | 0.0133 | 0.0003 | 0.0876 | 0.0003 | 0.0008 |
| 9.04 to 9.61 | 0.0414 | 0.0048 | 0.0002 | 0.0360 | 0.0001 | 0.0003 |
| 9.61 to 10.17 | 0.0104 | 0.0006 | 0.0000 | 0.0097 | 0.0000 | 0.0000 |
| 10.17 to 10.74 | 0.0417 | 0.0015 | 0.0000 | 0.0401 | 0.0001 | 0.0000 |
| 10.74 to 11.31 | 0.0336 | 0.0015 | 0.0000 | 0.0319 | 0.0000 | 0.0000 |
| 11.31 to 11.87 | 0.0368 | 0.0019 | 0.0000 | 0.0348 | 0.0000 | 0.0000 |
| 11.87 to 12.44 | 0.0447 | 0.0027 | 0.0000 | 0.0419 | 0.0000 | 0.0001 |
| 12.44 to 13.00 | 0.0097 | 0.0007 | 0.0000 | 0.0090 | 0.0000 | 0.0000 |
| 13.00 to 13.57 | 0.0002 | 0.0000 | 0.0000 | 0.0002 | 0.0000 | 0.0000 |
| 14.13 to 14.70 | 0.0866 | 0.0112 | 0.0000 | 0.0753 | 0.0000 | 0.0000 |
| 14.70 to 15.26 | 0.1490 | 0.0207 | 0.0000 | 0.1280 | 0.0001 | 0.0001 |
| 15.26 to 15.83 | 0.0733 | 0.0104 | 0.0000 | 0.0628 | 0.0001 | 0.0000 |
| 15.83 to 16.39 | 0.0520 | 0.0075 | 0.0000 | 0.0444 | 0.0000 | 0.0000 |
| 16.39 to 16.96 | 0.0392 | 0.0060 | 0.0000 | 0.0332 | 0.0000 | 0.0000 |

#### Heat capacity and entropy

With x = hν/kT, a mode adds k·x²eˣ/(eˣ − 1)² to the heat capacity, k[x/(eˣ − 1) − ln(1 − e⁻ˣ)] to the entropy, and hν/2 + kT ln(1 − e⁻ˣ) to the free energy. These are averaged over the mesh, and given per atom. The mean square frequency is 56.95 THz², which corresponds to a Debye temperature of (h/k)·√(5⟨ν²⟩/3) = 468 K.

| T (K) | Free energy (meV) | Energy (meV) | Entropy (k) | Cv (k) | Cv (J/(g K)) |
| --- | --- | --- | --- | --- | --- |
| 0 | 37.62 | 37.62 | 0.0000 | 0.0000 | 0.0000 |
| 30 | 37.39 | 38.12 | 0.2843 | 0.5199 | 0.0854 |
| 40 | 37.06 | 38.67 | 0.4676 | 0.7635 | 0.1254 |
| 50 | 36.58 | 39.43 | 0.6625 | 0.9880 | 0.1622 |
| 75 | 34.62 | 42.07 | 1.1538 | 1.4405 | 0.2365 |
| 100 | 31.63 | 45.54 | 1.6150 | 1.7636 | 0.2896 |
| 125 | 27.69 | 49.61 | 2.0354 | 2.0018 | 0.3287 |
| 150 | 22.89 | 54.13 | 2.4171 | 2.1833 | 0.3585 |
| 200 | 11.00 | 64.12 | 3.0826 | 2.4354 | 0.3999 |
| 250 | −3.53 | 74.98 | 3.6444 | 2.5940 | 0.4259 |
| 300 | −20.30 | 86.40 | 4.1271 | 2.6973 | 0.4429 |
| 350 | −39.01 | 98.18 | 4.5485 | 2.7672 | 0.4544 |
| 400 | −59.42 | 110.21 | 4.9214 | 2.8161 | 0.4624 |
| 450 | −81.36 | 122.43 | 5.2552 | 2.8515 | 0.4682 |
| 500 | −104.66 | 134.77 | 5.5571 | 2.8778 | 0.4725 |
| 600 | −154.89 | 159.74 | 6.0852 | 2.9133 | 0.4784 |
| 700 | −209.32 | 184.94 | 6.5360 | 2.9354 | 0.4820 |
| 800 | −267.37 | 210.31 | 6.9290 | 2.9501 | 0.4844 |
| 900 | −328.61 | 235.78 | 7.2771 | 2.9603 | 0.4861 |
| 1000 | −392.69 | 261.32 | 7.5894 | 2.9677 | 0.4873 |

#### Stiffness

The cell was strained by ±0.6% in each of the six Voigt directions, with shears as engineering strains, and its atoms were relaxed each time. x, y and z are the Cartesian axes in which the conventional cell's unit vectors are a = (1.000, −0.003, 0.001), b = (0.193, 0.981, 0.004), c = (0.001, 0.279, 0.960). Stresses are in GPa, and positive in tension.

| Strain | xx | yy | zz | yz | xz | xy | Energy (meV/atom) | Largest shift (Å) |
| --- | --- | --- | --- | --- | --- | --- | --- | --- |
| +xx | 0.373 | 0.104 | 0.172 | 0.012 | 0.000 | 0.002 | 0.132 | 0.032 |
| −xx | −0.413 | −0.097 | −0.180 | −0.014 | −0.001 | −0.001 | 0.141 | 0.052 |
| +yy | 0.102 | 0.316 | 0.125 | −0.033 | −0.001 | 0.005 | 0.110 | 0.032 |
| −yy | −0.100 | −0.324 | −0.127 | 0.035 | 0.001 | −0.004 | 0.111 | 0.044 |
| +zz | 0.173 | 0.125 | 0.211 | 0.005 | 0.000 | 0.001 | 0.073 | 0.022 |
| −zz | −0.181 | −0.127 | −0.216 | −0.006 | 0.000 | −0.001 | 0.074 | 0.024 |
| +yz | 0.013 | −0.035 | 0.006 | 0.051 | 0.001 | 0.000 | 0.018 | 0.025 |
| −yz | −0.013 | 0.034 | −0.006 | −0.052 | −0.001 | 0.000 | 0.018 | 0.021 |
| +xz | −0.001 | −0.001 | −0.002 | 0.000 | 0.124 | 0.029 | 0.043 | 0.014 |
| −xz | −0.002 | 0.000 | −0.002 | −0.001 | −0.124 | −0.029 | 0.043 | 0.014 |
| +xy | 0.002 | 0.006 | 0.001 | 0.000 | 0.029 | 0.039 | 0.014 | 0.011 |
| −xy | −0.002 | −0.004 | −0.001 | 0.000 | −0.029 | −0.039 | 0.013 | 0.011 |

Each column of the stiffness is the difference between two such stresses over 0.012. So C₁₁ = (0.373 − (−0.413))/0.012 = 65.5 GPa. Making the matrix symmetric and giving it the relaxed structure's symmetry changes no entry by more than 0.1 GPa.

| C (GPa) | xx | yy | zz | yz | xz | xy |
| --- | --- | --- | --- | --- | --- | --- |
| xx | 65.5 | 16.8 | 29.4 | 2.2 | 0.1 | 0.3 |
| yy | 16.8 | 53.4 | 21.0 | −5.7 | −0.1 | 0.8 |
| zz | 29.4 | 21.0 | 35.5 | 0.9 | 0.0 | 0.2 |
| yz | 2.2 | −5.7 | 0.9 | 8.6 | 0.1 | 0.0 |
| xz | 0.1 | −0.1 | 0.0 | 0.1 | 20.7 | 4.8 |
| xy | 0.3 | 0.8 | 0.2 | 0.0 | 4.8 | 6.5 |

Its least eigenvalue is 5.0 GPa, so it resists every strain. Its inverse is the compliance S, and one over the sum of S's upper left nine entries is the static bulk modulus under even pressure, 30.2 GPa.

#### Grüneisen parameters

The force constants were calculated again in each of the twelve strained cells. A mode with eigenvector e and angular frequency ω then has γᵢ = −⟨e|∂D/∂εᵢ|e⟩/(2ω²) = −∂ln ω/∂εᵢ, where D is the dynamical matrix, and its volume parameter is the mean of γ along x, y and z. The optical modes at Γ are these. Modes within 0.005 THz share their mean. No separate long-range electric term is added to the phonons, so the splitting of longitudinal from transverse optical modes is missing at Γ and rough near it.

| Mode | THz | Mostly | γ xx | γ yy | γ zz | γ volume |
| --- | --- | --- | --- | --- | --- | --- |
| 4 | 0.58 | F 61% | −10.67 | −8.80 | 2.00 | −5.82 |
| 5 | 0.68 | F 46% | −1.51 | −2.70 | 0.19 | −1.34 |
| 6 | 0.70 | Sn 48% | −1.05 | −3.43 | 0.65 | −1.27 |
| 7 | 0.77 | F 89% | 6.21 | 5.66 | 0.45 | 4.11 |
| 8 | 0.95 | Sn 58% | −0.44 | −0.33 | 0.77 | 0.00 |
| 9 | 0.95 | Ag 44% | −0.44 | −0.33 | 0.77 | 0.00 |
| 10 | 0.98 | Ag 49% | 0.46 | 0.46 | −0.03 | 0.30 |
| 11 | 1.05 | Ag 41% | −0.94 | 0.42 | −0.35 | −0.29 |
| 12 | 1.10 | Sn 44% | −0.98 | 2.79 | 0.10 | 0.64 |
| 13 | 1.11 | Sn 46% | −0.28 | −0.11 | −0.13 | −0.17 |
| 14 | 1.19 | Sn 45% | −0.29 | 0.80 | 1.05 | 0.52 |
| 15 | 1.22 | Ag 70% | 0.77 | −0.01 | 0.31 | 0.36 |
| 16 | 1.26 | Ag 64% | 0.18 | 0.49 | 0.77 | 0.48 |
| 17 | 1.29 | Ag 40% | 0.46 | 0.97 | 2.32 | 1.25 |
| 18 | 1.41 | F 38% | −2.53 | 0.66 | 1.41 | −0.15 |
| 19 | 1.46 | Sn 81% | 1.72 | 0.43 | 1.57 | 1.24 |
| 20 | 1.47 | Sn 70% | 1.72 | 0.43 | 1.57 | 1.24 |
| 21 | 1.61 | Sn 45% | −0.01 | 0.58 | 0.43 | 0.33 |
| 22 | 1.65 | Sn 47% | 0.41 | 1.48 | 0.51 | 0.80 |
| 23 | 1.69 | Sn 46% | 0.02 | 0.08 | −0.32 | −0.07 |
| 24 | 1.70 | Sn 37% | 0.30 | 0.82 | −0.22 | 0.30 |
| 25 | 1.78 | Sn 38% | −1.56 | 1.40 | 0.59 | 0.15 |
| 26 | 1.82 | Sn 28% | −0.90 | 1.85 | 0.62 | 0.52 |
| 27 | 1.91 | F 33% | 0.17 | 1.80 | 1.07 | 1.01 |
| 28 | 1.94 | Sn 39% | 0.66 | 0.82 | 0.83 | 0.77 |
| 29 | 1.98 | Sn 45% | 1.12 | 1.00 | 0.82 | 0.98 |
| 30 | 2.06 | Sn 40% | 0.31 | 1.12 | 1.19 | 0.87 |
| 31 | 2.17 | F 74% | −0.39 | 2.73 | 0.84 | 1.06 |
| 32 | 2.25 | F 62% | −0.03 | 3.64 | 0.99 | 1.53 |
| 33 | 2.29 | F 37% | −0.07 | 1.31 | 0.75 | 0.66 |
| 34 | 2.36 | F 37% | 0.98 | 1.95 | 1.41 | 1.45 |
| 35 | 2.37 | Rb 39% | 0.19 | 1.46 | 0.63 | 0.76 |
| 36 | 2.39 | F 58% | 0.53 | 1.69 | 0.66 | 0.96 |
| 37 | 2.45 | F 37% | 0.98 | 1.66 | 1.17 | 1.27 |
| 38 | 2.46 | Sn 42% | 0.78 | 1.58 | 0.61 | 0.99 |
| 39 | 2.48 | F 40% | 1.28 | 1.71 | 1.52 | 1.50 |
| 40 | 2.51 | Rb 46% | 1.28 | 1.20 | 1.59 | 1.36 |
| 41 | 2.54 | F 53% | 0.75 | 1.74 | 0.75 | 1.08 |
| 42 | 2.56 | Rb 32% | 1.57 | 1.32 | 1.62 | 1.51 |
| 43 | 2.58 | Rb 38% | 1.50 | 1.34 | 1.57 | 1.47 |
| 44 | 2.62 | F 46% | 0.85 | 1.07 | 1.28 | 1.06 |
| 45 | 2.63 | Sn 28% | 1.19 | 1.66 | 1.08 | 1.31 |
| 46 | 2.68 | F 35% | 1.33 | 1.17 | 1.62 | 1.37 |
| 47 | 2.69 | Sn 35% | 0.94 | 1.28 | 1.00 | 1.08 |
| 48 | 2.71 | F 42% | 1.27 | 0.74 | 1.09 | 1.04 |
| 49 | 2.75 | Sn 47% | 1.77 | 1.94 | 1.09 | 1.60 |
| 50 | 2.80 | Sn 37% | 0.35 | 1.39 | 0.58 | 0.77 |
| 51 | 2.82 | F 48% | 0.83 | 2.65 | 1.38 | 1.62 |
| 52 | 2.87 | F 38% | 1.39 | 1.97 | 1.17 | 1.51 |
| 53 | 2.89 | F 39% | 1.22 | 1.12 | 1.18 | 1.18 |
| 54 | 2.92 | F 54% | 0.33 | 1.63 | 0.67 | 0.88 |
| 55 | 2.98 | F 46% | 1.21 | 2.15 | 1.30 | 1.55 |
| 56 | 3.04 | F 47% | 0.56 | 2.38 | 0.63 | 1.19 |
| 57 | 3.06 | F 47% | 1.25 | 1.60 | 0.94 | 1.26 |
| 58 | 3.10 | F 45% | 1.20 | 1.28 | 0.78 | 1.09 |
| 59 | 3.14 | F 40% | 0.78 | 1.48 | 0.88 | 1.05 |
| 60 | 3.16 | F 41% | 0.93 | 1.89 | 0.79 | 1.20 |
| 61 | 3.22 | K 33% | 0.68 | 1.73 | 1.56 | 1.32 |
| 62 | 3.24 | F 39% | 0.85 | 2.33 | 1.38 | 1.52 |
| 63 | 3.31 | F 47% | 1.25 | 1.74 | 1.04 | 1.34 |
| 64 | 3.37 | K 41% | 0.95 | 3.54 | 1.43 | 1.97 |
| 65 | 3.45 | K 44% | 1.68 | 2.52 | 2.01 | 2.07 |
| 66 | 3.53 | F 42% | 1.39 | 2.02 | 1.05 | 1.49 |
| 67 | 3.57 | F 51% | 1.70 | 1.05 | 0.64 | 1.13 |
| 68 | 3.58 | F 52% | 1.47 | 2.25 | 0.94 | 1.55 |
| 69 | 3.65 | F 58% | 1.90 | 1.83 | 0.60 | 1.44 |
| 70 | 3.67 | K 45% | 1.10 | 3.89 | 1.90 | 2.30 |
| 71 | 3.73 | F 49% | 2.04 | 2.37 | 0.78 | 1.73 |
| 72 | 3.80 | F 51% | 2.00 | 1.66 | 0.52 | 1.39 |
| 73 | 3.82 | F 41% | 1.65 | 2.30 | 1.06 | 1.67 |
| 74 | 3.87 | F 58% | 1.98 | 2.31 | 1.48 | 1.92 |
| 75 | 3.89 | F 53% | 1.37 | 2.16 | 1.13 | 1.55 |
| 76 | 3.96 | F 45% | 2.21 | 2.03 | 1.08 | 1.77 |
| 77 | 4.00 | F 56% | 2.08 | 1.84 | 1.40 | 1.77 |
| 78 | 4.05 | F 46% | 2.85 | 1.55 | 1.76 | 2.05 |
| 79 | 4.08 | F 42% | 1.71 | 2.87 | 1.73 | 2.10 |
| 80 | 4.14 | K 44% | 1.89 | 1.21 | 2.07 | 1.73 |
| 81 | 4.20 | F 51% | 2.03 | 1.08 | 1.59 | 1.57 |
| 82 | 4.24 | F 52% | 2.04 | 1.59 | 1.51 | 1.71 |
| 83 | 4.26 | K 45% | 2.99 | 1.87 | 2.54 | 2.47 |
| 84 | 4.34 | F 44% | 2.19 | 2.41 | 2.18 | 2.26 |
| 85 | 4.36 | F 65% | 1.95 | 1.80 | 1.37 | 1.71 |
| 86 | 4.39 | F 47% | 2.52 | 1.74 | 1.87 | 2.05 |
| 87 | 4.43 | F 48% | 1.93 | 2.53 | 1.73 | 2.06 |
| 88 | 4.49 | F 53% | 2.97 | 2.33 | 2.59 | 2.63 |
| 89 | 4.52 | F 43% | 2.63 | 1.80 | 2.37 | 2.27 |
| 90 | 4.59 | F 71% | 1.94 | 1.38 | 1.10 | 1.48 |
| 91 | 4.83 | F 50% | 3.61 | 1.37 | 1.42 | 2.13 |
| 92 | 4.85 | F 42% | 3.38 | 1.56 | 1.31 | 2.08 |
| 93 | 4.90 | F 48% | 3.00 | 1.61 | 1.29 | 1.97 |
| 94 | 4.91 | F 75% | 1.93 | 1.17 | 1.20 | 1.43 |
| 95 | 4.93 | Ag 48% | 1.77 | 2.85 | 1.21 | 1.94 |
| 96 | 4.99 | F 74% | 2.79 | 1.52 | 1.45 | 1.92 |
| 97 | 5.02 | F 54% | 3.15 | 1.72 | 1.32 | 2.07 |
| 98 | 5.06 | F 64% | 1.78 | 1.70 | 1.10 | 1.53 |
| 99 | 5.11 | F 72% | 2.23 | 1.07 | 1.24 | 1.51 |
| 100 | 5.12 | F 74% | 2.23 | 1.07 | 1.24 | 1.51 |
| 101 | 5.15 | F 52% | 2.23 | 1.75 | 1.09 | 1.69 |
| 102 | 5.16 | F 57% | 1.40 | 1.72 | 0.73 | 1.28 |
| 103 | 5.18 | F 61% | 3.19 | 1.49 | 1.41 | 2.03 |
| 104 | 5.21 | F 85% | 0.99 | 1.03 | 0.18 | 0.73 |
| 105 | 5.24 | F 67% | 2.79 | 1.12 | 1.62 | 1.84 |
| 106 | 5.26 | F 82% | 0.76 | 0.93 | 0.40 | 0.70 |
| 107 | 5.29 | F 56% | 2.91 | 1.48 | 1.26 | 1.88 |
| 108 | 5.37 | F 77% | 4.28 | 1.12 | 2.23 | 2.54 |
| 109 | 5.68 | F 79% | 2.58 | 0.59 | 0.98 | 1.39 |
| 110 | 5.83 | F 89% | 3.46 | 0.50 | 1.02 | 1.66 |
| 111 | 5.86 | F 85% | 2.26 | 0.76 | 1.02 | 1.35 |
| 112 | 5.99 | F 89% | 2.16 | 1.04 | 1.45 | 1.55 |
| 113 | 6.03 | F 83% | 1.26 | 1.17 | 1.40 | 1.27 |
| 114 | 6.07 | F 82% | 0.33 | 1.29 | 1.21 | 0.94 |
| 115 | 6.14 | F 84% | 0.98 | 1.08 | 1.36 | 1.14 |
| 116 | 6.22 | F 78% | 0.67 | 0.92 | 1.03 | 0.87 |
| 117 | 6.24 | F 76% | 1.10 | 0.83 | 0.86 | 0.93 |
| 118 | 6.29 | F 69% | 1.62 | 0.78 | 0.73 | 1.04 |
| 119 | 6.32 | F 80% | 1.21 | 0.98 | 1.07 | 1.08 |
| 120 | 6.38 | F 78% | 1.46 | 1.40 | 1.20 | 1.35 |
| 121 | 6.42 | F 91% | 1.07 | 1.15 | 1.45 | 1.22 |
| 122 | 6.49 | F 89% | 0.86 | 1.07 | 1.42 | 1.12 |
| 123 | 6.52 | F 95% | 1.17 | 0.29 | 0.73 | 0.73 |
| 124 | 6.54 | F 91% | 1.09 | 0.56 | 0.74 | 0.80 |
| 125 | 6.56 | F 88% | 1.76 | 1.00 | 1.60 | 1.45 |
| 126 | 6.64 | F 95% | 1.22 | 0.50 | 0.87 | 0.86 |
| 127 | 7.03 | F 78% | 1.69 | 0.27 | −0.39 | 0.52 |
| 128 | 7.20 | F 82% | 1.40 | 0.65 | 1.21 | 1.09 |
| 129 | 7.24 | F 78% | 1.42 | 0.61 | 1.10 | 1.04 |
| 130 | 7.36 | F 80% | 1.26 | 0.49 | 0.95 | 0.90 |
| 131 | 7.39 | F 79% | 1.15 | 0.50 | 1.04 | 0.90 |
| 132 | 7.44 | F 77% | 1.86 | 0.45 | 0.06 | 0.79 |
| 133 | 7.58 | F 91% | 1.68 | 0.62 | 0.81 | 1.04 |
| 134 | 7.66 | F 86% | 1.48 | 0.62 | 0.67 | 0.92 |
| 135 | 7.72 | F 86% | 1.55 | 0.68 | 0.78 | 1.00 |
| 136 | 7.79 | F 86% | 2.00 | 0.76 | 0.89 | 1.22 |
| 137 | 8.56 | F 85% | 2.15 | 0.51 | 0.65 | 1.10 |
| 138 | 8.67 | F 85% | 2.50 | 0.38 | 0.45 | 1.11 |
| 139 | 8.69 | F 99% | −0.05 | 0.51 | 0.29 | 0.25 |
| 140 | 8.78 | F 85% | 2.29 | 0.24 | 0.60 | 1.04 |
| 141 | 8.83 | F 87% | 2.25 | 0.50 | 0.50 | 1.08 |
| 142 | 8.86 | F 97% | 0.38 | 0.54 | 0.42 | 0.44 |
| 143 | 8.98 | F 87% | 2.08 | 0.44 | 0.73 | 1.08 |
| 144 | 9.01 | F 85% | 2.05 | 0.10 | 0.75 | 0.96 |
| 145 | 9.11 | F 84% | 2.25 | 0.06 | 0.76 | 1.02 |
| 146 | 9.22 | F 83% | 2.51 | 0.19 | 0.58 | 1.09 |
| 147 | 10.18 | F 98% | 1.76 | 1.50 | 1.14 | 1.47 |
| 148 | 10.23 | F 97% | 2.38 | 1.48 | 1.08 | 1.65 |
| 149 | 10.30 | F 98% | 2.22 | 1.50 | 1.03 | 1.58 |
| 150 | 10.70 | F 98% | 3.53 | 1.20 | 1.09 | 1.94 |
| 151 | 11.39 | F 94% | −0.65 | 0.60 | 0.39 | 0.11 |
| 152 | 11.55 | F 95% | −0.73 | 0.53 | 0.33 | 0.04 |
| 153 | 11.98 | F 94% | 0.30 | 0.94 | 0.81 | 0.68 |
| 154 | 12.12 | F 94% | 0.68 | 0.86 | 0.86 | 0.80 |
| 155 | 12.24 | F 94% | 0.30 | 0.89 | 0.72 | 0.64 |
| 156 | 12.48 | F 93% | 0.02 | 0.81 | 0.64 | 0.49 |
| 157 | 14.36 | F 87% | 0.21 | 0.68 | 0.30 | 0.40 |
| 158 | 14.51 | F 86% | −0.04 | 0.52 | 0.07 | 0.18 |
| 159 | 14.55 | F 87% | 0.13 | 0.65 | 0.25 | 0.34 |
| 160 | 14.56 | F 88% | 0.24 | 0.73 | 0.33 | 0.43 |
| 161 | 14.58 | F 87% | −0.06 | 0.55 | 0.07 | 0.19 |
| 162 | 14.71 | F 87% | −0.02 | 0.56 | 0.16 | 0.23 |
| 163 | 14.74 | F 87% | 0.06 | 0.69 | 0.47 | 0.41 |
| 164 | 14.78 | F 86% | −0.09 | 0.51 | 0.13 | 0.18 |
| 165 | 14.93 | F 86% | −0.02 | 0.54 | 0.14 | 0.22 |
| 166 | 14.96 | F 86% | −0.03 | 0.47 | 0.19 | 0.21 |
| 167 | 14.98 | F 85% | −0.23 | 0.31 | −0.01 | 0.02 |
| 168 | 15.01 | F 86% | −0.14 | 0.53 | 0.08 | 0.16 |
| 169 | 15.15 | F 85% | −0.24 | 0.45 | −0.06 | 0.05 |
| 170 | 15.22 | F 85% | −0.07 | 0.48 | 0.14 | 0.18 |
| 171 | 15.26 | F 85% | −0.08 | 0.49 | 0.12 | 0.18 |
| 172 | 15.45 | F 86% | 0.18 | 0.47 | 0.42 | 0.36 |
| 173 | 15.48 | F 86% | 0.33 | 0.58 | 0.44 | 0.45 |
| 174 | 15.60 | F 86% | 0.35 | 0.55 | 0.45 | 0.45 |
| 175 | 15.78 | F 86% | 0.21 | 0.53 | 0.26 | 0.33 |
| 176 | 15.82 | F 86% | 0.19 | 0.58 | 0.26 | 0.34 |
| 177 | 16.06 | F 86% | 0.36 | 0.55 | 0.21 | 0.37 |
| 178 | 16.23 | F 86% | 0.30 | 0.47 | 0.23 | 0.33 |
| 179 | 16.77 | F 84% | 0.17 | 0.43 | 0.36 | 0.32 |
| 180 | 16.86 | F 84% | 0.05 | 0.39 | 0.19 | 0.21 |

Over the whole mesh, with the branches numbered by frequency at each wave vector:

| Branch | Range (THz) | Mean γ | Its standard deviation | Heat capacity at 300 K (k) | Mostly |
| --- | --- | --- | --- | --- | --- |
| 1 | 0.16i to 0.82 | −0.98 | 0.96 | 0.992 | Sn 41% |
| 2 | 0.18 to 0.88 | −0.67 | 1.05 | 0.999 | Sn 38% |
| 3 | 0.31 to 0.95 | −1.11 | 1.31 | 0.999 | Sn 34% |
| 4 | 0.59 to 0.99 | −0.47 | 1.26 | 0.999 | F 35% |
| 5 | 0.68 to 1.03 | 0.48 | 0.93 | 0.998 | F 37% |
| 6 | 0.72 to 1.08 | 0.87 | 0.99 | 0.998 | F 38% |
| 7 | 0.78 to 1.16 | 0.95 | 1.07 | 0.998 | F 38% |
| 8 | 0.83 to 1.18 | 0.33 | 0.73 | 0.998 | Sn 34% |
| 9 | 0.89 to 1.21 | 0.10 | 0.70 | 0.997 | Sn 36% |
| 10 | 0.97 to 1.24 | 0.17 | 0.49 | 0.997 | Sn 39% |
| 11 | 0.99 to 1.27 | 0.19 | 0.46 | 0.997 | Sn 37% |
| 12 | 1.10 to 1.30 | 0.34 | 0.34 | 0.997 | Sn 36% |
| 13 | 1.14 to 1.34 | 0.34 | 0.35 | 0.997 | Ag 39% |
| 14 | 1.19 to 1.36 | 0.49 | 0.44 | 0.997 | Ag 38% |
| 15 | 1.21 to 1.39 | 0.60 | 0.40 | 0.996 | Ag 35% |
| 16 | 1.24 to 1.41 | 0.57 | 0.43 | 0.996 | Sn 37% |
| 17 | 1.28 to 1.45 | 0.44 | 0.43 | 0.996 | Sn 41% |
| 18 | 1.33 to 1.51 | 0.43 | 0.47 | 0.996 | Sn 42% |
| 19 | 1.37 to 1.56 | 0.48 | 0.45 | 0.995 | Sn 44% |
| 20 | 1.42 to 1.60 | 0.48 | 0.33 | 0.995 | Sn 46% |
| 21 | 1.49 to 1.68 | 0.64 | 0.38 | 0.995 | Sn 44% |
| 22 | 1.54 to 1.72 | 0.67 | 0.38 | 0.994 | Sn 43% |
| 23 | 1.60 to 1.76 | 0.78 | 0.40 | 0.994 | Sn 42% |
| 24 | 1.66 to 1.82 | 0.76 | 0.45 | 0.994 | Sn 41% |
| 25 | 1.69 to 1.85 | 0.94 | 0.40 | 0.993 | Sn 42% |
| 26 | 1.73 to 1.91 | 0.90 | 0.31 | 0.993 | Sn 43% |
| 27 | 1.77 to 1.97 | 0.91 | 0.28 | 0.992 | Sn 40% |
| 28 | 1.83 to 2.04 | 0.99 | 0.30 | 0.992 | Sn 39% |
| 29 | 1.96 to 2.11 | 1.00 | 0.30 | 0.991 | Sn 34% |
| 30 | 2.03 to 2.15 | 0.93 | 0.28 | 0.991 | F 36% |
| 31 | 2.08 to 2.20 | 1.04 | 0.26 | 0.990 | F 40% |
| 32 | 2.13 to 2.25 | 1.09 | 0.26 | 0.990 | F 40% |
| 33 | 2.18 to 2.28 | 1.25 | 0.24 | 0.989 | F 45% |
| 34 | 2.22 to 2.35 | 1.37 | 0.28 | 0.989 | F 47% |
| 35 | 2.24 to 2.37 | 1.27 | 0.24 | 0.989 | F 44% |
| 36 | 2.29 to 2.42 | 1.29 | 0.22 | 0.988 | F 42% |
| 37 | 2.32 to 2.45 | 1.28 | 0.25 | 0.988 | F 38% |
| 38 | 2.39 to 2.49 | 1.28 | 0.22 | 0.987 | F 39% |
| 39 | 2.43 to 2.54 | 1.34 | 0.22 | 0.987 | F 39% |
| 40 | 2.47 to 2.58 | 1.34 | 0.24 | 0.987 | F 37% |
| 41 | 2.51 to 2.61 | 1.33 | 0.21 | 0.986 | F 36% |
| 42 | 2.54 to 2.65 | 1.31 | 0.16 | 0.986 | F 36% |
| 43 | 2.57 to 2.69 | 1.33 | 0.21 | 0.986 | F 36% |
| 44 | 2.60 to 2.76 | 1.27 | 0.23 | 0.985 | F 39% |
| 45 | 2.62 to 2.80 | 1.30 | 0.20 | 0.985 | F 38% |
| 46 | 2.66 to 2.84 | 1.29 | 0.21 | 0.984 | F 34% |
| 47 | 2.69 to 2.88 | 1.31 | 0.22 | 0.984 | F 35% |
| 48 | 2.71 to 2.91 | 1.33 | 0.18 | 0.983 | F 35% |
| 49 | 2.74 to 2.95 | 1.32 | 0.20 | 0.983 | F 36% |
| 50 | 2.77 to 2.98 | 1.36 | 0.18 | 0.983 | F 36% |
| 51 | 2.81 to 3.03 | 1.37 | 0.19 | 0.982 | F 35% |
| 52 | 2.82 to 3.07 | 1.40 | 0.16 | 0.982 | F 37% |
| 53 | 2.87 to 3.11 | 1.37 | 0.18 | 0.981 | F 37% |
| 54 | 2.90 to 3.14 | 1.33 | 0.21 | 0.981 | F 38% |
| 55 | 2.93 to 3.16 | 1.34 | 0.18 | 0.980 | F 37% |
| 56 | 2.98 to 3.19 | 1.27 | 0.17 | 0.980 | F 38% |
| 57 | 3.04 to 3.23 | 1.27 | 0.15 | 0.979 | F 41% |
| 58 | 3.08 to 3.27 | 1.27 | 0.15 | 0.979 | F 42% |
| 59 | 3.11 to 3.31 | 1.27 | 0.13 | 0.978 | F 42% |
| 60 | 3.13 to 3.35 | 1.34 | 0.15 | 0.978 | F 43% |
| 61 | 3.17 to 3.40 | 1.37 | 0.16 | 0.977 | F 40% |
| 62 | 3.23 to 3.43 | 1.45 | 0.14 | 0.976 | F 39% |
| 63 | 3.30 to 3.49 | 1.52 | 0.14 | 0.976 | F 39% |
| 64 | 3.33 to 3.51 | 1.57 | 0.16 | 0.975 | F 39% |
| 65 | 3.36 to 3.55 | 1.55 | 0.15 | 0.975 | F 41% |
| 66 | 3.48 to 3.59 | 1.55 | 0.14 | 0.974 | F 43% |
| 67 | 3.52 to 3.62 | 1.56 | 0.16 | 0.973 | F 45% |
| 68 | 3.56 to 3.67 | 1.60 | 0.19 | 0.973 | F 46% |
| 69 | 3.60 to 3.71 | 1.57 | 0.14 | 0.972 | F 49% |
| 70 | 3.64 to 3.75 | 1.51 | 0.17 | 0.971 | F 49% |
| 71 | 3.66 to 3.79 | 1.56 | 0.15 | 0.971 | F 49% |
| 72 | 3.73 to 3.83 | 1.61 | 0.16 | 0.970 | F 47% |
| 73 | 3.77 to 3.86 | 1.63 | 0.14 | 0.969 | F 48% |
| 74 | 3.81 to 3.90 | 1.68 | 0.15 | 0.969 | F 49% |
| 75 | 3.86 to 3.96 | 1.67 | 0.15 | 0.968 | F 49% |
| 76 | 3.90 to 3.99 | 1.68 | 0.13 | 0.967 | F 50% |
| 77 | 3.94 to 4.03 | 1.80 | 0.18 | 0.967 | F 49% |
| 78 | 3.99 to 4.08 | 1.79 | 0.19 | 0.966 | F 49% |
| 79 | 4.02 to 4.16 | 1.82 | 0.23 | 0.965 | F 52% |
| 80 | 4.04 to 4.21 | 1.77 | 0.18 | 0.965 | F 49% |
| 81 | 4.08 to 4.24 | 1.89 | 0.18 | 0.964 | F 48% |
| 82 | 4.13 to 4.27 | 1.94 | 0.17 | 0.963 | F 48% |
| 83 | 4.17 to 4.31 | 2.05 | 0.21 | 0.963 | F 46% |
| 84 | 4.22 to 4.34 | 2.04 | 0.23 | 0.962 | F 45% |
| 85 | 4.25 to 4.37 | 2.00 | 0.19 | 0.961 | F 48% |
| 86 | 4.32 to 4.44 | 2.09 | 0.19 | 0.960 | F 48% |
| 87 | 4.34 to 4.49 | 2.01 | 0.19 | 0.959 | F 54% |
| 88 | 4.43 to 4.57 | 2.13 | 0.19 | 0.958 | F 52% |
| 89 | 4.48 to 4.60 | 2.06 | 0.32 | 0.957 | F 54% |
| 90 | 4.54 to 4.69 | 2.04 | 0.23 | 0.956 | F 48% |
| 91 | 4.61 to 4.90 | 2.07 | 0.11 | 0.953 | F 50% |
| 92 | 4.65 to 4.93 | 1.99 | 0.13 | 0.952 | F 49% |
| 93 | 4.68 to 4.96 | 2.04 | 0.13 | 0.951 | F 47% |
| 94 | 4.74 to 4.99 | 2.01 | 0.15 | 0.950 | F 47% |
| 95 | 4.84 to 5.01 | 1.70 | 0.44 | 0.950 | F 50% |
| 96 | 4.89 to 5.05 | 1.81 | 0.26 | 0.949 | F 50% |
| 97 | 4.91 to 5.09 | 1.43 | 0.42 | 0.948 | F 59% |
| 98 | 4.94 to 5.12 | 1.52 | 0.32 | 0.947 | F 57% |
| 99 | 4.99 to 5.15 | 1.52 | 0.29 | 0.947 | F 57% |
| 100 | 5.01 to 5.17 | 1.51 | 0.29 | 0.946 | F 57% |
| 101 | 5.15 to 5.32 | 1.70 | 0.25 | 0.943 | F 72% |
| 102 | 5.17 to 5.35 | 1.70 | 0.16 | 0.943 | F 76% |
| 103 | 5.18 to 5.39 | 1.64 | 0.20 | 0.942 | F 77% |
| 104 | 5.21 to 5.42 | 1.63 | 0.26 | 0.941 | F 77% |
| 105 | 5.23 to 5.45 | 1.63 | 0.36 | 0.940 | F 79% |
| 106 | 5.28 to 5.49 | 1.51 | 0.46 | 0.940 | F 81% |
| 107 | 5.29 to 5.56 | 1.63 | 0.45 | 0.939 | F 81% |
| 108 | 5.34 to 5.66 | 1.90 | 0.27 | 0.937 | F 79% |
| 109 | 5.60 to 5.75 | 1.17 | 0.42 | 0.934 | F 79% |
| 110 | 5.68 to 5.84 | 1.17 | 0.47 | 0.932 | F 83% |
| 111 | 5.74 to 5.87 | 1.16 | 0.46 | 0.931 | F 83% |
| 112 | 5.78 to 5.96 | 1.21 | 0.39 | 0.929 | F 82% |
| 113 | 6.00 to 6.15 | 0.97 | 0.19 | 0.925 | F 78% |
| 114 | 6.04 to 6.18 | 0.96 | 0.13 | 0.924 | F 77% |
| 115 | 6.11 to 6.35 | 0.81 | 0.22 | 0.921 | F 86% |
| 116 | 6.16 to 6.37 | 0.83 | 0.20 | 0.921 | F 85% |
| 117 | 6.23 to 6.70 | 0.98 | 0.11 | 0.917 | F 79% |
| 118 | 6.27 to 6.72 | 0.94 | 0.17 | 0.916 | F 77% |
| 119 | 6.29 to 6.80 | 0.98 | 0.19 | 0.915 | F 79% |
| 120 | 6.32 to 6.84 | 0.86 | 0.20 | 0.913 | F 84% |
| 121 | 6.46 to 6.89 | 0.95 | 0.17 | 0.911 | F 86% |
| 122 | 6.50 to 7.01 | 0.95 | 0.13 | 0.909 | F 86% |
| 123 | 6.53 to 7.09 | 1.02 | 0.12 | 0.907 | F 86% |
| 124 | 6.55 to 7.15 | 1.04 | 0.13 | 0.906 | F 88% |
| 125 | 6.59 to 7.19 | 1.12 | 0.19 | 0.904 | F 88% |
| 126 | 6.65 to 7.22 | 0.97 | 0.11 | 0.903 | F 89% |
| 127 | 7.02 to 7.25 | 0.87 | 0.18 | 0.897 | F 84% |
| 128 | 7.19 to 7.31 | 0.99 | 0.11 | 0.895 | F 84% |
| 129 | 7.23 to 7.34 | 1.02 | 0.08 | 0.894 | F 83% |
| 130 | 7.30 to 7.41 | 1.00 | 0.08 | 0.892 | F 83% |
| 131 | 7.34 to 7.50 | 0.96 | 0.12 | 0.891 | F 83% |
| 132 | 7.40 to 7.61 | 1.00 | 0.10 | 0.889 | F 84% |
| 133 | 7.48 to 7.64 | 1.09 | 0.09 | 0.886 | F 89% |
| 134 | 7.53 to 7.71 | 1.08 | 0.06 | 0.885 | F 88% |
| 135 | 7.60 to 7.78 | 1.11 | 0.11 | 0.883 | F 88% |
| 136 | 7.67 to 7.88 | 1.18 | 0.09 | 0.880 | F 90% |
| 137 | 8.39 to 8.67 | 1.08 | 0.05 | 0.859 | F 85% |
| 138 | 8.46 to 8.70 | 1.05 | 0.15 | 0.857 | F 84% |
| 139 | 8.56 to 8.79 | 1.04 | 0.10 | 0.853 | F 84% |
| 140 | 8.63 to 8.84 | 1.01 | 0.18 | 0.851 | F 85% |
| 141 | 8.82 to 8.92 | 0.98 | 0.21 | 0.848 | F 86% |
| 142 | 8.85 to 9.01 | 0.98 | 0.16 | 0.845 | F 86% |
| 143 | 8.97 to 9.11 | 0.92 | 0.24 | 0.843 | F 87% |
| 144 | 9.01 to 9.26 | 1.00 | 0.16 | 0.840 | F 85% |
| 145 | 9.07 to 9.94 | 0.51 | 0.40 | 0.831 | F 91% |
| 146 | 9.20 to 10.08 | 0.72 | 0.31 | 0.827 | F 89% |
| 147 | 10.20 to 10.67 | 1.08 | 0.53 | 0.797 | F 96% |
| 148 | 10.25 to 10.77 | 1.07 | 0.50 | 0.794 | F 96% |
| 149 | 10.33 to 10.98 | 1.16 | 0.39 | 0.787 | F 96% |
| 150 | 10.71 to 11.19 | 1.20 | 0.53 | 0.779 | F 96% |
| 151 | 11.10 to 11.43 | 0.53 | 0.40 | 0.767 | F 95% |
| 152 | 11.29 to 11.74 | 0.62 | 0.46 | 0.761 | F 95% |
| 153 | 11.61 to 12.00 | 0.82 | 0.13 | 0.749 | F 94% |
| 154 | 11.80 to 12.13 | 0.88 | 0.08 | 0.743 | F 94% |
| 155 | 11.85 to 12.59 | 0.72 | 0.12 | 0.736 | F 94% |
| 156 | 12.09 to 13.06 | 0.63 | 0.10 | 0.725 | F 93% |
| 157 | 14.31 to 14.53 | 0.30 | 0.08 | 0.654 | F 87% |
| 158 | 14.41 to 14.57 | 0.27 | 0.11 | 0.650 | F 87% |
| 159 | 14.49 to 14.62 | 0.27 | 0.11 | 0.648 | F 87% |
| 160 | 14.54 to 14.65 | 0.31 | 0.09 | 0.647 | F 87% |
| 161 | 14.59 to 14.77 | 0.33 | 0.07 | 0.645 | F 87% |
| 162 | 14.65 to 14.82 | 0.35 | 0.06 | 0.643 | F 87% |
| 163 | 14.74 to 14.87 | 0.31 | 0.10 | 0.640 | F 87% |
| 164 | 14.79 to 14.97 | 0.19 | 0.08 | 0.637 | F 86% |
| 165 | 14.84 to 15.01 | 0.19 | 0.06 | 0.635 | F 86% |
| 166 | 14.90 to 15.07 | 0.21 | 0.06 | 0.633 | F 86% |
| 167 | 15.00 to 15.11 | 0.18 | 0.07 | 0.630 | F 86% |
| 168 | 15.03 to 15.16 | 0.16 | 0.09 | 0.628 | F 86% |
| 169 | 15.12 to 15.24 | 0.13 | 0.07 | 0.625 | F 85% |
| 170 | 15.17 to 15.31 | 0.19 | 0.06 | 0.623 | F 85% |
| 171 | 15.20 to 15.44 | 0.22 | 0.07 | 0.621 | F 85% |
| 172 | 15.26 to 15.48 | 0.33 | 0.08 | 0.618 | F 86% |
| 173 | 15.46 to 15.68 | 0.38 | 0.05 | 0.611 | F 86% |
| 174 | 15.51 to 15.82 | 0.38 | 0.04 | 0.608 | F 86% |
| 175 | 15.60 to 16.08 | 0.34 | 0.03 | 0.600 | F 86% |
| 176 | 15.68 to 16.19 | 0.35 | 0.02 | 0.595 | F 85% |
| 177 | 16.05 to 16.35 | 0.33 | 0.03 | 0.587 | F 85% |
| 178 | 16.22 to 16.75 | 0.33 | 0.02 | 0.581 | F 85% |
| 179 | 16.39 to 16.90 | 0.29 | 0.04 | 0.571 | F 85% |
| 180 | 16.48 to 16.96 | 0.26 | 0.04 | 0.569 | F 85% |

#### Expansion to first order

Warming at a fixed cell builds up a thermal pressure, positive in compression, whose slope with temperature is Σ c·γᵢ/V over the modes, where c is a mode's heat capacity. Letting the cell yield turns that into α = S·Σ c·γ/V. At 300 K, Cv = 2.6973 k per atom and V = 18.459 Å³ per atom, so Cv/V = 2.0175 MPa/K.

| Direction | γ, weighted by heat capacity | Thermal pressure's slope (MPa/K) | α (10⁻⁶/K) |
| --- | --- | --- | --- |
| xx | 1.248 | 2.517 | 25.15 |
| yy | 1.105 | 2.230 | 29.42 |
| zz | 0.896 | 1.807 | 12.62 |
| yz | −0.036 | −0.072 | 3.32 |
| xz | 0.025 | 0.051 | 4.82 |
| xy | −0.005 | −0.010 | −10.12 |

The first three add up to a volume coefficient of 67.2×10⁻⁶/K, and the shears are engineering strains. The tensor's principal values are 11.8, 22.6, 32.8×10⁻⁶/K. Zero-point motion alone swells the static cell by 0.88% in volume. The heat capacity at constant pressure adds T·V·α·C·α, which is 0.0609 k per atom at 300 K.

| T (K) | γ = αBV/Cv | α along a (10⁻⁶/K) | along b | along c | α volume | Volume over the static one (%) | Cp (J/(K mol of atoms)) |
| --- | --- | --- | --- | --- | --- | --- | --- |
| 30 | 0.710 | 0.79 | 3.39 | 5.86 | 9.16 | 0.887 | 4.324 |
| 40 | 0.863 | 2.83 | 6.87 | 7.32 | 16.35 | 0.900 | 6.352 |
| 50 | 0.955 | 5.27 | 10.07 | 8.54 | 23.39 | 0.920 | 8.225 |
| 75 | 1.049 | 11.18 | 15.90 | 10.68 | 37.46 | 0.997 | 12.016 |
| 100 | 1.069 | 15.63 | 19.42 | 11.97 | 46.74 | 1.103 | 14.744 |
| 125 | 1.066 | 18.69 | 21.71 | 12.80 | 52.90 | 1.228 | 16.773 |
| 150 | 1.055 | 20.76 | 23.30 | 13.38 | 57.15 | 1.366 | 18.335 |
| 200 | 1.033 | 23.19 | 25.36 | 14.11 | 62.41 | 1.666 | 20.540 |
| 250 | 1.016 | 24.45 | 26.58 | 14.55 | 65.37 | 1.986 | 21.967 |
| 300 | 1.004 | 25.18 | 27.35 | 14.82 | 67.18 | 2.318 | 22.933 |
| 350 | 0.996 | 25.63 | 27.87 | 15.00 | 68.36 | 2.657 | 23.620 |
| 400 | 0.990 | 25.93 | 28.23 | 15.12 | 69.16 | 3.001 | 24.130 |
| 450 | 0.986 | 26.13 | 28.48 | 15.21 | 69.73 | 3.348 | 24.527 |
| 500 | 0.983 | 26.28 | 28.67 | 15.28 | 70.14 | 3.698 | 24.847 |
| 600 | 0.979 | 26.48 | 28.93 | 15.37 | 70.70 | 4.402 | 25.344 |
| 700 | 0.976 | 26.60 | 29.08 | 15.42 | 71.04 | 5.111 | 25.728 |
| 800 | 0.974 | 26.67 | 29.19 | 15.46 | 71.27 | 5.823 | 26.049 |

Under 30 K the mesh is too coarse for the few modes that count. By 900 K the strain from warming has passed 1.7% in the mean or 3% in one direction, and a theory of first order gives no value.

#### The quasi-harmonic approximation over volume

At each of these volumes the cell's shape and the atoms were relaxed in the static potential, and the phonons were calculated again. Energies are in meV per atom, the static one being measured from the static minimum.

| Change (%) | Volume (Å³/atom) | Static energy | Static pressure (GPa) | Lowest mode (THz) | Mean (THz) | Phonons' free energy at 0 K | 300 K | 600 K | 900 K | In the fit |
| --- | --- | --- | --- | --- | --- | --- | --- | --- | --- | --- |
| −3.5 | 17.813 | 2.24 | 1.137 | 0.17i | 6.242 | 38.72 | −17.50 | −149.59 | −320.75 | yes |
| −2.0 | 18.090 | 0.71 | 0.630 | 0.15i | 6.166 | 38.25 | −18.66 | −151.78 | −323.99 | yes |
| −1.0 | 18.274 | 0.17 | 0.308 | 0.15i | 6.116 | 37.94 | −19.46 | −153.30 | −326.25 | yes |
| 0.0 | 18.459 | 0.00 | 0.000 | 0.16i | 6.065 | 37.62 | −20.30 | −154.89 | −328.61 | yes |
| 1.0 | 18.643 | 0.17 | −0.295 | 0.16i | 6.017 | 37.33 | −21.06 | −156.35 | −330.77 | yes |
| 2.0 | 18.828 | 0.67 | −0.575 | 0.15i | 5.969 | 37.03 | −21.91 | −157.96 | −333.16 | yes |
| 3.5 | 19.105 | 2.01 | −0.966 | 0.16i | 5.898 | 36.59 | −23.19 | −160.41 | −336.82 | yes |
| 5.0 | 19.382 | 3.99 | −1.320 | 0.15i | 5.829 | 36.16 | −24.54 | −163.02 | −340.70 | yes |
| 7.0 | 19.751 | 7.52 | −1.734 | 0.16i | 5.746 | 35.65 | −26.27 | −166.36 | −345.68 | yes |
| 9.5 | 20.212 | 13.16 | −2.165 | 0.17i | 5.650 | 35.05 | −28.54 | −170.78 | −352.27 | yes |

Modes that are imaginary or under 0.1 THz are left out of the sums, and take their entropy with them. So the fit uses the longest run of volumes round the static one in which a real lowest mode keeps a third of its frequency, the share that is left out changes by under 0.05%, the cell relaxed, and the results lie on smooth curves.

The static energy is fitted by a third-order Birch–Murnaghan curve, which gives the calculated pressures within 0.03 GPa, and the phonons' free energy by a parabola, which misses it at 300 K by at most 0.046 meV per atom. Their sum F is least at the equilibrium volume. There B = V·∂²F/∂V², α = (∂s/∂V)/B with s the entropy, and Cp = Cv + T·V·B·α².

| T (K) | Volume (Å³/atom) | B (GPa) | α volume (10⁻⁶/K) | The same to first order | Cp (J/(K mol of atoms)) |
| --- | --- | --- | --- | --- | --- |
| 0 | 18.6166 | 29.5 | 0.0 | 0.0 | 0.000 |
| 50 | 18.6262 | 29.3 | 27.2 | 23.4 | 8.332 |
| 75 | 18.6424 | 29.0 | 42.5 | 37.5 | 12.138 |
| 100 | 18.6646 | 28.6 | 53.0 | 46.7 | 14.867 |
| 125 | 18.6916 | 28.3 | 60.4 | 52.9 | 16.895 |
| 150 | 18.7210 | 27.9 | 66.0 | 57.1 | 18.459 |
| 200 | 18.7869 | 27.1 | 74.2 | 62.4 | 20.676 |
| 250 | 18.8601 | 26.3 | 80.4 | 65.4 | 22.130 |
| 300 | 18.9387 | 25.4 | 85.8 | 67.2 | 23.139 |
| 350 | 19.0221 | 24.6 | 90.9 | 68.4 | 23.886 |
| 400 | 19.1115 | 23.7 | 96.0 | 69.2 | 24.480 |
| 450 | 19.2057 | 22.8 | 101.4 | 69.7 | 24.983 |
| 500 | 19.3065 | 21.9 | 107.1 | 70.1 | 25.439 |
| 600 | 19.5266 | 20.0 | 120.5 | 70.7 | 26.317 |
| 700 | 19.7798 | 18.0 | 137.7 | 71.0 | 27.291 |
| 800 | 20.0762 | 15.8 | 161.3 | 71.3 | 28.542 |

By 900 K the least free energy has left the volumes in the fit, and no value is given.

#### Error bars

The first-order calculation was repeated with a supercell of 960 atoms, a mesh of 6×4×4 and strains of ±1.0%. Its lowest mode is 0.22i THz. At 300 K the two runs give the following.

| Run | α along a (10⁻⁶/K) | along b | along c | α volume | γ = αBV/Cv | Static B (GPa) | Cp (J/(K mol of atoms)) | Entropy (J/(K mol of atoms)) |
| --- | --- | --- | --- | --- | --- | --- | --- | --- |
| Main | 25.18 | 27.35 | 14.82 | 67.18 | 1.00 | 30.16 | 22.93 | 34.31 |
| Repeated | 28.92 | 29.56 | 11.34 | 68.44 | 1.02 | 30.13 | 22.96 | 34.29 |

The fit over volume was repeated without an outer volume.

| Fit | B (GPa) | α volume (10⁻⁶/K) |
| --- | --- | --- |
| All volumes | 25.44 | 85.81 |
| Without the smallest | 25.64 | 85.15 |
| Without the largest | 25.54 | 85.63 |

| Value | Source | Arithmetic | Change |
| --- | --- | --- | --- |
| Volume expansion, first order (10⁻⁶/K) | supercell, mesh and strain | 68.44 − 67.18 | 1.26 |
| Volume expansion, first order (10⁻⁶/K) | the two theories | 85.81 − 67.18 | 18.63 |
| Volume expansion, quasi-harmonic over volume (10⁻⁶/K) | the two theories | 67.18 − 85.81 | −18.63 |
| Volume expansion, quasi-harmonic over volume (10⁻⁶/K) | the fit's range | 85.15 − 85.81 | −0.66 |
| Grüneisen parameter, αBV/Cv | supercell, mesh and strain | 1.02 − 1.00 | 0.02 |
| Grüneisen parameter, αBV/Cv | the two theories | 18.63 × 0.0149, which is BV/Cv in 10⁶ K | 0.28 |
| Cp (J/(K mol of atoms)) | supercell, mesh and strain | 22.96 − 22.93 | 0.03 |
| Cp (J/(K mol of atoms)) | the expansion's bar | 2 × 18.67/67.18 × 0.51, which is Cp − Cv | 0.28 |
| Vibrational entropy (J/(K mol of atoms)) | supercell, mesh and strain | 34.29 − 34.31 | −0.02 |
| Static bulk modulus (GPa) | supercell, mesh and strain | 30.13 − 30.16 | −0.03 |
| Bulk modulus, quasi-harmonic over volume (GPa) | the fit's range | 25.64 − 25.44 | 0.20 |

A value's bar is the root of the sum of the squares of its changes, and at least one in the last place that is printed.

### Ordering F2-23

The ordering (P1, 60 atoms) was taken from DFT and relaxed again in the learned potential, since phonons need a structure at rest in the forces that are used. Its volume went from 18.388 to 18.470 Å³ per atom, a change of 0.4%, and the furthest that an atom moved within the cell was 0.235 Å. The conventional cell is then a = 8.376, b = 11.217 and c = 12.528 Å, with α = 106.1°, β = 90.0° and γ = 101.1°.

The force constants come from moving each of the 60 atoms of the primitive cell by ±0.02 Å along three axes, in a supercell of 2100 atoms whose shortest repeat is 36.6 Å. On a mesh of 8×6×6 wave vectors, which avoids Γ, the frequencies reach 16.98 THz and average 6.06 THz. As interpolated, the lowest is imaginary, at 0.07i THz, and the 0.00% of the modes that are imaginary or under 0.1 THz are left out of every sum.

The softest interpolated modes were calculated again in supercells that hold their wave vectors, which are given in the conventional cell's reciprocal axes.

| q | Atoms in the supercell | Lowest mode as interpolated (THz) | Calculated directly (THz) |
| --- | --- | --- | --- |
| (−1/18, 1/9, 1/9) | 1080 | 0.11i | 0.20 |
| (0, 1/4, −1/4) | 240 | 0.18i | 0.42 |

The mesh's modes are spread as follows, per atom of the crystal. Each mode is divided among the elements by their shares of its kinetic energy.

| Frequency (THz) | All | Sn | K | F | Ag | Rb |
| --- | --- | --- | --- | --- | --- | --- |
| 0.00 to 0.57 | 0.0161 | 0.0058 | 0.0005 | 0.0064 | 0.0023 | 0.0011 |
| 0.57 to 1.13 | 0.1329 | 0.0444 | 0.0024 | 0.0415 | 0.0376 | 0.0071 |
| 1.13 to 1.70 | 0.2326 | 0.0923 | 0.0046 | 0.0584 | 0.0562 | 0.0211 |
| 1.70 to 2.26 | 0.1653 | 0.0586 | 0.0064 | 0.0525 | 0.0144 | 0.0333 |
| 2.26 to 2.83 | 0.2652 | 0.0685 | 0.0163 | 0.1071 | 0.0112 | 0.0621 |
| 2.83 to 3.40 | 0.2221 | 0.0549 | 0.0374 | 0.0871 | 0.0115 | 0.0312 |
| 3.40 to 3.96 | 0.2390 | 0.0533 | 0.0445 | 0.1023 | 0.0207 | 0.0182 |
| 3.96 to 4.53 | 0.1905 | 0.0308 | 0.0425 | 0.0990 | 0.0053 | 0.0129 |
| 4.53 to 5.09 | 0.1689 | 0.0277 | 0.0271 | 0.0832 | 0.0245 | 0.0063 |
| 5.09 to 5.66 | 0.1715 | 0.0185 | 0.0105 | 0.1282 | 0.0114 | 0.0030 |
| 5.66 to 6.23 | 0.1198 | 0.0192 | 0.0022 | 0.0967 | 0.0009 | 0.0008 |
| 6.23 to 6.79 | 0.1212 | 0.0147 | 0.0016 | 0.1028 | 0.0013 | 0.0008 |
| 6.79 to 7.36 | 0.1181 | 0.0150 | 0.0012 | 0.0997 | 0.0013 | 0.0007 |
| 7.36 to 7.92 | 0.1035 | 0.0113 | 0.0011 | 0.0898 | 0.0005 | 0.0007 |
| 7.92 to 8.49 | 0.0100 | 0.0016 | 0.0001 | 0.0082 | 0.0000 | 0.0000 |
| 8.49 to 9.06 | 0.1135 | 0.0151 | 0.0009 | 0.0969 | 0.0003 | 0.0004 |
| 9.06 to 9.62 | 0.0332 | 0.0037 | 0.0003 | 0.0290 | 0.0001 | 0.0002 |
| 9.62 to 10.19 | 0.0100 | 0.0006 | 0.0000 | 0.0093 | 0.0000 | 0.0000 |
| 10.19 to 10.75 | 0.0425 | 0.0014 | 0.0000 | 0.0410 | 0.0001 | 0.0000 |
| 10.75 to 11.32 | 0.0370 | 0.0017 | 0.0000 | 0.0352 | 0.0001 | 0.0000 |
| 11.32 to 11.89 | 0.0388 | 0.0020 | 0.0000 | 0.0366 | 0.0000 | 0.0000 |
| 11.89 to 12.45 | 0.0406 | 0.0025 | 0.0001 | 0.0380 | 0.0000 | 0.0000 |
| 12.45 to 13.02 | 0.0075 | 0.0005 | 0.0000 | 0.0069 | 0.0000 | 0.0000 |
| 13.02 to 13.58 | 0.0002 | 0.0000 | 0.0000 | 0.0002 | 0.0000 | 0.0000 |
| 14.15 to 14.72 | 0.0877 | 0.0114 | 0.0000 | 0.0763 | 0.0000 | 0.0000 |
| 14.72 to 15.28 | 0.1551 | 0.0216 | 0.0001 | 0.1333 | 0.0001 | 0.0000 |
| 15.28 to 15.85 | 0.0669 | 0.0095 | 0.0000 | 0.0573 | 0.0001 | 0.0000 |
| 15.85 to 16.42 | 0.0521 | 0.0075 | 0.0000 | 0.0445 | 0.0000 | 0.0000 |
| 16.42 to 16.98 | 0.0382 | 0.0058 | 0.0000 | 0.0323 | 0.0000 | 0.0000 |

#### Heat capacity and entropy

With x = hν/kT, a mode adds k·x²eˣ/(eˣ − 1)² to the heat capacity, k[x/(eˣ − 1) − ln(1 − e⁻ˣ)] to the entropy, and hν/2 + kT ln(1 − e⁻ˣ) to the free energy. These are averaged over the mesh, and given per atom. The mean square frequency is 56.93 THz², which corresponds to a Debye temperature of (h/k)·√(5⟨ν²⟩/3) = 467 K.

| T (K) | Free energy (meV) | Energy (meV) | Entropy (k) | Cv (k) | Cv (J/(g K)) |
| --- | --- | --- | --- | --- | --- |
| 0 | 37.62 | 37.62 | 0.0000 | 0.0000 | 0.0000 |
| 30 | 37.38 | 38.12 | 0.2851 | 0.5192 | 0.0852 |
| 40 | 37.06 | 38.67 | 0.4681 | 0.7627 | 0.1252 |
| 50 | 36.57 | 39.43 | 0.6628 | 0.9872 | 0.1621 |
| 75 | 34.61 | 42.07 | 1.1539 | 1.4401 | 0.2365 |
| 100 | 31.62 | 45.54 | 1.6150 | 1.7635 | 0.2896 |
| 125 | 27.68 | 49.61 | 2.0353 | 2.0018 | 0.3287 |
| 150 | 22.88 | 54.12 | 2.4171 | 2.1834 | 0.3585 |
| 200 | 10.99 | 64.12 | 3.0827 | 2.4356 | 0.3999 |
| 250 | −3.54 | 74.98 | 3.6445 | 2.5941 | 0.4259 |
| 300 | −20.30 | 86.39 | 4.1272 | 2.6974 | 0.4429 |
| 350 | −39.01 | 98.18 | 4.5486 | 2.7673 | 0.4544 |
| 400 | −59.43 | 110.21 | 4.9215 | 2.8162 | 0.4624 |
| 450 | −81.37 | 122.42 | 5.2554 | 2.8516 | 0.4682 |
| 500 | −104.67 | 134.77 | 5.5572 | 2.8778 | 0.4725 |
| 600 | −154.90 | 159.74 | 6.0853 | 2.9133 | 0.4784 |
| 700 | −209.33 | 184.94 | 6.5362 | 2.9354 | 0.4820 |
| 800 | −267.38 | 210.31 | 6.9292 | 2.9501 | 0.4844 |
| 900 | −328.62 | 235.77 | 7.2773 | 2.9603 | 0.4861 |
| 1000 | −392.70 | 261.32 | 7.5896 | 2.9677 | 0.4873 |

#### Stiffness

The cell was strained by ±0.6% in each of the six Voigt directions, with shears as engineering strains, and its atoms were relaxed each time. x, y and z are the Cartesian axes in which the conventional cell's unit vectors are a = (1.000, 0.002, 0.002), b = (−0.194, 0.981, −0.012), c = (−0.001, −0.271, 0.963). Stresses are in GPa, and positive in tension.

| Strain | xx | yy | zz | yz | xz | xy | Energy (meV/atom) | Largest shift (Å) |
| --- | --- | --- | --- | --- | --- | --- | --- | --- |
| +xx | 0.376 | 0.112 | 0.174 | −0.013 | −0.001 | −0.002 | 0.135 | 0.027 |
| −xx | −0.419 | −0.108 | −0.182 | 0.015 | 0.002 | 0.001 | 0.143 | 0.043 |
| +yy | 0.109 | 0.319 | 0.127 | 0.034 | −0.002 | −0.005 | 0.113 | 0.028 |
| −yy | −0.111 | −0.328 | −0.127 | −0.037 | 0.002 | 0.005 | 0.113 | 0.038 |
| +zz | 0.173 | 0.127 | 0.214 | −0.005 | 0.000 | −0.001 | 0.077 | 0.021 |
| −zz | −0.183 | −0.128 | −0.218 | 0.006 | 0.000 | 0.000 | 0.077 | 0.021 |
| +yz | −0.014 | 0.035 | −0.005 | 0.053 | −0.001 | −0.001 | 0.021 | 0.018 |
| −yz | 0.014 | −0.035 | 0.005 | −0.053 | 0.000 | 0.001 | 0.020 | 0.025 |
| +xz | −0.003 | −0.003 | −0.003 | 0.000 | 0.123 | −0.027 | 0.045 | 0.018 |
| −xz | 0.000 | 0.001 | −0.002 | 0.001 | −0.123 | 0.027 | 0.045 | 0.012 |
| +xy | −0.001 | −0.005 | −0.001 | −0.001 | −0.027 | 0.038 | 0.015 | 0.010 |
| −xy | 0.002 | 0.005 | 0.000 | 0.001 | 0.027 | −0.039 | 0.016 | 0.011 |

Each column of the stiffness is the difference between two such stresses over 0.012. So C₁₁ = (0.376 − (−0.419))/0.012 = 66.3 GPa. Making the matrix symmetric and giving it the relaxed structure's symmetry changes no entry by more than 0.1 GPa.

| C (GPa) | xx | yy | zz | yz | xz | xy |
| --- | --- | --- | --- | --- | --- | --- |
| xx | 66.3 | 18.3 | 29.7 | −2.3 | −0.2 | −0.2 |
| yy | 18.3 | 53.9 | 21.2 | 5.9 | −0.3 | −0.8 |
| zz | 29.7 | 21.2 | 36.0 | −0.9 | 0.0 | −0.1 |
| yz | −2.3 | 5.9 | −0.9 | 8.8 | −0.1 | −0.1 |
| xz | −0.2 | −0.3 | 0.0 | −0.1 | 20.5 | −4.5 |
| xy | −0.2 | −0.8 | −0.1 | −0.1 | −4.5 | 6.4 |

Its least eigenvalue is 5.1 GPa, so it resists every strain. Its inverse is the compliance S, and one over the sum of S's upper left nine entries is the static bulk modulus under even pressure, 30.6 GPa.

#### Grüneisen parameters

The force constants were calculated again in each of the twelve strained cells. A mode with eigenvector e and angular frequency ω then has γᵢ = −⟨e|∂D/∂εᵢ|e⟩/(2ω²) = −∂ln ω/∂εᵢ, where D is the dynamical matrix, and its volume parameter is the mean of γ along x, y and z. The optical modes at Γ are these. Modes within 0.005 THz share their mean. No separate long-range electric term is added to the phonons, so the splitting of longitudinal from transverse optical modes is missing at Γ and rough near it.

| Mode | THz | Mostly | γ xx | γ yy | γ zz | γ volume |
| --- | --- | --- | --- | --- | --- | --- |
| 4 | 0.52 | F 95% | −34.51 | −29.56 | −6.23 | −23.43 |
| 5 | 0.61 | F 58% | −8.48 | −6.39 | −0.10 | −4.99 |
| 6 | 0.67 | F 56% | 2.54 | 1.12 | −3.30 | 0.12 |
| 7 | 0.71 | Sn 59% | −1.42 | −4.91 | −0.02 | −2.11 |
| 8 | 0.94 | Sn 36% | −0.86 | −0.25 | −1.05 | −0.72 |
| 9 | 0.95 | Sn 51% | −0.57 | −0.06 | 1.34 | 0.24 |
| 10 | 0.99 | Ag 60% | 3.04 | 1.80 | 0.75 | 1.86 |
| 11 | 1.06 | Sn 41% | −0.46 | 0.77 | −0.95 | −0.21 |
| 12 | 1.13 | Sn 44% | −0.11 | 1.79 | 0.28 | 0.66 |
| 13 | 1.14 | Sn 54% | 0.25 | 0.80 | 0.45 | 0.50 |
| 14 | 1.19 | Sn 43% | 0.12 | 1.14 | 0.39 | 0.55 |
| 15 | 1.20 | Ag 74% | 2.57 | 0.00 | 0.21 | 0.93 |
| 16 | 1.24 | Ag 68% | −0.94 | 0.01 | 0.86 | −0.02 |
| 17 | 1.29 | Sn 48% | 2.57 | 1.24 | 2.94 | 2.25 |
| 18 | 1.43 | Sn 68% | 1.46 | 0.43 | 1.49 | 1.12 |
| 19 | 1.48 | Sn 60% | 1.08 | 0.13 | 0.55 | 0.59 |
| 20 | 1.55 | Sn 54% | 0.63 | 0.19 | 0.80 | 0.54 |
| 21 | 1.61 | Sn 45% | 1.57 | 1.56 | 0.13 | 1.09 |
| 22 | 1.66 | Sn 44% | 2.03 | 0.29 | −0.34 | 0.66 |
| 23 | 1.70 | Sn 48% | 0.44 | 0.41 | 0.45 | 0.43 |
| 24 | 1.71 | Sn 39% | −0.18 | −0.21 | −0.55 | −0.31 |
| 25 | 1.79 | Sn 35% | −0.12 | 1.15 | 0.38 | 0.47 |
| 26 | 1.89 | Sn 38% | 0.33 | 0.44 | 0.41 | 0.39 |
| 27 | 1.91 | F 28% | 0.71 | 1.53 | 0.30 | 0.85 |
| 28 | 1.95 | Sn 39% | 0.77 | 0.96 | 1.42 | 1.05 |
| 29 | 2.00 | Sn 38% | 1.37 | 0.59 | 0.53 | 0.83 |
| 30 | 2.14 | F 41% | 2.77 | −0.71 | −0.19 | 0.62 |
| 31 | 2.15 | F 46% | 0.63 | −0.30 | 0.78 | 0.37 |
| 32 | 2.25 | F 56% | 0.89 | 1.10 | 0.55 | 0.85 |
| 33 | 2.31 | F 38% | 0.21 | 3.75 | 1.07 | 1.68 |
| 34 | 2.33 | F 52% | −0.72 | 2.59 | 0.48 | 0.78 |
| 35 | 2.36 | Rb 56% | 0.99 | 2.45 | 1.26 | 1.57 |
| 36 | 2.36 | F 52% | 0.87 | 3.06 | 1.26 | 1.73 |
| 37 | 2.40 | F 57% | 1.51 | 2.24 | 0.98 | 1.57 |
| 38 | 2.43 | F 37% | 0.60 | 0.81 | 0.28 | 0.56 |
| 39 | 2.46 | F 38% | 0.95 | 2.01 | −0.01 | 0.98 |
| 40 | 2.48 | Rb 37% | 1.14 | 1.01 | 1.64 | 1.26 |
| 41 | 2.53 | F 44% | 0.97 | 0.24 | 0.91 | 0.71 |
| 42 | 2.55 | F 46% | 1.31 | 0.97 | 0.93 | 1.07 |
| 43 | 2.60 | F 37% | 1.14 | 1.90 | 0.84 | 1.29 |
| 44 | 2.61 | Rb 35% | 2.09 | 1.45 | 1.81 | 1.78 |
| 45 | 2.63 | F 45% | 0.98 | 2.31 | 1.22 | 1.50 |
| 46 | 2.67 | Rb 35% | 1.36 | 1.79 | 1.63 | 1.59 |
| 47 | 2.70 | Sn 37% | 1.86 | 0.79 | 1.12 | 1.26 |
| 48 | 2.73 | F 49% | 0.87 | 1.82 | 0.72 | 1.14 |
| 49 | 2.75 | Sn 40% | 1.31 | 1.08 | 0.98 | 1.12 |
| 50 | 2.81 | F 41% | 1.69 | 2.23 | 1.37 | 1.76 |
| 51 | 2.83 | F 37% | 1.27 | 1.47 | 1.09 | 1.28 |
| 52 | 2.84 | F 37% | 1.49 | 1.29 | 1.00 | 1.26 |
| 53 | 2.90 | F 46% | 0.33 | 2.37 | 0.71 | 1.14 |
| 54 | 2.93 | F 61% | 1.00 | 0.98 | 0.89 | 0.96 |
| 55 | 3.00 | F 45% | 1.19 | 1.43 | 0.91 | 1.18 |
| 56 | 3.04 | F 44% | 0.46 | 0.84 | 1.14 | 0.81 |
| 57 | 3.08 | F 44% | 0.48 | 1.04 | 0.67 | 0.73 |
| 58 | 3.09 | F 56% | 1.44 | 1.51 | 0.53 | 1.16 |
| 59 | 3.16 | F 27% | 1.52 | 1.73 | 1.25 | 1.50 |
| 60 | 3.22 | F 38% | 1.57 | 1.02 | 1.23 | 1.28 |
| 61 | 3.25 | F 35% | 0.60 | 1.83 | 1.47 | 1.30 |
| 62 | 3.28 | F 44% | 1.21 | 2.16 | 1.39 | 1.59 |
| 63 | 3.36 | F 38% | 0.96 | 2.78 | 1.26 | 1.67 |
| 64 | 3.39 | F 33% | 0.76 | 2.79 | 1.21 | 1.59 |
| 65 | 3.45 | K 43% | 1.76 | 1.84 | 1.85 | 1.82 |
| 66 | 3.53 | F 45% | 0.86 | 1.59 | 1.11 | 1.18 |
| 67 | 3.55 | F 43% | 2.23 | 1.72 | 1.14 | 1.69 |
| 68 | 3.60 | F 43% | 1.18 | 2.06 | 0.92 | 1.39 |
| 69 | 3.65 | F 38% | 1.61 | 2.20 | 1.31 | 1.71 |
| 70 | 3.66 | F 34% | 1.77 | 3.13 | 1.77 | 2.22 |
| 71 | 3.69 | F 53% | 2.37 | 1.75 | 0.72 | 1.62 |
| 72 | 3.71 | F 41% | 1.41 | 2.19 | 1.46 | 1.68 |
| 73 | 3.78 | F 63% | 1.50 | 2.91 | 1.20 | 1.87 |
| 74 | 3.84 | F 49% | 2.99 | 1.47 | 0.72 | 1.73 |
| 75 | 3.88 | F 48% | 2.14 | 2.01 | 1.10 | 1.75 |
| 76 | 3.94 | F 35% | 2.22 | 2.03 | 1.72 | 1.99 |
| 77 | 3.98 | K 41% | 2.12 | 2.18 | 2.44 | 2.24 |
| 78 | 4.04 | F 61% | 2.02 | 2.40 | 0.94 | 1.79 |
| 79 | 4.08 | F 53% | 1.99 | 2.08 | 1.25 | 1.77 |
| 80 | 4.13 | F 55% | 2.61 | 1.37 | 1.44 | 1.81 |
| 81 | 4.22 | F 57% | 2.08 | 2.19 | 1.83 | 2.03 |
| 82 | 4.25 | F 52% | 2.34 | 1.27 | 1.68 | 1.76 |
| 83 | 4.30 | F 53% | 2.51 | 2.19 | 2.01 | 2.24 |
| 84 | 4.32 | F 50% | 1.71 | 1.75 | 1.41 | 1.62 |
| 85 | 4.36 | F 48% | 2.61 | 2.14 | 1.82 | 2.19 |
| 86 | 4.40 | F 61% | 2.54 | 1.26 | 1.66 | 1.82 |
| 87 | 4.44 | K 45% | 2.82 | 2.52 | 2.27 | 2.54 |
| 88 | 4.50 | F 47% | 2.43 | 2.25 | 1.73 | 2.14 |
| 89 | 4.58 | F 56% | 2.48 | 1.46 | 1.74 | 1.89 |
| 90 | 4.63 | F 48% | 2.19 | 2.31 | 1.71 | 2.07 |
| 91 | 4.86 | F 41% | 2.75 | 2.06 | 1.16 | 1.99 |
| 92 | 4.88 | F 42% | 2.67 | 2.05 | 1.51 | 2.08 |
| 93 | 4.89 | F 45% | 3.70 | 1.06 | 1.30 | 2.02 |
| 94 | 4.94 | Ag 45% | 1.86 | 2.68 | 1.23 | 1.92 |
| 95 | 4.97 | F 79% | 2.21 | 1.45 | 1.33 | 1.66 |
| 96 | 5.01 | F 78% | 2.73 | 1.59 | 1.48 | 1.93 |
| 97 | 5.04 | F 68% | 2.98 | 1.39 | 1.89 | 2.09 |
| 98 | 5.07 | F 59% | 2.88 | 1.76 | 1.26 | 1.97 |
| 99 | 5.11 | F 66% | 2.93 | 1.41 | 1.32 | 1.89 |
| 100 | 5.13 | F 85% | 1.11 | 0.59 | 0.65 | 0.79 |
| 101 | 5.14 | F 42% | 2.08 | 2.29 | 1.10 | 1.82 |
| 102 | 5.17 | F 78% | 1.43 | 1.29 | 0.56 | 1.09 |
| 103 | 5.19 | F 48% | 2.47 | 1.87 | 1.43 | 1.92 |
| 104 | 5.21 | F 74% | 1.69 | 0.69 | 1.05 | 1.14 |
| 105 | 5.24 | F 73% | 1.92 | 1.16 | 1.15 | 1.41 |
| 106 | 5.26 | F 69% | 1.59 | 1.56 | 0.74 | 1.30 |
| 107 | 5.27 | F 63% | 3.05 | 1.53 | 1.67 | 2.09 |
| 108 | 5.34 | F 79% | 3.86 | 1.14 | 2.01 | 2.34 |
| 109 | 5.69 | F 87% | 3.48 | 0.46 | 0.91 | 1.62 |
| 110 | 5.77 | F 85% | 2.71 | 0.68 | 1.05 | 1.48 |
| 111 | 5.85 | F 88% | 3.48 | 0.49 | 1.07 | 1.68 |
| 112 | 6.01 | F 84% | 1.21 | 1.14 | 1.23 | 1.19 |
| 113 | 6.01 | F 86% | 1.30 | 1.07 | 1.36 | 1.24 |
| 114 | 6.07 | F 83% | 0.45 | 1.30 | 1.26 | 1.00 |
| 115 | 6.18 | F 85% | 1.33 | 1.08 | 1.40 | 1.27 |
| 116 | 6.22 | F 78% | 0.62 | 0.98 | 0.78 | 0.79 |
| 117 | 6.27 | F 77% | 1.24 | 1.07 | 0.91 | 1.07 |
| 118 | 6.29 | F 66% | 1.46 | 0.62 | 0.63 | 0.90 |
| 119 | 6.31 | F 84% | 1.78 | 1.01 | 1.30 | 1.36 |
| 120 | 6.33 | F 86% | 1.29 | 0.88 | 1.23 | 1.13 |
| 121 | 6.37 | F 86% | 1.01 | 1.64 | 1.55 | 1.40 |
| 122 | 6.45 | F 85% | 0.84 | 0.76 | 0.95 | 0.85 |
| 123 | 6.51 | F 96% | 1.29 | 0.64 | 1.16 | 1.03 |
| 124 | 6.55 | F 94% | 1.17 | 0.59 | 0.94 | 0.90 |
| 125 | 6.58 | F 89% | 1.19 | 0.93 | 1.23 | 1.11 |
| 126 | 6.61 | F 92% | 1.11 | 0.44 | 0.76 | 0.77 |
| 127 | 7.04 | F 78% | 1.79 | 0.31 | −0.29 | 0.60 |
| 128 | 7.13 | F 81% | 1.43 | 0.60 | 1.02 | 1.01 |
| 129 | 7.30 | F 79% | 1.40 | 0.61 | 1.10 | 1.04 |
| 130 | 7.33 | F 79% | 1.28 | 0.54 | 1.05 | 0.96 |
| 131 | 7.44 | F 78% | 1.96 | 0.51 | 0.07 | 0.84 |
| 132 | 7.47 | F 77% | 1.19 | 0.59 | 1.11 | 0.96 |
| 133 | 7.52 | F 91% | 1.69 | 0.52 | 0.76 | 0.99 |
| 134 | 7.65 | F 86% | 1.61 | 0.64 | 0.75 | 1.00 |
| 135 | 7.67 | F 87% | 1.51 | 0.62 | 0.78 | 0.97 |
| 136 | 7.78 | F 86% | 1.46 | 0.67 | 0.81 | 0.98 |
| 137 | 8.57 | F 85% | 2.10 | 0.48 | 0.57 | 1.05 |
| 138 | 8.65 | F 85% | 2.32 | 0.38 | 0.50 | 1.07 |
| 139 | 8.69 | F 98% | 0.15 | 0.46 | 0.38 | 0.33 |
| 140 | 8.84 | F 87% | 1.56 | 0.35 | 0.57 | 0.83 |
| 141 | 8.84 | F 92% | 1.56 | 0.35 | 0.57 | 0.83 |
| 142 | 8.89 | F 89% | 1.73 | 0.46 | 0.52 | 0.90 |
| 143 | 8.91 | F 88% | 2.09 | 0.50 | 0.65 | 1.08 |
| 144 | 9.00 | F 84% | 2.20 | 0.14 | 0.74 | 1.03 |
| 145 | 9.07 | F 83% | 2.45 | 0.15 | 0.70 | 1.10 |
| 146 | 9.21 | F 84% | 2.37 | 0.16 | 0.74 | 1.09 |
| 147 | 10.25 | F 98% | 2.66 | 1.79 | 1.05 | 1.83 |
| 148 | 10.26 | F 98% | 1.62 | 1.55 | 1.04 | 1.40 |
| 149 | 10.39 | F 98% | 2.52 | 1.36 | 1.14 | 1.67 |
| 150 | 10.41 | F 98% | 2.97 | 1.12 | 1.13 | 1.74 |
| 151 | 11.39 | F 94% | −0.45 | 0.63 | 0.46 | 0.21 |
| 152 | 11.55 | F 95% | −0.56 | 0.56 | 0.39 | 0.13 |
| 153 | 11.97 | F 94% | 0.46 | 0.92 | 0.78 | 0.72 |
| 154 | 12.08 | F 94% | 0.57 | 0.95 | 0.86 | 0.79 |
| 155 | 12.23 | F 94% | 0.37 | 0.95 | 0.69 | 0.67 |
| 156 | 12.47 | F 93% | −0.01 | 0.87 | 0.65 | 0.50 |
| 157 | 14.34 | F 87% | 0.18 | 0.67 | 0.26 | 0.37 |
| 158 | 14.49 | F 87% | 0.21 | 0.74 | 0.31 | 0.42 |
| 159 | 14.53 | F 86% | −0.10 | 0.50 | 0.00 | 0.13 |
| 160 | 14.55 | F 86% | −0.15 | 0.48 | 0.03 | 0.12 |
| 161 | 14.63 | F 88% | 0.22 | 0.72 | 0.40 | 0.45 |
| 162 | 14.68 | F 87% | 0.03 | 0.64 | 0.20 | 0.29 |
| 163 | 14.76 | F 87% | 0.00 | 0.58 | 0.38 | 0.32 |
| 164 | 14.77 | F 87% | −0.03 | 0.56 | 0.20 | 0.24 |
| 165 | 14.92 | F 86% | −0.03 | 0.49 | 0.13 | 0.20 |
| 166 | 14.96 | F 86% | −0.10 | 0.46 | 0.11 | 0.16 |
| 167 | 14.97 | F 86% | −0.10 | 0.46 | 0.11 | 0.16 |
| 168 | 15.03 | F 86% | −0.16 | 0.44 | 0.02 | 0.10 |
| 169 | 15.14 | F 85% | −0.31 | 0.43 | −0.10 | 0.01 |
| 170 | 15.21 | F 85% | −0.10 | 0.51 | 0.03 | 0.14 |
| 171 | 15.26 | F 86% | 0.06 | 0.47 | 0.23 | 0.25 |
| 172 | 15.46 | F 86% | 0.34 | 0.57 | 0.45 | 0.45 |
| 173 | 15.47 | F 86% | 0.16 | 0.48 | 0.40 | 0.35 |
| 174 | 15.61 | F 86% | 0.33 | 0.55 | 0.43 | 0.44 |
| 175 | 15.78 | F 86% | 0.19 | 0.57 | 0.28 | 0.35 |
| 176 | 15.82 | F 86% | 0.20 | 0.57 | 0.28 | 0.35 |
| 177 | 16.11 | F 86% | 0.37 | 0.53 | 0.20 | 0.37 |
| 178 | 16.25 | F 86% | 0.32 | 0.48 | 0.24 | 0.35 |
| 179 | 16.79 | F 84% | 0.20 | 0.43 | 0.37 | 0.33 |
| 180 | 16.86 | F 84% | 0.07 | 0.41 | 0.17 | 0.21 |

Over the whole mesh, with the branches numbered by frequency at each wave vector:

| Branch | Range (THz) | Mean γ | Its standard deviation | Heat capacity at 300 K (k) | Mostly |
| --- | --- | --- | --- | --- | --- |
| 1 | 0.07i to 0.82 | −1.77 | 2.88 | 0.992 | Sn 40% |
| 2 | 0.19 to 0.90 | −2.12 | 4.56 | 0.999 | Sn 35% |
| 3 | 0.37 to 0.96 | −3.02 | 4.94 | 0.999 | F 38% |
| 4 | 0.53 to 1.00 | −1.90 | 3.51 | 0.999 | F 39% |
| 5 | 0.62 to 1.02 | −0.73 | 1.28 | 0.998 | F 37% |
| 6 | 0.67 to 1.07 | 0.08 | 0.71 | 0.998 | F 37% |
| 7 | 0.73 to 1.13 | 0.15 | 0.60 | 0.998 | Sn 34% |
| 8 | 0.81 to 1.17 | 0.04 | 0.57 | 0.998 | Sn 36% |
| 9 | 0.87 to 1.23 | −0.08 | 0.61 | 0.997 | Sn 38% |
| 10 | 0.96 to 1.24 | 0.19 | 0.50 | 0.997 | Sn 37% |
| 11 | 0.99 to 1.27 | 0.33 | 0.57 | 0.997 | Sn 38% |
| 12 | 1.13 to 1.30 | 0.46 | 0.46 | 0.997 | Sn 36% |
| 13 | 1.17 to 1.33 | 0.46 | 0.42 | 0.997 | Ag 41% |
| 14 | 1.20 to 1.38 | 0.61 | 0.47 | 0.996 | Ag 37% |
| 15 | 1.21 to 1.40 | 0.68 | 0.45 | 0.996 | Sn 37% |
| 16 | 1.25 to 1.42 | 0.74 | 0.41 | 0.996 | Sn 40% |
| 17 | 1.29 to 1.47 | 0.54 | 0.49 | 0.996 | Sn 43% |
| 18 | 1.34 to 1.52 | 0.50 | 0.47 | 0.996 | Sn 45% |
| 19 | 1.40 to 1.57 | 0.36 | 0.30 | 0.995 | Sn 44% |
| 20 | 1.45 to 1.60 | 0.40 | 0.37 | 0.995 | Sn 44% |
| 21 | 1.51 to 1.67 | 0.70 | 0.40 | 0.995 | Sn 44% |
| 22 | 1.53 to 1.70 | 0.59 | 0.36 | 0.994 | Sn 43% |
| 23 | 1.59 to 1.76 | 0.65 | 0.44 | 0.994 | Sn 41% |
| 24 | 1.66 to 1.80 | 0.84 | 0.42 | 0.994 | Sn 42% |
| 25 | 1.70 to 1.85 | 0.93 | 0.44 | 0.993 | Sn 42% |
| 26 | 1.74 to 1.92 | 0.93 | 0.35 | 0.993 | Sn 44% |
| 27 | 1.79 to 1.99 | 0.72 | 0.34 | 0.992 | Sn 39% |
| 28 | 1.84 to 2.05 | 0.91 | 0.29 | 0.992 | Sn 38% |
| 29 | 1.97 to 2.10 | 0.96 | 0.33 | 0.991 | Sn 33% |
| 30 | 2.03 to 2.16 | 0.95 | 0.24 | 0.991 | F 34% |
| 31 | 2.09 to 2.21 | 1.00 | 0.25 | 0.990 | F 36% |
| 32 | 2.13 to 2.27 | 1.08 | 0.25 | 0.990 | F 39% |
| 33 | 2.20 to 2.31 | 1.19 | 0.29 | 0.989 | F 42% |
| 34 | 2.24 to 2.34 | 1.36 | 0.28 | 0.989 | F 43% |
| 35 | 2.26 to 2.38 | 1.38 | 0.25 | 0.989 | F 43% |
| 36 | 2.32 to 2.41 | 1.43 | 0.23 | 0.988 | F 42% |
| 37 | 2.35 to 2.44 | 1.44 | 0.26 | 0.988 | F 42% |
| 38 | 2.37 to 2.48 | 1.42 | 0.32 | 0.987 | F 43% |
| 39 | 2.42 to 2.51 | 1.50 | 0.32 | 0.987 | F 44% |
| 40 | 2.45 to 2.56 | 1.43 | 0.33 | 0.987 | F 42% |
| 41 | 2.49 to 2.59 | 1.37 | 0.33 | 0.986 | F 41% |
| 42 | 2.52 to 2.64 | 1.39 | 0.33 | 0.986 | F 42% |
| 43 | 2.55 to 2.69 | 1.34 | 0.22 | 0.986 | F 38% |
| 44 | 2.59 to 2.74 | 1.29 | 0.19 | 0.985 | F 39% |
| 45 | 2.61 to 2.79 | 1.25 | 0.21 | 0.985 | F 37% |
| 46 | 2.63 to 2.81 | 1.22 | 0.23 | 0.984 | F 35% |
| 47 | 2.67 to 2.88 | 1.24 | 0.23 | 0.984 | F 35% |
| 48 | 2.71 to 2.91 | 1.24 | 0.23 | 0.984 | F 36% |
| 49 | 2.73 to 2.94 | 1.21 | 0.20 | 0.983 | F 38% |
| 50 | 2.76 to 2.97 | 1.15 | 0.21 | 0.983 | F 39% |
| 51 | 2.81 to 3.01 | 1.25 | 0.17 | 0.982 | F 36% |
| 52 | 2.85 to 3.04 | 1.28 | 0.17 | 0.982 | F 37% |
| 53 | 2.88 to 3.10 | 1.21 | 0.18 | 0.981 | F 40% |
| 54 | 2.91 to 3.14 | 1.23 | 0.17 | 0.980 | F 41% |
| 55 | 2.95 to 3.18 | 1.29 | 0.17 | 0.980 | F 41% |
| 56 | 3.02 to 3.21 | 1.24 | 0.18 | 0.979 | F 41% |
| 57 | 3.05 to 3.25 | 1.21 | 0.16 | 0.979 | F 42% |
| 58 | 3.10 to 3.28 | 1.28 | 0.14 | 0.978 | F 42% |
| 59 | 3.14 to 3.32 | 1.30 | 0.13 | 0.978 | F 39% |
| 60 | 3.17 to 3.37 | 1.30 | 0.18 | 0.977 | F 40% |
| 61 | 3.21 to 3.41 | 1.39 | 0.14 | 0.977 | F 39% |
| 62 | 3.27 to 3.45 | 1.39 | 0.13 | 0.976 | F 39% |
| 63 | 3.32 to 3.46 | 1.39 | 0.14 | 0.976 | F 40% |
| 64 | 3.35 to 3.52 | 1.53 | 0.14 | 0.975 | F 38% |
| 65 | 3.44 to 3.55 | 1.61 | 0.16 | 0.974 | F 40% |
| 66 | 3.47 to 3.60 | 1.58 | 0.12 | 0.974 | F 41% |
| 67 | 3.55 to 3.62 | 1.58 | 0.12 | 0.973 | F 43% |
| 68 | 3.57 to 3.65 | 1.59 | 0.17 | 0.972 | F 42% |
| 69 | 3.61 to 3.68 | 1.60 | 0.17 | 0.972 | F 44% |
| 70 | 3.65 to 3.72 | 1.60 | 0.17 | 0.971 | F 45% |
| 71 | 3.68 to 3.76 | 1.64 | 0.19 | 0.971 | F 43% |
| 72 | 3.71 to 3.80 | 1.69 | 0.14 | 0.970 | F 43% |
| 73 | 3.75 to 3.82 | 1.75 | 0.17 | 0.970 | F 45% |
| 74 | 3.80 to 3.87 | 1.74 | 0.15 | 0.969 | F 46% |
| 75 | 3.85 to 3.92 | 1.77 | 0.18 | 0.968 | F 44% |
| 76 | 3.88 to 3.98 | 1.86 | 0.16 | 0.968 | F 43% |
| 77 | 3.93 to 4.02 | 1.82 | 0.18 | 0.967 | F 45% |
| 78 | 3.97 to 4.06 | 1.80 | 0.15 | 0.966 | F 49% |
| 79 | 4.01 to 4.14 | 1.75 | 0.21 | 0.966 | F 54% |
| 80 | 4.05 to 4.18 | 1.77 | 0.19 | 0.965 | F 55% |
| 81 | 4.09 to 4.23 | 1.82 | 0.13 | 0.964 | F 56% |
| 82 | 4.12 to 4.27 | 1.82 | 0.14 | 0.963 | F 55% |
| 83 | 4.18 to 4.30 | 1.81 | 0.16 | 0.963 | F 56% |
| 84 | 4.23 to 4.34 | 1.88 | 0.17 | 0.962 | F 53% |
| 85 | 4.27 to 4.41 | 2.03 | 0.17 | 0.961 | F 50% |
| 86 | 4.31 to 4.46 | 2.02 | 0.16 | 0.960 | F 50% |
| 87 | 4.39 to 4.50 | 2.17 | 0.14 | 0.959 | F 49% |
| 88 | 4.45 to 4.56 | 2.13 | 0.15 | 0.958 | F 48% |
| 89 | 4.51 to 4.64 | 2.07 | 0.30 | 0.957 | F 48% |
| 90 | 4.56 to 4.72 | 2.05 | 0.23 | 0.956 | F 50% |
| 91 | 4.62 to 4.93 | 1.92 | 0.13 | 0.953 | F 48% |
| 92 | 4.67 to 4.95 | 2.03 | 0.12 | 0.952 | F 47% |
| 93 | 4.72 to 4.98 | 2.10 | 0.09 | 0.951 | F 45% |
| 94 | 4.76 to 4.99 | 2.02 | 0.08 | 0.950 | F 43% |
| 95 | 4.87 to 5.03 | 1.77 | 0.33 | 0.949 | F 52% |
| 96 | 4.90 to 5.07 | 1.90 | 0.18 | 0.948 | F 52% |
| 97 | 4.93 to 5.11 | 1.67 | 0.18 | 0.947 | F 54% |
| 98 | 4.96 to 5.15 | 1.57 | 0.36 | 0.947 | F 59% |
| 99 | 4.99 to 5.17 | 1.52 | 0.39 | 0.946 | F 58% |
| 100 | 5.04 to 5.19 | 1.64 | 0.36 | 0.946 | F 59% |
| 101 | 5.15 to 5.31 | 1.78 | 0.21 | 0.943 | F 73% |
| 102 | 5.18 to 5.36 | 1.81 | 0.27 | 0.943 | F 75% |
| 103 | 5.20 to 5.39 | 1.79 | 0.34 | 0.942 | F 75% |
| 104 | 5.22 to 5.43 | 1.66 | 0.35 | 0.941 | F 78% |
| 105 | 5.25 to 5.45 | 1.59 | 0.37 | 0.940 | F 80% |
| 106 | 5.27 to 5.49 | 1.46 | 0.49 | 0.940 | F 82% |
| 107 | 5.30 to 5.52 | 1.74 | 0.25 | 0.939 | F 81% |
| 108 | 5.34 to 5.61 | 1.82 | 0.24 | 0.937 | F 81% |
| 109 | 5.62 to 5.79 | 1.27 | 0.40 | 0.933 | F 81% |
| 110 | 5.67 to 5.84 | 1.18 | 0.48 | 0.932 | F 83% |
| 111 | 5.74 to 5.86 | 1.22 | 0.42 | 0.931 | F 83% |
| 112 | 5.82 to 5.99 | 1.24 | 0.25 | 0.929 | F 81% |
| 113 | 6.00 to 6.14 | 0.87 | 0.23 | 0.925 | F 80% |
| 114 | 6.04 to 6.18 | 1.01 | 0.15 | 0.925 | F 76% |
| 115 | 6.14 to 6.33 | 0.87 | 0.26 | 0.922 | F 83% |
| 116 | 6.18 to 6.36 | 0.81 | 0.18 | 0.921 | F 84% |
| 117 | 6.23 to 6.65 | 0.95 | 0.19 | 0.918 | F 81% |
| 118 | 6.26 to 6.73 | 0.89 | 0.14 | 0.916 | F 78% |
| 119 | 6.28 to 6.78 | 1.03 | 0.16 | 0.915 | F 79% |
| 120 | 6.33 to 6.84 | 0.91 | 0.22 | 0.913 | F 85% |
| 121 | 6.39 to 6.91 | 0.97 | 0.18 | 0.912 | F 86% |
| 122 | 6.45 to 7.02 | 0.97 | 0.08 | 0.909 | F 86% |
| 123 | 6.52 to 7.08 | 0.90 | 0.11 | 0.907 | F 87% |
| 124 | 6.54 to 7.11 | 1.01 | 0.11 | 0.906 | F 89% |
| 125 | 6.60 to 7.16 | 1.07 | 0.10 | 0.904 | F 89% |
| 126 | 6.64 to 7.19 | 1.06 | 0.10 | 0.903 | F 89% |
| 127 | 7.02 to 7.23 | 0.92 | 0.15 | 0.898 | F 84% |
| 128 | 7.13 to 7.30 | 0.99 | 0.12 | 0.896 | F 84% |
| 129 | 7.27 to 7.36 | 1.02 | 0.08 | 0.894 | F 83% |
| 130 | 7.31 to 7.42 | 0.99 | 0.08 | 0.892 | F 83% |
| 131 | 7.34 to 7.46 | 0.95 | 0.09 | 0.891 | F 83% |
| 132 | 7.38 to 7.56 | 1.00 | 0.07 | 0.889 | F 84% |
| 133 | 7.46 to 7.64 | 1.04 | 0.05 | 0.887 | F 89% |
| 134 | 7.53 to 7.66 | 1.05 | 0.05 | 0.885 | F 88% |
| 135 | 7.57 to 7.79 | 1.02 | 0.06 | 0.883 | F 88% |
| 136 | 7.64 to 7.85 | 1.03 | 0.08 | 0.881 | F 90% |
| 137 | 8.40 to 8.66 | 1.04 | 0.04 | 0.859 | F 84% |
| 138 | 8.48 to 8.70 | 1.03 | 0.15 | 0.857 | F 85% |
| 139 | 8.54 to 8.83 | 0.97 | 0.21 | 0.853 | F 85% |
| 140 | 8.62 to 8.85 | 1.00 | 0.18 | 0.851 | F 85% |
| 141 | 8.82 to 8.91 | 1.03 | 0.15 | 0.848 | F 85% |
| 142 | 8.87 to 9.00 | 1.04 | 0.07 | 0.846 | F 85% |
| 143 | 8.90 to 9.08 | 0.96 | 0.24 | 0.844 | F 87% |
| 144 | 8.99 to 9.24 | 1.02 | 0.16 | 0.840 | F 85% |
| 145 | 9.05 to 9.96 | 0.58 | 0.37 | 0.831 | F 91% |
| 146 | 9.18 to 10.08 | 0.75 | 0.30 | 0.827 | F 90% |
| 147 | 10.26 to 10.75 | 1.19 | 0.55 | 0.795 | F 96% |
| 148 | 10.29 to 10.79 | 1.12 | 0.49 | 0.794 | F 96% |
| 149 | 10.41 to 11.11 | 1.30 | 0.33 | 0.786 | F 96% |
| 150 | 10.44 to 11.21 | 1.12 | 0.44 | 0.782 | F 96% |
| 151 | 11.08 to 11.45 | 0.57 | 0.35 | 0.768 | F 95% |
| 152 | 11.16 to 11.73 | 0.59 | 0.39 | 0.762 | F 95% |
| 153 | 11.59 to 11.99 | 0.85 | 0.12 | 0.749 | F 94% |
| 154 | 11.71 to 12.10 | 0.88 | 0.07 | 0.744 | F 94% |
| 155 | 11.83 to 12.58 | 0.72 | 0.11 | 0.736 | F 94% |
| 156 | 12.00 to 13.07 | 0.64 | 0.10 | 0.726 | F 93% |
| 157 | 14.30 to 14.51 | 0.30 | 0.06 | 0.654 | F 87% |
| 158 | 14.41 to 14.55 | 0.29 | 0.10 | 0.651 | F 87% |
| 159 | 14.48 to 14.59 | 0.20 | 0.10 | 0.649 | F 87% |
| 160 | 14.54 to 14.65 | 0.26 | 0.09 | 0.647 | F 87% |
| 161 | 14.61 to 14.77 | 0.36 | 0.05 | 0.644 | F 87% |
| 162 | 14.65 to 14.82 | 0.36 | 0.04 | 0.642 | F 87% |
| 163 | 14.75 to 14.87 | 0.30 | 0.07 | 0.640 | F 87% |
| 164 | 14.78 to 14.98 | 0.19 | 0.08 | 0.637 | F 86% |
| 165 | 14.82 to 15.00 | 0.20 | 0.06 | 0.635 | F 86% |
| 166 | 14.90 to 15.07 | 0.21 | 0.06 | 0.633 | F 86% |
| 167 | 15.00 to 15.10 | 0.18 | 0.07 | 0.630 | F 86% |
| 168 | 15.05 to 15.15 | 0.15 | 0.09 | 0.628 | F 86% |
| 169 | 15.12 to 15.23 | 0.12 | 0.07 | 0.626 | F 85% |
| 170 | 15.17 to 15.31 | 0.19 | 0.05 | 0.624 | F 85% |
| 171 | 15.19 to 15.43 | 0.25 | 0.06 | 0.621 | F 86% |
| 172 | 15.24 to 15.49 | 0.35 | 0.08 | 0.618 | F 86% |
| 173 | 15.49 to 15.70 | 0.36 | 0.05 | 0.611 | F 86% |
| 174 | 15.53 to 15.82 | 0.37 | 0.04 | 0.608 | F 86% |
| 175 | 15.62 to 16.12 | 0.34 | 0.04 | 0.600 | F 86% |
| 176 | 15.71 to 16.21 | 0.35 | 0.02 | 0.594 | F 85% |
| 177 | 16.10 to 16.37 | 0.34 | 0.02 | 0.586 | F 85% |
| 178 | 16.23 to 16.79 | 0.33 | 0.02 | 0.581 | F 85% |
| 179 | 16.40 to 16.90 | 0.29 | 0.04 | 0.571 | F 85% |
| 180 | 16.48 to 16.98 | 0.27 | 0.04 | 0.569 | F 85% |

#### Expansion to first order

Warming at a fixed cell builds up a thermal pressure, positive in compression, whose slope with temperature is Σ c·γᵢ/V over the modes, where c is a mode's heat capacity. Letting the cell yield turns that into α = S·Σ c·γ/V. At 300 K, Cv = 2.6974 k per atom and V = 18.470 Å³ per atom, so Cv/V = 2.0163 MPa/K.

| Direction | γ, weighted by heat capacity | Thermal pressure's slope (MPa/K) | α (10⁻⁶/K) |
| --- | --- | --- | --- |
| xx | 1.291 | 2.604 | 29.54 |
| yy | 0.989 | 1.994 | 21.85 |
| zz | 0.825 | 1.664 | 9.33 |
| yz | 0.084 | 0.170 | 13.45 |
| xz | 0.000 | 0.000 | 1.49 |
| xy | −0.005 | −0.010 | 3.73 |

The first three add up to a volume coefficient of 60.7×10⁻⁶/K, and the shears are engineering strains. The tensor's principal values are 6.4, 24.0, 30.3×10⁻⁶/K. Zero-point motion alone swells the static cell by 0.85% in volume. The heat capacity at constant pressure adds T·V·α·C·α, which is 0.0555 k per atom at 300 K.

| T (K) | γ = αBV/Cv | α along a (10⁻⁶/K) | along b | along c | α volume | Volume over the static one (%) | Cp (J/(K mol of atoms)) |
| --- | --- | --- | --- | --- | --- | --- | --- |
| 30 | 0.410 | 2.41 | −0.26 | 2.09 | 5.20 | 0.851 | 4.317 |
| 40 | 0.631 | 5.39 | 2.55 | 2.18 | 11.75 | 0.859 | 6.343 |
| 50 | 0.761 | 8.41 | 5.30 | 2.53 | 18.35 | 0.874 | 8.215 |
| 75 | 0.904 | 15.03 | 10.52 | 3.59 | 31.80 | 0.938 | 12.005 |
| 100 | 0.947 | 19.75 | 13.76 | 4.43 | 40.77 | 1.029 | 14.732 |
| 125 | 0.956 | 22.93 | 15.88 | 5.04 | 46.76 | 1.139 | 16.759 |
| 150 | 0.955 | 25.06 | 17.39 | 5.50 | 50.90 | 1.262 | 18.317 |
| 200 | 0.942 | 27.53 | 19.35 | 6.12 | 56.04 | 1.530 | 20.513 |
| 250 | 0.930 | 28.82 | 20.53 | 6.49 | 58.94 | 1.818 | 21.932 |
| 300 | 0.922 | 29.55 | 21.28 | 6.74 | 60.72 | 2.118 | 22.889 |
| 350 | 0.915 | 30.01 | 21.78 | 6.90 | 61.87 | 2.425 | 23.567 |
| 400 | 0.911 | 30.31 | 22.12 | 7.01 | 62.65 | 2.736 | 24.069 |
| 450 | 0.908 | 30.52 | 22.37 | 7.09 | 63.21 | 3.051 | 24.457 |
| 500 | 0.905 | 30.67 | 22.56 | 7.15 | 63.62 | 3.368 | 24.769 |
| 600 | 0.902 | 30.86 | 22.81 | 7.23 | 64.16 | 4.007 | 25.249 |
| 700 | 0.900 | 30.98 | 22.96 | 7.28 | 64.50 | 4.650 | 25.616 |
| 800 | 0.898 | 31.06 | 23.06 | 7.32 | 64.72 | 5.296 | 25.920 |
| 900 | 0.897 | 31.11 | 23.13 | 7.34 | 64.87 | 5.944 | 26.187 |

Under 30 K the mesh is too coarse for the few modes that count. By 1000 K the strain from warming has passed 1.7% in the mean or 3% in one direction, and a theory of first order gives no value.

#### The quasi-harmonic approximation over volume

At each of these volumes the cell's shape and the atoms were relaxed in the static potential, and the phonons were calculated again. Energies are in meV per atom, the static one being measured from the static minimum.

| Change (%) | Volume (Å³/atom) | Static energy | Static pressure (GPa) | Lowest mode (THz) | Mean (THz) | Phonons' free energy at 0 K | 300 K | 600 K | 900 K | In the fit |
| --- | --- | --- | --- | --- | --- | --- | --- | --- | --- | --- |
| −3.5 | 17.824 | 2.28 | 1.153 | 0.10i | 6.244 | 38.74 | −17.48 | −149.56 | −320.70 | yes |
| −2.0 | 18.101 | 0.73 | 0.643 | 0.09i | 6.168 | 38.26 | −18.66 | −151.78 | −324.00 | yes |
| −1.0 | 18.286 | 0.18 | 0.314 | 0.09i | 6.115 | 37.94 | −19.49 | −153.36 | −326.34 | yes |
| 0.0 | 18.470 | 0.00 | 0.000 | 0.08i | 6.065 | 37.62 | −20.30 | −154.90 | −328.63 | yes |
| 1.0 | 18.655 | 0.17 | −0.300 | 0.06i | 6.017 | 37.33 | −21.04 | −156.30 | −330.70 | yes |
| 2.0 | 18.840 | 0.69 | −0.583 | 0.06i | 5.968 | 37.02 | −21.91 | −157.96 | −333.17 | yes |
| 3.5 | 19.117 | 2.04 | −0.976 | 0.07i | 5.897 | 36.58 | −23.18 | −160.39 | −336.78 | yes |
| 5.0 | 19.394 | 4.04 | −1.331 | 0.06i | 5.829 | 36.16 | −24.50 | −162.93 | −340.57 | yes |
| 7.0 | 19.763 | 7.60 | −1.747 | 0.06i | 5.744 | 35.63 | −26.31 | −166.44 | −345.79 | yes |
| 9.5 | 20.225 | 13.28 | −2.176 | 0.09i | 5.647 | 35.03 | −28.69 | −171.08 | −352.72 | yes |

Modes that are imaginary or under 0.1 THz are left out of the sums, and take their entropy with them. So the fit uses the longest run of volumes round the static one in which a real lowest mode keeps a third of its frequency, the share that is left out changes by under 0.05%, the cell relaxed, and the results lie on smooth curves.

The static energy is fitted by a third-order Birch–Murnaghan curve, which gives the calculated pressures within 0.04 GPa, and the phonons' free energy by a parabola, which misses it at 300 K by at most 0.048 meV per atom. Their sum F is least at the equilibrium volume. There B = V·∂²F/∂V², α = (∂s/∂V)/B with s the entropy, and Cp = Cv + T·V·B·α².

| T (K) | Volume (Å³/atom) | B (GPa) | α volume (10⁻⁶/K) | The same to first order | Cp (J/(K mol of atoms)) |
| --- | --- | --- | --- | --- | --- |
| 0 | 18.6275 | 29.9 | 0.0 | 0.0 | 0.000 |
| 50 | 18.6360 | 29.6 | 26.2 | 18.3 | 8.321 |
| 75 | 18.6516 | 29.3 | 41.6 | 31.8 | 12.130 |
| 100 | 18.6738 | 28.9 | 52.2 | 40.8 | 14.862 |
| 125 | 18.7002 | 28.5 | 59.8 | 46.8 | 16.893 |
| 150 | 18.7296 | 28.1 | 65.5 | 50.9 | 18.458 |
| 200 | 18.7950 | 27.2 | 74.1 | 56.0 | 20.677 |
| 250 | 18.8683 | 26.3 | 80.8 | 58.9 | 22.135 |
| 300 | 18.9475 | 25.3 | 86.7 | 60.7 | 23.151 |
| 350 | 19.0321 | 24.4 | 92.5 | 61.9 | 23.910 |
| 400 | 19.1234 | 23.4 | 98.4 | 62.7 | 24.519 |
| 450 | 19.2206 | 22.4 | 104.8 | 63.2 | 25.045 |
| 500 | 19.3251 | 21.4 | 111.8 | 63.6 | 25.532 |
| 600 | 19.5580 | 19.2 | 128.8 | 64.2 | 26.516 |
| 700 | 19.8335 | 16.8 | 152.0 | 64.5 | 27.700 |
| 800 | 20.1697 | 14.2 | 187.1 | 64.7 | 29.403 |

By 900 K the least free energy has left the volumes in the fit, and no value is given.

#### Error bars

The first-order calculation was repeated with a supercell of 960 atoms, a mesh of 6×4×4 and strains of ±1.0%. Its lowest mode is 0.26i THz. At 300 K the two runs give the following.

| Run | α along a (10⁻⁶/K) | along b | along c | α volume | γ = αBV/Cv | Static B (GPa) | Cp (J/(K mol of atoms)) | Entropy (J/(K mol of atoms)) |
| --- | --- | --- | --- | --- | --- | --- | --- | --- |
| Main | 29.55 | 21.28 | 6.74 | 60.72 | 0.92 | 30.61 | 22.89 | 34.32 |
| Repeated | 29.06 | 21.62 | 10.25 | 65.41 | 0.99 | 30.65 | 22.93 | 34.29 |

The fit over volume was repeated without an outer volume.

| Fit | B (GPa) | α volume (10⁻⁶/K) |
| --- | --- | --- |
| All volumes | 25.35 | 86.71 |
| Without the smallest | 25.38 | 86.09 |
| Without the largest | 25.72 | 85.04 |

| Value | Source | Arithmetic | Change |
| --- | --- | --- | --- |
| Volume expansion, first order (10⁻⁶/K) | supercell, mesh and strain | 65.41 − 60.72 | 4.69 |
| Volume expansion, first order (10⁻⁶/K) | the two theories | 86.71 − 60.72 | 25.99 |
| Volume expansion, quasi-harmonic over volume (10⁻⁶/K) | the two theories | 60.72 − 86.71 | −25.99 |
| Volume expansion, quasi-harmonic over volume (10⁻⁶/K) | the fit's range | 85.04 − 86.71 | −1.67 |
| Grüneisen parameter, αBV/Cv | supercell, mesh and strain | 0.99 − 0.92 | 0.07 |
| Grüneisen parameter, αBV/Cv | the two theories | 25.99 × 0.0152, which is BV/Cv in 10⁶ K | 0.40 |
| Cp (J/(K mol of atoms)) | supercell, mesh and strain | 22.93 − 22.89 | 0.04 |
| Cp (J/(K mol of atoms)) | the expansion's bar | 2 × 26.41/60.72 × 0.46, which is Cp − Cv | 0.40 |
| Vibrational entropy (J/(K mol of atoms)) | supercell, mesh and strain | 34.29 − 34.32 | −0.03 |
| Static bulk modulus (GPa) | supercell, mesh and strain | 30.65 − 30.61 | 0.04 |
| Bulk modulus, quasi-harmonic over volume (GPa) | the fit's range | 25.72 − 25.35 | 0.37 |

A value's bar is the root of the sum of the squares of its changes, and at least one in the last place that is printed.

### The polymorph's values

| At 300 K | Value | Error bar | The bar covers | Spread among orderings |
| --- | --- | --- | --- | --- |
| Volume expansion, first order (10⁻⁶/K) | 67.0 | ±18.9 | the two theories; supercell, mesh and strain (for some orderings) | 3.3 |
| Volume expansion, quasi-harmonic over volume (10⁻⁶/K) | 85.9 | ±18.9 | the two theories; the fit's range | 1.3 |
| Grüneisen parameter, αBV/Cv | 1.02 | ±0.29 | the two theories; supercell, mesh and strain (for some orderings) | 0.04 |
| Cp (J/(K mol of atoms)) | 22.93 | ±0.28 | the expansion's bar; supercell, mesh and strain (for some orderings) | 0.04 |
| Vibrational entropy (J/(K mol of atoms)) | 34.27 | not calculated | nothing | 0.02 |
| Static bulk modulus (GPa) | 30.6 | not calculated | nothing | 0.4 |
| Bulk modulus, quasi-harmonic over volume (GPa) | 25.5 | ±0.2 | the fit's range | 0.1 |
| Cp (J/(g K)) | 0.453 | ±0.006 | the expansion's bar; supercell, mesh and strain (for some orderings) | 0.001 |
| Debye temperature of the hot limit, from the mean square frequency (K) | 468 | not calculated | nothing | 0 |

The linear expansion of ordering F2-1 at 300 K, to first order and in 10⁻⁶/K, is:

| Run | Along a | Along b | Along c | Least principal value | Middle | Greatest |
| --- | --- | --- | --- | --- | --- | --- |
| Main | 21.8 | 26.3 | 19.0 | 15.7 | 21.9 | 27.4 |

As a test, six supercells were drawn from the harmonic phonons' own distribution of displacements, with zero-point motion. This is the rms force that the harmonic constants miss in them, as a share of the whole, at the first of 100, 300 and 600 K where it passes 40%. The test's supercell is smaller than the phonons', and has harmonic constants of its own. A large share need not shift an element's mean frequency much.

| T (K) | All atoms of ordering F2-1 | F | K | Rb | Ag | Sn |
| --- | --- | --- | --- | --- | --- | --- |
| 300 | 45% | 48% | 40% | 41% | 39% | 43% |

| T (K) | All atoms of ordering F2-8 | F | K | Rb | Ag | Sn |
| --- | --- | --- | --- | --- | --- | --- |
| 300 | 38% | 39% | 48% | 42% | 42% | 36% |
| 600 | 55% | 56% | 59% | 65% | 52% | 51% |

| T (K) | All atoms of ordering F2-58 | Sn | Rb | F | Ag | K |
| --- | --- | --- | --- | --- | --- | --- |
| 300 | 38% | 36% | 40% | 39% | 39% | 46% |
| 600 | 57% | 53% | 57% | 59% | 51% | 72% |

| T (K) | All atoms of ordering F2-23 | Sn | K | F | Ag | Rb |
| --- | --- | --- | --- | --- | --- | --- |
| 300 | 42% | 41% | 42% | 44% | 37% | 43% |

Each error bar is the weighted mean of the orderings' own. No bar covers anharmonicity beyond the quasi-harmonic level or the functional's error. A repeat of ordering F2-1 in a supercell of 960 atoms had atoms that moved by 0.21 Å under one sign of the yy strain and 0.03 Å under the other, and so fell into another minimum, so it gives no value, and the results are sensitive to those settings. With the force constants interpolated between the supercell's own wave vectors, ordering F2-1 has imaginary modes down to 0.18i THz, which are left out of any sum that meets them. At q = (0, 1/4, −1/4) in the conventional cell's reciprocal axes, interpolation gives 0.15i THz, and a supercell that holds that wave vector gives 0.35 THz. So that mode is an artefact of the interpolation. With the force constants interpolated between the supercell's own wave vectors, ordering F2-8 has imaginary modes down to 0.20i THz, which are left out of any sum that meets them. At q = (−1/19, −2/19, 2/19) in the conventional cell's reciprocal axes, interpolation gives 0.20i THz, and a supercell that holds that wave vector gives 0.19 THz. So that mode is an artefact of the interpolation. With the force constants interpolated between the supercell's own wave vectors, ordering F2-58 has imaginary modes down to 0.17i THz, which are left out of any sum that meets them. At q = (−1/19, −2/19, 2/19) in the conventional cell's reciprocal axes, interpolation gives 0.17i THz, and a supercell that holds that wave vector gives 0.19 THz. So that mode is an artefact of the interpolation. With the force constants interpolated between the supercell's own wave vectors, ordering F2-23 has imaginary modes down to 0.22i THz, which are left out of any sum that meets them. At q = (0, 1/4, −1/4) in the conventional cell's reciprocal axes, interpolation gives 0.18i THz, and a supercell that holds that wave vector gives 0.42 THz. So that mode is an artefact of the interpolation. In ordering F2-1 45% of the rms force at 300 K isn't harmonic, so its values at that temperature and above are rough. In ordering F2-8 55% of the rms force at 600 K isn't harmonic, so its values at that temperature and above are rough. For K in ordering F2-8 48% of the rms force isn't harmonic at 300 K, so that element's motion is rough from there. In ordering F2-58 57% of the rms force at 600 K isn't harmonic, so its values at that temperature and above are rough. For K in ordering F2-58 46% of the rms force isn't harmonic at 300 K, so that element's motion is rough from there. In ordering F2-23 42% of the rms force at 300 K isn't harmonic, so its values at that temperature and above are rough. No separate long-range electric term is added to the phonons, so the splitting of longitudinal from transverse optical modes is missing at Γ and rough near it. Values above room temperature assume that the phase survives.

## Thermal conductivity of the lattice of polymorph F2

The phonons here are calculated in the learned interatomic potential that was used for the structure search.

Phonons carry heat in two ways. Each mode travels as a particle until it is scattered, which gives κ = Σ c·v·v·τ/V from its heat capacity c, group velocity v and lifetime τ. Where branches lie closer together than their widths, heat also passes between them like a wave. That second part, the coherence, comes from the terms of the Green–Kubo formula that join two different branches at one wave vector, each weighted by a Lorentzian of their difference in frequency with the sum of their widths. It is negligible in simple crystals, but its share grows with temperature, and it can dominate in large or soft cells. Both need the modes' widths, and so the cubic part of the energy.

Polymorph F2 is an ensemble of orderings. The values are for ordering F2-1 (P1, 60 atoms), ordering F2-8 (P1, 60 atoms), ordering F2-58 (P1, 60 atoms) and ordering F2-23 (P1, 60 atoms), which stand for 43%, 36%, 13% and 8% of its weight at 300 K, each for itself and for any uncalculated orderings that are assigned to it. Its values are their averages with those weights, scaled to add up to one, at every temperature, and a spread is their weighted standard deviation. Each is a periodic ordering, so disorder within a crystal isn't included.

### Ordering F2-1

The structure (60 atoms in the primitive cell) is at rest in the potential, and its harmonic constants come from a supercell of 2100 atoms.

#### How anharmonic it is

Six supercells were drawn at each temperature from the harmonic phonons' own distribution of displacements, with zero-point motion and without modes under 0.3 THz. The measure is the rms of the force that the harmonic constants miss, over the rms of the whole force. The test's supercell is smaller than the phonons', and has harmonic constants of its own. Perturbation theory is taken here to be rough where that passes 0.4.

| T (K) | All atoms | F | K | Rb | Ag | Sn |
| --- | --- | --- | --- | --- | --- | --- |
| 100 | 0.251 | 0.256 | 0.295 | 0.285 | 0.248 | 0.245 |
| 300 | 0.454 | 0.483 | 0.405 | 0.411 | 0.390 | 0.429 |
| 600 | 0.575 | 0.605 | 0.599 | 0.600 | 0.554 | 0.533 |

#### Third-order force constants

Each atom of the primitive cell was moved by ±0.03 Å along each axis, together with each atom within 5.76 Å of it, in a supercell of 120 atoms. That took 93,600 supercells. From the force F on a third atom, Φ = −[F(+,+) − F(+,−) − F(−,+) + F(−,−)]/(4h²), where h is the step. The constants were kept for the 57,138 ordered sets of three atoms, the first in the primitive cell, that all lie within that range of one another. They should not depend on the order of the three, and averaging over the orders changed them by 0.40%. They should also sum to zero over any one atom, since moving the whole crystal costs nothing. The cut-off breaks that rule slightly, and restoring it changed them by 0.82%.

#### Widths

A mode decays into two others, or merges with one, at a rate given by the golden rule, and its width is that rate over 2π. The sum runs over a mesh of 60 wave vectors, of which 31 are distinct, with tetrahedra for the conservation of energy. Natural isotopes add a width that doesn't depend on temperature. Widths here are full widths in THz, and a lifetime is τ = 1/(2π × width). These are the optical modes at Γ. The rule fails for a mode that is wider than its frequency, and overstates the isotopes' width in a flat branch. No separate long-range electric term is added to the phonons, so the splitting of longitudinal from transverse optical modes is missing at Γ and rough near it.

| Mode | THz | Width at 100 K | 300 K | 600 K | From isotopes | Lifetime at 300 K (ps) |
| --- | --- | --- | --- | --- | --- | --- |
| 4 | 0.36 | 0.1156 | overdamped | overdamped | 0.0000 | overdamped |
| 5 | 0.47 | 0.1265 | 0.3976 | overdamped | 0.0000 | 0.400 |
| 6 | 0.64 | 0.0272 | 0.0869 | 0.1752 | 0.0000 | 1.83 |
| 7 | 0.71 | 0.0340 | 0.1067 | 0.2149 | 0.0000 | 1.49 |
| 8 | 0.94 | 0.0226 | 0.0725 | 0.1462 | 0.0001 | 2.19 |
| 9 | 0.95 | 0.0266 | 0.0861 | 0.1738 | 0.0001 | 1.85 |
| 10 | 0.99 | 0.0513 | 0.1601 | 0.3217 | 0.0001 | 0.993 |
| 11 | 1.07 | 0.0289 | 0.0934 | 0.1884 | 0.0001 | 1.70 |
| 12 | 1.14 | 0.0676 | 0.2210 | 0.4461 | 0.0001 | 0.720 |
| 13 | 1.16 | 0.0792 | 0.2503 | 0.5035 | 0.0001 | 0.636 |
| 14 | 1.18 | 0.0666 | 0.2097 | 0.4216 | 0.0003 | 0.758 |
| 15 | 1.19 | 0.0566 | 0.1788 | 0.3597 | 0.0003 | 0.888 |
| 16 | 1.23 | 0.0574 | 0.1842 | 0.3711 | 0.0003 | 0.863 |
| 17 | 1.32 | 0.0283 | 0.0960 | 0.1946 | 0.0003 | 1.65 |
| 18 | 1.44 | 0.0442 | 0.1502 | 0.3052 | 0.0003 | 1.06 |
| 19 | 1.48 | 0.0338 | 0.1136 | 0.2305 | 0.0002 | 1.40 |
| 20 | 1.52 | 0.0390 | 0.1282 | 0.2593 | 0.0002 | 1.24 |
| 21 | 1.64 | 0.0817 | 0.2627 | 0.5297 | 0.0001 | 0.606 |
| 22 | 1.68 | 0.0450 | 0.1474 | 0.2979 | 0.0004 | 1.08 |
| 23 | 1.69 | 0.0752 | 0.2414 | 0.4867 | 0.0004 | 0.658 |
| 24 | 1.73 | 0.0544 | 0.1762 | 0.3557 | 0.0004 | 0.901 |
| 25 | 1.84 | 0.0522 | 0.1708 | 0.3452 | 0.0002 | 0.931 |
| 26 | 1.87 | 0.0403 | 0.1333 | 0.2697 | 0.0002 | 1.19 |
| 27 | 1.96 | 0.0597 | 0.1927 | 0.3888 | 0.0002 | 0.825 |
| 28 | 2.00 | 0.0430 | 0.1415 | 0.2864 | 0.0004 | 1.12 |
| 29 | 2.01 | 0.0320 | 0.1081 | 0.2198 | 0.0003 | 1.47 |
| 30 | 2.20 | 0.0695 | 0.2305 | 0.4666 | 0.0005 | 0.689 |
| 31 | 2.22 | 0.1035 | 0.3327 | 0.6709 | 0.0004 | 0.478 |
| 32 | 2.25 | 0.0875 | 0.2830 | 0.5712 | 0.0002 | 0.562 |
| 33 | 2.30 | 0.0791 | 0.2622 | 0.5307 | 0.0003 | 0.606 |
| 34 | 2.30 | 0.0977 | 0.3162 | 0.6381 | 0.0006 | 0.502 |
| 35 | 2.33 | 0.1132 | 0.3623 | 0.7303 | 0.0006 | 0.438 |
| 36 | 2.36 | 0.0954 | 0.3099 | 0.6256 | 0.0006 | 0.513 |
| 37 | 2.41 | 0.0994 | 0.3202 | 0.6457 | 0.0006 | 0.496 |
| 38 | 2.44 | 0.1046 | 0.3384 | 0.6829 | 0.0009 | 0.469 |
| 39 | 2.46 | 0.0994 | 0.3238 | 0.6538 | 0.0005 | 0.491 |
| 40 | 2.50 | 0.1223 | 0.3967 | 0.8005 | 0.0004 | 0.401 |
| 41 | 2.54 | 0.0648 | 0.2142 | 0.4333 | 0.0007 | 0.741 |
| 42 | 2.57 | 0.1127 | 0.3743 | 0.7580 | 0.0002 | 0.425 |
| 43 | 2.60 | 0.0645 | 0.2181 | 0.4426 | 0.0003 | 0.729 |
| 44 | 2.62 | 0.1065 | 0.3493 | 0.7063 | 0.0002 | 0.455 |
| 45 | 2.63 | 0.1125 | 0.3669 | 0.7415 | 0.0002 | 0.434 |
| 46 | 2.67 | 0.0881 | 0.2930 | 0.5943 | 0.0005 | 0.542 |
| 47 | 2.69 | 0.0822 | 0.2739 | 0.5553 | 0.0002 | 0.581 |
| 48 | 2.70 | 0.0984 | 0.3257 | 0.6591 | 0.0003 | 0.488 |
| 49 | 2.76 | 0.0790 | 0.2597 | 0.5254 | 0.0004 | 0.612 |
| 50 | 2.81 | 0.0962 | 0.3205 | 0.6489 | 0.0004 | 0.496 |
| 51 | 2.84 | 0.1193 | 0.3867 | 0.7804 | 0.0004 | 0.411 |
| 52 | 2.87 | 0.0732 | 0.2478 | 0.5031 | 0.0003 | 0.641 |
| 53 | 2.94 | 0.1328 | 0.4344 | 0.8796 | 0.0004 | 0.366 |
| 54 | 2.98 | 0.1525 | 0.4920 | 0.9946 | 0.0002 | 0.323 |
| 55 | 3.05 | 0.1014 | 0.3363 | 0.6812 | 0.0005 | 0.473 |
| 56 | 3.06 | 0.0919 | 0.2973 | 0.6006 | 0.0005 | 0.534 |
| 57 | 3.13 | 0.0751 | 0.2462 | 0.4978 | 0.0005 | 0.645 |
| 58 | 3.14 | 0.1096 | 0.3551 | 0.7173 | 0.0005 | 0.448 |
| 59 | 3.21 | 0.0925 | 0.3028 | 0.6132 | 0.0005 | 0.525 |
| 60 | 3.22 | 0.0920 | 0.3005 | 0.6074 | 0.0005 | 0.529 |
| 61 | 3.29 | 0.1019 | 0.3325 | 0.6727 | 0.0005 | 0.478 |
| 62 | 3.36 | 0.1040 | 0.3367 | 0.6803 | 0.0008 | 0.471 |
| 63 | 3.41 | 0.0735 | 0.2417 | 0.4893 | 0.0011 | 0.655 |
| 64 | 3.43 | 0.1036 | 0.3374 | 0.6821 | 0.0007 | 0.471 |
| 65 | 3.45 | 0.0838 | 0.2807 | 0.5692 | 0.0007 | 0.566 |
| 66 | 3.50 | 0.0739 | 0.2464 | 0.4998 | 0.0007 | 0.644 |
| 67 | 3.57 | 0.0936 | 0.3127 | 0.6350 | 0.0010 | 0.507 |
| 68 | 3.62 | 0.1188 | 0.3968 | 0.8056 | 0.0008 | 0.400 |
| 69 | 3.65 | 0.1088 | 0.3468 | 0.6996 | 0.0007 | 0.458 |
| 70 | 3.68 | 0.1545 | 0.4791 | 0.9633 | 0.0011 | 0.331 |
| 71 | 3.71 | 0.1567 | 0.5043 | 1.0189 | 0.0006 | 0.315 |
| 72 | 3.75 | 0.1368 | 0.4359 | 0.8795 | 0.0006 | 0.365 |
| 73 | 3.79 | 0.1440 | 0.4640 | 0.9374 | 0.0012 | 0.342 |
| 74 | 3.84 | 0.2014 | 0.6527 | 1.3197 | 0.0008 | 0.244 |
| 75 | 3.87 | 0.1212 | 0.3872 | 0.7815 | 0.0009 | 0.410 |
| 76 | 3.94 | 0.1217 | 0.3905 | 0.7888 | 0.0011 | 0.406 |
| 77 | 3.97 | 0.1189 | 0.3842 | 0.7764 | 0.0007 | 0.414 |
| 78 | 4.04 | 0.1460 | 0.4589 | 0.9242 | 0.0011 | 0.346 |
| 79 | 4.07 | 0.1222 | 0.3887 | 0.7843 | 0.0006 | 0.409 |
| 80 | 4.11 | 0.1263 | 0.4013 | 0.8095 | 0.0004 | 0.396 |
| 81 | 4.16 | 0.1238 | 0.3971 | 0.8025 | 0.0005 | 0.400 |
| 82 | 4.27 | 0.1934 | 0.6252 | 1.2633 | 0.0003 | 0.254 |
| 83 | 4.28 | 0.1195 | 0.3774 | 0.7609 | 0.0008 | 0.421 |
| 84 | 4.32 | 0.1867 | 0.6304 | 1.2819 | 0.0005 | 0.252 |
| 85 | 4.41 | 0.1743 | 0.5542 | 1.1189 | 0.0008 | 0.287 |
| 86 | 4.47 | 0.1475 | 0.4695 | 0.9476 | 0.0013 | 0.338 |
| 87 | 4.50 | 0.1659 | 0.5352 | 1.0824 | 0.0007 | 0.297 |
| 88 | 4.64 | 0.1618 | 0.5068 | 1.0216 | 0.0010 | 0.313 |
| 89 | 4.67 | 0.1637 | 0.5252 | 1.0624 | 0.0032 | 0.301 |
| 90 | 4.71 | 0.1375 | 0.4386 | 0.8876 | 0.0008 | 0.362 |
| 91 | 4.86 | 0.1182 | 0.3621 | 0.7283 | 0.0013 | 0.438 |
| 92 | 4.91 | 0.1382 | 0.4339 | 0.8763 | 0.0012 | 0.366 |
| 93 | 4.94 | 0.1391 | 0.4371 | 0.8831 | 0.0037 | 0.361 |
| 94 | 4.96 | 0.0995 | 0.3077 | 0.6198 | 0.0031 | 0.512 |
| 95 | 4.98 | 0.3081 | 1.0034 | 2.0359 | 0.0012 | 0.158 |
| 96 | 5.02 | 0.3454 | 1.1757 | 2.4006 | 0.0007 | 0.135 |
| 97 | 5.06 | 0.1289 | 0.4064 | 0.8207 | 0.0010 | 0.391 |
| 98 | 5.12 | 0.1765 | 0.6021 | 1.2302 | 0.0016 | 0.264 |
| 99 | 5.13 | 0.1166 | 0.3741 | 0.7576 | 0.0013 | 0.424 |
| 100 | 5.16 | 0.1499 | 0.4823 | 0.9777 | 0.0006 | 0.330 |
| 101 | 5.18 | 0.2188 | 0.7993 | 1.6477 | 0.0002 | 0.199 |
| 102 | 5.20 | 0.2369 | 0.6927 | 1.3867 | 0.0004 | 0.230 |
| 103 | 5.22 | 0.1725 | 0.6088 | 1.2486 | 0.0002 | 0.261 |
| 104 | 5.23 | 0.2211 | 0.7339 | 1.4947 | 0.0004 | 0.217 |
| 105 | 5.25 | 0.1950 | 0.6085 | 1.2288 | 0.0003 | 0.261 |
| 106 | 5.30 | 0.2025 | 0.5943 | 1.1907 | 0.0008 | 0.267 |
| 107 | 5.33 | 0.1873 | 0.5690 | 1.1454 | 0.0012 | 0.279 |
| 108 | 5.34 | 0.1611 | 0.5087 | 1.0287 | 0.0003 | 0.313 |
| 109 | 5.79 | 0.1844 | 0.5613 | 1.1311 | 0.0002 | 0.283 |
| 110 | 5.84 | 0.1912 | 0.5926 | 1.1959 | 0.0010 | 0.268 |
| 111 | 5.84 | 0.1875 | 0.5651 | 1.1365 | 0.0001 | 0.282 |
| 112 | 5.97 | 0.1857 | 0.5607 | 1.1281 | 0.0002 | 0.284 |
| 113 | 6.02 | 0.1619 | 0.4974 | 1.0029 | 0.0001 | 0.320 |
| 114 | 6.10 | 0.1904 | 0.5653 | 1.1348 | 0.0002 | 0.281 |
| 115 | 6.19 | 0.1900 | 0.5661 | 1.1370 | 0.0007 | 0.281 |
| 116 | 6.24 | 0.1756 | 0.5120 | 1.0249 | 0.0005 | 0.311 |
| 117 | 6.26 | 0.1856 | 0.5933 | 1.2033 | 0.0035 | 0.267 |
| 118 | 6.28 | 0.1919 | 0.5801 | 1.1674 | 0.0023 | 0.273 |
| 119 | 6.30 | 0.1888 | 0.5498 | 1.1005 | 0.0006 | 0.289 |
| 120 | 6.35 | 0.1498 | 0.4413 | 0.8845 | 0.0002 | 0.361 |
| 121 | 6.36 | 0.2004 | 0.5738 | 1.1464 | 0.0003 | 0.277 |
| 122 | 6.43 | 0.1542 | 0.4490 | 0.8986 | 0.0001 | 0.354 |
| 123 | 6.46 | 0.1480 | 0.4247 | 0.8485 | 0.0001 | 0.375 |
| 124 | 6.54 | 0.1553 | 0.4440 | 0.8869 | 0.0001 | 0.358 |
| 125 | 6.56 | 0.1697 | 0.5097 | 1.0235 | 0.0002 | 0.312 |
| 126 | 6.61 | 0.1532 | 0.4679 | 0.9413 | 0.0001 | 0.340 |
| 127 | 7.08 | 0.1379 | 0.4100 | 0.8246 | 0.0004 | 0.388 |
| 128 | 7.21 | 0.1609 | 0.4505 | 0.9002 | 0.0007 | 0.353 |
| 129 | 7.24 | 0.1561 | 0.4348 | 0.8684 | 0.0017 | 0.365 |
| 130 | 7.41 | 0.1485 | 0.4093 | 0.8156 | 0.0012 | 0.388 |
| 131 | 7.43 | 0.1529 | 0.4229 | 0.8441 | 0.0009 | 0.376 |
| 132 | 7.46 | 0.1901 | 0.5490 | 1.1000 | 0.0008 | 0.289 |
| 133 | 7.55 | 0.1416 | 0.4069 | 0.8145 | 0.0005 | 0.391 |
| 134 | 7.63 | 0.1814 | 0.4963 | 0.9862 | 0.0005 | 0.320 |
| 135 | 7.69 | 0.1859 | 0.5103 | 1.0144 | 0.0003 | 0.312 |
| 136 | 7.73 | 0.1815 | 0.5033 | 1.0020 | 0.0002 | 0.316 |
| 137 | 8.62 | 0.1752 | 0.4711 | 0.9347 | 0.0007 | 0.337 |
| 138 | 8.70 | 0.8259 | 2.2584 | 4.4901 | 0.0000 | 0.0705 |
| 139 | 8.75 | 0.2068 | 0.5717 | 1.1397 | 0.0004 | 0.278 |
| 140 | 8.81 | 0.2264 | 0.6188 | 1.2317 | 0.0003 | 0.257 |
| 141 | 8.87 | 0.4874 | 1.3158 | 2.6123 | 0.0002 | 0.121 |
| 142 | 8.93 | 0.1806 | 0.4871 | 0.9674 | 0.0012 | 0.326 |
| 143 | 8.94 | 0.1623 | 0.4403 | 0.8761 | 0.0007 | 0.361 |
| 144 | 8.97 | 0.1533 | 0.4165 | 0.8291 | 0.0006 | 0.382 |
| 145 | 9.08 | 0.1648 | 0.4561 | 0.9109 | 0.0008 | 0.348 |
| 146 | 9.12 | 0.1592 | 0.4520 | 0.9067 | 0.0012 | 0.351 |
| 147 | 10.29 | 0.2962 | 0.7828 | 1.5512 | 0.0000 | 0.203 |
| 148 | 10.30 | 0.3288 | 0.8624 | 1.7065 | 0.0000 | 0.185 |
| 149 | 10.33 | 0.2878 | 0.7604 | 1.5075 | 0.0000 | 0.209 |
| 150 | 10.37 | 0.3068 | 0.8103 | 1.6053 | 0.0000 | 0.196 |
| 151 | 11.39 | 0.7735 | 1.7312 | 3.3395 | 0.0002 | 0.0919 |
| 152 | 11.57 | 1.1382 | 2.5272 | 4.8666 | 0.0000 | 0.0630 |
| 153 | 11.93 | 0.3174 | 0.7870 | 1.5410 | 0.0003 | 0.202 |
| 154 | 12.03 | 0.2788 | 0.6641 | 1.2933 | 0.0000 | 0.240 |
| 155 | 12.20 | 0.2212 | 0.5293 | 1.0315 | 0.0002 | 0.301 |
| 156 | 12.44 | 0.3547 | 0.8562 | 1.6685 | 0.0002 | 0.186 |
| 157 | 14.37 | 0.1009 | 0.2274 | 0.4391 | 0.0008 | 0.697 |
| 158 | 14.50 | 0.0693 | 0.1734 | 0.3405 | 0.0041 | 0.897 |
| 159 | 14.52 | 0.0536 | 0.1452 | 0.2882 | 0.0059 | 1.05 |
| 160 | 14.56 | 0.0798 | 0.1873 | 0.3645 | 0.0026 | 0.838 |
| 161 | 14.57 | 0.0905 | 0.2092 | 0.4059 | 0.0033 | 0.749 |
| 162 | 14.70 | 0.0620 | 0.1511 | 0.2955 | 0.0019 | 1.04 |
| 163 | 14.72 | 0.0759 | 0.1800 | 0.3507 | 0.0018 | 0.875 |
| 164 | 14.77 | 0.0513 | 0.1352 | 0.2675 | 0.0014 | 1.17 |
| 165 | 14.91 | 0.0426 | 0.1033 | 0.2018 | 0.0030 | 1.50 |
| 166 | 14.92 | 0.0428 | 0.1069 | 0.2096 | 0.0027 | 1.45 |
| 167 | 15.00 | 0.0610 | 0.1413 | 0.2736 | 0.0011 | 1.12 |
| 168 | 15.02 | 0.0584 | 0.1395 | 0.2715 | 0.0009 | 1.13 |
| 169 | 15.12 | 0.0282 | 0.0749 | 0.1481 | 0.0010 | 2.10 |
| 170 | 15.21 | 0.1247 | 0.2736 | 0.5243 | 0.0046 | 0.572 |
| 171 | 15.25 | 0.0468 | 0.1165 | 0.2278 | 0.0016 | 1.35 |
| 172 | 15.47 | 0.0784 | 0.1737 | 0.3330 | 0.0004 | 0.914 |
| 173 | 15.49 | 0.0568 | 0.1337 | 0.2588 | 0.0000 | 1.19 |
| 174 | 15.66 | 0.0834 | 0.1852 | 0.3549 | 0.0033 | 0.844 |
| 175 | 15.78 | 0.0714 | 0.1715 | 0.3324 | 0.0003 | 0.926 |
| 176 | 15.87 | 0.0724 | 0.1688 | 0.3254 | 0.0009 | 0.938 |
| 177 | 16.05 | 0.1184 | 0.2620 | 0.5010 | 0.0010 | 0.605 |
| 178 | 16.25 | 0.1479 | 0.2994 | 0.5638 | 0.0015 | 0.529 |
| 179 | 16.80 | 0.1188 | 0.2600 | 0.4953 | 0.0020 | 0.608 |
| 180 | 16.86 | 0.1026 | 0.2151 | 0.4069 | 0.0012 | 0.736 |

Over the whole mesh at 300 K, with the branches numbered by frequency and the means weighted by heat capacity:

| Branch | Mean THz | Heat capacity (kJ/(m³ K)) | Mean speed (km/s) | Mean width (THz) | Particle conductivity (mW/(m K)) |
| --- | --- | --- | --- | --- | --- |
| 1 | 0.56 | 11.8 | 1.033 | 0.1190 | 16.7 |
| 2 | 0.63 | 12.3 | 0.859 | 0.1499 | 9.1 |
| 3 | 0.71 | 12.3 | 0.852 | 0.1699 | 4.8 |
| 4 | 0.76 | 12.5 | 0.758 | 0.1821 | 3.2 |
| 5 | 0.81 | 12.5 | 0.775 | 0.1689 | 3.7 |
| 6 | 0.87 | 12.5 | 0.788 | 0.1581 | 4.1 |
| 7 | 0.93 | 12.4 | 0.749 | 0.1790 | 3.1 |
| 8 | 1.02 | 12.4 | 0.705 | 0.1730 | 2.8 |
| 9 | 1.10 | 12.4 | 0.579 | 0.1737 | 2.0 |
| 10 | 1.16 | 12.4 | 0.439 | 0.1752 | 1.2 |
| 11 | 1.20 | 12.4 | 0.430 | 0.1973 | 1.2 |
| 12 | 1.24 | 12.4 | 0.381 | 0.2061 | 0.7 |
| 13 | 1.26 | 12.4 | 0.353 | 0.2067 | 0.6 |
| 14 | 1.29 | 12.4 | 0.500 | 0.1850 | 1.5 |
| 15 | 1.33 | 12.4 | 0.515 | 0.1808 | 1.8 |
| 16 | 1.36 | 12.4 | 0.399 | 0.1814 | 1.0 |
| 17 | 1.40 | 12.4 | 0.415 | 0.1778 | 0.9 |
| 18 | 1.46 | 12.4 | 0.440 | 0.1647 | 1.0 |
| 19 | 1.51 | 12.4 | 0.434 | 0.1618 | 1.1 |
| 20 | 1.57 | 12.4 | 0.463 | 0.1765 | 1.2 |
| 21 | 1.61 | 12.4 | 0.538 | 0.1933 | 1.3 |
| 22 | 1.66 | 12.4 | 0.399 | 0.2194 | 0.6 |
| 23 | 1.70 | 12.4 | 0.400 | 0.2130 | 0.7 |
| 24 | 1.74 | 12.4 | 0.428 | 0.2234 | 0.8 |
| 25 | 1.79 | 12.4 | 0.466 | 0.1860 | 1.1 |
| 26 | 1.85 | 12.4 | 0.466 | 0.1896 | 1.1 |
| 27 | 1.91 | 12.4 | 0.336 | 0.1999 | 0.6 |
| 28 | 1.97 | 12.4 | 0.423 | 0.1824 | 0.9 |
| 29 | 2.03 | 12.4 | 0.378 | 0.2118 | 0.6 |
| 30 | 2.13 | 12.4 | 0.561 | 0.2918 | 1.0 |
| 31 | 2.17 | 12.3 | 0.432 | 0.2629 | 0.6 |
| 32 | 2.21 | 12.3 | 0.383 | 0.2614 | 0.5 |
| 33 | 2.25 | 12.3 | 0.336 | 0.2709 | 0.4 |
| 34 | 2.29 | 12.3 | 0.490 | 0.2993 | 1.1 |
| 35 | 2.34 | 12.3 | 0.343 | 0.3246 | 0.3 |
| 36 | 2.37 | 12.3 | 0.240 | 0.3458 | 0.1 |
| 37 | 2.41 | 12.3 | 0.247 | 0.3403 | 0.2 |
| 38 | 2.44 | 12.3 | 0.263 | 0.3444 | 0.2 |
| 39 | 2.46 | 12.3 | 0.294 | 0.3407 | 0.2 |
| 40 | 2.50 | 12.3 | 0.350 | 0.3584 | 0.4 |
| 41 | 2.53 | 12.3 | 0.290 | 0.3650 | 0.2 |
| 42 | 2.56 | 12.3 | 0.309 | 0.3426 | 0.3 |
| 43 | 2.61 | 12.3 | 0.309 | 0.3009 | 0.3 |
| 44 | 2.65 | 12.3 | 0.293 | 0.3453 | 0.2 |
| 45 | 2.68 | 12.3 | 0.314 | 0.3588 | 0.3 |
| 46 | 2.71 | 12.3 | 0.342 | 0.3184 | 0.4 |
| 47 | 2.76 | 12.3 | 0.337 | 0.3291 | 0.4 |
| 48 | 2.79 | 12.3 | 0.334 | 0.3119 | 0.4 |
| 49 | 2.83 | 12.3 | 0.379 | 0.3032 | 0.4 |
| 50 | 2.86 | 12.3 | 0.340 | 0.3020 | 0.3 |
| 51 | 2.91 | 12.3 | 0.325 | 0.2981 | 0.3 |
| 52 | 2.95 | 12.2 | 0.405 | 0.2877 | 0.5 |
| 53 | 3.00 | 12.2 | 0.374 | 0.3240 | 0.4 |
| 54 | 3.05 | 12.2 | 0.444 | 0.3182 | 0.5 |
| 55 | 3.10 | 12.2 | 0.352 | 0.3159 | 0.3 |
| 56 | 3.14 | 12.2 | 0.385 | 0.3188 | 0.4 |
| 57 | 3.19 | 12.2 | 0.540 | 0.3563 | 0.6 |
| 58 | 3.23 | 12.2 | 0.490 | 0.3362 | 0.6 |
| 59 | 3.27 | 12.2 | 0.364 | 0.3301 | 0.3 |
| 60 | 3.31 | 12.2 | 0.457 | 0.3270 | 0.5 |
| 61 | 3.35 | 12.2 | 0.265 | 0.3336 | 0.2 |
| 62 | 3.40 | 12.2 | 0.341 | 0.3324 | 0.3 |
| 63 | 3.44 | 12.2 | 0.308 | 0.3314 | 0.2 |
| 64 | 3.48 | 12.2 | 0.302 | 0.3454 | 0.2 |
| 65 | 3.52 | 12.1 | 0.281 | 0.3382 | 0.2 |
| 66 | 3.56 | 12.1 | 0.238 | 0.3525 | 0.1 |
| 67 | 3.60 | 12.1 | 0.232 | 0.3610 | 0.1 |
| 68 | 3.64 | 12.1 | 0.196 | 0.3853 | 0.1 |
| 69 | 3.68 | 12.1 | 0.238 | 0.3779 | 0.1 |
| 70 | 3.72 | 12.1 | 0.291 | 0.3876 | 0.2 |
| 71 | 3.76 | 12.1 | 0.218 | 0.4274 | 0.1 |
| 72 | 3.79 | 12.1 | 0.215 | 0.4275 | 0.1 |
| 73 | 3.82 | 12.1 | 0.297 | 0.4378 | 0.2 |
| 74 | 3.86 | 12.1 | 0.252 | 0.4374 | 0.1 |
| 75 | 3.90 | 12.1 | 0.240 | 0.4255 | 0.1 |
| 76 | 3.94 | 12.1 | 0.296 | 0.3950 | 0.2 |
| 77 | 3.98 | 12.1 | 0.244 | 0.4015 | 0.1 |
| 78 | 4.03 | 12.1 | 0.329 | 0.4114 | 0.2 |
| 79 | 4.07 | 12.0 | 0.315 | 0.4003 | 0.2 |
| 80 | 4.11 | 12.0 | 0.322 | 0.4004 | 0.2 |
| 81 | 4.15 | 12.0 | 0.335 | 0.3939 | 0.3 |
| 82 | 4.21 | 12.0 | 0.294 | 0.4330 | 0.2 |
| 83 | 4.25 | 12.0 | 0.357 | 0.4375 | 0.2 |
| 84 | 4.31 | 12.0 | 0.299 | 0.4482 | 0.2 |
| 85 | 4.37 | 12.0 | 0.391 | 0.4434 | 0.3 |
| 86 | 4.43 | 12.0 | 0.313 | 0.4408 | 0.2 |
| 87 | 4.49 | 11.9 | 0.298 | 0.4630 | 0.2 |
| 88 | 4.55 | 11.9 | 0.416 | 0.4711 | 0.3 |
| 89 | 4.63 | 11.9 | 0.499 | 0.4867 | 0.4 |
| 90 | 4.69 | 11.9 | 0.482 | 0.4857 | 0.4 |
| 91 | 4.84 | 11.9 | 0.373 | 0.4016 | 0.3 |
| 92 | 4.89 | 11.9 | 0.329 | 0.4442 | 0.2 |
| 93 | 4.92 | 11.8 | 0.307 | 0.4455 | 0.2 |
| 94 | 4.95 | 11.8 | 0.312 | 0.4757 | 0.2 |
| 95 | 5.00 | 11.8 | 0.285 | 0.4730 | 0.2 |
| 96 | 5.04 | 11.8 | 0.281 | 0.5020 | 0.1 |
| 97 | 5.06 | 11.8 | 0.540 | 0.5318 | 0.4 |
| 98 | 5.09 | 11.8 | 0.408 | 0.5523 | 0.3 |
| 99 | 5.12 | 11.8 | 0.443 | 0.7003 | 0.4 |
| 100 | 5.17 | 11.8 | 0.382 | 0.6056 | 0.3 |
| 101 | 5.27 | 11.8 | 0.411 | 0.6036 | 0.2 |
| 102 | 5.30 | 11.8 | 0.371 | 0.6082 | 0.2 |
| 103 | 5.34 | 11.7 | 0.494 | 0.5995 | 0.4 |
| 104 | 5.37 | 11.7 | 0.447 | 0.6023 | 0.3 |
| 105 | 5.41 | 11.7 | 0.363 | 0.6219 | 0.2 |
| 106 | 5.44 | 11.7 | 0.436 | 0.6773 | 0.2 |
| 107 | 5.48 | 11.7 | 0.464 | 0.6487 | 0.3 |
| 108 | 5.51 | 11.7 | 0.375 | 0.6064 | 0.2 |
| 109 | 5.72 | 11.6 | 0.326 | 0.6036 | 0.2 |
| 110 | 5.78 | 11.6 | 0.444 | 0.6084 | 0.3 |
| 111 | 5.84 | 11.6 | 0.386 | 0.5992 | 0.2 |
| 112 | 5.93 | 11.6 | 0.474 | 0.6364 | 0.3 |
| 113 | 6.05 | 11.5 | 0.578 | 0.5505 | 0.6 |
| 114 | 6.07 | 11.5 | 0.406 | 0.5669 | 0.3 |
| 115 | 6.22 | 11.5 | 0.653 | 0.5630 | 0.6 |
| 116 | 6.24 | 11.5 | 0.882 | 0.5745 | 1.0 |
| 117 | 6.39 | 11.4 | 1.095 | 0.5324 | 1.8 |
| 118 | 6.46 | 11.4 | 1.304 | 0.5448 | 2.4 |
| 119 | 6.51 | 11.4 | 1.220 | 0.5179 | 2.4 |
| 120 | 6.56 | 11.4 | 0.427 | 0.5408 | 0.3 |
| 121 | 6.61 | 11.4 | 0.375 | 0.5230 | 0.3 |
| 122 | 6.70 | 11.3 | 1.259 | 0.4615 | 3.0 |
| 123 | 6.78 | 11.3 | 0.894 | 0.4469 | 1.6 |
| 124 | 6.83 | 11.3 | 0.955 | 0.4671 | 1.6 |
| 125 | 6.87 | 11.3 | 0.958 | 0.4713 | 1.6 |
| 126 | 6.94 | 11.3 | 1.084 | 0.4781 | 2.2 |
| 127 | 7.17 | 11.2 | 0.299 | 0.4359 | 0.3 |
| 128 | 7.24 | 11.2 | 0.225 | 0.4473 | 0.1 |
| 129 | 7.29 | 11.2 | 0.239 | 0.4423 | 0.1 |
| 130 | 7.36 | 11.1 | 0.275 | 0.4438 | 0.1 |
| 131 | 7.42 | 11.1 | 0.325 | 0.4839 | 0.2 |
| 132 | 7.47 | 11.1 | 0.426 | 0.4813 | 0.3 |
| 133 | 7.54 | 11.1 | 0.304 | 0.4605 | 0.1 |
| 134 | 7.61 | 11.0 | 0.342 | 0.4857 | 0.2 |
| 135 | 7.66 | 11.0 | 0.357 | 0.5172 | 0.2 |
| 136 | 7.74 | 11.0 | 0.468 | 0.5459 | 0.3 |
| 137 | 8.57 | 10.7 | 0.384 | 0.5656 | 0.2 |
| 138 | 8.63 | 10.7 | 0.387 | 0.5841 | 0.2 |
| 139 | 8.71 | 10.6 | 0.601 | 0.6385 | 0.5 |
| 140 | 8.76 | 10.6 | 0.690 | 0.5561 | 0.7 |
| 141 | 8.89 | 10.6 | 0.248 | 0.4529 | 0.1 |
| 142 | 8.93 | 10.6 | 0.181 | 0.4411 | 0.1 |
| 143 | 9.00 | 10.5 | 0.385 | 0.4819 | 0.2 |
| 144 | 9.08 | 10.5 | 0.893 | 0.9482 | 0.5 |
| 145 | 9.38 | 10.4 | 1.776 | 1.0470 | 2.0 |
| 146 | 9.48 | 10.3 | 2.138 | 1.0500 | 2.6 |
| 147 | 10.51 | 9.9 | 1.841 | 1.0386 | 2.0 |
| 148 | 10.53 | 9.9 | 1.839 | 1.0659 | 2.0 |
| 149 | 10.71 | 9.8 | 1.702 | 0.8238 | 2.2 |
| 150 | 10.87 | 9.8 | 2.123 | 1.0009 | 3.2 |
| 151 | 11.31 | 9.6 | 1.534 | 1.5206 | 1.7 |
| 152 | 11.46 | 9.5 | 1.571 | 1.4731 | 2.3 |
| 153 | 11.75 | 9.4 | 0.986 | 0.7068 | 0.9 |
| 154 | 11.86 | 9.3 | 1.445 | 0.7218 | 2.6 |
| 155 | 12.12 | 9.2 | 1.489 | 0.7396 | 2.0 |
| 156 | 12.40 | 9.1 | 1.353 | 0.9126 | 1.3 |
| 157 | 14.40 | 8.2 | 0.342 | 0.2323 | 0.3 |
| 158 | 14.49 | 8.1 | 0.262 | 0.1950 | 0.2 |
| 159 | 14.55 | 8.1 | 0.221 | 0.1828 | 0.1 |
| 160 | 14.59 | 8.1 | 0.185 | 0.1723 | 0.1 |
| 161 | 14.65 | 8.0 | 0.302 | 0.1867 | 0.3 |
| 162 | 14.71 | 8.0 | 0.312 | 0.1780 | 0.3 |
| 163 | 14.79 | 8.0 | 0.244 | 0.1622 | 0.2 |
| 164 | 14.85 | 8.0 | 0.313 | 0.1308 | 0.4 |
| 165 | 14.92 | 7.9 | 0.336 | 0.1376 | 0.4 |
| 166 | 14.97 | 7.9 | 0.268 | 0.1370 | 0.3 |
| 167 | 15.04 | 7.9 | 0.227 | 0.1349 | 0.2 |
| 168 | 15.09 | 7.8 | 0.217 | 0.1316 | 0.2 |
| 169 | 15.16 | 7.8 | 0.261 | 0.1172 | 0.3 |
| 170 | 15.22 | 7.8 | 0.286 | 0.1464 | 0.3 |
| 171 | 15.29 | 7.8 | 0.432 | 0.1356 | 0.7 |
| 172 | 15.41 | 7.7 | 0.539 | 0.1507 | 1.1 |
| 173 | 15.60 | 7.6 | 0.505 | 0.1731 | 1.1 |
| 174 | 15.68 | 7.6 | 0.528 | 0.1789 | 0.8 |
| 175 | 15.89 | 7.5 | 0.870 | 0.2166 | 2.0 |
| 176 | 16.05 | 7.4 | 0.972 | 0.2442 | 2.3 |
| 177 | 16.23 | 7.3 | 0.885 | 0.2636 | 2.2 |
| 178 | 16.41 | 7.2 | 1.218 | 0.2601 | 4.3 |
| 179 | 16.66 | 7.1 | 0.815 | 0.2459 | 1.1 |
| 180 | 16.72 | 7.1 | 0.825 | 0.2356 | 1.2 |

The heat capacity comes to 2.02 MJ/(m³ K), and the last column to 0.163 W/(m K). The mean mode moves at 0.51 km/s and has a width of 0.41 THz, against a mean spacing between branches of 16.97/180 = 0.094 THz. Weighted by the particle conductivity, the median speed is 1.30 km/s, the median lifetime 0.67 ps and the median mean free path 0.63 nm.

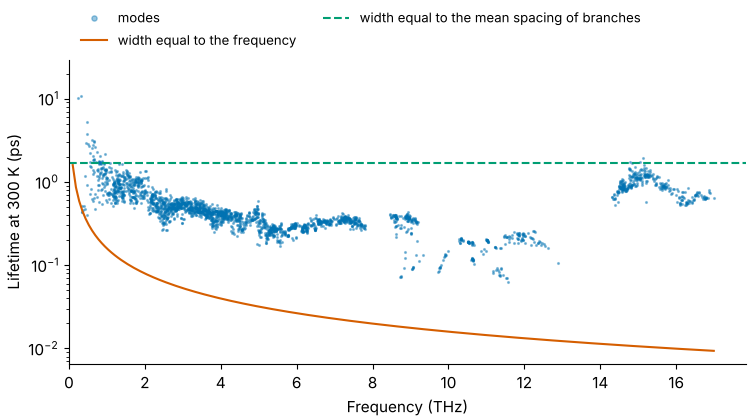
The lifetimes at 300 K of 2,500 modes of ordering F2-1, picked at random from the mesh's distinct wave vectors. Modes below the dashed line overlap their neighbours, as do some above it where branches crowd. Below the solid line a mode would hardly oscillate, and 2 of those drawn lie there.

#### The conductivity

Conductivities are in W/(m K). x, y and z are the Cartesian axes in which the conventional cell's unit vectors are a = (1.000, 0.002, 0.000), b = (−0.192, 0.981, −0.002), c = (0.000, −0.283, 0.959).

| T (K) | xx | yy | zz | yz | xz | xy | Mean as particles | Mean between branches | Mean in total | Width ÷ frequency, capped at 100%, mean by heat capacity |
| --- | --- | --- | --- | --- | --- | --- | --- | --- | --- | --- |
| 50 | 1.235 | 0.566 | 0.409 | 0.042 | −0.010 | 0.039 | 0.558 | 0.178 | 0.736 | 1.9% |
| 100 | 1.213 | 0.416 | 0.339 | 0.023 | −0.005 | 0.017 | 0.327 | 0.329 | 0.656 | 3.7% |
| 150 | 1.199 | 0.405 | 0.342 | 0.020 | −0.004 | 0.010 | 0.255 | 0.393 | 0.649 | 5.4% |
| 200 | 1.161 | 0.414 | 0.353 | 0.020 | −0.004 | 0.007 | 0.215 | 0.428 | 0.643 | 7.0% |
| 300 | 1.078 | 0.428 | 0.369 | 0.020 | −0.003 | 0.004 | 0.163 | 0.462 | 0.625 | 10.1% |
| 400 | 1.010 | 0.434 | 0.378 | 0.019 | −0.003 | 0.002 | 0.130 | 0.478 | 0.607 | 13.2% |
| 500 | 0.958 | 0.437 | 0.384 | 0.018 | −0.003 | 0.002 | 0.107 | 0.486 | 0.593 | 16.3% |
| 600 | 0.917 | 0.438 | 0.390 | 0.016 | −0.002 | 0.001 | 0.091 | 0.491 | 0.582 | 19.5% |
| 750 | 0.870 | 0.441 | 0.396 | 0.015 | −0.002 | 0.001 | 0.074 | 0.495 | 0.569 | 24.1% |
| 900 | 0.834 | 0.442 | 0.402 | 0.013 | −0.002 | 0.001 | 0.062 | 0.498 | 0.559 | 28.7% |

At 300 K the principal values are 0.362, 0.434 and 1.08, and the terms between branches give 74% of the mean. From 300 to 600 K the mean goes as T to the power −0.10, where particles with a classical heat capacity would give −1. The value at 50 K hangs on few modes, and is the least sure.

With the heat capacity C, the mean conductivity gives the diffusivity κ/C, which sets how fast a change of temperature spreads, and the effusivity √(κC), which sets how much heat a surface takes up.

| T (K) | κ (W/(m K)) | C (MJ/(m³ K)) | Diffusivity (mm²/s) | Effusivity (W √s/(m² K)) |
| --- | --- | --- | --- | --- |
| 100 | 0.656 | 1.32 | 0.498 | 930 |
| 300 | 0.625 | 2.02 | 0.310 | 1120 |
| 600 | 0.582 | 2.18 | 0.267 | 1130 |

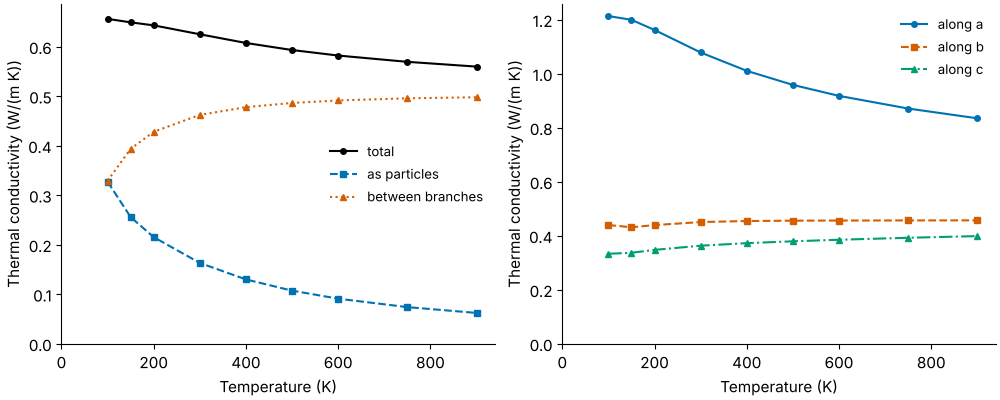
The lattice's thermal conductivity of ordering F2-1, from the first run (on a mesh, with Lorentzian lines), as the mean over directions with its two parts (left), and in total along the conventional cell's axes (right).

#### Which phonons carry it

| Frequency (THz) | Particle conductivity at 300 K (mW/(m K)) |
| --- | --- |
| 0.00 to 0.85 | 41.3 |
| 0.85 to 1.70 | 22.6 |
| 1.70 to 2.55 | 10.5 |
| 2.55 to 3.40 | 7.7 |
| 3.40 to 4.25 | 3.7 |
| 4.25 to 5.10 | 4.0 |
| 5.10 to 5.95 | 3.5 |
| 5.95 to 6.80 | 14.6 |
| 6.80 to 7.65 | 6.6 |
| 7.65 to 8.50 | 0.4 |
| 8.50 to 9.35 | 3.5 |
| 9.35 to 10.20 | 3.7 |
| 10.20 to 11.05 | 9.1 |
| 11.05 to 11.89 | 6.2 |
| 11.89 to 12.74 | 4.3 |
| 12.74 to 13.59 | 0.4 |
| 13.59 to 14.44 | 0.2 |
| 14.44 to 15.29 | 3.8 |
| 15.29 to 16.14 | 7.1 |
| 16.14 to 16.99 | 9.6 |

| Mean free path up to (nm) | Share of the particle conductivity |
| --- | --- |
| 0.060 | 0.3% |
| 0.12 | 2.0% |
| 0.24 | 11.9% |
| 0.48 | 38.1% |
| 0.96 | 64.1% |
| 1.9 | 80.0% |
| 3.9 | 86.6% |
| 7.7 | 93.7% |
| 15 | 97.1% |

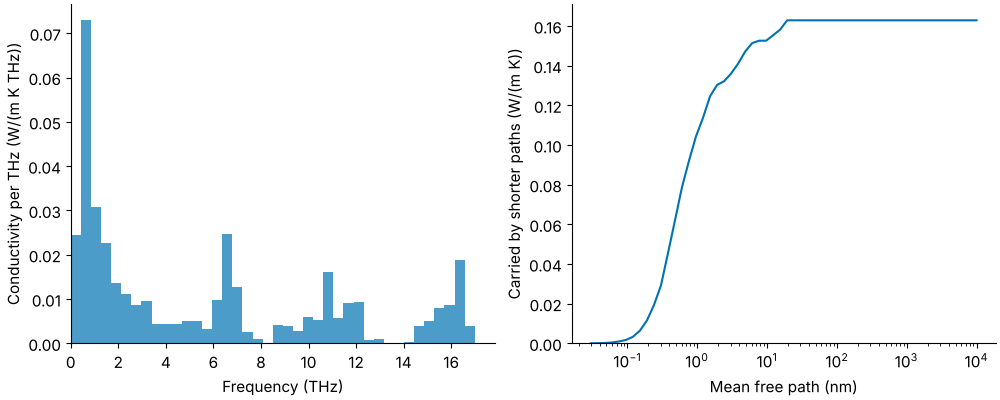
Which phonons of ordering F2-1 carry the particle part of the conductivity at 300 K, by frequency (left) and accumulated over mean free path (right). Half of it comes from under 3.3 THz, and half from paths shorter than 0.63 nm.

Walls a distance L apart add a rate of about v/L to each mode. This is the mean conductivity with them, taking the terms between branches as unchanged, beside that of an isotopically pure crystal.

| T (K) | Large crystal | L = 10 nm | L = 30 nm | L = 100 nm | L = 1,000 nm | No isotopes |
| --- | --- | --- | --- | --- | --- | --- |
| 100 | 0.656 | 0.557 | 0.602 | 0.633 | 0.653 | 0.657 |
| 300 | 0.625 | 0.605 | 0.616 | 0.622 | 0.624 | 0.625 |
| 600 | 0.582 | 0.575 | 0.579 | 0.581 | 0.582 | 0.582 |

#### Convergence

At 300 K, as means over directions in W/(m K):

| Run | Wave vectors | Range of the constants (Å) | As particles | Between branches | Total |
| --- | --- | --- | --- | --- | --- |
| Main | 60 | 5.76 | 0.163 | 0.462 | 0.625 |
| Coarser mesh | 24 | 5.76 | 0.118 | 0.481 | 0.599 |
| Coarser mesh and shorter range | 24 | 4.72 | 0.117 | 0.479 | 0.596 |

The runs' differences give an error bar on the mean at 300 K. Where the finer mesh gives more, what a mesh misses is taken to go as its spacing.

| Source | Arithmetic | Change (W/(m K)) |
| --- | --- | --- |
| Mesh, carried on to an endless one | (0.625 − 0.599)/(∛(60/24) − 1) | 0.073 |
| Range of the constants | 0.596 − 0.599 | −0.003 |

The root of the sum of their squares is 0.073 W/(m K).

A finite mesh misses the longest sound waves, and relaxation times treat collisions that keep the crystal momentum as if they resisted the flow. Both tend to make the value too low, and leaving out four-phonon scattering and defects makes it too high.

### Ordering F2-8

The structure (60 atoms in the primitive cell) is at rest in the potential, and its harmonic constants come from a supercell of 2220 atoms.

#### How anharmonic it is

Six supercells were drawn at each temperature from the harmonic phonons' own distribution of displacements, with zero-point motion and without modes under 0.3 THz. The measure is the rms of the force that the harmonic constants miss, over the rms of the whole force. The test's supercell is smaller than the phonons', and has harmonic constants of its own. Perturbation theory is taken here to be rough where that passes 0.4.

| T (K) | All atoms | F | K | Rb | Ag | Sn |
| --- | --- | --- | --- | --- | --- | --- |
| 100 | 0.237 | 0.237 | 0.294 | 0.274 | 0.206 | 0.236 |
| 300 | 0.382 | 0.389 | 0.480 | 0.417 | 0.418 | 0.361 |
| 600 | 0.545 | 0.561 | 0.594 | 0.649 | 0.517 | 0.510 |

#### Third-order force constants

Each atom of the primitive cell was moved by ±0.03 Å along each axis, together with each atom within 5.84 Å of it, in a supercell of 120 atoms. That took 96,984 supercells. From the force F on a third atom, Φ = −[F(+,+) − F(+,−) − F(−,+) + F(−,−)]/(4h²), where h is the step. The constants were kept for the 62,400 ordered sets of three atoms, the first in the primitive cell, that all lie within that range of one another. They should not depend on the order of the three, and averaging over the orders changed them by 0.42%. They should also sum to zero over any one atom, since moving the whole crystal costs nothing. The cut-off breaks that rule slightly, and restoring it changed them by 0.82%.

#### Widths

A mode decays into two others, or merges with one, at a rate given by the golden rule, and its width is that rate over 2π. The sum runs over a mesh of 60 wave vectors, of which 31 are distinct, with tetrahedra for the conservation of energy. Natural isotopes add a width that doesn't depend on temperature. Widths here are full widths in THz, and a lifetime is τ = 1/(2π × width). These are the optical modes at Γ. The rule fails for a mode that is wider than its frequency, and overstates the isotopes' width in a flat branch. No separate long-range electric term is added to the phonons, so the splitting of longitudinal from transverse optical modes is missing at Γ and rough near it.

| Mode | THz | Width at 100 K | 300 K | 600 K | From isotopes | Lifetime at 300 K (ps) |
| --- | --- | --- | --- | --- | --- | --- |
| 4 | 0.60 | 0.0351 | 0.1138 | 0.2295 | 0.0000 | 1.40 |
| 5 | 0.67 | 0.0807 | 0.2582 | 0.5200 | 0.0000 | 0.616 |
| 6 | 0.71 | 0.0140 | 0.0464 | 0.0942 | 0.0000 | 3.43 |
| 7 | 0.74 | 0.0623 | 0.2012 | 0.4057 | 0.0000 | 0.791 |
| 8 | 0.94 | 0.0172 | 0.0568 | 0.1147 | 0.0001 | 2.80 |
| 9 | 0.95 | 0.0177 | 0.0595 | 0.1207 | 0.0001 | 2.67 |
| 10 | 1.00 | 0.0223 | 0.0736 | 0.1487 | 0.0001 | 2.16 |
| 11 | 1.07 | 0.0259 | 0.0859 | 0.1738 | 0.0001 | 1.85 |
| 12 | 1.11 | 0.0476 | 0.1588 | 0.3212 | 0.0001 | 1.00 |
| 13 | 1.12 | 0.0549 | 0.1807 | 0.3649 | 0.0001 | 0.880 |
| 14 | 1.19 | 0.0314 | 0.1028 | 0.2076 | 0.0003 | 1.54 |
| 15 | 1.21 | 0.0367 | 0.1203 | 0.2430 | 0.0003 | 1.32 |
| 16 | 1.25 | 0.0456 | 0.1478 | 0.2981 | 0.0004 | 1.07 |
| 17 | 1.32 | 0.0266 | 0.0902 | 0.1828 | 0.0003 | 1.76 |
| 18 | 1.45 | 0.0351 | 0.1221 | 0.2486 | 0.0003 | 1.30 |
| 19 | 1.48 | 0.0391 | 0.1320 | 0.2679 | 0.0002 | 1.20 |
| 20 | 1.56 | 0.0324 | 0.1086 | 0.2201 | 0.0001 | 1.46 |
| 21 | 1.64 | 0.0793 | 0.2559 | 0.5160 | 0.0001 | 0.622 |
| 22 | 1.68 | 0.0412 | 0.1365 | 0.2764 | 0.0003 | 1.16 |
| 23 | 1.68 | 0.0575 | 0.1880 | 0.3800 | 0.0003 | 0.845 |
| 24 | 1.76 | 0.0611 | 0.1984 | 0.4006 | 0.0004 | 0.801 |
| 25 | 1.79 | 0.0412 | 0.1355 | 0.2741 | 0.0001 | 1.17 |
| 26 | 1.86 | 0.0557 | 0.1834 | 0.3706 | 0.0002 | 0.867 |
| 27 | 1.96 | 0.0309 | 0.1071 | 0.2182 | 0.0003 | 1.48 |
| 28 | 1.97 | 0.0443 | 0.1457 | 0.2948 | 0.0002 | 1.09 |
| 29 | 2.00 | 0.0404 | 0.1348 | 0.2731 | 0.0002 | 1.18 |
| 30 | 2.19 | 0.0986 | 0.3202 | 0.6463 | 0.0005 | 0.496 |
| 31 | 2.22 | 0.0984 | 0.3269 | 0.6615 | 0.0001 | 0.487 |
| 32 | 2.28 | 0.1042 | 0.3400 | 0.6868 | 0.0002 | 0.468 |
| 33 | 2.29 | 0.1035 | 0.3410 | 0.6895 | 0.0002 | 0.466 |
| 34 | 2.32 | 0.0902 | 0.3011 | 0.6097 | 0.0003 | 0.528 |
| 35 | 2.36 | 0.0913 | 0.3000 | 0.6062 | 0.0003 | 0.530 |
| 36 | 2.37 | 0.0923 | 0.3030 | 0.6124 | 0.0007 | 0.524 |
| 37 | 2.42 | 0.0741 | 0.2458 | 0.4974 | 0.0006 | 0.646 |
| 38 | 2.45 | 0.0632 | 0.2065 | 0.4172 | 0.0007 | 0.768 |
| 39 | 2.50 | 0.1319 | 0.4302 | 0.8689 | 0.0004 | 0.370 |
| 40 | 2.52 | 0.0906 | 0.3059 | 0.6210 | 0.0005 | 0.519 |
| 41 | 2.53 | 0.0642 | 0.2147 | 0.4354 | 0.0008 | 0.738 |
| 42 | 2.56 | 0.0706 | 0.2404 | 0.4886 | 0.0004 | 0.661 |
| 43 | 2.58 | 0.0978 | 0.3265 | 0.6615 | 0.0004 | 0.487 |
| 44 | 2.62 | 0.0828 | 0.2782 | 0.5642 | 0.0003 | 0.571 |
| 45 | 2.64 | 0.0649 | 0.2186 | 0.4435 | 0.0003 | 0.727 |
| 46 | 2.65 | 0.0657 | 0.2209 | 0.4479 | 0.0006 | 0.718 |
| 47 | 2.66 | 0.0775 | 0.2579 | 0.5222 | 0.0004 | 0.616 |
| 48 | 2.72 | 0.0783 | 0.2657 | 0.5396 | 0.0004 | 0.598 |
| 49 | 2.73 | 0.0659 | 0.2242 | 0.4555 | 0.0008 | 0.707 |
| 50 | 2.80 | 0.0705 | 0.2407 | 0.4891 | 0.0003 | 0.660 |
| 51 | 2.81 | 0.1100 | 0.3621 | 0.7325 | 0.0004 | 0.439 |
| 52 | 2.86 | 0.0820 | 0.2702 | 0.5464 | 0.0004 | 0.588 |
| 53 | 2.88 | 0.0893 | 0.2946 | 0.5960 | 0.0004 | 0.539 |
| 54 | 2.91 | 0.0835 | 0.2771 | 0.5611 | 0.0003 | 0.574 |
| 55 | 2.99 | 0.0970 | 0.3260 | 0.6627 | 0.0003 | 0.488 |
| 56 | 3.06 | 0.1068 | 0.3541 | 0.7169 | 0.0007 | 0.449 |
| 57 | 3.10 | 0.0942 | 0.3138 | 0.6366 | 0.0005 | 0.506 |
| 58 | 3.12 | 0.0923 | 0.3031 | 0.6138 | 0.0005 | 0.524 |
| 59 | 3.18 | 0.0657 | 0.2155 | 0.4359 | 0.0007 | 0.736 |
| 60 | 3.25 | 0.0809 | 0.2671 | 0.5414 | 0.0008 | 0.594 |
| 61 | 3.27 | 0.0951 | 0.3091 | 0.6251 | 0.0005 | 0.514 |
| 62 | 3.29 | 0.0877 | 0.2879 | 0.5828 | 0.0006 | 0.552 |
| 63 | 3.35 | 0.0904 | 0.2919 | 0.5898 | 0.0006 | 0.544 |
| 64 | 3.40 | 0.0850 | 0.2747 | 0.5550 | 0.0008 | 0.578 |
| 65 | 3.48 | 0.0963 | 0.3110 | 0.6279 | 0.0005 | 0.511 |
| 66 | 3.50 | 0.0851 | 0.2758 | 0.5570 | 0.0006 | 0.576 |
| 67 | 3.58 | 0.1254 | 0.4004 | 0.8078 | 0.0015 | 0.396 |
| 68 | 3.60 | 0.1223 | 0.3991 | 0.8080 | 0.0002 | 0.399 |
| 69 | 3.62 | 0.1192 | 0.3909 | 0.7916 | 0.0010 | 0.406 |
| 70 | 3.68 | 0.1538 | 0.4891 | 0.9865 | 0.0006 | 0.325 |
| 71 | 3.73 | 0.1759 | 0.5649 | 1.1413 | 0.0012 | 0.281 |
| 72 | 3.79 | 0.1184 | 0.3807 | 0.7686 | 0.0011 | 0.417 |
| 73 | 3.81 | 0.1142 | 0.3690 | 0.7460 | 0.0011 | 0.430 |
| 74 | 3.83 | 0.1220 | 0.3936 | 0.7953 | 0.0006 | 0.404 |
| 75 | 3.85 | 0.1451 | 0.4670 | 0.9437 | 0.0010 | 0.340 |
| 76 | 3.91 | 0.1230 | 0.3977 | 0.8044 | 0.0010 | 0.399 |
| 77 | 3.98 | 0.0945 | 0.3077 | 0.6230 | 0.0007 | 0.516 |
| 78 | 4.02 | 0.0976 | 0.3120 | 0.6298 | 0.0006 | 0.509 |
| 79 | 4.04 | 0.1015 | 0.3279 | 0.6629 | 0.0004 | 0.485 |
| 80 | 4.10 | 0.1162 | 0.3862 | 0.7839 | 0.0004 | 0.412 |
| 81 | 4.23 | 0.1867 | 0.6075 | 1.2284 | 0.0003 | 0.262 |
| 82 | 4.26 | 0.1205 | 0.3841 | 0.7755 | 0.0021 | 0.412 |
| 83 | 4.31 | 0.2144 | 0.7608 | 1.5591 | 0.0006 | 0.209 |
| 84 | 4.34 | 0.1221 | 0.3832 | 0.7725 | 0.0017 | 0.413 |
| 85 | 4.38 | 0.1241 | 0.3989 | 0.8069 | 0.0013 | 0.398 |
| 86 | 4.42 | 0.1447 | 0.4666 | 0.9438 | 0.0009 | 0.340 |
| 87 | 4.48 | 0.1296 | 0.4118 | 0.8316 | 0.0010 | 0.386 |
| 88 | 4.52 | 0.1383 | 0.4376 | 0.8833 | 0.0004 | 0.363 |
| 89 | 4.60 | 0.1600 | 0.5215 | 1.0566 | 0.0006 | 0.305 |
| 90 | 4.63 | 0.1504 | 0.4814 | 0.9741 | 0.0020 | 0.329 |
| 91 | 4.85 | 0.1351 | 0.4301 | 0.8714 | 0.0027 | 0.368 |
| 92 | 4.86 | 0.1091 | 0.3453 | 0.6981 | 0.0008 | 0.460 |
| 93 | 4.93 | 0.1303 | 0.4087 | 0.8252 | 0.0011 | 0.388 |
| 94 | 4.95 | 0.0735 | 0.2254 | 0.4534 | 0.0040 | 0.694 |
| 95 | 4.95 | 0.4118 | 1.3456 | 2.7324 | 0.0010 | 0.118 |
| 96 | 5.01 | 0.2968 | 0.9990 | 2.0378 | 0.0006 | 0.159 |
| 97 | 5.02 | 0.1971 | 0.6517 | 1.3260 | 0.0009 | 0.244 |
| 98 | 5.09 | 0.1735 | 0.5923 | 1.2105 | 0.0017 | 0.268 |
| 99 | 5.12 | 0.1998 | 0.5923 | 1.1872 | 0.0008 | 0.268 |
| 100 | 5.14 | 0.1363 | 0.4473 | 0.9087 | 0.0004 | 0.355 |
| 101 | 5.14 | 0.1318 | 0.4150 | 0.8389 | 0.0008 | 0.383 |
| 102 | 5.19 | 0.1881 | 0.5684 | 1.1424 | 0.0004 | 0.280 |
| 103 | 5.20 | 0.1778 | 0.5324 | 1.0688 | 0.0003 | 0.299 |
| 104 | 5.24 | 0.1455 | 0.4685 | 0.9478 | 0.0001 | 0.340 |
| 105 | 5.25 | 0.1776 | 0.5559 | 1.1226 | 0.0003 | 0.286 |
| 106 | 5.28 | 0.2685 | 0.7731 | 1.5440 | 0.0003 | 0.206 |
| 107 | 5.31 | 0.2074 | 0.6211 | 1.2476 | 0.0007 | 0.256 |
| 108 | 5.32 | 0.1605 | 0.4980 | 1.0046 | 0.0004 | 0.319 |
| 109 | 5.80 | 0.1819 | 0.5668 | 1.1459 | 0.0003 | 0.281 |
| 110 | 5.81 | 0.1829 | 0.5744 | 1.1616 | 0.0003 | 0.277 |
| 111 | 5.85 | 0.1595 | 0.4910 | 0.9909 | 0.0001 | 0.324 |
| 112 | 5.99 | 0.1691 | 0.5077 | 1.0206 | 0.0001 | 0.313 |
| 113 | 6.02 | 0.1540 | 0.4751 | 0.9590 | 0.0003 | 0.335 |
| 114 | 6.10 | 0.1793 | 0.5290 | 1.0610 | 0.0003 | 0.301 |
| 115 | 6.15 | 0.1943 | 0.5792 | 1.1635 | 0.0005 | 0.275 |
| 116 | 6.23 | 0.2020 | 0.5902 | 1.1818 | 0.0011 | 0.269 |
| 117 | 6.25 | 0.1602 | 0.4707 | 0.9433 | 0.0003 | 0.338 |
| 118 | 6.28 | 0.1781 | 0.5495 | 1.1092 | 0.0014 | 0.289 |
| 119 | 6.33 | 0.1613 | 0.4845 | 0.9742 | 0.0009 | 0.328 |
| 120 | 6.37 | 0.1794 | 0.5262 | 1.0547 | 0.0003 | 0.302 |
| 121 | 6.39 | 0.1859 | 0.5505 | 1.1050 | 0.0002 | 0.289 |
| 122 | 6.45 | 0.1511 | 0.4437 | 0.8891 | 0.0001 | 0.359 |
| 123 | 6.49 | 0.1662 | 0.4804 | 0.9607 | 0.0001 | 0.331 |
| 124 | 6.51 | 0.1410 | 0.4089 | 0.8180 | 0.0002 | 0.389 |
| 125 | 6.53 | 0.1541 | 0.4673 | 0.9394 | 0.0001 | 0.341 |
| 126 | 6.63 | 0.1551 | 0.4669 | 0.9377 | 0.0001 | 0.341 |
| 127 | 7.04 | 0.1563 | 0.4572 | 0.9171 | 0.0003 | 0.348 |
| 128 | 7.20 | 0.1472 | 0.4164 | 0.8341 | 0.0008 | 0.382 |
| 129 | 7.24 | 0.1410 | 0.3932 | 0.7853 | 0.0016 | 0.403 |
| 130 | 7.38 | 0.1356 | 0.3744 | 0.7461 | 0.0010 | 0.424 |
| 131 | 7.41 | 0.1716 | 0.4699 | 0.9365 | 0.0009 | 0.338 |
| 132 | 7.45 | 0.1825 | 0.5404 | 1.0873 | 0.0010 | 0.294 |
| 133 | 7.56 | 0.1393 | 0.4003 | 0.8009 | 0.0005 | 0.397 |
| 134 | 7.64 | 0.1762 | 0.4840 | 0.9627 | 0.0006 | 0.328 |
| 135 | 7.71 | 0.1751 | 0.4831 | 0.9611 | 0.0003 | 0.329 |
| 136 | 7.73 | 0.1921 | 0.5328 | 1.0606 | 0.0003 | 0.299 |
| 137 | 8.59 | 0.1687 | 0.4506 | 0.8932 | 0.0007 | 0.353 |
| 138 | 8.67 | 0.7335 | 1.9689 | 3.9044 | 0.0000 | 0.0808 |
| 139 | 8.69 | 0.1819 | 0.4971 | 0.9890 | 0.0006 | 0.320 |
| 140 | 8.80 | 0.2295 | 0.6249 | 1.2432 | 0.0004 | 0.255 |
| 141 | 8.84 | 0.5008 | 1.3886 | 2.7669 | 0.0001 | 0.115 |
| 142 | 8.88 | 0.1538 | 0.4203 | 0.8362 | 0.0009 | 0.378 |
| 143 | 8.94 | 0.1620 | 0.4382 | 0.8714 | 0.0019 | 0.362 |
| 144 | 9.01 | 0.1774 | 0.4773 | 0.9485 | 0.0008 | 0.333 |
| 145 | 9.08 | 0.1692 | 0.4756 | 0.9536 | 0.0008 | 0.334 |
| 146 | 9.16 | 0.1534 | 0.4257 | 0.8514 | 0.0025 | 0.372 |
| 147 | 10.24 | 0.3115 | 0.8178 | 1.6191 | 0.0000 | 0.195 |
| 148 | 10.29 | 0.3074 | 0.8263 | 1.6415 | 0.0000 | 0.193 |
| 149 | 10.34 | 0.2880 | 0.7700 | 1.5287 | 0.0000 | 0.207 |
| 150 | 10.38 | 0.3003 | 0.7885 | 1.5612 | 0.0000 | 0.202 |
| 151 | 11.38 | 0.9643 | 2.1458 | 4.1348 | 0.0002 | 0.0742 |
| 152 | 11.54 | 1.0031 | 2.2331 | 4.3025 | 0.0000 | 0.0713 |
| 153 | 11.97 | 0.2403 | 0.5575 | 1.0823 | 0.0003 | 0.285 |
| 154 | 12.09 | 0.2367 | 0.5495 | 1.0666 | 0.0002 | 0.290 |
| 155 | 12.23 | 0.2061 | 0.4862 | 0.9462 | 0.0002 | 0.327 |
| 156 | 12.47 | 0.2724 | 0.6234 | 1.2070 | 0.0002 | 0.255 |
| 157 | 14.36 | 0.1352 | 0.2924 | 0.5607 | 0.0010 | 0.542 |
| 158 | 14.48 | 0.0545 | 0.1364 | 0.2678 | 0.0053 | 1.12 |
| 159 | 14.51 | 0.0502 | 0.1352 | 0.2682 | 0.0004 | 1.17 |
| 160 | 14.56 | 0.0726 | 0.1686 | 0.3273 | 0.0033 | 0.926 |
| 161 | 14.58 | 0.0701 | 0.1678 | 0.3272 | 0.0032 | 0.931 |
| 162 | 14.72 | 0.0513 | 0.1289 | 0.2532 | 0.0020 | 1.22 |
| 163 | 14.72 | 0.0726 | 0.1663 | 0.3223 | 0.0028 | 0.941 |
| 164 | 14.77 | 0.0567 | 0.1496 | 0.2962 | 0.0017 | 1.05 |
| 165 | 14.91 | 0.0523 | 0.1210 | 0.2344 | 0.0034 | 1.28 |
| 166 | 14.93 | 0.0354 | 0.0846 | 0.1647 | 0.0033 | 1.81 |
| 167 | 14.99 | 0.0385 | 0.0936 | 0.1827 | 0.0020 | 1.67 |
| 168 | 15.00 | 0.0709 | 0.1636 | 0.3169 | 0.0012 | 0.966 |
| 169 | 15.13 | 0.0339 | 0.0830 | 0.1623 | 0.0005 | 1.90 |
| 170 | 15.21 | 0.0891 | 0.1931 | 0.3692 | 0.0035 | 0.810 |
| 171 | 15.26 | 0.0447 | 0.1087 | 0.2118 | 0.0015 | 1.44 |
| 172 | 15.47 | 0.0652 | 0.1482 | 0.2853 | 0.0004 | 1.07 |
| 173 | 15.49 | 0.0718 | 0.1625 | 0.3125 | 0.0000 | 0.979 |
| 174 | 15.63 | 0.0784 | 0.1747 | 0.3349 | 0.0032 | 0.894 |
| 175 | 15.80 | 0.0761 | 0.1759 | 0.3389 | 0.0004 | 0.903 |
| 176 | 15.84 | 0.0661 | 0.1580 | 0.3058 | 0.0005 | 1.00 |
| 177 | 16.08 | 0.1383 | 0.2966 | 0.5642 | 0.0015 | 0.534 |
| 178 | 16.24 | 0.1619 | 0.3272 | 0.6159 | 0.0017 | 0.484 |
| 179 | 16.79 | 0.1196 | 0.2643 | 0.5042 | 0.0019 | 0.598 |
| 180 | 16.86 | 0.0828 | 0.1759 | 0.3334 | 0.0012 | 0.898 |

Over the whole mesh at 300 K, with the branches numbered by frequency and the means weighted by heat capacity:

| Branch | Mean THz | Heat capacity (kJ/(m³ K)) | Mean speed (km/s) | Mean width (THz) | Particle conductivity (mW/(m K)) |
| --- | --- | --- | --- | --- | --- |
| 1 | 0.59 | 11.8 | 1.111 | 0.0452 | 35.3 |
| 2 | 0.67 | 12.3 | 0.881 | 0.0654 | 18.4 |
| 3 | 0.74 | 12.2 | 0.677 | 0.0858 | 4.6 |
| 4 | 0.80 | 12.5 | 0.642 | 0.1074 | 4.6 |
| 5 | 0.86 | 12.5 | 0.564 | 0.1276 | 2.2 |
| 6 | 0.91 | 12.4 | 0.573 | 0.1389 | 2.4 |
| 7 | 0.96 | 12.4 | 0.728 | 0.1216 | 5.0 |
| 8 | 1.02 | 12.4 | 0.584 | 0.1044 | 3.6 |
| 9 | 1.10 | 12.4 | 0.552 | 0.0970 | 3.4 |
| 10 | 1.16 | 12.4 | 0.478 | 0.0992 | 2.2 |
| 11 | 1.20 | 12.4 | 0.468 | 0.1069 | 2.5 |
| 12 | 1.24 | 12.4 | 0.404 | 0.1108 | 1.6 |
| 13 | 1.26 | 12.4 | 0.337 | 0.1195 | 0.9 |
| 14 | 1.29 | 12.4 | 0.403 | 0.1187 | 1.8 |
| 15 | 1.32 | 12.4 | 0.429 | 0.1231 | 1.5 |
| 16 | 1.35 | 12.4 | 0.403 | 0.1256 | 1.5 |
| 17 | 1.39 | 12.4 | 0.417 | 0.1329 | 1.1 |
| 18 | 1.45 | 12.4 | 0.460 | 0.1327 | 1.3 |
| 19 | 1.51 | 12.4 | 0.502 | 0.1366 | 1.8 |
| 20 | 1.57 | 12.4 | 0.427 | 0.1576 | 1.4 |
| 21 | 1.60 | 12.4 | 0.505 | 0.1820 | 1.2 |
| 22 | 1.66 | 12.4 | 0.514 | 0.2013 | 1.5 |
| 23 | 1.69 | 12.4 | 0.346 | 0.1986 | 0.6 |
| 24 | 1.74 | 12.4 | 0.421 | 0.1993 | 0.9 |
| 25 | 1.78 | 12.4 | 0.410 | 0.1757 | 0.9 |
| 26 | 1.85 | 12.4 | 0.472 | 0.1723 | 1.1 |
| 27 | 1.92 | 12.4 | 0.458 | 0.1677 | 1.1 |
| 28 | 1.97 | 12.4 | 0.461 | 0.1822 | 0.9 |
| 29 | 2.04 | 12.4 | 0.367 | 0.2068 | 0.6 |
| 30 | 2.12 | 12.4 | 0.528 | 0.2575 | 1.0 |
| 31 | 2.17 | 12.3 | 0.409 | 0.2616 | 0.6 |
| 32 | 2.21 | 12.3 | 0.302 | 0.2585 | 0.4 |
| 33 | 2.25 | 12.3 | 0.474 | 0.2639 | 0.9 |
| 34 | 2.30 | 12.3 | 0.367 | 0.3263 | 0.5 |
| 35 | 2.34 | 12.3 | 0.338 | 0.3230 | 0.3 |
| 36 | 2.37 | 12.3 | 0.322 | 0.2982 | 0.3 |
| 37 | 2.41 | 12.3 | 0.286 | 0.3467 | 0.2 |
| 38 | 2.45 | 12.3 | 0.322 | 0.3311 | 0.3 |
| 39 | 2.48 | 12.3 | 0.320 | 0.3309 | 0.3 |
| 40 | 2.52 | 12.3 | 0.289 | 0.3143 | 0.2 |
| 41 | 2.55 | 12.3 | 0.237 | 0.2955 | 0.2 |
| 42 | 2.58 | 12.3 | 0.244 | 0.2903 | 0.2 |
| 43 | 2.62 | 12.3 | 0.225 | 0.3130 | 0.1 |
| 44 | 2.65 | 12.3 | 0.286 | 0.3210 | 0.2 |
| 45 | 2.69 | 12.3 | 0.263 | 0.2984 | 0.2 |
| 46 | 2.72 | 12.3 | 0.276 | 0.2911 | 0.2 |
| 47 | 2.75 | 12.3 | 0.387 | 0.2915 | 0.5 |
| 48 | 2.79 | 12.3 | 0.399 | 0.2715 | 0.6 |
| 49 | 2.83 | 12.3 | 0.381 | 0.2758 | 0.5 |
| 50 | 2.87 | 12.3 | 0.394 | 0.2553 | 0.5 |
| 51 | 2.91 | 12.2 | 0.388 | 0.2644 | 0.5 |
| 52 | 2.95 | 12.2 | 0.402 | 0.2687 | 0.6 |
| 53 | 2.99 | 12.2 | 0.337 | 0.2712 | 0.4 |
| 54 | 3.03 | 12.2 | 0.387 | 0.2723 | 0.5 |
| 55 | 3.07 | 12.2 | 0.347 | 0.2817 | 0.4 |
| 56 | 3.12 | 12.2 | 0.360 | 0.2877 | 0.4 |
| 57 | 3.16 | 12.2 | 0.398 | 0.2856 | 0.5 |
| 58 | 3.20 | 12.2 | 0.404 | 0.2971 | 0.4 |
| 59 | 3.24 | 12.2 | 0.411 | 0.3057 | 0.5 |
| 60 | 3.29 | 12.2 | 0.486 | 0.3166 | 0.6 |
| 61 | 3.33 | 12.2 | 0.351 | 0.3324 | 0.3 |
| 62 | 3.37 | 12.2 | 0.378 | 0.3486 | 0.4 |
| 63 | 3.42 | 12.2 | 0.310 | 0.3419 | 0.2 |
| 64 | 3.46 | 12.2 | 0.289 | 0.3368 | 0.2 |
| 65 | 3.50 | 12.2 | 0.307 | 0.3502 | 0.2 |
| 66 | 3.55 | 12.1 | 0.249 | 0.3639 | 0.1 |
| 67 | 3.58 | 12.1 | 0.237 | 0.3807 | 0.1 |
| 68 | 3.62 | 12.1 | 0.179 | 0.3807 | 0.1 |
| 69 | 3.66 | 12.1 | 0.252 | 0.3806 | 0.1 |
| 70 | 3.71 | 12.1 | 0.235 | 0.4065 | 0.1 |
| 71 | 3.74 | 12.1 | 0.209 | 0.3970 | 0.1 |
| 72 | 3.78 | 12.1 | 0.238 | 0.4073 | 0.1 |
| 73 | 3.81 | 12.1 | 0.230 | 0.4021 | 0.1 |
| 74 | 3.85 | 12.1 | 0.231 | 0.3833 | 0.1 |
| 75 | 3.90 | 12.1 | 0.306 | 0.3663 | 0.2 |
| 76 | 3.93 | 12.1 | 0.278 | 0.3527 | 0.2 |
| 77 | 3.97 | 12.1 | 0.227 | 0.3681 | 0.1 |
| 78 | 4.02 | 12.1 | 0.229 | 0.3560 | 0.1 |
| 79 | 4.06 | 12.0 | 0.378 | 0.3778 | 0.3 |
| 80 | 4.11 | 12.0 | 0.466 | 0.3909 | 0.4 |
| 81 | 4.16 | 12.0 | 0.374 | 0.4189 | 0.3 |
| 82 | 4.20 | 12.0 | 0.301 | 0.4017 | 0.2 |
| 83 | 4.26 | 12.0 | 0.319 | 0.4213 | 0.2 |
| 84 | 4.31 | 12.0 | 0.326 | 0.3759 | 0.2 |
| 85 | 4.37 | 12.0 | 0.308 | 0.3878 | 0.2 |
| 86 | 4.41 | 12.0 | 0.504 | 0.4383 | 0.5 |
| 87 | 4.46 | 12.0 | 0.286 | 0.4221 | 0.2 |
| 88 | 4.50 | 11.9 | 0.369 | 0.4476 | 0.2 |
| 89 | 4.57 | 11.9 | 0.425 | 0.4575 | 0.3 |
| 90 | 4.65 | 11.9 | 0.428 | 0.4568 | 0.3 |
| 91 | 4.78 | 11.9 | 0.611 | 0.4389 | 0.7 |
| 92 | 4.82 | 11.9 | 0.444 | 0.4342 | 0.4 |
| 93 | 4.90 | 11.9 | 0.413 | 0.4798 | 0.3 |
| 94 | 4.94 | 11.8 | 0.354 | 0.4432 | 0.2 |
| 95 | 4.96 | 11.8 | 0.349 | 0.5149 | 0.2 |
| 96 | 5.01 | 11.8 | 0.462 | 0.6002 | 0.3 |
| 97 | 5.04 | 11.8 | 0.274 | 0.4759 | 0.1 |
| 98 | 5.07 | 11.8 | 0.496 | 0.5447 | 0.3 |
| 99 | 5.10 | 11.8 | 0.376 | 0.5107 | 0.3 |
| 100 | 5.13 | 11.8 | 0.321 | 0.5464 | 0.2 |
| 101 | 5.25 | 11.8 | 0.502 | 0.5323 | 0.4 |
| 102 | 5.30 | 11.7 | 0.450 | 0.5697 | 0.3 |
| 103 | 5.33 | 11.7 | 0.505 | 0.5842 | 0.4 |
| 104 | 5.36 | 11.7 | 0.458 | 0.6029 | 0.3 |
| 105 | 5.39 | 11.7 | 0.385 | 0.6086 | 0.2 |
| 106 | 5.44 | 11.7 | 0.540 | 0.5884 | 0.5 |
| 107 | 5.47 | 11.7 | 0.353 | 0.5745 | 0.2 |
| 108 | 5.50 | 11.7 | 0.311 | 0.5629 | 0.2 |
| 109 | 5.70 | 11.6 | 0.292 | 0.5640 | 0.2 |
| 110 | 5.78 | 11.6 | 0.401 | 0.5813 | 0.3 |
| 111 | 5.82 | 11.6 | 0.326 | 0.5931 | 0.2 |
| 112 | 5.90 | 11.6 | 0.475 | 0.6078 | 0.3 |
| 113 | 6.06 | 11.5 | 0.318 | 0.5539 | 0.1 |
| 114 | 6.10 | 11.5 | 0.365 | 0.5817 | 0.2 |
| 115 | 6.21 | 11.5 | 0.725 | 0.5244 | 0.8 |
| 116 | 6.25 | 11.5 | 0.801 | 0.4955 | 1.0 |
| 117 | 6.39 | 11.4 | 1.013 | 0.5074 | 1.6 |
| 118 | 6.45 | 11.4 | 1.159 | 0.5086 | 2.0 |
| 119 | 6.50 | 11.4 | 1.093 | 0.4993 | 2.0 |
| 120 | 6.57 | 11.4 | 0.503 | 0.5122 | 0.5 |
| 121 | 6.62 | 11.4 | 0.390 | 0.5036 | 0.4 |
| 122 | 6.70 | 11.3 | 1.243 | 0.4488 | 3.0 |
| 123 | 6.79 | 11.3 | 0.845 | 0.4518 | 1.4 |
| 124 | 6.83 | 11.3 | 0.908 | 0.4595 | 1.4 |
| 125 | 6.87 | 11.3 | 1.055 | 0.4786 | 1.8 |
| 126 | 6.93 | 11.3 | 1.054 | 0.4823 | 2.1 |
| 127 | 7.17 | 11.2 | 0.344 | 0.4366 | 0.4 |
| 128 | 7.23 | 11.2 | 0.204 | 0.4301 | 0.1 |
| 129 | 7.28 | 11.2 | 0.216 | 0.4300 | 0.1 |
| 130 | 7.35 | 11.1 | 0.288 | 0.4457 | 0.2 |
| 131 | 7.41 | 11.1 | 0.288 | 0.4959 | 0.1 |
| 132 | 7.47 | 11.1 | 0.444 | 0.5022 | 0.3 |
| 133 | 7.54 | 11.1 | 0.333 | 0.4670 | 0.2 |
| 134 | 7.61 | 11.0 | 0.316 | 0.5009 | 0.1 |
| 135 | 7.66 | 11.0 | 0.354 | 0.5265 | 0.2 |
| 136 | 7.74 | 11.0 | 0.410 | 0.5448 | 0.2 |
| 137 | 8.54 | 10.7 | 0.400 | 0.5374 | 0.2 |
| 138 | 8.59 | 10.7 | 0.378 | 0.5727 | 0.2 |
| 139 | 8.69 | 10.6 | 0.544 | 0.5908 | 0.5 |
| 140 | 8.76 | 10.6 | 0.513 | 0.5513 | 0.4 |
| 141 | 8.87 | 10.6 | 0.257 | 0.4981 | 0.1 |
| 142 | 8.95 | 10.5 | 0.212 | 0.4424 | 0.1 |
| 143 | 9.00 | 10.5 | 0.465 | 0.6389 | 0.2 |
| 144 | 9.09 | 10.5 | 0.574 | 0.7001 | 0.3 |
| 145 | 9.37 | 10.4 | 1.863 | 0.9173 | 2.5 |
| 146 | 9.48 | 10.3 | 1.954 | 0.9298 | 2.5 |
| 147 | 10.46 | 9.9 | 1.668 | 1.0788 | 1.6 |
| 148 | 10.52 | 9.9 | 1.713 | 1.0476 | 1.7 |
| 149 | 10.68 | 9.8 | 1.364 | 0.7910 | 1.6 |
| 150 | 10.86 | 9.8 | 1.821 | 0.9597 | 2.7 |
| 151 | 11.28 | 9.6 | 1.322 | 1.5476 | 1.0 |
| 152 | 11.45 | 9.5 | 1.359 | 1.3991 | 1.7 |
| 153 | 11.80 | 9.3 | 0.805 | 0.6327 | 0.6 |
| 154 | 11.96 | 9.3 | 0.909 | 0.6155 | 0.9 |
| 155 | 12.16 | 9.2 | 1.101 | 0.6331 | 1.1 |
| 156 | 12.45 | 9.1 | 1.258 | 0.7717 | 1.3 |
| 157 | 14.39 | 8.2 | 0.314 | 0.2173 | 0.3 |
| 158 | 14.48 | 8.1 | 0.197 | 0.1771 | 0.1 |
| 159 | 14.55 | 8.1 | 0.215 | 0.1799 | 0.1 |
| 160 | 14.59 | 8.1 | 0.192 | 0.1689 | 0.1 |
| 161 | 14.66 | 8.0 | 0.270 | 0.1787 | 0.3 |
| 162 | 14.72 | 8.0 | 0.279 | 0.1781 | 0.3 |
| 163 | 14.79 | 8.0 | 0.241 | 0.1650 | 0.2 |
| 164 | 14.86 | 7.9 | 0.306 | 0.1367 | 0.3 |
| 165 | 14.92 | 7.9 | 0.263 | 0.1208 | 0.3 |
| 166 | 14.97 | 7.9 | 0.250 | 0.1226 | 0.3 |
| 167 | 15.04 | 7.9 | 0.216 | 0.1232 | 0.2 |
| 168 | 15.09 | 7.8 | 0.270 | 0.1222 | 0.3 |
| 169 | 15.17 | 7.8 | 0.262 | 0.1069 | 0.3 |
| 170 | 15.22 | 7.8 | 0.263 | 0.1244 | 0.3 |
| 171 | 15.30 | 7.7 | 0.361 | 0.1183 | 0.5 |
| 172 | 15.41 | 7.7 | 0.493 | 0.1376 | 0.9 |
| 173 | 15.59 | 7.6 | 0.452 | 0.1657 | 0.8 |
| 174 | 15.68 | 7.6 | 0.441 | 0.1715 | 0.6 |
| 175 | 15.89 | 7.5 | 0.940 | 0.2080 | 2.5 |
| 176 | 16.04 | 7.4 | 1.007 | 0.2485 | 2.6 |
| 177 | 16.24 | 7.3 | 0.762 | 0.2576 | 1.3 |
| 178 | 16.41 | 7.2 | 1.276 | 0.2592 | 4.7 |
| 179 | 16.65 | 7.1 | 0.761 | 0.2530 | 1.0 |
| 180 | 16.71 | 7.1 | 0.770 | 0.2268 | 1.1 |

The heat capacity comes to 2.02 MJ/(m³ K), and the last column to 0.192 W/(m K). The mean mode moves at 0.49 km/s and has a width of 0.38 THz, against a mean spacing between branches of 16.95/180 = 0.094 THz. Weighted by the particle conductivity, the median speed is 1.25 km/s, the median lifetime 1.1 ps and the median mean free path 0.95 nm.

#### The conductivity

Conductivities are in W/(m K). x, y and z are the Cartesian axes in which the conventional cell's unit vectors are a = (1.000, 0.000, 0.000), b = (0.191, 0.982, 0.000), c = (0.001, 0.283, 0.959).

| T (K) | xx | yy | zz | yz | xz | xy | Mean as particles | Mean between branches | Mean in total | Width ÷ frequency, capped at 100%, mean by heat capacity |
| --- | --- | --- | --- | --- | --- | --- | --- | --- | --- | --- |
| 50 | 1.667 | 0.933 | 0.589 | −0.019 | 0.045 | −0.089 | 0.900 | 0.163 | 1.063 | 1.4% |
| 100 | 1.342 | 0.557 | 0.414 | −0.009 | 0.022 | −0.035 | 0.451 | 0.320 | 0.771 | 3.1% |
| 150 | 1.265 | 0.494 | 0.392 | −0.010 | 0.016 | −0.020 | 0.327 | 0.390 | 0.717 | 4.6% |
| 200 | 1.205 | 0.479 | 0.390 | −0.012 | 0.012 | −0.013 | 0.264 | 0.427 | 0.691 | 6.1% |
| 300 | 1.106 | 0.470 | 0.392 | −0.015 | 0.009 | −0.007 | 0.192 | 0.464 | 0.656 | 8.8% |
| 400 | 1.033 | 0.465 | 0.394 | −0.015 | 0.007 | −0.004 | 0.150 | 0.480 | 0.630 | 11.6% |
| 500 | 0.978 | 0.460 | 0.395 | −0.015 | 0.006 | −0.003 | 0.123 | 0.488 | 0.611 | 14.4% |
| 600 | 0.935 | 0.457 | 0.397 | −0.015 | 0.005 | −0.002 | 0.104 | 0.492 | 0.596 | 17.2% |
| 750 | 0.886 | 0.453 | 0.400 | −0.014 | 0.004 | −0.001 | 0.084 | 0.496 | 0.580 | 21.4% |
| 900 | 0.849 | 0.450 | 0.403 | −0.013 | 0.003 | −0.001 | 0.071 | 0.497 | 0.567 | 25.6% |

At 300 K the principal values are 0.389, 0.473 and 1.11, and the terms between branches give 71% of the mean. From 300 to 600 K the mean goes as T to the power −0.14, where particles with a classical heat capacity would give −1. The value at 50 K hangs on few modes, and is the least sure.

With the heat capacity C, the mean conductivity gives the diffusivity κ/C, which sets how fast a change of temperature spreads, and the effusivity √(κC), which sets how much heat a surface takes up.

| T (K) | κ (W/(m K)) | C (MJ/(m³ K)) | Diffusivity (mm²/s) | Effusivity (W √s/(m² K)) |
| --- | --- | --- | --- | --- |
| 100 | 0.771 | 1.32 | 0.585 | 1010 |
| 300 | 0.656 | 2.02 | 0.325 | 1150 |
| 600 | 0.596 | 2.18 | 0.274 | 1140 |

#### Which phonons carry it

| Frequency (THz) | Particle conductivity at 300 K (mW/(m K)) |
| --- | --- |
| 0.00 to 0.85 | 65.8 |
| 0.85 to 1.69 | 33.9 |
| 1.69 to 2.54 | 10.8 |
| 2.54 to 3.38 | 8.4 |
| 3.38 to 4.23 | 3.7 |
| 4.23 to 5.08 | 4.9 |
| 5.08 to 5.92 | 3.6 |
| 5.92 to 6.77 | 12.1 |
| 6.77 to 7.61 | 7.7 |
| 7.61 to 8.46 | 0.4 |
| 8.46 to 9.31 | 2.8 |
| 9.31 to 10.15 | 4.2 |
| 10.15 to 11.00 | 6.8 |
| 11.00 to 11.84 | 4.0 |
| 11.84 to 12.69 | 3.1 |
| 12.69 to 13.54 | 0.4 |
| 13.54 to 14.38 | 0.1 |
| 14.38 to 15.23 | 3.2 |
| 15.23 to 16.07 | 7.2 |
| 16.07 to 16.92 | 9.1 |

| Mean free path up to (nm) | Share of the particle conductivity |
| --- | --- |
| 0.060 | 0.2% |
| 0.12 | 1.7% |
| 0.24 | 9.2% |
| 0.48 | 29.8% |
| 0.96 | 50.2% |
| 1.9 | 63.9% |
| 3.9 | 73.2% |
| 7.7 | 81.8% |
| 15 | 90.4% |
| 31 | 92.6% |

Walls a distance L apart add a rate of about v/L to each mode. This is the mean conductivity with them, taking the terms between branches as unchanged, beside that of an isotopically pure crystal.

| T (K) | Large crystal | L = 10 nm | L = 30 nm | L = 100 nm | L = 1,000 nm | No isotopes |
| --- | --- | --- | --- | --- | --- | --- |
| 100 | 0.771 | 0.577 | 0.649 | 0.709 | 0.761 | 0.772 |
| 300 | 0.656 | 0.617 | 0.636 | 0.648 | 0.655 | 0.656 |
| 600 | 0.596 | 0.583 | 0.590 | 0.594 | 0.596 | 0.596 |

#### Convergence

At 300 K, as means over directions in W/(m K):

| Run | Wave vectors | Range of the constants (Å) | As particles | Between branches | Total |
| --- | --- | --- | --- | --- | --- |
| Main | 60 | 5.84 | 0.192 | 0.464 | 0.656 |
| Coarser mesh | 24 | 5.84 | 0.155 | 0.484 | 0.639 |
| Coarser mesh and shorter range | 24 | 4.78 | 0.158 | 0.483 | 0.641 |

The runs' differences give an error bar on the mean at 300 K. Where the finer mesh gives more, what a mesh misses is taken to go as its spacing.

| Source | Arithmetic | Change (W/(m K)) |
| --- | --- | --- |
| Mesh, carried on to an endless one | (0.656 − 0.639)/(∛(60/24) − 1) | 0.048 |
| Range of the constants | 0.641 − 0.639 | 0.002 |

The root of the sum of their squares is 0.048 W/(m K).

A finite mesh misses the longest sound waves, and relaxation times treat collisions that keep the crystal momentum as if they resisted the flow. Both tend to make the value too low, and leaving out four-phonon scattering and defects makes it too high.

### Ordering F2-58

The structure (60 atoms in the primitive cell) is at rest in the potential, and its harmonic constants come from a supercell of 2220 atoms.

#### How anharmonic it is

Six supercells were drawn at each temperature from the harmonic phonons' own distribution of displacements, with zero-point motion and without modes under 0.3 THz. The measure is the rms of the force that the harmonic constants miss, over the rms of the whole force. The test's supercell is smaller than the phonons', and has harmonic constants of its own. Perturbation theory is taken here to be rough where that passes 0.4.

| T (K) | All atoms | Sn | Rb | F | Ag | K |
| --- | --- | --- | --- | --- | --- | --- |
| 100 | 0.230 | 0.224 | 0.260 | 0.234 | 0.186 | 0.284 |
| 300 | 0.379 | 0.357 | 0.397 | 0.392 | 0.394 | 0.456 |
| 600 | 0.572 | 0.527 | 0.568 | 0.589 | 0.507 | 0.725 |

#### Third-order force constants

Each atom of the primitive cell was moved by ±0.03 Å along each axis, together with each atom within 5.62 Å of it, in a supercell of 120 atoms. That took 87,624 supercells. From the force F on a third atom, Φ = −[F(+,+) − F(+,−) − F(−,+) + F(−,−)]/(4h²), where h is the step. The constants were kept for the 49,116 ordered sets of three atoms, the first in the primitive cell, that all lie within that range of one another. They should not depend on the order of the three, and averaging over the orders changed them by 0.36%. They should also sum to zero over any one atom, since moving the whole crystal costs nothing. The cut-off breaks that rule slightly, and restoring it changed them by 0.81%.

#### Widths

A mode decays into two others, or merges with one, at a rate given by the golden rule, and its width is that rate over 2π. The sum runs over a mesh of 60 wave vectors, of which 31 are distinct, with tetrahedra for the conservation of energy. Natural isotopes add a width that doesn't depend on temperature. Widths here are full widths in THz, and a lifetime is τ = 1/(2π × width). These are the optical modes at Γ. The rule fails for a mode that is wider than its frequency, and overstates the isotopes' width in a flat branch. No separate long-range electric term is added to the phonons, so the splitting of longitudinal from transverse optical modes is missing at Γ and rough near it.

| Mode | THz | Width at 100 K | 300 K | 600 K | From isotopes | Lifetime at 300 K (ps) |
| --- | --- | --- | --- | --- | --- | --- |
| 4 | 0.58 | 0.0671 | 0.2126 | 0.4279 | 0.0000 | 0.748 |
| 5 | 0.68 | 0.0405 | 0.1301 | 0.2624 | 0.0000 | 1.22 |
| 6 | 0.70 | 0.0237 | 0.0769 | 0.1553 | 0.0000 | 2.07 |
| 7 | 0.77 | 0.0730 | 0.2353 | 0.4743 | 0.0000 | 0.676 |
| 8 | 0.95 | 0.0186 | 0.0609 | 0.1229 | 0.0001 | 2.61 |
| 9 | 0.95 | 0.0235 | 0.0779 | 0.1576 | 0.0001 | 2.04 |
| 10 | 0.98 | 0.0261 | 0.0871 | 0.1762 | 0.0001 | 1.83 |
| 11 | 1.05 | 0.0262 | 0.0865 | 0.1748 | 0.0001 | 1.84 |
| 12 | 1.10 | 0.0546 | 0.1816 | 0.3671 | 0.0001 | 0.876 |
| 13 | 1.11 | 0.0388 | 0.1309 | 0.2651 | 0.0001 | 1.22 |
| 14 | 1.19 | 0.0304 | 0.1002 | 0.2027 | 0.0003 | 1.58 |
| 15 | 1.22 | 0.0421 | 0.1357 | 0.2736 | 0.0004 | 1.17 |
| 16 | 1.26 | 0.0394 | 0.1292 | 0.2609 | 0.0004 | 1.23 |
| 17 | 1.29 | 0.0393 | 0.1320 | 0.2675 | 0.0004 | 1.20 |
| 18 | 1.41 | 0.0638 | 0.2132 | 0.4317 | 0.0001 | 0.746 |
| 19 | 1.46 | 0.0366 | 0.1269 | 0.2584 | 0.0003 | 1.25 |
| 20 | 1.47 | 0.0358 | 0.1206 | 0.2447 | 0.0002 | 1.32 |
| 21 | 1.61 | 0.0442 | 0.1481 | 0.3001 | 0.0002 | 1.07 |
| 22 | 1.65 | 0.0520 | 0.1719 | 0.3477 | 0.0003 | 0.924 |
| 23 | 1.69 | 0.0526 | 0.1712 | 0.3459 | 0.0004 | 0.927 |
| 24 | 1.70 | 0.0489 | 0.1622 | 0.3284 | 0.0005 | 0.978 |
| 25 | 1.78 | 0.0569 | 0.1846 | 0.3726 | 0.0002 | 0.861 |
| 26 | 1.82 | 0.0613 | 0.2002 | 0.4045 | 0.0001 | 0.794 |
| 27 | 1.91 | 0.0617 | 0.2030 | 0.4103 | 0.0001 | 0.783 |
| 28 | 1.94 | 0.0434 | 0.1459 | 0.2960 | 0.0003 | 1.09 |
| 29 | 1.98 | 0.0449 | 0.1489 | 0.3016 | 0.0002 | 1.07 |
| 30 | 2.06 | 0.0574 | 0.1881 | 0.3804 | 0.0001 | 0.846 |
| 31 | 2.17 | 0.1239 | 0.4087 | 0.8262 | 0.0001 | 0.389 |
| 32 | 2.25 | 0.1455 | 0.4748 | 0.9587 | 0.0001 | 0.335 |
| 33 | 2.29 | 0.0814 | 0.2673 | 0.5403 | 0.0002 | 0.595 |
| 34 | 2.36 | 0.0802 | 0.2695 | 0.5464 | 0.0003 | 0.590 |
| 35 | 2.37 | 0.0714 | 0.2369 | 0.4794 | 0.0003 | 0.671 |
| 36 | 2.39 | 0.1072 | 0.3531 | 0.7138 | 0.0001 | 0.451 |
| 37 | 2.45 | 0.0892 | 0.2930 | 0.5923 | 0.0006 | 0.542 |
| 38 | 2.46 | 0.0652 | 0.2181 | 0.4422 | 0.0006 | 0.728 |
| 39 | 2.48 | 0.1022 | 0.3356 | 0.6785 | 0.0004 | 0.474 |
| 40 | 2.51 | 0.0734 | 0.2452 | 0.4968 | 0.0006 | 0.648 |
| 41 | 2.54 | 0.1179 | 0.3836 | 0.7746 | 0.0008 | 0.414 |
| 42 | 2.56 | 0.0891 | 0.2931 | 0.5933 | 0.0006 | 0.542 |
| 43 | 2.58 | 0.0617 | 0.2086 | 0.4235 | 0.0004 | 0.762 |
| 44 | 2.62 | 0.0768 | 0.2564 | 0.5198 | 0.0009 | 0.619 |
| 45 | 2.63 | 0.0634 | 0.2184 | 0.4447 | 0.0004 | 0.728 |
| 46 | 2.68 | 0.0663 | 0.2252 | 0.4572 | 0.0012 | 0.703 |
| 47 | 2.69 | 0.0826 | 0.2794 | 0.5685 | 0.0005 | 0.569 |
| 48 | 2.71 | 0.0665 | 0.2282 | 0.4639 | 0.0004 | 0.696 |
| 49 | 2.75 | 0.0780 | 0.2637 | 0.5350 | 0.0005 | 0.602 |
| 50 | 2.80 | 0.0748 | 0.2484 | 0.5034 | 0.0006 | 0.639 |
| 51 | 2.82 | 0.1098 | 0.3662 | 0.7415 | 0.0007 | 0.434 |
| 52 | 2.87 | 0.0792 | 0.2657 | 0.5396 | 0.0005 | 0.598 |
| 53 | 2.89 | 0.0781 | 0.2618 | 0.5309 | 0.0006 | 0.607 |
| 54 | 2.92 | 0.0863 | 0.2832 | 0.5726 | 0.0003 | 0.561 |
| 55 | 2.98 | 0.0999 | 0.3388 | 0.6877 | 0.0005 | 0.469 |
| 56 | 3.04 | 0.1117 | 0.3712 | 0.7521 | 0.0003 | 0.428 |
| 57 | 3.06 | 0.0947 | 0.3125 | 0.6335 | 0.0003 | 0.509 |
| 58 | 3.10 | 0.0805 | 0.2642 | 0.5349 | 0.0005 | 0.601 |
| 59 | 3.14 | 0.0876 | 0.2870 | 0.5810 | 0.0006 | 0.553 |
| 60 | 3.16 | 0.1047 | 0.3345 | 0.6752 | 0.0005 | 0.475 |
| 61 | 3.22 | 0.1061 | 0.3379 | 0.6810 | 0.0008 | 0.470 |
| 62 | 3.24 | 0.1009 | 0.3296 | 0.6664 | 0.0008 | 0.482 |
| 63 | 3.31 | 0.0720 | 0.2416 | 0.4902 | 0.0005 | 0.657 |
| 64 | 3.37 | 0.1159 | 0.3718 | 0.7501 | 0.0009 | 0.427 |
| 65 | 3.45 | 0.1255 | 0.3963 | 0.7981 | 0.0010 | 0.401 |
| 66 | 3.53 | 0.1298 | 0.4021 | 0.8084 | 0.0010 | 0.395 |
| 67 | 3.57 | 0.1123 | 0.3609 | 0.7291 | 0.0011 | 0.440 |
| 68 | 3.58 | 0.1161 | 0.3728 | 0.7526 | 0.0010 | 0.426 |
| 69 | 3.65 | 0.1466 | 0.4801 | 0.9722 | 0.0003 | 0.331 |
| 70 | 3.67 | 0.1284 | 0.4202 | 0.8502 | 0.0010 | 0.378 |
| 71 | 3.73 | 0.1716 | 0.5402 | 1.0881 | 0.0008 | 0.294 |
| 72 | 3.80 | 0.1423 | 0.4643 | 0.9396 | 0.0008 | 0.342 |
| 73 | 3.82 | 0.0984 | 0.3200 | 0.6473 | 0.0007 | 0.496 |
| 74 | 3.87 | 0.1051 | 0.3388 | 0.6844 | 0.0012 | 0.468 |
| 75 | 3.89 | 0.0906 | 0.2942 | 0.5952 | 0.0002 | 0.541 |
| 76 | 3.96 | 0.1121 | 0.3631 | 0.7348 | 0.0007 | 0.437 |
| 77 | 4.00 | 0.0968 | 0.3149 | 0.6374 | 0.0007 | 0.504 |
| 78 | 4.05 | 0.1320 | 0.4236 | 0.8553 | 0.0008 | 0.375 |
| 79 | 4.08 | 0.1152 | 0.3692 | 0.7455 | 0.0007 | 0.430 |
| 80 | 4.14 | 0.1124 | 0.3692 | 0.7479 | 0.0018 | 0.429 |
| 81 | 4.20 | 0.1423 | 0.4572 | 0.9232 | 0.0010 | 0.347 |
| 82 | 4.24 | 0.1724 | 0.5590 | 1.1304 | 0.0007 | 0.284 |
| 83 | 4.26 | 0.1498 | 0.4787 | 0.9664 | 0.0021 | 0.331 |
| 84 | 4.34 | 0.1148 | 0.3615 | 0.7291 | 0.0011 | 0.439 |
| 85 | 4.36 | 0.1837 | 0.6020 | 1.2201 | 0.0007 | 0.264 |
| 86 | 4.39 | 0.1813 | 0.5828 | 1.1784 | 0.0011 | 0.273 |
| 87 | 4.43 | 0.1289 | 0.4041 | 0.8146 | 0.0008 | 0.393 |
| 88 | 4.49 | 0.1481 | 0.4716 | 0.9529 | 0.0008 | 0.337 |
| 89 | 4.52 | 0.1382 | 0.4490 | 0.9089 | 0.0015 | 0.353 |
| 90 | 4.59 | 0.1647 | 0.5454 | 1.1074 | 0.0008 | 0.291 |
| 91 | 4.83 | 0.1225 | 0.3906 | 0.7908 | 0.0016 | 0.406 |
| 92 | 4.85 | 0.1163 | 0.3676 | 0.7434 | 0.0016 | 0.431 |
| 93 | 4.90 | 0.1409 | 0.4479 | 0.9065 | 0.0008 | 0.355 |
| 94 | 4.91 | 0.3941 | 1.2419 | 2.5106 | 0.0012 | 0.128 |
| 95 | 4.93 | 0.1033 | 0.3181 | 0.6404 | 0.0042 | 0.494 |
| 96 | 4.99 | 0.2958 | 0.9716 | 1.9753 | 0.0006 | 0.164 |
| 97 | 5.02 | 0.1600 | 0.5263 | 1.0698 | 0.0019 | 0.301 |
| 98 | 5.06 | 0.1886 | 0.6332 | 1.2914 | 0.0010 | 0.251 |
| 99 | 5.11 | 0.1368 | 0.4540 | 0.9243 | 0.0005 | 0.350 |
| 100 | 5.12 | 0.1622 | 0.5037 | 1.0159 | 0.0007 | 0.316 |
| 101 | 5.15 | 0.1821 | 0.5469 | 1.0983 | 0.0008 | 0.291 |
| 102 | 5.16 | 0.1359 | 0.4147 | 0.8342 | 0.0007 | 0.383 |
| 103 | 5.18 | 0.2193 | 0.6583 | 1.3225 | 0.0002 | 0.242 |
| 104 | 5.21 | 0.2291 | 0.7014 | 1.4120 | 0.0001 | 0.227 |
| 105 | 5.24 | 0.1609 | 0.5050 | 1.0200 | 0.0003 | 0.315 |
| 106 | 5.26 | 0.1951 | 0.5888 | 1.1819 | 0.0002 | 0.270 |
| 107 | 5.29 | 0.1986 | 0.5970 | 1.2007 | 0.0010 | 0.266 |
| 108 | 5.37 | 0.1943 | 0.6112 | 1.2351 | 0.0005 | 0.260 |
| 109 | 5.68 | 0.2265 | 0.7212 | 1.4610 | 0.0005 | 0.221 |
| 110 | 5.83 | 0.1681 | 0.5165 | 1.0418 | 0.0001 | 0.308 |
| 111 | 5.86 | 0.1791 | 0.5466 | 1.1016 | 0.0009 | 0.291 |
| 112 | 5.99 | 0.1868 | 0.5750 | 1.1601 | 0.0001 | 0.277 |
| 113 | 6.03 | 0.1793 | 0.5533 | 1.1166 | 0.0001 | 0.288 |
| 114 | 6.07 | 0.1912 | 0.5648 | 1.1331 | 0.0004 | 0.282 |
| 115 | 6.14 | 0.1953 | 0.5862 | 1.1790 | 0.0004 | 0.271 |
| 116 | 6.22 | 0.1858 | 0.5501 | 1.1035 | 0.0011 | 0.289 |
| 117 | 6.24 | 0.1838 | 0.5416 | 1.0855 | 0.0009 | 0.293 |
| 118 | 6.29 | 0.1918 | 0.5781 | 1.1630 | 0.0018 | 0.274 |
| 119 | 6.32 | 0.1746 | 0.5145 | 1.0316 | 0.0011 | 0.309 |
| 120 | 6.38 | 0.2198 | 0.6586 | 1.3240 | 0.0009 | 0.241 |
| 121 | 6.42 | 0.1749 | 0.5075 | 1.0153 | 0.0001 | 0.314 |
| 122 | 6.49 | 0.1823 | 0.5206 | 1.0393 | 0.0001 | 0.306 |
| 123 | 6.52 | 0.1651 | 0.4953 | 0.9943 | 0.0000 | 0.321 |
| 124 | 6.54 | 0.1515 | 0.4480 | 0.8980 | 0.0001 | 0.355 |
| 125 | 6.56 | 0.2131 | 0.6110 | 1.2191 | 0.0001 | 0.260 |
| 126 | 6.64 | 0.1487 | 0.4431 | 0.8893 | 0.0001 | 0.359 |
| 127 | 7.03 | 0.1524 | 0.4407 | 0.8825 | 0.0003 | 0.361 |
| 128 | 7.20 | 0.1504 | 0.4219 | 0.8437 | 0.0004 | 0.377 |
| 129 | 7.24 | 0.1490 | 0.4176 | 0.8349 | 0.0011 | 0.380 |
| 130 | 7.36 | 0.1776 | 0.4838 | 0.9616 | 0.0014 | 0.328 |
| 131 | 7.39 | 0.1663 | 0.4586 | 0.9149 | 0.0007 | 0.346 |
| 132 | 7.44 | 0.1877 | 0.5458 | 1.0951 | 0.0008 | 0.291 |
| 133 | 7.58 | 0.1516 | 0.4300 | 0.8589 | 0.0004 | 0.370 |
| 134 | 7.66 | 0.1800 | 0.4927 | 0.9792 | 0.0005 | 0.323 |
| 135 | 7.72 | 0.1831 | 0.5095 | 1.0148 | 0.0003 | 0.312 |
| 136 | 7.79 | 0.2146 | 0.5959 | 1.1863 | 0.0004 | 0.267 |
| 137 | 8.56 | 0.1628 | 0.4331 | 0.8580 | 0.0007 | 0.367 |
| 138 | 8.67 | 0.1498 | 0.4138 | 0.8249 | 0.0013 | 0.383 |
| 139 | 8.69 | 0.7597 | 2.1130 | 4.2104 | 0.0000 | 0.0753 |
| 140 | 8.78 | 0.1559 | 0.4303 | 0.8583 | 0.0003 | 0.370 |
| 141 | 8.83 | 0.1838 | 0.5004 | 0.9957 | 0.0001 | 0.318 |
| 142 | 8.86 | 0.5396 | 1.4725 | 2.9278 | 0.0001 | 0.108 |
| 143 | 8.98 | 0.1327 | 0.3712 | 0.7418 | 0.0004 | 0.428 |
| 144 | 9.01 | 0.1780 | 0.4755 | 0.9439 | 0.0008 | 0.334 |
| 145 | 9.11 | 0.1546 | 0.4290 | 0.8572 | 0.0010 | 0.370 |
| 146 | 9.22 | 0.1978 | 0.5580 | 1.1167 | 0.0038 | 0.283 |
| 147 | 10.18 | 0.2584 | 0.7127 | 1.4211 | 0.0000 | 0.223 |
| 148 | 10.23 | 0.2910 | 0.7812 | 1.5516 | 0.0000 | 0.204 |
| 149 | 10.30 | 0.3379 | 0.8837 | 1.7484 | 0.0000 | 0.180 |
| 150 | 10.70 | 0.4851 | 1.2328 | 2.4320 | 0.0000 | 0.129 |
| 151 | 11.39 | 1.0306 | 2.2961 | 4.4246 | 0.0002 | 0.0693 |
| 152 | 11.55 | 0.9309 | 2.0770 | 4.0036 | 0.0000 | 0.0766 |
| 153 | 11.98 | 0.2438 | 0.5655 | 1.0973 | 0.0002 | 0.281 |
| 154 | 12.12 | 0.2344 | 0.5484 | 1.0653 | 0.0002 | 0.290 |
| 155 | 12.24 | 0.2070 | 0.4863 | 0.9457 | 0.0002 | 0.327 |
| 156 | 12.48 | 0.2562 | 0.5926 | 1.1492 | 0.0002 | 0.268 |
| 157 | 14.36 | 0.1178 | 0.2610 | 0.5025 | 0.0008 | 0.608 |
| 158 | 14.51 | 0.0593 | 0.1483 | 0.2911 | 0.0028 | 1.05 |
| 159 | 14.55 | 0.0806 | 0.1869 | 0.3629 | 0.0034 | 0.836 |
| 160 | 14.56 | 0.0911 | 0.2079 | 0.4025 | 0.0029 | 0.755 |
| 161 | 14.58 | 0.0569 | 0.1457 | 0.2871 | 0.0035 | 1.07 |
| 162 | 14.71 | 0.0561 | 0.1434 | 0.2825 | 0.0022 | 1.09 |
| 163 | 14.74 | 0.0751 | 0.1734 | 0.3365 | 0.0014 | 0.910 |
| 164 | 14.78 | 0.0429 | 0.1136 | 0.2250 | 0.0024 | 1.37 |
| 165 | 14.93 | 0.0499 | 0.1129 | 0.2181 | 0.0034 | 1.37 |
| 166 | 14.96 | 0.0698 | 0.1580 | 0.3052 | 0.0021 | 0.994 |
| 167 | 14.98 | 0.0392 | 0.0967 | 0.1892 | 0.0026 | 1.60 |
| 168 | 15.01 | 0.0366 | 0.0912 | 0.1789 | 0.0009 | 1.73 |
| 169 | 15.15 | 0.0312 | 0.0742 | 0.1443 | 0.0022 | 2.08 |
| 170 | 15.22 | 0.0590 | 0.1349 | 0.2604 | 0.0025 | 1.16 |
| 171 | 15.26 | 0.0534 | 0.1244 | 0.2409 | 0.0037 | 1.24 |
| 172 | 15.45 | 0.0663 | 0.1515 | 0.2920 | 0.0009 | 1.04 |
| 173 | 15.48 | 0.0732 | 0.1640 | 0.3148 | 0.0002 | 0.970 |
| 174 | 15.60 | 0.0764 | 0.1713 | 0.3287 | 0.0034 | 0.911 |
| 175 | 15.78 | 0.0791 | 0.1815 | 0.3493 | 0.0005 | 0.874 |
| 176 | 15.82 | 0.0667 | 0.1600 | 0.3098 | 0.0005 | 0.992 |
| 177 | 16.06 | 0.1316 | 0.2890 | 0.5519 | 0.0012 | 0.548 |
| 178 | 16.23 | 0.1685 | 0.3407 | 0.6414 | 0.0017 | 0.465 |
| 179 | 16.77 | 0.1200 | 0.2647 | 0.5047 | 0.0020 | 0.597 |
| 180 | 16.86 | 0.1023 | 0.2178 | 0.4130 | 0.0010 | 0.727 |

Over the whole mesh at 300 K, with the branches numbered by frequency and the means weighted by heat capacity:

| Branch | Mean THz | Heat capacity (kJ/(m³ K)) | Mean speed (km/s) | Mean width (THz) | Particle conductivity (mW/(m K)) |
| --- | --- | --- | --- | --- | --- |
| 1 | 0.59 | 11.8 | 1.130 | 0.0474 | 34.0 |
| 2 | 0.67 | 12.2 | 0.880 | 0.0740 | 17.1 |
| 3 | 0.74 | 12.2 | 0.760 | 0.0927 | 5.9 |
| 4 | 0.80 | 12.4 | 0.640 | 0.1112 | 4.7 |
| 5 | 0.86 | 12.4 | 0.607 | 0.1223 | 2.8 |
| 6 | 0.91 | 12.4 | 0.623 | 0.1317 | 2.8 |
| 7 | 0.95 | 12.4 | 0.700 | 0.1263 | 4.0 |
| 8 | 1.02 | 12.4 | 0.560 | 0.1075 | 3.3 |
| 9 | 1.09 | 12.4 | 0.543 | 0.1048 | 3.9 |
| 10 | 1.15 | 12.4 | 0.448 | 0.1047 | 1.9 |
| 11 | 1.19 | 12.4 | 0.512 | 0.1139 | 2.5 |
| 12 | 1.23 | 12.4 | 0.392 | 0.1254 | 1.3 |
| 13 | 1.25 | 12.4 | 0.355 | 0.1264 | 1.1 |
| 14 | 1.28 | 12.4 | 0.375 | 0.1223 | 1.3 |
| 15 | 1.31 | 12.4 | 0.381 | 0.1363 | 1.0 |
| 16 | 1.34 | 12.4 | 0.414 | 0.1330 | 1.4 |
| 17 | 1.37 | 12.4 | 0.388 | 0.1387 | 1.0 |
| 18 | 1.42 | 12.4 | 0.352 | 0.1483 | 0.8 |
| 19 | 1.48 | 12.4 | 0.439 | 0.1493 | 1.1 |
| 20 | 1.53 | 12.4 | 0.535 | 0.1504 | 2.2 |
| 21 | 1.59 | 12.4 | 0.472 | 0.1878 | 1.0 |
| 22 | 1.64 | 12.4 | 0.458 | 0.1955 | 0.9 |
| 23 | 1.68 | 12.4 | 0.320 | 0.1916 | 0.5 |
| 24 | 1.72 | 12.4 | 0.387 | 0.2046 | 0.6 |
| 25 | 1.76 | 12.4 | 0.409 | 0.1803 | 0.9 |
| 26 | 1.83 | 12.4 | 0.417 | 0.1812 | 0.8 |
| 27 | 1.89 | 12.4 | 0.409 | 0.1924 | 0.7 |
| 28 | 1.96 | 12.4 | 0.499 | 0.2005 | 1.1 |
| 29 | 2.04 | 12.4 | 0.448 | 0.2345 | 0.7 |
| 30 | 2.09 | 12.4 | 0.407 | 0.2692 | 0.5 |
| 31 | 2.14 | 12.3 | 0.343 | 0.2900 | 0.4 |
| 32 | 2.18 | 12.3 | 0.351 | 0.2932 | 0.4 |
| 33 | 2.23 | 12.3 | 0.327 | 0.3118 | 0.4 |
| 34 | 2.27 | 12.3 | 0.301 | 0.3306 | 0.3 |
| 35 | 2.31 | 12.3 | 0.354 | 0.3343 | 0.3 |
| 36 | 2.35 | 12.3 | 0.428 | 0.3151 | 0.5 |
| 37 | 2.40 | 12.3 | 0.384 | 0.2962 | 0.4 |
| 38 | 2.45 | 12.3 | 0.295 | 0.3318 | 0.2 |
| 39 | 2.48 | 12.3 | 0.387 | 0.3282 | 0.4 |
| 40 | 2.52 | 12.3 | 0.298 | 0.3209 | 0.3 |
| 41 | 2.55 | 12.3 | 0.253 | 0.3138 | 0.2 |
| 42 | 2.58 | 12.3 | 0.224 | 0.3208 | 0.1 |
| 43 | 2.61 | 12.3 | 0.236 | 0.3106 | 0.1 |
| 44 | 2.65 | 12.3 | 0.281 | 0.3131 | 0.2 |
| 45 | 2.68 | 12.3 | 0.287 | 0.3231 | 0.2 |
| 46 | 2.73 | 12.3 | 0.339 | 0.2849 | 0.4 |
| 47 | 2.76 | 12.3 | 0.374 | 0.2856 | 0.4 |
| 48 | 2.80 | 12.3 | 0.362 | 0.2962 | 0.4 |
| 49 | 2.83 | 12.3 | 0.459 | 0.2887 | 0.6 |
| 50 | 2.87 | 12.2 | 0.412 | 0.2881 | 0.5 |
| 51 | 2.91 | 12.2 | 0.372 | 0.2771 | 0.4 |
| 52 | 2.95 | 12.2 | 0.412 | 0.2853 | 0.5 |
| 53 | 2.98 | 12.2 | 0.362 | 0.2842 | 0.4 |
| 54 | 3.02 | 12.2 | 0.364 | 0.2783 | 0.4 |
| 55 | 3.06 | 12.2 | 0.374 | 0.2852 | 0.4 |
| 56 | 3.11 | 12.2 | 0.349 | 0.3030 | 0.4 |
| 57 | 3.15 | 12.2 | 0.344 | 0.3145 | 0.3 |
| 58 | 3.19 | 12.2 | 0.348 | 0.3097 | 0.4 |
| 59 | 3.22 | 12.2 | 0.357 | 0.3134 | 0.4 |
| 60 | 3.27 | 12.2 | 0.426 | 0.3374 | 0.4 |
| 61 | 3.31 | 12.2 | 0.446 | 0.3535 | 0.5 |
| 62 | 3.35 | 12.2 | 0.455 | 0.3528 | 0.5 |
| 63 | 3.39 | 12.2 | 0.451 | 0.3582 | 0.5 |
| 64 | 3.43 | 12.2 | 0.426 | 0.3813 | 0.4 |
| 65 | 3.48 | 12.1 | 0.422 | 0.3836 | 0.4 |
| 66 | 3.53 | 12.1 | 0.369 | 0.4065 | 0.3 |
| 67 | 3.57 | 12.1 | 0.342 | 0.3896 | 0.3 |
| 68 | 3.61 | 12.1 | 0.284 | 0.3970 | 0.2 |
| 69 | 3.66 | 12.1 | 0.273 | 0.3972 | 0.1 |
| 70 | 3.70 | 12.1 | 0.200 | 0.4194 | 0.1 |
| 71 | 3.74 | 12.1 | 0.283 | 0.4001 | 0.2 |
| 72 | 3.78 | 12.1 | 0.236 | 0.4042 | 0.1 |
| 73 | 3.82 | 12.1 | 0.210 | 0.3680 | 0.1 |
| 74 | 3.86 | 12.1 | 0.213 | 0.3626 | 0.1 |
| 75 | 3.91 | 12.1 | 0.254 | 0.3533 | 0.1 |
| 76 | 3.95 | 12.1 | 0.228 | 0.3661 | 0.1 |
| 77 | 3.98 | 12.1 | 0.297 | 0.3665 | 0.2 |
| 78 | 4.02 | 12.0 | 0.288 | 0.3751 | 0.2 |
| 79 | 4.06 | 12.0 | 0.413 | 0.3928 | 0.4 |
| 80 | 4.10 | 12.0 | 0.422 | 0.3983 | 0.4 |
| 81 | 4.14 | 12.0 | 0.424 | 0.4156 | 0.3 |
| 82 | 4.19 | 12.0 | 0.366 | 0.4279 | 0.3 |
| 83 | 4.24 | 12.0 | 0.301 | 0.4151 | 0.2 |
| 84 | 4.29 | 12.0 | 0.268 | 0.4212 | 0.1 |
| 85 | 4.33 | 12.0 | 0.292 | 0.4233 | 0.2 |
| 86 | 4.39 | 12.0 | 0.523 | 0.4675 | 0.5 |
| 87 | 4.43 | 12.0 | 0.414 | 0.4604 | 0.4 |
| 88 | 4.49 | 11.9 | 0.441 | 0.4644 | 0.3 |
| 89 | 4.54 | 11.9 | 0.371 | 0.4767 | 0.2 |
| 90 | 4.60 | 11.9 | 0.297 | 0.5087 | 0.1 |
| 91 | 4.76 | 11.9 | 0.424 | 0.4805 | 0.3 |
| 92 | 4.80 | 11.9 | 0.433 | 0.4549 | 0.3 |
| 93 | 4.84 | 11.9 | 0.462 | 0.4758 | 0.4 |
| 94 | 4.89 | 11.8 | 0.387 | 0.4695 | 0.3 |
| 95 | 4.95 | 11.8 | 0.442 | 0.4957 | 0.3 |
| 96 | 4.98 | 11.8 | 0.616 | 0.5376 | 0.6 |
| 97 | 5.02 | 11.8 | 0.239 | 0.4712 | 0.1 |
| 98 | 5.04 | 11.8 | 0.537 | 0.6382 | 0.4 |
| 99 | 5.08 | 11.8 | 0.314 | 0.4686 | 0.2 |
| 100 | 5.10 | 11.8 | 0.339 | 0.4757 | 0.2 |
| 101 | 5.24 | 11.8 | 0.522 | 0.5476 | 0.4 |
| 102 | 5.28 | 11.8 | 0.463 | 0.6177 | 0.3 |
| 103 | 5.31 | 11.7 | 0.493 | 0.6141 | 0.4 |
| 104 | 5.34 | 11.7 | 0.456 | 0.6847 | 0.2 |
| 105 | 5.38 | 11.7 | 0.360 | 0.6224 | 0.2 |
| 106 | 5.43 | 11.7 | 0.420 | 0.6107 | 0.2 |
| 107 | 5.46 | 11.7 | 0.435 | 0.6301 | 0.3 |
| 108 | 5.51 | 11.7 | 0.312 | 0.6067 | 0.1 |
| 109 | 5.68 | 11.6 | 0.233 | 0.6351 | 0.1 |
| 110 | 5.77 | 11.6 | 0.310 | 0.6230 | 0.1 |
| 111 | 5.82 | 11.6 | 0.365 | 0.6065 | 0.3 |
| 112 | 5.90 | 11.6 | 0.482 | 0.5910 | 0.4 |
| 113 | 6.05 | 11.5 | 0.193 | 0.5875 | 0.0 |
| 114 | 6.10 | 11.5 | 0.357 | 0.5824 | 0.2 |
| 115 | 6.21 | 11.5 | 0.705 | 0.5279 | 0.8 |
| 116 | 6.25 | 11.5 | 0.773 | 0.5055 | 0.9 |
| 117 | 6.39 | 11.4 | 1.016 | 0.5147 | 1.5 |
| 118 | 6.45 | 11.4 | 1.153 | 0.5434 | 1.9 |
| 119 | 6.50 | 11.4 | 1.135 | 0.5340 | 2.0 |
| 120 | 6.57 | 11.4 | 0.564 | 0.5253 | 0.5 |
| 121 | 6.62 | 11.4 | 0.314 | 0.5178 | 0.2 |
| 122 | 6.71 | 11.3 | 1.200 | 0.4961 | 2.6 |
| 123 | 6.81 | 11.3 | 0.813 | 0.5001 | 1.2 |
| 124 | 6.85 | 11.3 | 0.911 | 0.4967 | 1.3 |
| 125 | 6.89 | 11.3 | 0.994 | 0.5319 | 1.4 |
| 126 | 6.95 | 11.3 | 0.963 | 0.4939 | 1.7 |
| 127 | 7.17 | 11.2 | 0.425 | 0.4417 | 0.9 |
| 128 | 7.25 | 11.2 | 0.240 | 0.4356 | 0.1 |
| 129 | 7.29 | 11.1 | 0.228 | 0.4447 | 0.1 |
| 130 | 7.35 | 11.1 | 0.297 | 0.4803 | 0.2 |
| 131 | 7.41 | 11.1 | 0.283 | 0.4984 | 0.1 |
| 132 | 7.48 | 11.1 | 0.492 | 0.5354 | 0.3 |
| 133 | 7.57 | 11.0 | 0.283 | 0.4923 | 0.1 |
| 134 | 7.63 | 11.0 | 0.294 | 0.5337 | 0.1 |
| 135 | 7.70 | 11.0 | 0.307 | 0.5216 | 0.1 |
| 136 | 7.77 | 11.0 | 0.380 | 0.5850 | 0.2 |
| 137 | 8.51 | 10.7 | 0.416 | 0.4839 | 0.3 |
| 138 | 8.57 | 10.7 | 0.421 | 0.5874 | 0.2 |
| 139 | 8.68 | 10.6 | 0.433 | 0.5765 | 0.3 |
| 140 | 8.75 | 10.6 | 0.410 | 0.4633 | 0.3 |
| 141 | 8.87 | 10.6 | 0.300 | 0.5804 | 0.1 |
| 142 | 8.95 | 10.5 | 0.200 | 0.5280 | 0.1 |
| 143 | 9.03 | 10.5 | 0.442 | 0.6188 | 0.2 |
| 144 | 9.11 | 10.5 | 0.632 | 0.6869 | 0.4 |
| 145 | 9.40 | 10.4 | 2.014 | 0.9289 | 2.9 |
| 146 | 9.51 | 10.3 | 1.748 | 0.9264 | 2.2 |
| 147 | 10.44 | 9.9 | 1.662 | 1.0584 | 1.6 |
| 148 | 10.51 | 9.9 | 1.829 | 1.1378 | 1.8 |
| 149 | 10.69 | 9.8 | 1.511 | 0.9427 | 1.6 |
| 150 | 10.98 | 9.7 | 1.331 | 1.1553 | 1.2 |
| 151 | 11.30 | 9.6 | 1.259 | 1.4451 | 1.0 |
| 152 | 11.47 | 9.5 | 1.226 | 1.4232 | 1.5 |
| 153 | 11.82 | 9.3 | 0.702 | 0.6621 | 0.5 |
| 154 | 11.99 | 9.3 | 0.832 | 0.6392 | 0.8 |
| 155 | 12.17 | 9.2 | 1.087 | 0.6454 | 1.1 |
| 156 | 12.47 | 9.0 | 1.258 | 0.7469 | 1.3 |
| 157 | 14.41 | 8.2 | 0.360 | 0.2173 | 0.3 |
| 158 | 14.50 | 8.1 | 0.303 | 0.1980 | 0.2 |
| 159 | 14.56 | 8.1 | 0.250 | 0.1837 | 0.2 |
| 160 | 14.60 | 8.1 | 0.222 | 0.1781 | 0.2 |
| 161 | 14.66 | 8.0 | 0.298 | 0.1806 | 0.3 |
| 162 | 14.72 | 8.0 | 0.294 | 0.1816 | 0.3 |
| 163 | 14.79 | 8.0 | 0.326 | 0.1586 | 0.4 |
| 164 | 14.87 | 7.9 | 0.337 | 0.1271 | 0.5 |
| 165 | 14.93 | 7.9 | 0.353 | 0.1212 | 0.5 |
| 166 | 14.99 | 7.9 | 0.306 | 0.1329 | 0.4 |
| 167 | 15.06 | 7.9 | 0.282 | 0.1237 | 0.3 |
| 168 | 15.11 | 7.8 | 0.242 | 0.1142 | 0.3 |
| 169 | 15.18 | 7.8 | 0.282 | 0.1001 | 0.4 |
| 170 | 15.23 | 7.8 | 0.273 | 0.1117 | 0.4 |
| 171 | 15.29 | 7.7 | 0.415 | 0.1191 | 0.7 |
| 172 | 15.40 | 7.7 | 0.511 | 0.1376 | 1.0 |
| 173 | 15.57 | 7.6 | 0.418 | 0.1628 | 0.7 |
| 174 | 15.66 | 7.6 | 0.504 | 0.1725 | 0.8 |
| 175 | 15.87 | 7.5 | 0.994 | 0.2078 | 2.7 |
| 176 | 16.01 | 7.4 | 1.013 | 0.2541 | 2.5 |
| 177 | 16.23 | 7.3 | 0.802 | 0.2738 | 1.3 |
| 178 | 16.39 | 7.2 | 1.282 | 0.2720 | 4.5 |
| 179 | 16.65 | 7.1 | 0.773 | 0.2474 | 1.0 |
| 180 | 16.70 | 7.1 | 0.794 | 0.2386 | 1.2 |

The heat capacity comes to 2.02 MJ/(m³ K), and the last column to 0.185 W/(m K). The mean mode moves at 0.49 km/s and has a width of 0.39 THz, against a mean spacing between branches of 16.96/180 = 0.094 THz. Weighted by the particle conductivity, the median speed is 1.27 km/s, the median lifetime 1.1 ps and the median mean free path 0.97 nm.

#### The conductivity

Conductivities are in W/(m K). x, y and z are the Cartesian axes in which the conventional cell's unit vectors are a = (1.000, −0.003, 0.001), b = (0.193, 0.981, 0.004), c = (0.001, 0.279, 0.960).

| T (K) | xx | yy | zz | yz | xz | xy | Mean as particles | Mean between branches | Mean in total | Width ÷ frequency, capped at 100%, mean by heat capacity |
| --- | --- | --- | --- | --- | --- | --- | --- | --- | --- | --- |
| 50 | 1.584 | 0.901 | 0.602 | −0.030 | 0.058 | −0.056 | 0.864 | 0.165 | 1.029 | 1.5% |
| 100 | 1.289 | 0.548 | 0.430 | −0.010 | 0.026 | −0.023 | 0.432 | 0.323 | 0.756 | 3.3% |
| 150 | 1.221 | 0.490 | 0.406 | −0.009 | 0.019 | −0.014 | 0.314 | 0.392 | 0.706 | 4.8% |
| 200 | 1.167 | 0.477 | 0.403 | −0.011 | 0.015 | −0.010 | 0.254 | 0.428 | 0.682 | 6.3% |
| 300 | 1.077 | 0.469 | 0.402 | −0.013 | 0.011 | −0.006 | 0.185 | 0.464 | 0.649 | 9.2% |
| 400 | 1.010 | 0.463 | 0.402 | −0.013 | 0.009 | −0.004 | 0.145 | 0.479 | 0.625 | 12.1% |
| 500 | 0.959 | 0.459 | 0.402 | −0.013 | 0.007 | −0.003 | 0.119 | 0.487 | 0.607 | 15.0% |
| 600 | 0.920 | 0.456 | 0.403 | −0.013 | 0.006 | −0.002 | 0.101 | 0.492 | 0.593 | 17.9% |
| 750 | 0.875 | 0.452 | 0.405 | −0.012 | 0.005 | −0.002 | 0.082 | 0.495 | 0.577 | 22.3% |
| 900 | 0.839 | 0.449 | 0.407 | −0.011 | 0.004 | −0.002 | 0.068 | 0.497 | 0.565 | 26.7% |

At 300 K the principal values are 0.400, 0.471 and 1.08, and the terms between branches give 71% of the mean. From 300 to 600 K the mean goes as T to the power −0.13, where particles with a classical heat capacity would give −1. The value at 50 K hangs on few modes, and is the least sure.

With the heat capacity C, the mean conductivity gives the diffusivity κ/C, which sets how fast a change of temperature spreads, and the effusivity √(κC), which sets how much heat a surface takes up.

| T (K) | κ (W/(m K)) | C (MJ/(m³ K)) | Diffusivity (mm²/s) | Effusivity (W √s/(m² K)) |
| --- | --- | --- | --- | --- |
| 100 | 0.756 | 1.32 | 0.573 | 1000 |
| 300 | 0.649 | 2.02 | 0.322 | 1140 |
| 600 | 0.593 | 2.18 | 0.272 | 1140 |

#### Which phonons carry it

| Frequency (THz) | Particle conductivity at 300 K (mW/(m K)) |
| --- | --- |
| 0.00 to 0.85 | 65.0 |
| 0.85 to 1.69 | 31.4 |
| 1.69 to 2.54 | 8.9 |
| 2.54 to 3.38 | 8.2 |
| 3.38 to 4.23 | 4.8 |
| 4.23 to 5.08 | 5.0 |
| 5.08 to 5.92 | 2.9 |
| 5.92 to 6.77 | 10.6 |
| 6.77 to 7.61 | 7.8 |
| 7.61 to 8.46 | 0.4 |
| 8.46 to 9.30 | 2.5 |
| 9.30 to 10.15 | 4.4 |
| 10.15 to 11.00 | 5.2 |
| 11.00 to 11.84 | 3.7 |
| 11.84 to 12.69 | 3.0 |
| 12.69 to 13.53 | 0.4 |
| 13.53 to 14.38 | 0.1 |
| 14.38 to 15.23 | 4.4 |
| 15.23 to 16.07 | 7.9 |
| 16.07 to 16.92 | 8.8 |

| Mean free path up to (nm) | Share of the particle conductivity |
| --- | --- |
| 0.060 | 0.2% |
| 0.12 | 1.9% |
| 0.24 | 10.0% |
| 0.48 | 33.7% |
| 0.96 | 49.7% |
| 1.9 | 63.4% |
| 3.9 | 72.7% |
| 7.7 | 83.0% |
| 15 | 93.2% |
| 31 | 93.2% |

Walls a distance L apart add a rate of about v/L to each mode. This is the mean conductivity with them, taking the terms between branches as unchanged, beside that of an isotopically pure crystal.

| T (K) | Large crystal | L = 10 nm | L = 30 nm | L = 100 nm | L = 1,000 nm | No isotopes |
| --- | --- | --- | --- | --- | --- | --- |
| 100 | 0.756 | 0.572 | 0.642 | 0.700 | 0.747 | 0.757 |
| 300 | 0.649 | 0.613 | 0.631 | 0.642 | 0.648 | 0.650 |
| 600 | 0.593 | 0.580 | 0.587 | 0.591 | 0.593 | 0.593 |

#### Convergence

At 300 K, as means over directions in W/(m K):

| Run | Wave vectors | Range of the constants (Å) | As particles | Between branches | Total |
| --- | --- | --- | --- | --- | --- |
| Main | 60 | 5.62 | 0.185 | 0.464 | 0.649 |
| Coarser mesh | 24 | 5.62 | 0.149 | 0.486 | 0.635 |
| Coarser mesh and shorter range | 24 | 4.61 | 0.148 | 0.484 | 0.632 |

The runs' differences give an error bar on the mean at 300 K. Where the finer mesh gives more, what a mesh misses is taken to go as its spacing.

| Source | Arithmetic | Change (W/(m K)) |
| --- | --- | --- |
| Mesh, carried on to an endless one | (0.649 − 0.635)/(∛(60/24) − 1) | 0.039 |
| Range of the constants | 0.632 − 0.635 | −0.003 |

The root of the sum of their squares is 0.039 W/(m K).

A finite mesh misses the longest sound waves, and relaxation times treat collisions that keep the crystal momentum as if they resisted the flow. Both tend to make the value too low, and leaving out four-phonon scattering and defects makes it too high.

### Ordering F2-23

The structure (60 atoms in the primitive cell) is at rest in the potential, and its harmonic constants come from a supercell of 2100 atoms.

#### How anharmonic it is

Six supercells were drawn at each temperature from the harmonic phonons' own distribution of displacements, with zero-point motion and without modes under 0.3 THz. The measure is the rms of the force that the harmonic constants miss, over the rms of the whole force. The test's supercell is smaller than the phonons', and has harmonic constants of its own. Perturbation theory is taken here to be rough where that passes 0.4.

| T (K) | All atoms | Sn | K | F | Ag | Rb |
| --- | --- | --- | --- | --- | --- | --- |
| 100 | 0.246 | 0.241 | 0.271 | 0.250 | 0.229 | 0.273 |
| 300 | 0.421 | 0.407 | 0.418 | 0.436 | 0.370 | 0.426 |
| 600 | 0.547 | 0.502 | 0.683 | 0.563 | 0.539 | 0.552 |

#### Third-order force constants

Each atom of the primitive cell was moved by ±0.03 Å along each axis, together with each atom within 5.99 Å of it, in a supercell of 180 atoms. That took 103,536 supercells. From the force F on a third atom, Φ = −[F(+,+) − F(+,−) − F(−,+) + F(−,−)]/(4h²), where h is the step. The constants were kept for the 66,678 ordered sets of three atoms, the first in the primitive cell, that all lie within that range of one another. They should not depend on the order of the three, and averaging over the orders changed them by 0.42%. They should also sum to zero over any one atom, since moving the whole crystal costs nothing. The cut-off breaks that rule slightly, and restoring it changed them by 0.80%.

#### Widths

A mode decays into two others, or merges with one, at a rate given by the golden rule, and its width is that rate over 2π. The sum runs over a mesh of 60 wave vectors, of which 31 are distinct, with tetrahedra for the conservation of energy. Natural isotopes add a width that doesn't depend on temperature. Widths here are full widths in THz, and a lifetime is τ = 1/(2π × width). These are the optical modes at Γ. The rule fails for a mode that is wider than its frequency, and overstates the isotopes' width in a flat branch. No separate long-range electric term is added to the phonons, so the splitting of longitudinal from transverse optical modes is missing at Γ and rough near it.

| Mode | THz | Width at 100 K | 300 K | 600 K | From isotopes | Lifetime at 300 K (ps) |
| --- | --- | --- | --- | --- | --- | --- |
| 4 | 0.52 | 0.0921 | 0.2920 | overdamped | 0.0000 | 0.545 |
| 5 | 0.61 | 0.0508 | 0.1635 | 0.3297 | 0.0000 | 0.973 |
| 6 | 0.67 | 0.0506 | 0.1633 | 0.3292 | 0.0000 | 0.975 |
| 7 | 0.71 | 0.0168 | 0.0548 | 0.1109 | 0.0000 | 2.90 |
| 8 | 0.94 | 0.0202 | 0.0677 | 0.1370 | 0.0001 | 2.35 |
| 9 | 0.95 | 0.0190 | 0.0629 | 0.1273 | 0.0001 | 2.53 |
| 10 | 0.99 | 0.0294 | 0.0950 | 0.1916 | 0.0001 | 1.67 |
| 11 | 1.06 | 0.0312 | 0.1024 | 0.2068 | 0.0000 | 1.55 |
| 12 | 1.13 | 0.0589 | 0.1925 | 0.3884 | 0.0001 | 0.827 |
| 13 | 1.14 | 0.0508 | 0.1690 | 0.3420 | 0.0001 | 0.941 |
| 14 | 1.19 | 0.0426 | 0.1374 | 0.2771 | 0.0003 | 1.16 |
| 15 | 1.20 | 0.0399 | 0.1283 | 0.2585 | 0.0004 | 1.24 |
| 16 | 1.24 | 0.0441 | 0.1436 | 0.2898 | 0.0004 | 1.11 |
| 17 | 1.29 | 0.0299 | 0.1021 | 0.2072 | 0.0004 | 1.55 |
| 18 | 1.43 | 0.0330 | 0.1132 | 0.2299 | 0.0003 | 1.40 |
| 19 | 1.48 | 0.0320 | 0.1091 | 0.2216 | 0.0002 | 1.46 |
| 20 | 1.55 | 0.0393 | 0.1327 | 0.2693 | 0.0002 | 1.20 |
| 21 | 1.61 | 0.0703 | 0.2336 | 0.4726 | 0.0002 | 0.681 |
| 22 | 1.66 | 0.0681 | 0.2231 | 0.4509 | 0.0003 | 0.712 |
| 23 | 1.70 | 0.0407 | 0.1347 | 0.2725 | 0.0003 | 1.18 |
| 24 | 1.71 | 0.0575 | 0.1877 | 0.3791 | 0.0006 | 0.845 |
| 25 | 1.79 | 0.0364 | 0.1198 | 0.2423 | 0.0001 | 1.33 |
| 26 | 1.89 | 0.0417 | 0.1399 | 0.2836 | 0.0003 | 1.14 |
| 27 | 1.91 | 0.0601 | 0.1970 | 0.3980 | 0.0002 | 0.807 |
| 28 | 1.95 | 0.0617 | 0.2042 | 0.4131 | 0.0002 | 0.778 |
| 29 | 2.00 | 0.0560 | 0.1867 | 0.3784 | 0.0003 | 0.851 |
| 30 | 2.14 | 0.0887 | 0.2941 | 0.5954 | 0.0002 | 0.541 |
| 31 | 2.15 | 0.0692 | 0.2315 | 0.4690 | 0.0002 | 0.687 |
| 32 | 2.25 | 0.0872 | 0.2908 | 0.5887 | 0.0002 | 0.547 |
| 33 | 2.31 | 0.1051 | 0.3426 | 0.6918 | 0.0003 | 0.464 |
| 34 | 2.33 | 0.1070 | 0.3490 | 0.7049 | 0.0002 | 0.456 |
| 35 | 2.36 | 0.0829 | 0.2747 | 0.5559 | 0.0005 | 0.578 |
| 36 | 2.36 | 0.1117 | 0.3655 | 0.7384 | 0.0004 | 0.435 |
| 37 | 2.40 | 0.1183 | 0.3923 | 0.7936 | 0.0004 | 0.405 |
| 38 | 2.43 | 0.0720 | 0.2367 | 0.4785 | 0.0007 | 0.671 |
| 39 | 2.46 | 0.0917 | 0.3017 | 0.6100 | 0.0002 | 0.527 |
| 40 | 2.48 | 0.0625 | 0.2095 | 0.4245 | 0.0005 | 0.758 |
| 41 | 2.53 | 0.0730 | 0.2431 | 0.4923 | 0.0007 | 0.653 |
| 42 | 2.55 | 0.1101 | 0.3610 | 0.7302 | 0.0006 | 0.440 |
| 43 | 2.60 | 0.1090 | 0.3584 | 0.7249 | 0.0005 | 0.444 |
| 44 | 2.61 | 0.0614 | 0.2077 | 0.4219 | 0.0007 | 0.764 |
| 45 | 2.63 | 0.0989 | 0.3279 | 0.6645 | 0.0004 | 0.485 |
| 46 | 2.67 | 0.0751 | 0.2512 | 0.5091 | 0.0006 | 0.632 |
| 47 | 2.70 | 0.0659 | 0.2202 | 0.4465 | 0.0016 | 0.718 |
| 48 | 2.73 | 0.1184 | 0.3901 | 0.7890 | 0.0006 | 0.407 |
| 49 | 2.75 | 0.0907 | 0.2993 | 0.6056 | 0.0005 | 0.531 |
| 50 | 2.81 | 0.1025 | 0.3364 | 0.6798 | 0.0005 | 0.472 |
| 51 | 2.83 | 0.0855 | 0.2835 | 0.5741 | 0.0003 | 0.561 |
| 52 | 2.84 | 0.0809 | 0.2693 | 0.5455 | 0.0005 | 0.590 |
| 53 | 2.90 | 0.1002 | 0.3270 | 0.6606 | 0.0004 | 0.486 |
| 54 | 2.93 | 0.0795 | 0.2776 | 0.5659 | 0.0003 | 0.573 |
| 55 | 3.00 | 0.1108 | 0.3675 | 0.7454 | 0.0004 | 0.433 |
| 56 | 3.04 | 0.0842 | 0.2805 | 0.5685 | 0.0005 | 0.566 |
| 57 | 3.08 | 0.0936 | 0.3071 | 0.6212 | 0.0006 | 0.517 |
| 58 | 3.09 | 0.1091 | 0.3604 | 0.7306 | 0.0003 | 0.441 |
| 59 | 3.16 | 0.0768 | 0.2500 | 0.5050 | 0.0006 | 0.635 |
| 60 | 3.22 | 0.0929 | 0.3088 | 0.6267 | 0.0008 | 0.514 |
| 61 | 3.25 | 0.0959 | 0.3079 | 0.6213 | 0.0009 | 0.515 |
| 62 | 3.28 | 0.1074 | 0.3513 | 0.7108 | 0.0005 | 0.452 |
| 63 | 3.36 | 0.1005 | 0.3279 | 0.6630 | 0.0009 | 0.484 |
| 64 | 3.39 | 0.1130 | 0.3597 | 0.7250 | 0.0012 | 0.441 |
| 65 | 3.45 | 0.0988 | 0.3171 | 0.6398 | 0.0006 | 0.501 |
| 66 | 3.53 | 0.0907 | 0.2978 | 0.6029 | 0.0006 | 0.533 |
| 67 | 3.55 | 0.1162 | 0.3634 | 0.7313 | 0.0009 | 0.437 |
| 68 | 3.60 | 0.1207 | 0.3932 | 0.7957 | 0.0004 | 0.404 |
| 69 | 3.65 | 0.1186 | 0.3853 | 0.7789 | 0.0013 | 0.412 |
| 70 | 3.66 | 0.1329 | 0.4301 | 0.8692 | 0.0014 | 0.369 |
| 71 | 3.69 | 0.1740 | 0.5665 | 1.1463 | 0.0010 | 0.280 |
| 72 | 3.71 | 0.1269 | 0.4010 | 0.8081 | 0.0008 | 0.396 |
| 73 | 3.78 | 0.1173 | 0.3812 | 0.7708 | 0.0003 | 0.417 |
| 74 | 3.84 | 0.1846 | 0.6001 | 1.2138 | 0.0015 | 0.265 |
| 75 | 3.88 | 0.1244 | 0.4072 | 0.8246 | 0.0008 | 0.390 |
| 76 | 3.94 | 0.1337 | 0.4227 | 0.8521 | 0.0012 | 0.375 |
| 77 | 3.98 | 0.1125 | 0.3561 | 0.7179 | 0.0023 | 0.444 |
| 78 | 4.04 | 0.1077 | 0.3443 | 0.6951 | 0.0005 | 0.462 |
| 79 | 4.08 | 0.1118 | 0.3637 | 0.7358 | 0.0007 | 0.437 |
| 80 | 4.13 | 0.1468 | 0.4750 | 0.9601 | 0.0004 | 0.335 |
| 81 | 4.22 | 0.1082 | 0.3461 | 0.6989 | 0.0008 | 0.459 |
| 82 | 4.25 | 0.1523 | 0.4943 | 0.9994 | 0.0003 | 0.322 |
| 83 | 4.30 | 0.1522 | 0.5020 | 1.0184 | 0.0008 | 0.316 |
| 84 | 4.32 | 0.1854 | 0.6070 | 1.2307 | 0.0011 | 0.262 |
| 85 | 4.36 | 0.1467 | 0.4936 | 1.0058 | 0.0009 | 0.322 |
| 86 | 4.40 | 0.2046 | 0.6815 | 1.3825 | 0.0008 | 0.233 |
| 87 | 4.44 | 0.1355 | 0.4386 | 0.8883 | 0.0031 | 0.360 |
| 88 | 4.50 | 0.1291 | 0.4181 | 0.8468 | 0.0015 | 0.379 |
| 89 | 4.58 | 0.1555 | 0.5062 | 1.0250 | 0.0014 | 0.313 |
| 90 | 4.63 | 0.1559 | 0.4876 | 0.9825 | 0.0010 | 0.326 |
| 91 | 4.86 | 0.1298 | 0.3995 | 0.8044 | 0.0018 | 0.397 |
| 92 | 4.88 | 0.1217 | 0.3775 | 0.7612 | 0.0023 | 0.419 |
| 93 | 4.89 | 0.1530 | 0.4789 | 0.9678 | 0.0020 | 0.331 |
| 94 | 4.94 | 0.0947 | 0.2868 | 0.5761 | 0.0031 | 0.549 |
| 95 | 4.97 | 0.4664 | 1.4628 | 2.9556 | 0.0013 | 0.109 |
| 96 | 5.01 | 0.3701 | 1.2449 | 2.5403 | 0.0004 | 0.128 |
| 97 | 5.04 | 0.2316 | 0.7656 | 1.5584 | 0.0006 | 0.208 |
| 98 | 5.07 | 0.2055 | 0.6658 | 1.3517 | 0.0013 | 0.239 |
| 99 | 5.11 | 0.1535 | 0.4796 | 0.9684 | 0.0012 | 0.331 |
| 100 | 5.13 | 0.1789 | 0.5582 | 1.1266 | 0.0002 | 0.285 |
| 101 | 5.14 | 0.1102 | 0.3346 | 0.6727 | 0.0017 | 0.473 |
| 102 | 5.17 | 0.2505 | 0.7586 | 1.5262 | 0.0002 | 0.210 |
| 103 | 5.19 | 0.1763 | 0.5219 | 1.0462 | 0.0004 | 0.305 |
| 104 | 5.21 | 0.1536 | 0.4743 | 0.9557 | 0.0002 | 0.335 |
| 105 | 5.24 | 0.1791 | 0.5493 | 1.1051 | 0.0002 | 0.290 |
| 106 | 5.26 | 0.2494 | 0.7309 | 1.4628 | 0.0005 | 0.218 |
| 107 | 5.27 | 0.1812 | 0.5745 | 1.1628 | 0.0006 | 0.277 |
| 108 | 5.34 | 0.1606 | 0.5147 | 1.0426 | 0.0001 | 0.309 |
| 109 | 5.69 | 0.2044 | 0.6577 | 1.3355 | 0.0002 | 0.242 |
| 110 | 5.77 | 0.2038 | 0.6260 | 1.2625 | 0.0002 | 0.254 |
| 111 | 5.85 | 0.1832 | 0.5559 | 1.1198 | 0.0002 | 0.286 |
| 112 | 6.01 | 0.1862 | 0.5640 | 1.1346 | 0.0006 | 0.282 |
| 113 | 6.01 | 0.1748 | 0.5319 | 1.0713 | 0.0001 | 0.299 |
| 114 | 6.07 | 0.1980 | 0.5901 | 1.1851 | 0.0003 | 0.270 |
| 115 | 6.18 | 0.2177 | 0.6523 | 1.3109 | 0.0009 | 0.244 |
| 116 | 6.22 | 0.1752 | 0.5089 | 1.0181 | 0.0035 | 0.311 |
| 117 | 6.27 | 0.1825 | 0.5443 | 1.0933 | 0.0010 | 0.292 |
| 118 | 6.29 | 0.1741 | 0.5375 | 1.0848 | 0.0015 | 0.295 |
| 119 | 6.31 | 0.1825 | 0.5476 | 1.1006 | 0.0007 | 0.290 |
| 120 | 6.33 | 0.1841 | 0.5401 | 1.0822 | 0.0006 | 0.294 |
| 121 | 6.37 | 0.2061 | 0.6045 | 1.2115 | 0.0002 | 0.263 |
| 122 | 6.45 | 0.1399 | 0.3998 | 0.7983 | 0.0002 | 0.398 |
| 123 | 6.51 | 0.1634 | 0.4838 | 0.9700 | 0.0000 | 0.329 |
| 124 | 6.55 | 0.1649 | 0.4881 | 0.9783 | 0.0001 | 0.326 |
| 125 | 6.58 | 0.1461 | 0.4223 | 0.8446 | 0.0001 | 0.377 |
| 126 | 6.61 | 0.1495 | 0.4475 | 0.8984 | 0.0001 | 0.356 |
| 127 | 7.04 | 0.1485 | 0.4295 | 0.8602 | 0.0004 | 0.370 |
| 128 | 7.13 | 0.1538 | 0.4267 | 0.8504 | 0.0016 | 0.372 |
| 129 | 7.30 | 0.1582 | 0.4493 | 0.9019 | 0.0021 | 0.353 |
| 130 | 7.33 | 0.1489 | 0.4214 | 0.8443 | 0.0025 | 0.375 |
| 131 | 7.44 | 0.2083 | 0.6092 | 1.2234 | 0.0014 | 0.261 |
| 132 | 7.47 | 0.1791 | 0.4974 | 0.9948 | 0.0009 | 0.319 |
| 133 | 7.52 | 0.1534 | 0.4367 | 0.8726 | 0.0002 | 0.364 |
| 134 | 7.65 | 0.2033 | 0.5636 | 1.1220 | 0.0004 | 0.282 |
| 135 | 7.67 | 0.1847 | 0.5062 | 1.0062 | 0.0002 | 0.314 |
| 136 | 7.78 | 0.1721 | 0.4753 | 0.9453 | 0.0005 | 0.335 |
| 137 | 8.57 | 0.1714 | 0.4570 | 0.9061 | 0.0011 | 0.347 |
| 138 | 8.65 | 0.1864 | 0.5108 | 1.0168 | 0.0007 | 0.311 |
| 139 | 8.69 | 0.7757 | 2.1001 | 4.1704 | 0.0000 | 0.0758 |
| 140 | 8.84 | 0.2932 | 0.8109 | 1.6169 | 0.0003 | 0.196 |
| 141 | 8.84 | 0.3952 | 1.0651 | 2.1147 | 0.0002 | 0.149 |
| 142 | 8.89 | 0.2614 | 0.7090 | 1.4088 | 0.0007 | 0.224 |
| 143 | 8.91 | 0.1611 | 0.4339 | 0.8619 | 0.0003 | 0.367 |
| 144 | 9.00 | 0.1629 | 0.4490 | 0.8955 | 0.0007 | 0.354 |
| 145 | 9.07 | 0.1879 | 0.5076 | 1.0095 | 0.0006 | 0.313 |
| 146 | 9.21 | 0.1591 | 0.4530 | 0.9082 | 0.0033 | 0.349 |
| 147 | 10.25 | 0.2535 | 0.7073 | 1.4123 | 0.0000 | 0.225 |
| 148 | 10.26 | 0.3404 | 0.8886 | 1.7583 | 0.0000 | 0.179 |
| 149 | 10.39 | 0.3579 | 0.9238 | 1.8248 | 0.0000 | 0.172 |
| 150 | 10.41 | 0.3318 | 0.8863 | 1.7586 | 0.0000 | 0.180 |
| 151 | 11.39 | 0.9711 | 2.1629 | 4.1684 | 0.0002 | 0.0736 |
| 152 | 11.55 | 1.0517 | 2.3722 | 4.5788 | 0.0000 | 0.0671 |
| 153 | 11.97 | 0.2391 | 0.5701 | 1.1105 | 0.0003 | 0.279 |
| 154 | 12.08 | 0.2553 | 0.5972 | 1.1601 | 0.0002 | 0.266 |
| 155 | 12.23 | 0.2313 | 0.5429 | 1.0553 | 0.0002 | 0.293 |
| 156 | 12.47 | 0.3258 | 0.7496 | 1.4519 | 0.0002 | 0.212 |
| 157 | 14.34 | 0.1015 | 0.2296 | 0.4438 | 0.0009 | 0.690 |
| 158 | 14.49 | 0.0756 | 0.1772 | 0.3445 | 0.0036 | 0.880 |
| 159 | 14.53 | 0.0569 | 0.1477 | 0.2916 | 0.0063 | 1.03 |
| 160 | 14.55 | 0.0563 | 0.1461 | 0.2885 | 0.0065 | 1.04 |
| 161 | 14.63 | 0.0987 | 0.2226 | 0.4303 | 0.0019 | 0.709 |
| 162 | 14.68 | 0.0515 | 0.1347 | 0.2662 | 0.0019 | 1.17 |
| 163 | 14.76 | 0.0867 | 0.1864 | 0.3574 | 0.0013 | 0.848 |
| 164 | 14.77 | 0.0550 | 0.1416 | 0.2796 | 0.0036 | 1.10 |
| 165 | 14.92 | 0.0453 | 0.1033 | 0.1997 | 0.0039 | 1.48 |
| 166 | 14.96 | 0.0483 | 0.1137 | 0.2208 | 0.0039 | 1.35 |
| 167 | 14.97 | 0.0556 | 0.1286 | 0.2493 | 0.0025 | 1.21 |
| 168 | 15.03 | 0.0366 | 0.0920 | 0.1805 | 0.0015 | 1.70 |
| 169 | 15.14 | 0.0229 | 0.0596 | 0.1177 | 0.0006 | 2.64 |
| 170 | 15.21 | 0.1210 | 0.2568 | 0.4894 | 0.0030 | 0.613 |
| 171 | 15.26 | 0.0479 | 0.1186 | 0.2317 | 0.0015 | 1.33 |
| 172 | 15.46 | 0.0847 | 0.1857 | 0.3553 | 0.0000 | 0.857 |
| 173 | 15.47 | 0.0563 | 0.1309 | 0.2529 | 0.0000 | 1.22 |
| 174 | 15.61 | 0.0816 | 0.1799 | 0.3442 | 0.0035 | 0.868 |
| 175 | 15.78 | 0.0753 | 0.1747 | 0.3368 | 0.0004 | 0.909 |
| 176 | 15.82 | 0.0615 | 0.1445 | 0.2790 | 0.0005 | 1.10 |
| 177 | 16.11 | 0.1190 | 0.2621 | 0.5007 | 0.0022 | 0.602 |
| 178 | 16.25 | 0.1586 | 0.3232 | 0.6094 | 0.0016 | 0.490 |
| 179 | 16.79 | 0.1103 | 0.2430 | 0.4634 | 0.0023 | 0.649 |
| 180 | 16.86 | 0.1005 | 0.2132 | 0.4039 | 0.0009 | 0.744 |

Over the whole mesh at 300 K, with the branches numbered by frequency and the means weighted by heat capacity:

| Branch | Mean THz | Heat capacity (kJ/(m³ K)) | Mean speed (km/s) | Mean width (THz) | Particle conductivity (mW/(m K)) |
| --- | --- | --- | --- | --- | --- |
| 1 | 0.58 | 11.8 | 1.027 | 0.0638 | 27.7 |
| 2 | 0.66 | 12.2 | 0.938 | 0.0709 | 16.3 |
| 3 | 0.74 | 12.2 | 0.676 | 0.1201 | 3.3 |
| 4 | 0.79 | 12.4 | 0.800 | 0.1230 | 5.7 |
| 5 | 0.84 | 12.4 | 0.604 | 0.1216 | 2.7 |
| 6 | 0.89 | 12.4 | 0.764 | 0.1238 | 5.0 |
| 7 | 0.94 | 12.4 | 0.750 | 0.1113 | 6.1 |
| 8 | 1.02 | 12.4 | 0.663 | 0.1051 | 4.6 |
| 9 | 1.09 | 12.4 | 0.599 | 0.1129 | 3.4 |
| 10 | 1.16 | 12.4 | 0.434 | 0.1140 | 1.8 |
| 11 | 1.20 | 12.4 | 0.501 | 0.1248 | 2.5 |
| 12 | 1.23 | 12.4 | 0.356 | 0.1355 | 0.9 |
| 13 | 1.26 | 12.4 | 0.368 | 0.1370 | 1.0 |
| 14 | 1.28 | 12.4 | 0.361 | 0.1361 | 1.1 |
| 15 | 1.32 | 12.4 | 0.455 | 0.1387 | 1.5 |
| 16 | 1.35 | 12.4 | 0.459 | 0.1349 | 1.8 |
| 17 | 1.38 | 12.4 | 0.423 | 0.1431 | 1.1 |
| 18 | 1.44 | 12.4 | 0.473 | 0.1417 | 1.3 |
| 19 | 1.50 | 12.4 | 0.460 | 0.1616 | 1.4 |
| 20 | 1.55 | 12.4 | 0.370 | 0.1695 | 0.8 |
| 21 | 1.59 | 12.4 | 0.545 | 0.2008 | 1.3 |
| 22 | 1.64 | 12.4 | 0.439 | 0.1968 | 0.9 |
| 23 | 1.68 | 12.4 | 0.307 | 0.2056 | 0.4 |
| 24 | 1.73 | 12.4 | 0.367 | 0.2011 | 0.6 |
| 25 | 1.76 | 12.4 | 0.447 | 0.1936 | 1.0 |
| 26 | 1.84 | 12.4 | 0.513 | 0.1795 | 1.2 |
| 27 | 1.91 | 12.4 | 0.413 | 0.1896 | 0.8 |
| 28 | 1.96 | 12.4 | 0.431 | 0.1989 | 0.8 |
| 29 | 2.04 | 12.3 | 0.331 | 0.2145 | 0.4 |
| 30 | 2.10 | 12.3 | 0.482 | 0.2415 | 0.9 |
| 31 | 2.15 | 12.3 | 0.463 | 0.2437 | 0.8 |
| 32 | 2.20 | 12.3 | 0.383 | 0.2556 | 0.5 |
| 33 | 2.25 | 12.3 | 0.489 | 0.2721 | 1.1 |
| 34 | 2.29 | 12.3 | 0.388 | 0.3019 | 0.5 |
| 35 | 2.32 | 12.3 | 0.331 | 0.2946 | 0.3 |
| 36 | 2.36 | 12.3 | 0.242 | 0.3329 | 0.2 |
| 37 | 2.40 | 12.3 | 0.247 | 0.3415 | 0.2 |
| 38 | 2.44 | 12.3 | 0.317 | 0.3385 | 0.3 |
| 39 | 2.47 | 12.3 | 0.253 | 0.3793 | 0.2 |
| 40 | 2.50 | 12.3 | 0.309 | 0.3634 | 0.3 |
| 41 | 2.53 | 12.3 | 0.235 | 0.3420 | 0.1 |
| 42 | 2.56 | 12.3 | 0.283 | 0.3900 | 0.2 |
| 43 | 2.60 | 12.3 | 0.271 | 0.3445 | 0.2 |
| 44 | 2.64 | 12.3 | 0.223 | 0.3481 | 0.1 |
| 45 | 2.68 | 12.3 | 0.327 | 0.3259 | 0.3 |
| 46 | 2.72 | 12.3 | 0.304 | 0.2991 | 0.3 |
| 47 | 2.75 | 12.3 | 0.345 | 0.3032 | 0.4 |
| 48 | 2.78 | 12.3 | 0.382 | 0.3085 | 0.4 |
| 49 | 2.82 | 12.2 | 0.384 | 0.3115 | 0.5 |
| 50 | 2.86 | 12.2 | 0.371 | 0.3104 | 0.4 |
| 51 | 2.90 | 12.2 | 0.351 | 0.2979 | 0.3 |
| 52 | 2.95 | 12.2 | 0.369 | 0.2997 | 0.4 |
| 53 | 2.99 | 12.2 | 0.370 | 0.2913 | 0.4 |
| 54 | 3.05 | 12.2 | 0.458 | 0.2861 | 0.7 |
| 55 | 3.08 | 12.2 | 0.405 | 0.3036 | 0.5 |
| 56 | 3.13 | 12.2 | 0.376 | 0.3132 | 0.4 |
| 57 | 3.17 | 12.2 | 0.437 | 0.3184 | 0.5 |
| 58 | 3.20 | 12.2 | 0.397 | 0.3213 | 0.4 |
| 59 | 3.24 | 12.2 | 0.414 | 0.3254 | 0.4 |
| 60 | 3.29 | 12.2 | 0.399 | 0.3369 | 0.4 |
| 61 | 3.33 | 12.2 | 0.352 | 0.3429 | 0.3 |
| 62 | 3.37 | 12.2 | 0.382 | 0.3587 | 0.4 |
| 63 | 3.41 | 12.2 | 0.407 | 0.3568 | 0.4 |
| 64 | 3.45 | 12.1 | 0.351 | 0.3591 | 0.3 |
| 65 | 3.49 | 12.1 | 0.246 | 0.3764 | 0.1 |
| 66 | 3.55 | 12.1 | 0.251 | 0.3796 | 0.1 |
| 67 | 3.58 | 12.1 | 0.265 | 0.3688 | 0.2 |
| 68 | 3.62 | 12.1 | 0.222 | 0.3862 | 0.1 |
| 69 | 3.66 | 12.1 | 0.213 | 0.3946 | 0.1 |
| 70 | 3.69 | 12.1 | 0.215 | 0.4004 | 0.1 |
| 71 | 3.72 | 12.1 | 0.223 | 0.4016 | 0.1 |
| 72 | 3.76 | 12.1 | 0.283 | 0.4303 | 0.2 |
| 73 | 3.80 | 12.1 | 0.268 | 0.4555 | 0.1 |
| 74 | 3.84 | 12.1 | 0.204 | 0.4046 | 0.1 |
| 75 | 3.89 | 12.1 | 0.220 | 0.4155 | 0.1 |
| 76 | 3.93 | 12.1 | 0.267 | 0.4031 | 0.2 |
| 77 | 3.97 | 12.0 | 0.377 | 0.3730 | 0.3 |
| 78 | 4.01 | 12.0 | 0.450 | 0.3764 | 0.5 |
| 79 | 4.05 | 12.0 | 0.451 | 0.3983 | 0.5 |
| 80 | 4.10 | 12.0 | 0.335 | 0.3954 | 0.2 |
| 81 | 4.15 | 12.0 | 0.326 | 0.4061 | 0.2 |
| 82 | 4.19 | 12.0 | 0.384 | 0.4135 | 0.3 |
| 83 | 4.24 | 12.0 | 0.290 | 0.4215 | 0.2 |
| 84 | 4.29 | 12.0 | 0.265 | 0.4575 | 0.1 |
| 85 | 4.34 | 12.0 | 0.301 | 0.4495 | 0.2 |
| 86 | 4.40 | 12.0 | 0.327 | 0.4336 | 0.2 |
| 87 | 4.45 | 11.9 | 0.351 | 0.4687 | 0.2 |
| 88 | 4.50 | 11.9 | 0.407 | 0.4450 | 0.3 |
| 89 | 4.56 | 11.9 | 0.393 | 0.4739 | 0.3 |
| 90 | 4.62 | 11.9 | 0.421 | 0.4694 | 0.3 |
| 91 | 4.78 | 11.9 | 0.512 | 0.4376 | 0.4 |
| 92 | 4.82 | 11.9 | 0.497 | 0.4483 | 0.4 |
| 93 | 4.86 | 11.9 | 0.394 | 0.4697 | 0.3 |
| 94 | 4.90 | 11.8 | 0.318 | 0.4599 | 0.2 |
| 95 | 4.96 | 11.8 | 0.382 | 0.5128 | 0.3 |
| 96 | 5.00 | 11.8 | 0.561 | 0.6774 | 0.4 |
| 97 | 5.04 | 11.8 | 0.354 | 0.5532 | 0.2 |
| 98 | 5.07 | 11.8 | 0.403 | 0.5551 | 0.3 |
| 99 | 5.10 | 11.8 | 0.428 | 0.6619 | 0.3 |
| 100 | 5.13 | 11.8 | 0.232 | 0.5916 | 0.1 |
| 101 | 5.24 | 11.8 | 0.301 | 0.5835 | 0.1 |
| 102 | 5.28 | 11.7 | 0.476 | 0.6426 | 0.3 |
| 103 | 5.32 | 11.7 | 0.492 | 0.6282 | 0.4 |
| 104 | 5.36 | 11.7 | 0.390 | 0.5896 | 0.2 |
| 105 | 5.39 | 11.7 | 0.321 | 0.5978 | 0.1 |
| 106 | 5.42 | 11.7 | 0.381 | 0.6383 | 0.2 |
| 107 | 5.44 | 11.7 | 0.403 | 0.6215 | 0.2 |
| 108 | 5.52 | 11.7 | 0.548 | 0.6268 | 0.4 |
| 109 | 5.70 | 11.6 | 0.292 | 0.6285 | 0.1 |
| 110 | 5.76 | 11.6 | 0.153 | 0.6483 | 0.0 |
| 111 | 5.83 | 11.6 | 0.331 | 0.5837 | 0.2 |
| 112 | 5.91 | 11.6 | 0.325 | 0.5923 | 0.2 |
| 113 | 6.04 | 11.5 | 0.341 | 0.5648 | 0.2 |
| 114 | 6.08 | 11.5 | 0.317 | 0.5972 | 0.1 |
| 115 | 6.21 | 11.5 | 0.558 | 0.5968 | 0.6 |
| 116 | 6.24 | 11.5 | 0.796 | 0.5381 | 0.9 |
| 117 | 6.37 | 11.4 | 1.142 | 0.5135 | 2.0 |
| 118 | 6.45 | 11.4 | 1.183 | 0.5307 | 1.9 |
| 119 | 6.52 | 11.4 | 0.976 | 0.5216 | 1.6 |
| 120 | 6.56 | 11.4 | 0.479 | 0.5116 | 0.5 |
| 121 | 6.60 | 11.4 | 0.347 | 0.5118 | 0.4 |
| 122 | 6.70 | 11.3 | 1.218 | 0.4815 | 2.5 |
| 123 | 6.78 | 11.3 | 0.955 | 0.4944 | 1.5 |
| 124 | 6.83 | 11.3 | 0.962 | 0.4989 | 1.5 |
| 125 | 6.90 | 11.3 | 0.988 | 0.4865 | 1.7 |
| 126 | 6.95 | 11.3 | 0.852 | 0.4647 | 1.5 |
| 127 | 7.14 | 11.2 | 0.289 | 0.4368 | 0.2 |
| 128 | 7.22 | 11.2 | 0.320 | 0.4466 | 0.4 |
| 129 | 7.30 | 11.1 | 0.179 | 0.4484 | 0.1 |
| 130 | 7.35 | 11.1 | 0.190 | 0.4759 | 0.1 |
| 131 | 7.41 | 11.1 | 0.318 | 0.5308 | 0.1 |
| 132 | 7.46 | 11.1 | 0.426 | 0.5051 | 0.3 |
| 133 | 7.55 | 11.0 | 0.292 | 0.4856 | 0.1 |
| 134 | 7.61 | 11.0 | 0.279 | 0.5265 | 0.1 |
| 135 | 7.69 | 11.0 | 0.393 | 0.5208 | 0.2 |
| 136 | 7.75 | 11.0 | 0.396 | 0.5422 | 0.2 |
| 137 | 8.51 | 10.7 | 0.379 | 0.4745 | 0.2 |
| 138 | 8.58 | 10.7 | 0.330 | 0.6381 | 0.2 |
| 139 | 8.68 | 10.6 | 0.615 | 0.5980 | 0.5 |
| 140 | 8.76 | 10.6 | 0.450 | 0.5950 | 0.3 |
| 141 | 8.86 | 10.6 | 0.211 | 0.5146 | 0.1 |
| 142 | 8.94 | 10.5 | 0.205 | 0.4646 | 0.1 |
| 143 | 9.00 | 10.5 | 0.474 | 0.6498 | 0.3 |
| 144 | 9.10 | 10.5 | 0.608 | 0.7398 | 0.3 |
| 145 | 9.39 | 10.4 | 2.095 | 0.9962 | 2.9 |
| 146 | 9.50 | 10.3 | 1.763 | 0.8748 | 2.4 |
| 147 | 10.49 | 9.9 | 1.826 | 1.0374 | 2.0 |
| 148 | 10.52 | 9.9 | 1.823 | 1.1472 | 1.7 |
| 149 | 10.73 | 9.8 | 1.524 | 0.8915 | 1.7 |
| 150 | 10.88 | 9.7 | 1.928 | 1.0624 | 2.8 |
| 151 | 11.28 | 9.6 | 1.180 | 1.5469 | 0.8 |
| 152 | 11.45 | 9.5 | 1.557 | 1.4548 | 2.2 |
| 153 | 11.79 | 9.3 | 0.640 | 0.6994 | 0.4 |
| 154 | 11.95 | 9.3 | 0.978 | 0.6558 | 1.0 |
| 155 | 12.16 | 9.2 | 1.330 | 0.6964 | 1.6 |
| 156 | 12.44 | 9.0 | 1.299 | 0.8163 | 1.3 |
| 157 | 14.40 | 8.2 | 0.343 | 0.2194 | 0.3 |
| 158 | 14.48 | 8.1 | 0.267 | 0.1896 | 0.2 |
| 159 | 14.54 | 8.1 | 0.218 | 0.1636 | 0.1 |
| 160 | 14.60 | 8.1 | 0.191 | 0.1602 | 0.1 |
| 161 | 14.67 | 8.0 | 0.256 | 0.1895 | 0.2 |
| 162 | 14.73 | 8.0 | 0.257 | 0.1763 | 0.3 |
| 163 | 14.80 | 8.0 | 0.259 | 0.1593 | 0.3 |
| 164 | 14.87 | 7.9 | 0.332 | 0.1273 | 0.5 |
| 165 | 14.93 | 7.9 | 0.356 | 0.1253 | 0.5 |
| 166 | 14.98 | 7.9 | 0.326 | 0.1260 | 0.4 |
| 167 | 15.05 | 7.9 | 0.273 | 0.1269 | 0.3 |
| 168 | 15.11 | 7.8 | 0.251 | 0.1162 | 0.3 |
| 169 | 15.17 | 7.8 | 0.257 | 0.1051 | 0.3 |
| 170 | 15.23 | 7.8 | 0.287 | 0.1222 | 0.4 |
| 171 | 15.29 | 7.7 | 0.433 | 0.1259 | 0.8 |
| 172 | 15.39 | 7.7 | 0.498 | 0.1443 | 1.0 |
| 173 | 15.57 | 7.6 | 0.453 | 0.1656 | 1.0 |
| 174 | 15.65 | 7.6 | 0.505 | 0.1782 | 0.8 |
| 175 | 15.88 | 7.5 | 0.981 | 0.2110 | 2.4 |
| 176 | 16.04 | 7.4 | 1.073 | 0.2451 | 3.2 |
| 177 | 16.25 | 7.3 | 0.744 | 0.2645 | 1.1 |
| 178 | 16.39 | 7.2 | 1.175 | 0.2692 | 3.8 |
| 179 | 16.66 | 7.1 | 0.808 | 0.2422 | 1.1 |
| 180 | 16.71 | 7.1 | 0.852 | 0.2336 | 1.3 |

The heat capacity comes to 2.02 MJ/(m³ K), and the last column to 0.184 W/(m K). The mean mode moves at 0.49 km/s and has a width of 0.40 THz, against a mean spacing between branches of 16.98/180 = 0.094 THz. Weighted by the particle conductivity, the median speed is 1.24 km/s, the median lifetime 0.98 ps and the median mean free path 0.90 nm.

#### The conductivity

Conductivities are in W/(m K). x, y and z are the Cartesian axes in which the conventional cell's unit vectors are a = (1.000, 0.002, 0.002), b = (−0.194, 0.981, −0.012), c = (−0.001, −0.271, 0.963).

| T (K) | xx | yy | zz | yz | xz | xy | Mean as particles | Mean between branches | Mean in total | Width ÷ frequency, capped at 100%, mean by heat capacity |
| --- | --- | --- | --- | --- | --- | --- | --- | --- | --- | --- |
| 50 | 1.535 | 0.877 | 0.584 | 0.062 | −0.017 | 0.043 | 0.827 | 0.172 | 0.999 | 1.5% |
| 100 | 1.295 | 0.538 | 0.412 | 0.028 | −0.007 | 0.016 | 0.419 | 0.329 | 0.748 | 3.4% |
| 150 | 1.239 | 0.483 | 0.391 | 0.022 | −0.006 | 0.009 | 0.307 | 0.397 | 0.704 | 5.0% |
| 200 | 1.188 | 0.471 | 0.389 | 0.021 | −0.006 | 0.006 | 0.250 | 0.433 | 0.683 | 6.5% |
| 300 | 1.095 | 0.464 | 0.392 | 0.020 | −0.005 | 0.002 | 0.184 | 0.467 | 0.650 | 9.4% |
| 400 | 1.024 | 0.459 | 0.394 | 0.018 | −0.005 | 0.001 | 0.144 | 0.482 | 0.626 | 12.4% |
| 500 | 0.971 | 0.456 | 0.396 | 0.017 | −0.004 | 0.000 | 0.118 | 0.489 | 0.607 | 15.3% |
| 600 | 0.929 | 0.453 | 0.398 | 0.016 | −0.003 | 0.000 | 0.100 | 0.493 | 0.593 | 18.3% |
| 750 | 0.881 | 0.450 | 0.401 | 0.014 | −0.003 | −0.001 | 0.081 | 0.496 | 0.577 | 22.8% |
| 900 | 0.844 | 0.448 | 0.404 | 0.013 | −0.002 | −0.001 | 0.068 | 0.498 | 0.566 | 27.3% |

At 300 K the principal values are 0.387, 0.469 and 1.10, and the terms between branches give 72% of the mean. From 300 to 600 K the mean goes as T to the power −0.13, where particles with a classical heat capacity would give −1. The value at 50 K hangs on few modes, and is the least sure.

With the heat capacity C, the mean conductivity gives the diffusivity κ/C, which sets how fast a change of temperature spreads, and the effusivity √(κC), which sets how much heat a surface takes up.

| T (K) | κ (W/(m K)) | C (MJ/(m³ K)) | Diffusivity (mm²/s) | Effusivity (W √s/(m² K)) |
| --- | --- | --- | --- | --- |
| 100 | 0.748 | 1.32 | 0.568 | 990 |
| 300 | 0.650 | 2.02 | 0.323 | 1140 |
| 600 | 0.593 | 2.18 | 0.273 | 1140 |

#### Which phonons carry it

| Frequency (THz) | Particle conductivity at 300 K (mW/(m K)) |
| --- | --- |
| 0.00 to 0.85 | 61.2 |
| 0.85 to 1.70 | 31.4 |
| 1.70 to 2.55 | 10.1 |
| 2.55 to 3.40 | 7.8 |
| 3.40 to 4.25 | 4.2 |
| 4.25 to 5.10 | 4.5 |
| 5.10 to 5.95 | 2.6 |
| 5.95 to 6.80 | 11.7 |
| 6.80 to 7.66 | 6.5 |
| 7.66 to 8.51 | 0.4 |
| 8.51 to 9.36 | 3.2 |
| 9.36 to 10.21 | 3.9 |
| 10.21 to 11.06 | 8.1 |
| 11.06 to 11.91 | 4.0 |
| 11.91 to 12.76 | 2.9 |
| 12.76 to 13.61 | 0.4 |
| 13.61 to 14.46 | 0.3 |
| 14.46 to 15.31 | 4.5 |
| 15.31 to 16.16 | 8.6 |
| 16.16 to 17.01 | 7.3 |

| Mean free path up to (nm) | Share of the particle conductivity |
| --- | --- |
| 0.060 | 0.3% |
| 0.12 | 1.9% |
| 0.24 | 10.0% |
| 0.48 | 32.2% |
| 0.96 | 51.4% |
| 1.9 | 67.3% |
| 3.9 | 75.9% |
| 7.7 | 87.9% |
| 15 | 92.3% |

Walls a distance L apart add a rate of about v/L to each mode. This is the mean conductivity with them, taking the terms between branches as unchanged, beside that of an isotopically pure crystal.

| T (K) | Large crystal | L = 10 nm | L = 30 nm | L = 100 nm | L = 1,000 nm | No isotopes |
| --- | --- | --- | --- | --- | --- | --- |
| 100 | 0.748 | 0.580 | 0.648 | 0.703 | 0.742 | 0.749 |
| 300 | 0.650 | 0.618 | 0.635 | 0.645 | 0.650 | 0.651 |
| 600 | 0.593 | 0.583 | 0.589 | 0.592 | 0.593 | 0.593 |

#### Convergence

At 300 K, as means over directions in W/(m K):

| Run | Wave vectors | Range of the constants (Å) | As particles | Between branches | Total |
| --- | --- | --- | --- | --- | --- |
| Main | 60 | 5.99 | 0.184 | 0.467 | 0.650 |
| Coarser mesh | 24 | 5.99 | 0.139 | 0.486 | 0.624 |
| Coarser mesh and shorter range | 24 | 4.91 | 0.143 | 0.486 | 0.629 |

The runs' differences give an error bar on the mean at 300 K. Where the finer mesh gives more, what a mesh misses is taken to go as its spacing.

| Source | Arithmetic | Change (W/(m K)) |
| --- | --- | --- |
| Mesh, carried on to an endless one | (0.650 − 0.624)/(∛(60/24) − 1) | 0.073 |
| Range of the constants | 0.629 − 0.624 | 0.005 |

The root of the sum of their squares is 0.073 W/(m K).

A finite mesh misses the longest sound waves, and relaxation times treat collisions that keep the crystal momentum as if they resisted the flow. Both tend to make the value too low, and leaving out four-phonon scattering and defects makes it too high.

### The polymorph's values

| T (K) | Mean over directions (W/(m K)) | Share from coherence between branches | Spread among orderings |
| --- | --- | --- | --- |
| 100 | 0.718 | 45% | 0.054 |
| 200 | 0.668 | 64% | 0.023 |
| 300 | 0.641 | 72% | 0.015 |
| 600 | 0.589 | 83% | 0.0067 |
| 900 | 0.563 | 88% | 0.0035 |

At 300 K the mean is 0.64 ± 0.06 W/(m K). That bar is the mean's alone, and covers the mesh and the range of the third-order constants, but those constants weren't tested against DFT for ordering F2-1, ordering F2-8, ordering F2-58 or ordering F2-23. It doesn't cover the harmonic supercell's size, four-phonon scattering, the shift of frequencies with temperature or defects, which may matter more.

At 300 K ordering F2-1 conducts 1.08, 0.450 and 0.363 W/(m K) along its conventional axes a, b and c. Half of its particle part comes from mean free paths under 0.63 nm, and grains of 30 nm would bring the average over the orderings down to 0.627 W/(m K).

The error bar is the weighted mean of the orderings' own, which are 0.073 for ordering F2-1, 0.048 for ordering F2-8, 0.039 for ordering F2-58 and 0.073 for ordering F2-23. In ordering F2-1 the modes' widths at 300 K average 10% of their frequencies, counting none as over 100%, and modes wider than their frequency hold 0.1% of the heat capacity. The theory takes the widths to be small, so the value is far rougher than its bar. In ordering F2-8 the modes' widths at 300 K average 9% of their frequencies, counting none as over 100%, and modes wider than their frequency hold 0.0% of the heat capacity. The theory takes the widths to be small, so the value is far rougher than its bar. In ordering F2-58 the modes' widths at 300 K average 9% of their frequencies, counting none as over 100%, and modes wider than their frequency hold 0.0% of the heat capacity. The theory takes the widths to be small, so the value is far rougher than its bar. In ordering F2-23 the modes' widths at 300 K average 9% of their frequencies, counting none as over 100%, and modes wider than their frequency hold 0.0% of the heat capacity. The theory takes the widths to be small, so the value is far rougher than its bar. With the force constants interpolated between the supercell's own wave vectors, ordering F2-1 has imaginary modes down to 0.18i THz, which are left out of any sum that meets them. At q = (0, 1/4, −1/4) in the conventional cell's reciprocal axes, interpolation gives 0.15i THz, and a supercell that holds that wave vector gives 0.35 THz. So that mode is an artefact of the interpolation. With the force constants interpolated between the supercell's own wave vectors, ordering F2-8 has imaginary modes down to 0.20i THz, which are left out of any sum that meets them. At q = (−1/19, −2/19, 2/19) in the conventional cell's reciprocal axes, interpolation gives 0.20i THz, and a supercell that holds that wave vector gives 0.19 THz. So that mode is an artefact of the interpolation. With the force constants interpolated between the supercell's own wave vectors, ordering F2-58 has imaginary modes down to 0.17i THz, which are left out of any sum that meets them. At q = (−1/19, −2/19, 2/19) in the conventional cell's reciprocal axes, interpolation gives 0.17i THz, and a supercell that holds that wave vector gives 0.19 THz. So that mode is an artefact of the interpolation. With the force constants interpolated between the supercell's own wave vectors, ordering F2-23 has imaginary modes down to 0.22i THz, which are left out of any sum that meets them. At q = (0, 1/4, −1/4) in the conventional cell's reciprocal axes, interpolation gives 0.18i THz, and a supercell that holds that wave vector gives 0.42 THz. So that mode is an artefact of the interpolation. In ordering F2-1 45% of the rms force at 300 K isn't harmonic, so its values at that temperature and above are rough. In ordering F2-8 55% of the rms force at 600 K isn't harmonic, so its values at that temperature and above are rough. For K in ordering F2-8 48% of the rms force isn't harmonic at 300 K, so that element's motion is rough from there. In ordering F2-58 57% of the rms force at 600 K isn't harmonic, so its values at that temperature and above are rough. For K in ordering F2-58 46% of the rms force isn't harmonic at 300 K, so that element's motion is rough from there. In ordering F2-23 42% of the rms force at 300 K isn't harmonic, so its values at that temperature and above are rough. No separate long-range electric term is added to the phonons, so the splitting of longitudinal from transverse optical modes is missing at Γ and rough near it. The values are for a perfect crystal, and assume that the phase survives at each temperature.

The terms between branches here have Lorentzian lines, which overstate the pairs of modes that lie far apart in frequency. A rough test took the modes as damped oscillators instead, with 16 wave vectors, a small supercell and the widths found before. At 300 K it lowers the mean conductivity of ordering F2-1 by 7%, or 11% in the worst direction; and the mean conductivity of ordering F2-8 by 5%, or 8% in the worst direction; and the mean conductivity of ordering F2-58 by 6%, or 8% in the worst direction; and the mean conductivity of ordering F2-23 by 5%, or 8% in the worst direction. So the values with Lorentzians are probably too high by about that much, which their bars don't cover.

Further known sources of error: the Lorentzian lines, which overstate the terms between branches.

## Inelastic neutron scattering of polymorph F2

The phonons here are calculated in the learned interatomic potential that was used for the structure search.

A neutron that creates a phonon loses that phonon's energy, so the scattering at each momentum transfer Q maps the spectrum. For one mode of angular frequency ω and eigenvector e, the strength is |Σ b·exp(−Q·U·Q/2)·(Q·e)/√m|²·(n + 1)·ħ/(2ω). Σ runs over the primitive cell's N atoms, b is the natural element's coherent scattering length in pymatgen's table, U the atom's mean square displacement, m its mass and n the mode's occupation. The dynamical matrix is taken at Q with the atoms' positions in its phases, so e already holds the phase factor through which the atoms interfere. S(Q, E) is the sum of the strengths in an energy bin, averaged over the directions of Q, and divided by N and by the bin's width. Modes under 0.1 THz are left out.

Polymorph F2 is an ensemble of orderings. This covers ordering F2-1 (P1, 60 atoms), ordering F2-8 (P1, 60 atoms), ordering F2-58 (P1, 60 atoms) and ordering F2-23 (P1, 60 atoms), which stand for 43%, 36%, 13% and 8% of its weight at 300 K, each for itself and for any uncalculated orderings that are assigned to it.

### Ordering F2-1

The phonons are the learned potential's, from a supercell of 2100 atoms. In each of 40 shells of Q, 0.25 1/Å thick, 100 vectors were drawn at random. The table gives S(Q, E) in thousandths of fm² per meV and atom, averaged over ranges of Q in 1/Å. Empty rows are skipped. Below the optical modes the scattering comes from few of the vectors, and is the least sure. Warming fills the low modes, but its thermal factor also weakens every one-phonon line, so the warm spectrum can lie under the cold one at high energies.

| Energy (meV) | 20 K, Q 0 to 2 | 20 K, Q 2 to 4 | 20 K, Q 4 to 6 | 20 K, Q 6 to 8 | 20 K, Q 8 to 10 | 300 K, Q 2 to 10 |
| --- | --- | --- | --- | --- | --- | --- |
| 0.0 to 1.8 | 2.5 | 35.8 | 79.6 | 150.7 | 199.2 | 298.5 |
| 1.8 to 3.6 | 7.6 | 94.8 | 207.7 | 375.2 | 464.6 | 530.8 |
| 3.6 to 5.5 | 7.8 | 83.9 | 202.7 | 337.0 | 452.1 | 426.8 |
| 5.5 to 7.3 | 6.3 | 60.6 | 151.0 | 267.1 | 351.7 | 313.8 |
| 7.3 to 9.1 | 3.4 | 40.5 | 95.4 | 173.0 | 235.3 | 171.5 |
| 9.1 to 10.9 | 6.1 | 67.0 | 157.6 | 275.1 | 362.4 | 202.2 |
| 10.9 to 12.8 | 4.5 | 49.1 | 115.5 | 209.4 | 268.2 | 143.1 |
| 12.8 to 14.6 | 3.7 | 37.1 | 88.6 | 155.3 | 199.6 | 99.7 |
| 14.6 to 16.4 | 5.2 | 42.1 | 101.3 | 178.8 | 236.6 | 102.7 |
| 16.4 to 18.2 | 4.1 | 31.6 | 76.6 | 128.5 | 174.9 | 74.8 |
| 18.2 to 20.1 | 2.3 | 16.0 | 40.5 | 66.3 | 92.7 | 37.8 |
| 20.1 to 21.9 | 4.5 | 29.3 | 71.2 | 118.1 | 159.6 | 55.5 |
| 21.9 to 23.7 | 3.3 | 25.6 | 62.8 | 103.1 | 134.6 | 49.5 |
| 23.7 to 25.5 | 2.8 | 18.4 | 42.8 | 68.7 | 86.2 | 23.8 |
| 25.5 to 27.4 | 3.5 | 20.1 | 46.4 | 75.5 | 98.9 | 27.8 |
| 27.4 to 29.2 | 2.3 | 13.2 | 33.3 | 50.7 | 70.8 | 22.7 |
| 29.2 to 31.0 | 3.4 | 18.0 | 44.8 | 76.4 | 99.9 | 31.5 |
| 31.0 to 32.8 | 2.3 | 9.9 | 23.6 | 44.6 | 63.5 | 17.7 |
| 34.7 to 36.5 | 1.4 | 7.7 | 19.1 | 33.8 | 43.7 | 13.5 |
| 36.5 to 38.3 | 2.7 | 11.7 | 28.6 | 52.7 | 70.4 | 19.9 |
| 38.3 to 40.1 | 0.2 | 0.9 | 2.6 | 3.7 | 6.2 | 0.9 |
| 40.1 to 42.0 | 0.2 | 0.9 | 2.3 | 3.9 | 3.7 | 0.8 |
| 42.0 to 43.8 | 1.1 | 4.1 | 9.4 | 17.9 | 26.1 | 6.7 |
| 43.8 to 45.6 | 0.7 | 2.8 | 9.0 | 13.1 | 19.0 | 5.0 |
| 45.6 to 47.4 | 0.5 | 4.0 | 9.7 | 15.5 | 22.2 | 5.2 |
| 47.4 to 49.3 | 0.5 | 3.9 | 9.6 | 15.3 | 20.4 | 6.0 |
| 49.3 to 51.1 | 0.3 | 3.7 | 8.0 | 12.1 | 18.9 | 5.3 |
| 51.1 to 52.9 | 0.1 | 1.1 | 3.1 | 4.5 | 7.4 | 1.9 |
| 52.9 to 54.7 | 0.0 | 0.0 | 0.3 | 0.2 | 0.2 | 0.1 |
| 58.4 to 60.2 | 0.7 | 3.8 | 10.4 | 15.7 | 24.4 | 5.6 |
| 60.2 to 62.0 | 1.5 | 9.1 | 25.5 | 41.5 | 62.2 | 14.6 |
| 62.0 to 63.9 | 1.3 | 7.5 | 19.4 | 30.7 | 46.0 | 9.8 |
| 63.9 to 65.7 | 0.9 | 3.7 | 10.3 | 16.9 | 26.6 | 6.8 |
| 65.7 to 67.5 | 0.7 | 3.0 | 8.0 | 12.7 | 21.8 | 5.1 |
| 67.5 to 69.3 | 0.7 | 2.7 | 6.4 | 11.2 | 17.0 | 4.0 |
| 69.3 to 71.2 | 0.2 | 1.0 | 2.0 | 3.6 | 5.8 | 1.2 |

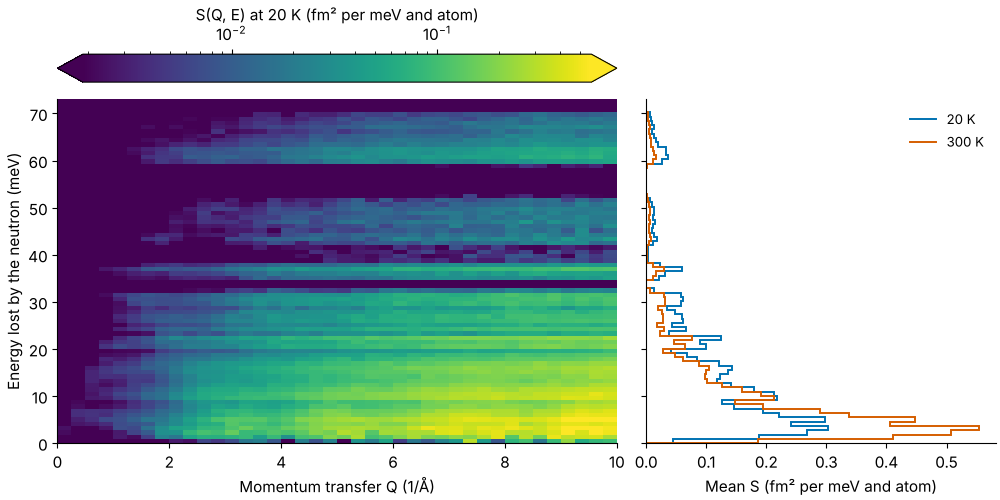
The coherent one-phonon scattering by a powder of ordering F2-1 at 20 K (left, on a logarithmic scale), and its mean over Q from 2 to 10 1/Å at two temperatures (right). The speckle comes from sampling 100 vectors in each shell of Q.

These are the peaks of the mean spectrum at 20 K. A peak is a bin, 0.91 meV wide, that stands over three combined standard errors above the dip between it and any higher one. The search starts after the first bin that lies wholly above 0.1 THz, and at most the ten highest are listed.

| Energy (meV) | THz | S (fm² per meV and atom) | Standard error of S over ten batches of directions |
| --- | --- | --- | --- |
| 3.2 | 0.77 | 0.3028 | ±0.0054 |
| 5.0 | 1.21 | 0.2971 | ±0.0030 |
| 9.6 | 2.32 | 0.2183 | ±0.0030 |
| 16.0 | 3.86 | 0.1433 | ±0.0017 |
| 20.5 | 4.96 | 0.0994 | ±0.0016 |
| 22.4 | 5.41 | 0.1247 | ±0.0017 |
| 24.2 | 5.85 | 0.0656 | ±0.0009 |
| 26.0 | 6.29 | 0.0613 | ±0.0009 |
| 30.6 | 7.39 | 0.0612 | ±0.0011 |
| 37.0 | 8.94 | 0.0590 | ±0.0014 |

### Ordering F2-8

The phonons are the learned potential's, from a supercell of 2220 atoms. In each of 40 shells of Q, 0.25 1/Å thick, 100 vectors were drawn at random. The table gives S(Q, E) in thousandths of fm² per meV and atom, averaged over ranges of Q in 1/Å. Empty rows are skipped. Below the optical modes the scattering comes from few of the vectors, and is the least sure. Warming fills the low modes, but its thermal factor also weakens every one-phonon line, so the warm spectrum can lie under the cold one at high energies.

| Energy (meV) | 20 K, Q 0 to 2 | 20 K, Q 2 to 4 | 20 K, Q 4 to 6 | 20 K, Q 6 to 8 | 20 K, Q 8 to 10 | 300 K, Q 2 to 10 |
| --- | --- | --- | --- | --- | --- | --- |
| 0.0 to 1.8 | 2.6 | 20.2 | 27.2 | 66.7 | 72.3 | 187.7 |
| 1.8 to 3.6 | 6.4 | 87.1 | 192.4 | 352.3 | 447.6 | 528.7 |
| 3.6 to 5.5 | 8.5 | 90.4 | 211.4 | 369.9 | 474.2 | 464.4 |
| 5.5 to 7.3 | 6.1 | 61.8 | 150.6 | 273.8 | 376.5 | 326.5 |
| 7.3 to 9.1 | 3.2 | 40.1 | 101.2 | 180.0 | 242.3 | 178.1 |
| 9.1 to 10.9 | 6.0 | 65.0 | 157.9 | 279.1 | 357.5 | 208.0 |
| 10.9 to 12.8 | 4.7 | 50.8 | 124.6 | 212.3 | 280.0 | 152.4 |
| 12.8 to 14.6 | 3.8 | 36.9 | 92.6 | 159.1 | 212.4 | 103.4 |
| 14.6 to 16.4 | 4.9 | 40.8 | 99.8 | 167.7 | 228.2 | 99.4 |
| 16.4 to 18.2 | 4.0 | 31.8 | 76.5 | 128.4 | 180.9 | 76.3 |
| 18.2 to 20.1 | 2.5 | 19.0 | 44.8 | 76.3 | 110.6 | 43.9 |
| 20.1 to 21.9 | 4.5 | 29.7 | 71.5 | 115.7 | 163.3 | 56.5 |
| 21.9 to 23.7 | 3.4 | 25.2 | 60.6 | 101.8 | 134.8 | 48.2 |
| 23.7 to 25.5 | 2.7 | 17.2 | 41.9 | 67.0 | 90.4 | 24.3 |
| 25.5 to 27.3 | 3.5 | 19.8 | 45.1 | 73.9 | 96.7 | 27.8 |
| 27.3 to 29.2 | 2.4 | 13.7 | 33.6 | 56.5 | 75.2 | 23.6 |
| 29.2 to 31.0 | 3.6 | 17.7 | 44.6 | 75.8 | 100.0 | 31.3 |
| 31.0 to 32.8 | 2.3 | 10.7 | 25.2 | 48.3 | 63.7 | 18.7 |
| 34.6 to 36.5 | 1.7 | 8.2 | 20.2 | 35.3 | 49.5 | 14.6 |
| 36.5 to 38.3 | 2.4 | 11.5 | 27.9 | 52.1 | 67.3 | 19.5 |
| 38.3 to 40.1 | 0.1 | 1.0 | 2.9 | 3.8 | 6.5 | 1.1 |
| 40.1 to 41.9 | 0.2 | 1.0 | 2.5 | 4.8 | 4.6 | 1.0 |
| 41.9 to 43.8 | 1.1 | 4.1 | 9.6 | 19.4 | 24.9 | 7.1 |
| 43.8 to 45.6 | 0.8 | 3.3 | 9.0 | 13.9 | 22.2 | 5.7 |
| 45.6 to 47.4 | 0.5 | 3.4 | 9.2 | 14.1 | 19.6 | 4.7 |
| 47.4 to 49.2 | 0.4 | 2.6 | 7.4 | 11.7 | 18.2 | 4.6 |
| 49.2 to 51.0 | 0.4 | 4.4 | 10.7 | 15.1 | 22.9 | 6.7 |
| 51.0 to 52.9 | 0.1 | 1.3 | 3.3 | 5.3 | 7.4 | 2.0 |
| 52.9 to 54.7 | 0.0 | 0.0 | 0.2 | 0.4 | 0.6 | 0.1 |
| 58.3 to 60.2 | 0.5 | 3.2 | 9.7 | 15.4 | 21.7 | 5.1 |
| 60.2 to 62.0 | 1.5 | 10.0 | 26.1 | 44.4 | 64.6 | 15.8 |
| 62.0 to 63.8 | 1.4 | 7.4 | 19.5 | 32.3 | 49.1 | 10.4 |
| 63.8 to 65.6 | 1.0 | 3.7 | 10.3 | 16.2 | 25.2 | 6.5 |
| 65.6 to 67.4 | 0.7 | 3.0 | 7.5 | 12.8 | 20.4 | 5.0 |
| 67.4 to 69.3 | 0.6 | 2.5 | 7.2 | 10.8 | 16.6 | 4.0 |
| 69.3 to 71.1 | 0.2 | 1.2 | 2.0 | 3.7 | 5.7 | 1.3 |

These are the peaks of the mean spectrum at 20 K. A peak is a bin, 0.91 meV wide, that stands over three combined standard errors above the dip between it and any higher one. The search starts after the first bin that lies wholly above 0.1 THz, and at most the ten highest are listed.

| Energy (meV) | THz | S (fm² per meV and atom) | Standard error of S over ten batches of directions |
| --- | --- | --- | --- |
| 3.2 | 0.77 | 0.3480 | ±0.0060 |
| 5.0 | 1.21 | 0.3058 | ±0.0052 |
| 10.5 | 2.53 | 0.2164 | ±0.0030 |
| 16.0 | 3.86 | 0.1347 | ±0.0016 |
| 20.5 | 4.96 | 0.1020 | ±0.0009 |
| 22.3 | 5.40 | 0.1240 | ±0.0020 |
| 24.2 | 5.84 | 0.0643 | ±0.0010 |
| 26.0 | 6.28 | 0.0606 | ±0.0012 |
| 30.5 | 7.38 | 0.0609 | ±0.0010 |
| 36.9 | 8.93 | 0.0527 | ±0.0008 |

### Ordering F2-58

The phonons are the learned potential's, from a supercell of 2220 atoms. In each of 40 shells of Q, 0.25 1/Å thick, 100 vectors were drawn at random. The table gives S(Q, E) in thousandths of fm² per meV and atom, averaged over ranges of Q in 1/Å. Empty rows are skipped. Below the optical modes the scattering comes from few of the vectors, and is the least sure. Warming fills the low modes, but its thermal factor also weakens every one-phonon line, so the warm spectrum can lie under the cold one at high energies.

| Energy (meV) | 20 K, Q 0 to 2 | 20 K, Q 2 to 4 | 20 K, Q 4 to 6 | 20 K, Q 6 to 8 | 20 K, Q 8 to 10 | 300 K, Q 2 to 10 |
| --- | --- | --- | --- | --- | --- | --- |
| 0.0 to 1.8 | 2.6 | 21.7 | 32.1 | 87.2 | 79.6 | 223.7 |
| 1.8 to 3.6 | 6.3 | 87.4 | 190.0 | 351.6 | 442.0 | 526.5 |
| 3.6 to 5.5 | 9.1 | 96.2 | 227.8 | 395.0 | 505.2 | 495.4 |
| 5.5 to 7.3 | 5.8 | 61.8 | 151.0 | 271.3 | 371.2 | 320.3 |
| 7.3 to 9.1 | 3.5 | 43.0 | 108.1 | 191.6 | 257.3 | 181.5 |
| 9.1 to 10.9 | 5.7 | 61.3 | 150.4 | 264.5 | 339.0 | 196.0 |
| 10.9 to 12.8 | 4.5 | 48.8 | 118.5 | 202.4 | 274.7 | 146.1 |
| 12.8 to 14.6 | 4.0 | 39.5 | 97.6 | 168.7 | 217.1 | 106.4 |
| 14.6 to 16.4 | 4.6 | 38.5 | 93.7 | 157.7 | 217.9 | 92.1 |
| 16.4 to 18.2 | 4.4 | 32.7 | 80.1 | 132.4 | 186.1 | 78.7 |
| 18.2 to 20.1 | 2.6 | 19.3 | 46.7 | 79.3 | 113.9 | 44.2 |
| 20.1 to 21.9 | 4.5 | 30.1 | 70.4 | 116.1 | 160.2 | 54.6 |
| 21.9 to 23.7 | 3.4 | 25.0 | 60.7 | 99.7 | 133.9 | 46.3 |
| 23.7 to 25.5 | 2.6 | 16.3 | 39.4 | 63.7 | 86.4 | 22.9 |
| 25.5 to 27.4 | 3.4 | 19.3 | 43.7 | 71.9 | 93.7 | 26.2 |
| 27.4 to 29.2 | 2.4 | 14.0 | 34.1 | 57.1 | 75.9 | 23.9 |
| 29.2 to 31.0 | 3.5 | 17.6 | 44.0 | 75.2 | 97.6 | 30.5 |
| 31.0 to 32.8 | 2.4 | 10.9 | 26.2 | 49.4 | 66.9 | 19.0 |
| 34.6 to 36.5 | 1.7 | 8.5 | 20.8 | 36.5 | 51.7 | 15.2 |
| 36.5 to 38.3 | 2.3 | 11.0 | 27.1 | 49.9 | 64.4 | 18.0 |
| 38.3 to 40.1 | 0.2 | 1.1 | 3.2 | 4.5 | 6.9 | 1.3 |
| 40.1 to 41.9 | 0.2 | 1.0 | 2.5 | 4.5 | 4.4 | 1.0 |
| 41.9 to 43.8 | 0.9 | 3.6 | 8.6 | 16.9 | 21.6 | 6.2 |
| 43.8 to 45.6 | 0.8 | 3.6 | 9.3 | 15.6 | 24.3 | 6.0 |
| 45.6 to 47.4 | 0.6 | 3.4 | 9.0 | 13.9 | 18.9 | 4.5 |
| 47.4 to 49.2 | 0.4 | 2.7 | 7.6 | 12.3 | 18.6 | 4.7 |
| 49.2 to 51.1 | 0.4 | 4.4 | 10.7 | 15.2 | 23.4 | 6.6 |
| 51.1 to 52.9 | 0.1 | 1.3 | 3.6 | 5.7 | 7.1 | 2.0 |
| 52.9 to 54.7 | 0.0 | 0.1 | 0.2 | 0.3 | 0.9 | 0.1 |
| 58.3 to 60.2 | 0.4 | 2.8 | 8.6 | 14.0 | 19.8 | 4.9 |
| 60.2 to 62.0 | 1.5 | 10.1 | 26.8 | 44.7 | 66.2 | 15.8 |
| 62.0 to 63.8 | 1.5 | 7.8 | 20.2 | 33.7 | 51.0 | 10.7 |
| 63.8 to 65.6 | 1.0 | 3.7 | 10.4 | 16.5 | 24.7 | 6.4 |
| 65.6 to 67.5 | 0.7 | 3.0 | 7.9 | 12.8 | 20.5 | 5.0 |
| 67.5 to 69.3 | 0.6 | 2.4 | 6.7 | 10.7 | 16.4 | 3.8 |
| 69.3 to 71.1 | 0.2 | 1.1 | 1.7 | 3.1 | 4.6 | 1.0 |

These are the peaks of the mean spectrum at 20 K. A peak is a bin, 0.91 meV wide, that stands over three combined standard errors above the dip between it and any higher one. The search starts after the first bin that lies wholly above 0.1 THz, and at most the ten highest are listed.

| Energy (meV) | THz | S (fm² per meV and atom) | Standard error of S over ten batches of directions |
| --- | --- | --- | --- |
| 3.2 | 0.77 | 0.3491 | ±0.0052 |
| 5.0 | 1.21 | 0.3352 | ±0.0050 |
| 10.5 | 2.54 | 0.2119 | ±0.0024 |
| 16.0 | 3.86 | 0.1293 | ±0.0016 |
| 20.5 | 4.96 | 0.1011 | ±0.0012 |
| 22.3 | 5.40 | 0.1170 | ±0.0020 |
| 24.2 | 5.84 | 0.0562 | ±0.0010 |
| 26.0 | 6.28 | 0.0593 | ±0.0009 |
| 30.5 | 7.38 | 0.0626 | ±0.0011 |
| 36.9 | 8.93 | 0.0450 | ±0.0005 |

### Ordering F2-23

The phonons are the learned potential's, from a supercell of 2100 atoms. In each of 40 shells of Q, 0.25 1/Å thick, 100 vectors were drawn at random. The table gives S(Q, E) in thousandths of fm² per meV and atom, averaged over ranges of Q in 1/Å. Empty rows are skipped. Below the optical modes the scattering comes from few of the vectors, and is the least sure. Warming fills the low modes, but its thermal factor also weakens every one-phonon line, so the warm spectrum can lie under the cold one at high energies.

| Energy (meV) | 20 K, Q 0 to 2 | 20 K, Q 2 to 4 | 20 K, Q 4 to 6 | 20 K, Q 6 to 8 | 20 K, Q 8 to 10 | 300 K, Q 2 to 10 |
| --- | --- | --- | --- | --- | --- | --- |
| 0.0 to 1.8 | 1.1 | 19.5 | 32.0 | 84.4 | 157.2 | 270.2 |
| 1.8 to 3.7 | 7.4 | 93.9 | 211.2 | 401.1 | 508.2 | 579.6 |
| 3.7 to 5.5 | 8.3 | 89.8 | 225.1 | 367.7 | 489.1 | 472.3 |
| 5.5 to 7.3 | 6.3 | 62.7 | 151.6 | 269.3 | 358.3 | 317.7 |
| 7.3 to 9.1 | 3.4 | 41.3 | 100.2 | 176.4 | 236.6 | 171.5 |
| 9.1 to 11.0 | 6.1 | 67.7 | 159.1 | 283.0 | 368.8 | 205.7 |
| 11.0 to 12.8 | 4.3 | 45.9 | 108.6 | 199.4 | 253.8 | 136.6 |
| 12.8 to 14.6 | 4.0 | 38.7 | 95.7 | 164.7 | 214.3 | 105.1 |
| 14.6 to 16.4 | 5.0 | 39.5 | 94.8 | 167.6 | 222.1 | 94.8 |
| 16.4 to 18.3 | 4.2 | 32.0 | 76.5 | 130.0 | 179.0 | 75.2 |
| 18.3 to 20.1 | 2.5 | 18.5 | 46.3 | 76.8 | 107.2 | 43.0 |
| 20.1 to 21.9 | 4.7 | 30.4 | 75.2 | 125.4 | 164.7 | 58.1 |
| 21.9 to 23.7 | 3.2 | 24.1 | 58.5 | 96.6 | 127.9 | 45.4 |
| 23.7 to 25.6 | 2.5 | 17.5 | 41.4 | 65.5 | 84.0 | 23.4 |
| 25.6 to 27.4 | 3.5 | 19.7 | 45.7 | 75.5 | 99.8 | 27.3 |
| 27.4 to 29.2 | 2.2 | 13.5 | 33.8 | 52.6 | 73.3 | 23.0 |
| 29.2 to 31.0 | 3.3 | 18.2 | 45.0 | 76.1 | 99.8 | 31.2 |
| 31.0 to 32.9 | 2.4 | 9.9 | 23.5 | 44.8 | 65.5 | 17.7 |
| 34.7 to 36.5 | 1.6 | 8.5 | 20.8 | 37.3 | 48.4 | 14.7 |
| 36.5 to 38.3 | 2.5 | 11.0 | 27.0 | 49.8 | 65.0 | 18.4 |
| 38.3 to 40.2 | 0.2 | 1.0 | 2.7 | 4.0 | 6.4 | 1.0 |
| 40.2 to 42.0 | 0.2 | 0.9 | 2.2 | 3.8 | 4.2 | 0.8 |
| 42.0 to 43.8 | 1.1 | 4.0 | 9.6 | 18.0 | 25.7 | 6.7 |
| 43.8 to 45.6 | 0.7 | 2.9 | 8.9 | 13.4 | 20.1 | 5.1 |
| 45.6 to 47.5 | 0.5 | 4.1 | 9.7 | 15.6 | 22.8 | 5.2 |
| 47.5 to 49.3 | 0.4 | 3.2 | 8.5 | 12.1 | 16.9 | 4.9 |
| 49.3 to 51.1 | 0.4 | 3.9 | 8.8 | 14.1 | 20.5 | 5.8 |
| 51.1 to 52.9 | 0.1 | 1.3 | 3.4 | 5.3 | 8.4 | 2.1 |
| 52.9 to 54.8 | 0.0 | 0.1 | 0.3 | 0.2 | 0.3 | 0.1 |
| 54.8 to 56.6 | 0.0 | 0.0 | 0.0 | 0.0 | 0.0 | 0.0 |
| 58.4 to 60.2 | 0.7 | 4.0 | 11.4 | 16.9 | 26.9 | 6.3 |
| 60.2 to 62.1 | 1.4 | 8.8 | 24.6 | 40.3 | 59.3 | 14.1 |
| 62.1 to 63.9 | 1.4 | 7.8 | 20.4 | 32.4 | 49.8 | 10.7 |
| 63.9 to 65.7 | 0.8 | 3.5 | 9.8 | 15.7 | 25.6 | 6.3 |
| 65.7 to 67.5 | 0.7 | 3.0 | 7.6 | 12.6 | 20.4 | 4.9 |
| 67.5 to 69.4 | 0.7 | 2.6 | 6.5 | 11.6 | 17.5 | 4.0 |
| 69.4 to 71.2 | 0.2 | 0.9 | 1.9 | 3.2 | 5.3 | 1.1 |

These are the peaks of the mean spectrum at 20 K. A peak is a bin, 0.91 meV wide, that stands over three combined standard errors above the dip between it and any higher one. The search starts after the first bin that lies wholly above 0.1 THz, and at most the ten highest are listed.

| Energy (meV) | THz | S (fm² per meV and atom) | Standard error of S over ten batches of directions |
| --- | --- | --- | --- |
| 3.2 | 0.77 | 0.3341 | ±0.0063 |
| 5.0 | 1.21 | 0.3212 | ±0.0034 |
| 10.5 | 2.54 | 0.2245 | ±0.0018 |
| 13.2 | 3.20 | 0.1395 | ±0.0014 |
| 15.1 | 3.64 | 0.1407 | ±0.0013 |
| 22.4 | 5.41 | 0.1093 | ±0.0016 |
| 24.2 | 5.85 | 0.0561 | ±0.0006 |
| 26.0 | 6.29 | 0.0623 | ±0.0009 |
| 30.6 | 7.39 | 0.0686 | ±0.0012 |
| 37.0 | 8.94 | 0.0524 | ±0.0008 |

### Limits

As a test, six supercells were drawn from the harmonic phonons' own distribution of displacements, with zero-point motion. This is the rms force that the harmonic constants miss in them, as a share of the whole, at the first of 100, 300 and 600 K where it passes 40%. The test's supercell is smaller than the phonons', and has harmonic constants of its own. A large share need not shift an element's mean frequency much.

| T (K) | All atoms of ordering F2-1 | F | K | Rb | Ag | Sn |
| --- | --- | --- | --- | --- | --- | --- |
| 300 | 45% | 48% | 40% | 41% | 39% | 43% |

| T (K) | All atoms of ordering F2-8 | F | K | Rb | Ag | Sn |
| --- | --- | --- | --- | --- | --- | --- |
| 300 | 38% | 39% | 48% | 42% | 42% | 36% |
| 600 | 55% | 56% | 59% | 65% | 52% | 51% |

| T (K) | All atoms of ordering F2-58 | Sn | Rb | F | Ag | K |
| --- | --- | --- | --- | --- | --- | --- |
| 300 | 38% | 36% | 40% | 39% | 39% | 46% |
| 600 | 57% | 53% | 57% | 59% | 51% | 72% |

| T (K) | All atoms of ordering F2-23 | Sn | K | F | Ag | Rb |
| --- | --- | --- | --- | --- | --- | --- |
| 300 | 42% | 41% | 42% | 44% | 37% | 43% |

The bars cover the sampling alone. Incoherent scattering, absorption, scattering by several phonons and the modes' widths are left out, as is which Q and E an instrument can reach. With the force constants interpolated between the supercell's own wave vectors, ordering F2-1 has imaginary modes down to 0.18i THz, which are left out of any sum that meets them. At q = (0, 1/4, −1/4) in the conventional cell's reciprocal axes, interpolation gives 0.15i THz, and a supercell that holds that wave vector gives 0.35 THz. So that mode is an artefact of the interpolation. With the force constants interpolated between the supercell's own wave vectors, ordering F2-8 has imaginary modes down to 0.20i THz, which are left out of any sum that meets them. At q = (−1/19, −2/19, 2/19) in the conventional cell's reciprocal axes, interpolation gives 0.20i THz, and a supercell that holds that wave vector gives 0.19 THz. So that mode is an artefact of the interpolation. With the force constants interpolated between the supercell's own wave vectors, ordering F2-58 has imaginary modes down to 0.17i THz, which are left out of any sum that meets them. At q = (−1/19, −2/19, 2/19) in the conventional cell's reciprocal axes, interpolation gives 0.17i THz, and a supercell that holds that wave vector gives 0.19 THz. So that mode is an artefact of the interpolation. With the force constants interpolated between the supercell's own wave vectors, ordering F2-23 has imaginary modes down to 0.22i THz, which are left out of any sum that meets them. At q = (0, 1/4, −1/4) in the conventional cell's reciprocal axes, interpolation gives 0.18i THz, and a supercell that holds that wave vector gives 0.42 THz. So that mode is an artefact of the interpolation. In ordering F2-1 45% of the rms force at 300 K isn't harmonic, so its values at that temperature and above are rough. In ordering F2-8 55% of the rms force at 600 K isn't harmonic, so its values at that temperature and above are rough. For K in ordering F2-8 48% of the rms force isn't harmonic at 300 K, so that element's motion is rough from there. In ordering F2-58 57% of the rms force at 600 K isn't harmonic, so its values at that temperature and above are rough. For K in ordering F2-58 46% of the rms force isn't harmonic at 300 K, so that element's motion is rough from there. In ordering F2-23 42% of the rms force at 300 K isn't harmonic, so its values at that temperature and above are rough. No separate long-range electric term is added to the phonons, so the splitting of longitudinal from transverse optical modes is missing at Γ and rough near it.

## Powder patterns and thermal motion of polymorph F2

DFT here is VASP in r²SCAN+rVV10.

The phonons here are calculated in the learned interatomic potential that was used for the structure search.

A powder pattern is how a laboratory would recognise the phase. The lines' places follow from the cell by Bragg's law, λ = 2d sin θ, and their strengths from the structure factor F = Σ f·exp(−2π² g·U·g)·exp(2πi g·r), summed over the atoms. Here g is the reciprocal vector of length 1/d, r an atom's place, U its tensor of mean square displacements, and f its scattering strength. For X-rays f starts at the atomic number and falls with sin θ/λ, and for neutrons it's a fixed length, which doesn't grow with the atomic number. Both come from standard tables for neutral, natural atoms. The wavelength is set to λ = 1.5406 Å (copper Kα₁) throughout.

Polymorph F2 is an ensemble of orderings. Patterns were simulated for ordering F2-1 (P1, 60 atoms), ordering F2-8 (P1, 60 atoms), ordering F2-58 (P1, 60 atoms) and ordering F2-23 (P1, 60 atoms), which stand for 43%, 36%, 13% and 8% of its weight at 300 K, each for itself and for any uncalculated orderings that are assigned to it. The drawn pattern is their sum with those weights. Each is a periodic ordering, so disorder within a crystal isn't included.

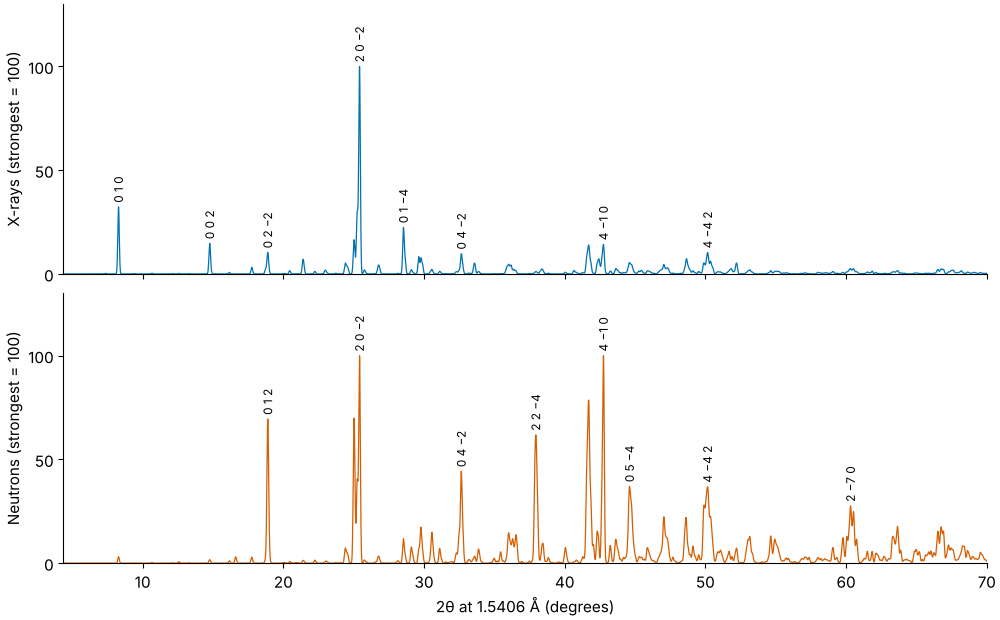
The calculated powder pattern of ordering F2-1, ordering F2-8, ordering F2-58 and ordering F2-23, added by their weights as separate crystallites, for X-rays (top) and neutrons (bottom). Lines are given a full width of 0.12°, and some strong peaks are labelled, in the conventional cell of ordering F2-1, by the reflection that adds the most at their top.

### Ordering F2-1

DFT's static cell, in P1, has a = 8.386, b = 11.224 and c = 12.432 Å, with α = 106.1°, β = 90.0° and γ = 101.2°. The thermal strain comes from the learned potential's phonons in twelve strained cells. To first order it is the elastic compliance times Σ E·γ/V, where E is a mode's energy with its zero-point part, γ its Grüneisen tensor and V the volume. At 300 K that gives 0.76%, 0.93% and 0.63% along a, b and c. The cell then has a = 8.449, b = 11.329 and c = 12.510 Å, with α = 106.2°, β = 90.1° and γ = 101.2°, which is 2.3% larger in volume. The fractional coordinates are left as DFT's.

#### Thermal motion

An atom of mass m has U = Σ E·e·e*/(m·ω²), averaged over the mesh's wave vectors and summed over the branches, where E is a mode's energy with its zero-point part and e the atom's part of its eigenvector. These come from the learned potential's harmonic phonons, on a mesh of 8×6×6. A finite mesh misses a little of the longest waves' motion. At 300 K the distinct sites have the following, in Å², with B = 8π²U for the mean.

| Element and Wyckoff letter | x | y | z | Least U | Middle | Greatest | Mean U | B |
| --- | --- | --- | --- | --- | --- | --- | --- | --- |
| F a | 0.2622 | 0.8436 | 0.5801 | 0.0228 | 0.0465 | 0.1088 | 0.0593 | 4.68 |
| F a | 0.7755 | 0.9871 | 0.9429 | 0.0123 | 0.0222 | 0.0493 | 0.0279 | 2.21 |
| F a | 0.0292 | 0.0662 | 0.8256 | 0.0149 | 0.0212 | 0.0269 | 0.0210 | 1.66 |
| F a | 0.3310 | 0.3156 | 0.3649 | 0.0161 | 0.0234 | 0.0270 | 0.0221 | 1.75 |
| F a | 0.9377 | 0.7066 | 0.5586 | 0.0253 | 0.0440 | 0.2376 | 0.1023 | 8.08 |
| F a | 0.1757 | 0.5288 | 0.9997 | 0.0214 | 0.0468 | 0.1198 | 0.0627 | 4.95 |
| F a | 0.0595 | 0.0600 | 0.5701 | 0.0150 | 0.0214 | 0.0299 | 0.0221 | 1.75 |
| F a | 0.1269 | 0.3983 | 0.2369 | 0.0130 | 0.0244 | 0.0557 | 0.0310 | 2.45 |
| F a | 0.3682 | 0.3058 | 0.1338 | 0.0151 | 0.0217 | 0.0322 | 0.0230 | 1.82 |
| F a | 0.1780 | 0.5649 | 0.4788 | 0.0214 | 0.0628 | 0.1185 | 0.0676 | 5.34 |
| F a | 0.2711 | 0.9715 | 0.8810 | 0.0123 | 0.0243 | 0.0529 | 0.0299 | 2.36 |
| F a | 0.5594 | 0.0627 | 0.8215 | 0.0154 | 0.0203 | 0.0286 | 0.0214 | 1.69 |
| F a | 0.8777 | 0.3164 | 0.3642 | 0.0155 | 0.0245 | 0.0309 | 0.0236 | 1.87 |
| F a | 0.7398 | 0.8413 | 0.7059 | 0.0221 | 0.0461 | 0.1146 | 0.0609 | 4.81 |
| F a | 0.4309 | 0.6782 | 0.6462 | 0.0252 | 0.0452 | 0.2253 | 0.0986 | 7.78 |
| F a | 0.5298 | 0.0678 | 0.5674 | 0.0149 | 0.0218 | 0.0269 | 0.0212 | 1.67 |
| F a | 0.6231 | 0.3833 | 0.2923 | 0.0131 | 0.0232 | 0.0496 | 0.0286 | 2.26 |
| F a | 0.8361 | 0.3081 | 0.1327 | 0.0150 | 0.0212 | 0.0262 | 0.0208 | 1.64 |
| F a | 0.7565 | 0.8107 | 0.2176 | 0.0213 | 0.0585 | 0.1213 | 0.0670 | 5.29 |
| F a | 0.2762 | 0.9896 | 0.4108 | 0.0127 | 0.0237 | 0.0514 | 0.0293 | 2.31 |
| F a | 0.5639 | 0.0507 | 0.3344 | 0.0161 | 0.0233 | 0.0301 | 0.0232 | 1.83 |
| F a | 0.8685 | 0.3076 | 0.8787 | 0.0148 | 0.0215 | 0.0333 | 0.0232 | 1.83 |
| F a | 0.4337 | 0.6878 | 0.1483 | 0.0251 | 0.0448 | 0.2461 | 0.1053 | 8.32 |
| F a | 0.6959 | 0.5607 | 0.6527 | 0.0213 | 0.0576 | 0.1097 | 0.0628 | 4.96 |
| F a | 0.5207 | 0.0606 | 0.0480 | 0.0147 | 0.0231 | 0.0269 | 0.0216 | 1.70 |
| F a | 0.6283 | 0.4021 | 0.8226 | 0.0126 | 0.0243 | 0.0538 | 0.0302 | 2.39 |
| F a | 0.8308 | 0.3128 | 0.6531 | 0.0150 | 0.0222 | 0.0267 | 0.0213 | 1.68 |
| F a | 0.6611 | 0.5295 | 0.1269 | 0.0224 | 0.0479 | 0.1177 | 0.0626 | 4.95 |
| F a | 0.7714 | 0.9713 | 0.4651 | 0.0129 | 0.0247 | 0.0572 | 0.0316 | 2.49 |
| F a | 0.0196 | 0.0616 | 0.3420 | 0.0152 | 0.0242 | 0.0270 | 0.0222 | 1.75 |
| F a | 0.3370 | 0.3064 | 0.8789 | 0.0157 | 0.0204 | 0.0248 | 0.0203 | 1.60 |
| F a | 0.2431 | 0.8095 | 0.0443 | 0.0227 | 0.0574 | 0.1182 | 0.0661 | 5.22 |
| F a | 0.9285 | 0.6689 | 0.0510 | 0.0251 | 0.0440 | 0.2509 | 0.1067 | 8.42 |
| F a | 0.0632 | 0.0524 | 0.0499 | 0.0153 | 0.0223 | 0.0298 | 0.0224 | 1.77 |
| F a | 0.1235 | 0.3836 | 0.7593 | 0.0125 | 0.0221 | 0.0500 | 0.0282 | 2.23 |
| F a | 0.3781 | 0.3171 | 0.6542 | 0.0154 | 0.0231 | 0.0320 | 0.0235 | 1.86 |
| K a | 0.3015 | 0.0901 | 0.7107 | 0.0174 | 0.0183 | 0.0217 | 0.0191 | 1.51 |
| K a | 0.8010 | 0.0886 | 0.6954 | 0.0177 | 0.0182 | 0.0224 | 0.0194 | 1.53 |
| K a | 0.5960 | 0.2827 | 0.9911 | 0.0174 | 0.0184 | 0.0214 | 0.0191 | 1.51 |
| K a | 0.0956 | 0.2809 | 0.0071 | 0.0179 | 0.0181 | 0.0221 | 0.0194 | 1.53 |
| Rb a | 0.5990 | 0.2947 | 0.4938 | 0.0170 | 0.0194 | 0.0246 | 0.0203 | 1.60 |
| Rb a | 0.7975 | 0.0761 | 0.1881 | 0.0167 | 0.0191 | 0.0242 | 0.0200 | 1.58 |
| Rb a | 0.2976 | 0.0752 | 0.2077 | 0.0169 | 0.0193 | 0.0250 | 0.0204 | 1.61 |
| Rb a | 0.0996 | 0.2961 | 0.5152 | 0.0165 | 0.0195 | 0.0246 | 0.0202 | 1.60 |
| Ag a | 0.0048 | 0.6834 | 0.8137 | 0.0143 | 0.0252 | 0.0616 | 0.0337 | 2.66 |
| Ag a | 0.5060 | 0.6891 | 0.8876 | 0.0142 | 0.0250 | 0.0611 | 0.0335 | 2.64 |
| Ag a | 0.5033 | 0.6835 | 0.3853 | 0.0149 | 0.0251 | 0.0632 | 0.0344 | 2.72 |
| Ag a | 0.0100 | 0.6885 | 0.3176 | 0.0148 | 0.0256 | 0.0627 | 0.0344 | 2.71 |
| Sn a | 0.5051 | 0.9283 | 0.9003 | 0.0120 | 0.0145 | 0.0182 | 0.0149 | 1.18 |
| Sn a | 0.1768 | 0.6889 | 0.6293 | 0.0170 | 0.0223 | 0.0277 | 0.0224 | 1.77 |
| Sn a | 0.3844 | 0.4429 | 0.2776 | 0.0130 | 0.0148 | 0.0188 | 0.0155 | 1.22 |
| Sn a | 0.9991 | 0.9270 | 0.8991 | 0.0123 | 0.0149 | 0.0182 | 0.0151 | 1.19 |
| Sn a | 0.6767 | 0.6895 | 0.5726 | 0.0166 | 0.0224 | 0.0280 | 0.0223 | 1.76 |
| Sn a | 0.8788 | 0.4437 | 0.2788 | 0.0140 | 0.0149 | 0.0183 | 0.0157 | 1.24 |
| Sn a | 0.0040 | 0.9281 | 0.4223 | 0.0122 | 0.0157 | 0.0180 | 0.0153 | 1.21 |
| Sn a | 0.6756 | 0.6824 | 0.0716 | 0.0166 | 0.0226 | 0.0280 | 0.0224 | 1.77 |
| Sn a | 0.8845 | 0.4437 | 0.8024 | 0.0130 | 0.0140 | 0.0179 | 0.0149 | 1.18 |
| Sn a | 0.4977 | 0.9278 | 0.4249 | 0.0130 | 0.0150 | 0.0189 | 0.0156 | 1.24 |
| Sn a | 0.1753 | 0.6820 | 0.1289 | 0.0165 | 0.0229 | 0.0277 | 0.0224 | 1.77 |
| Sn a | 0.3780 | 0.4444 | 0.8035 | 0.0131 | 0.0139 | 0.0189 | 0.0153 | 1.21 |

| T (K) | Mean U of F | Mean U of K | Mean U of Rb | Mean U of Ag | Mean U of Sn |
| --- | --- | --- | --- | --- | --- |
| 0 | 0.0061 | 0.0037 | 0.0026 | 0.0029 | 0.0018 |
| 100 | 0.0155 | 0.0073 | 0.0072 | 0.0116 | 0.0062 |
| 200 | 0.0285 | 0.0131 | 0.0136 | 0.0228 | 0.0119 |
| 300 | 0.0420 | 0.0192 | 0.0202 | 0.0340 | 0.0177 |
| 400 | 0.0556 | 0.0255 | 0.0269 | 0.0452 | 0.0235 |
| 600 | 0.0830 | 0.0380 | 0.0402 | 0.0678 | 0.0352 |
| 900 | 0.1241 | 0.0568 | 0.0603 | 0.1016 | 0.0527 |

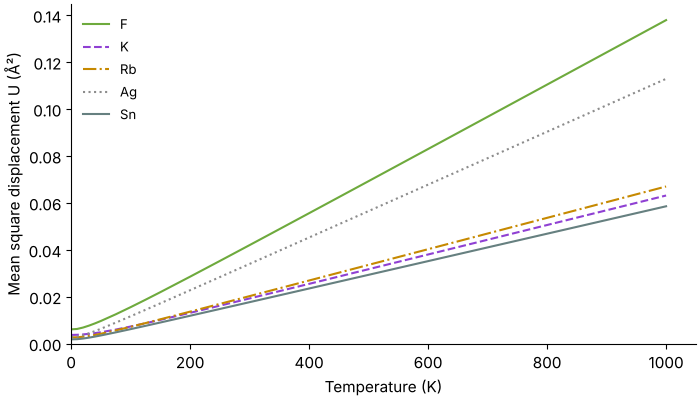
The harmonic mean square displacement along one direction in ordering F2-1, averaged over directions and over each element's atoms. What remains at 0 K is zero-point motion.

#### The strongest X-ray line, worked through

For 2 −1 2, d = 3.4993 Å, so 2θ = 25.43° and sin θ/λ = 0.1429 per Å. Each element's sum is over its atoms in the calculated cell of 60, and holds their phases and thermal factors.

| Element | f (electrons) | Sum, real part | Imaginary part |
| --- | --- | --- | --- |
| F | 7.68 | −2.987 | 3.489 |
| K | 15.46 | 3.309 | −1.996 |
| Rb | 31.99 | 3.298 | −1.987 |
| Ag | 41.58 | 3.324 | 0.633 |
| Sn | 43.74 | 8.651 | −7.236 |

Adding f times each sum gives |F| = 742.3 electrons. The line's strength is |F|² times the number of equivalent reflections, 2, times the Lorentz and polarisation factor (1 + cos²2θ)/(sin²θ·cos θ) = 38.4. Neutrons have the same form without the factor 1 + cos²2θ.

#### Lines

From 2θ = 3.1° to 70°, 294 distinct reflections reach 1% of the strongest for X-rays or for neutrons. These are the 150 strongest. Reflections that overlap are listed apart.

| h k l | d (Å) | 2θ (°) | Equivalents | X-ray F (electrons) | X-ray strength (strongest = 100) | Neutron F (fm) | Neutron strength (strongest = 100) |
| --- | --- | --- | --- | --- | --- | --- | --- |
| 0 1 0 | 10.6515 | 8.29 | 2 | 188.5 | 63.7 | 8.6 | 2.5 |
| 0 1 −2 | 6.0076 | 14.73 | 2 | 168.8 | 16.0 | 7.8 | 0.7 |
| 0 0 2 | 5.9953 | 14.76 | 2 | 167.3 | 15.6 | 7.5 | 0.6 |
| 1 0 −2 | 4.9960 | 17.74 | 2 | 92.7 | 3.3 | 11.6 | 1.0 |
| 1 −1 2 | 4.9951 | 17.74 | 2 | 90.2 | 3.1 | 11.3 | 0.9 |
| 0 2 −2 | 4.7025 | 18.86 | 2 | 187.3 | 11.9 | 68.8 | 31.2 |
| 0 1 2 | 4.6848 | 18.93 | 2 | 187.3 | 11.8 | 68.7 | 30.8 |
| 2 −1 0 | 4.1508 | 21.39 | 2 | 175.0 | 8.0 | 9.5 | 0.5 |
| 2 0 0 | 4.1370 | 21.46 | 2 | 181.3 | 8.5 | 10.0 | 0.5 |
| 0 0 3 | 3.9969 | 22.22 | 2 | 124.1 | 3.7 | 16.7 | 1.3 |
| 2 −2 0 | 3.6446 | 24.40 | 2 | 223.4 | 9.9 | 36.5 | 5.3 |
| 2 1 0 | 3.6169 | 24.59 | 2 | 222.5 | 9.6 | 35.4 | 4.9 |
| 0 3 0 | 3.5505 | 25.06 | 2 | 452.4 | 38.3 | 128.4 | 62.5 |
| 0 3 −2 | 3.5275 | 25.23 | 2 | 447.0 | 36.9 | 70.6 | 18.7 |
| 0 2 2 | 3.5151 | 25.32 | 2 | 447.2 | 36.7 | 70.7 | 18.6 |
| 2 0 −2 | 3.5024 | 25.41 | 2 | 740.1 | 99.6 | 101.7 | 38.2 |
| 2 −1 2 | 3.4993 | 25.43 | 2 | 742.3 | 100.0 | 101.7 | 38.2 |
| 2 −2 2 | 3.3337 | 26.72 | 2 | 138.2 | 3.1 | 14.3 | 0.7 |
| −2 1 2 | 3.3322 | 26.73 | 2 | 138.4 | 3.1 | 15.8 | 0.8 |
| 2 0 2 | 3.3154 | 26.87 | 2 | 137.7 | 3.1 | 15.0 | 0.8 |
| 0 1 −4 | 3.1274 | 28.52 | 2 | 632.8 | 57.0 | 62.2 | 11.5 |
| 1 3 −2 | 3.0656 | 29.11 | 2 | 133.7 | 2.4 | 35.0 | 3.5 |
| 1 2 2 | 3.0556 | 29.20 | 2 | 130.2 | 2.3 | 34.6 | 3.4 |
| 2 −3 0 | 3.0130 | 29.63 | 2 | 360.3 | 17.0 | 41.1 | 4.7 |
| 0 2 −4 | 3.0038 | 29.72 | 2 | 154.8 | 3.1 | 48.1 | 6.4 |
| 0 0 4 | 2.9976 | 29.78 | 2 | 158.0 | 3.2 | 50.0 | 6.8 |
| 2 2 0 | 2.9869 | 29.89 | 2 | 361.4 | 16.8 | 42.4 | 4.9 |
| 1 1 −4 | 2.9270 | 30.52 | 2 | 121.5 | 1.8 | 48.6 | 6.2 |
| 1 −1 4 | 2.9238 | 30.55 | 2 | 118.0 | 1.7 | 47.4 | 5.8 |
| 1 −2 4 | 2.8752 | 31.08 | 2 | 114.2 | 1.5 | 36.7 | 3.4 |
| 1 0 −4 | 2.8729 | 31.11 | 2 | 117.5 | 1.6 | 36.3 | 3.3 |
| 1 −4 2 | 2.7555 | 32.47 | 2 | 130.7 | 1.8 | 50.3 | 5.9 |
| −1 3 2 | 2.7485 | 32.55 | 2 | 133.0 | 1.9 | 50.5 | 5.9 |
| 0 4 −2 | 2.7406 | 32.65 | 2 | 345.5 | 12.7 | 98.8 | 22.5 |
| 0 3 2 | 2.7325 | 32.75 | 2 | 342.6 | 12.4 | 98.3 | 22.1 |
| 0 4 0 | 2.6629 | 33.63 | 2 | 358.2 | 12.8 | 31.9 | 2.2 |
| 1 −3 4 | 2.6483 | 33.82 | 2 | 131.3 | 1.7 | 41.5 | 3.7 |
| −1 1 4 | 2.6423 | 33.90 | 2 | 130.1 | 1.7 | 41.1 | 3.6 |
| 2 −4 2 | 2.5040 | 35.83 | 2 | 198.3 | 3.4 | 6.8 | 0.1 |
| −2 3 2 | 2.4997 | 35.90 | 2 | 197.6 | 3.4 | 8.1 | 0.1 |
| 1 3 −4 | 2.4944 | 35.98 | 2 | 167.5 | 2.4 | 59.8 | 6.9 |
| 1 1 4 | 2.4854 | 36.11 | 2 | 169.4 | 2.5 | 61.2 | 7.2 |
| 2 −4 0 | 2.4795 | 36.20 | 2 | 259.4 | 5.7 | 36.9 | 2.6 |
| 1 4 −2 | 2.4710 | 36.33 | 2 | 118.9 | 1.2 | 53.4 | 5.4 |
| 1 3 2 | 2.4640 | 36.43 | 2 | 117.9 | 1.2 | 53.2 | 5.3 |
| 2 3 0 | 2.4592 | 36.51 | 2 | 254.4 | 5.4 | 34.6 | 2.2 |
| 3 1 −2 | 2.4553 | 36.57 | 2 | 84.4 | 0.6 | 59.0 | 6.5 |
| 3 0 2 | 2.4516 | 36.63 | 2 | 80.8 | 0.5 | 58.2 | 6.3 |
| 2 −3 4 | 2.3747 | 37.86 | 2 | 112.8 | 1.0 | 108.6 | 20.7 |
| −2 1 4 | 2.3721 | 37.90 | 2 | 104.5 | 0.8 | 106.9 | 20.0 |
| 2 2 −4 | 2.3689 | 37.95 | 2 | 105.8 | 0.9 | 105.8 | 19.5 |
| 2 0 4 | 2.3625 | 38.06 | 2 | 110.6 | 0.9 | 107.0 | 19.8 |
| 1 −4 4 | 2.3452 | 38.35 | 2 | 158.1 | 1.9 | 52.3 | 4.7 |
| −1 2 4 | 2.3381 | 38.47 | 2 | 157.3 | 1.8 | 52.5 | 4.7 |
| 0 3 −5 | 2.3171 | 38.83 | 2 | 134.8 | 1.3 | 47.2 | 3.7 |
| 1 −5 2 | 2.2501 | 40.04 | 2 | 117.3 | 0.9 | 48.2 | 3.7 |
| −1 4 2 | 2.2451 | 40.13 | 2 | 115.4 | 0.9 | 45.8 | 3.3 |
| 2 −4 4 | 2.1720 | 41.54 | 2 | 486.4 | 14.8 | 145.2 | 31.2 |
| −2 2 4 | 2.1676 | 41.63 | 2 | 489.1 | 14.9 | 146.7 | 31.8 |
| 2 3 −4 | 2.1636 | 41.71 | 2 | 493.3 | 15.1 | 149.7 | 33.0 |
| 2 1 4 | 2.1564 | 41.86 | 2 | 489.6 | 14.8 | 147.4 | 31.8 |
| 3 −4 2 | 2.1492 | 42.01 | 2 | 68.4 | 0.3 | 51.4 | 3.8 |
| −3 3 2 | 2.1472 | 42.05 | 2 | 63.8 | 0.2 | 53.4 | 4.1 |
| 0 5 0 | 2.1303 | 42.40 | 2 | 504.2 | 15.2 | 111.2 | 17.7 |
| 2 −5 2 | 2.1287 | 42.43 | 2 | 308.2 | 5.7 | 3.9 | 0.0 |
| −2 4 2 | 2.1250 | 42.51 | 2 | 304.2 | 5.5 | 6.0 | 0.1 |
| 2 4 −2 | 2.1146 | 42.73 | 2 | 304.8 | 5.5 | 4.0 | 0.0 |
| 4 −1 0 | 2.1123 | 42.78 | 2 | 732.3 | 31.5 | 266.5 | 100.0 |
| 2 3 2 | 2.1096 | 42.83 | 2 | 307.2 | 5.5 | 3.2 | 0.0 |
| 3 0 −4 | 2.0917 | 43.22 | 2 | 161.6 | 1.5 | 53.2 | 3.9 |
| 3 −2 4 | 2.0902 | 43.25 | 2 | 160.4 | 1.5 | 51.3 | 3.6 |
| 2 −5 0 | 2.0726 | 43.63 | 2 | 226.7 | 2.9 | 47.4 | 3.1 |
| 0 5 −4 | 2.0313 | 44.57 | 2 | 424.3 | 9.6 | 139.2 | 25.4 |
| 0 3 4 | 2.0237 | 44.75 | 2 | 424.8 | 9.6 | 140.1 | 25.5 |
| 1 1 −6 | 2.0222 | 44.78 | 2 | 245.2 | 3.2 | 62.1 | 5.0 |
| 1 −2 6 | 2.0220 | 44.79 | 2 | 249.5 | 3.3 | 63.3 | 5.2 |
| 3 2 −4 | 1.9776 | 45.85 | 2 | 202.8 | 2.1 | 56.6 | 4.0 |
| 3 0 4 | 1.9728 | 45.97 | 2 | 198.4 | 2.0 | 56.7 | 4.0 |
| 4 −3 2 | 1.9305 | 47.03 | 2 | 290.0 | 4.0 | 81.0 | 7.8 |
| −4 2 2 | 1.9303 | 47.04 | 2 | 287.0 | 3.9 | 81.1 | 7.8 |
| 4 1 −2 | 1.9232 | 47.22 | 2 | 287.6 | 3.9 | 82.3 | 8.0 |
| 4 0 2 | 1.9210 | 47.28 | 2 | 288.0 | 3.9 | 80.1 | 7.6 |
| 3 −4 4 | 1.9198 | 47.31 | 2 | 220.1 | 2.3 | 57.0 | 3.8 |
| −3 2 4 | 1.9177 | 47.37 | 2 | 226.6 | 2.4 | 59.6 | 4.2 |
| 0 4 −6 | 1.8755 | 48.50 | 2 | 387.3 | 6.6 | 111.0 | 14.0 |
| 2 1 −6 | 1.8703 | 48.64 | 2 | 369.4 | 6.0 | 21.5 | 0.5 |
| 0 1 6 | 1.8699 | 48.65 | 2 | 390.1 | 6.7 | 113.9 | 14.6 |
| 2 −2 6 | 1.8689 | 48.68 | 2 | 376.1 | 6.2 | 24.1 | 0.7 |
| 0 6 −2 | 1.8520 | 49.16 | 2 | 222.4 | 2.1 | 63.9 | 4.5 |
| 0 5 2 | 1.8480 | 49.27 | 2 | 225.2 | 2.2 | 65.2 | 4.7 |
| 2 −6 2 | 1.8272 | 49.87 | 2 | 417.7 | 7.2 | 114.4 | 14.2 |
| −2 5 2 | 1.8242 | 49.96 | 2 | 412.6 | 7.0 | 110.8 | 13.2 |
| 4 −4 0 | 1.8223 | 50.01 | 2 | 216.7 | 1.9 | 102.7 | 11.4 |
| 4 −4 2 | 1.8176 | 50.15 | 2 | 466.5 | 8.9 | 95.3 | 9.7 |
| −4 3 2 | 1.8167 | 50.18 | 2 | 465.7 | 8.9 | 95.6 | 9.8 |
| 2 5 −2 | 1.8160 | 50.20 | 2 | 413.0 | 7.0 | 112.7 | 13.6 |
| 2 4 2 | 1.8122 | 50.31 | 2 | 415.0 | 7.0 | 113.8 | 13.8 |
| 4 2 0 | 1.8084 | 50.42 | 2 | 195.1 | 1.5 | 96.5 | 9.9 |
| 4 2 −2 | 1.8069 | 50.47 | 2 | 466.3 | 8.8 | 94.9 | 9.6 |
| 4 1 2 | 1.8044 | 50.54 | 2 | 466.0 | 8.7 | 93.6 | 9.3 |
| 1 4 −6 | 1.7955 | 50.81 | 2 | 234.6 | 2.2 | 64.0 | 4.3 |
| 1 1 6 | 1.7895 | 50.99 | 2 | 231.6 | 2.1 | 63.9 | 4.3 |
| 2 −6 0 | 1.7663 | 51.71 | 2 | 178.2 | 1.2 | 54.9 | 3.1 |
| 0 6 −4 | 1.7638 | 51.79 | 2 | 288.4 | 3.2 | 11.8 | 0.1 |
| 0 4 4 | 1.7575 | 51.99 | 2 | 288.4 | 3.1 | 12.2 | 0.2 |
| 2 5 0 | 1.7547 | 52.08 | 2 | 175.4 | 1.2 | 55.9 | 3.2 |
| 4 0 −4 | 1.7512 | 52.19 | 2 | 407.6 | 6.2 | 52.7 | 2.8 |
| 4 −2 4 | 1.7497 | 52.24 | 2 | 411.6 | 6.3 | 54.4 | 3.0 |
| 2 −6 4 | 1.7299 | 52.88 | 2 | 194.5 | 1.4 | 59.9 | 3.5 |
| 1 −5 6 | 1.7264 | 53.00 | 2 | 198.8 | 1.4 | 62.5 | 3.8 |
| −2 4 4 | 1.7254 | 53.03 | 2 | 190.3 | 1.3 | 61.7 | 3.7 |
| 2 5 −4 | 1.7218 | 53.15 | 2 | 182.7 | 1.2 | 56.8 | 3.1 |
| −1 2 6 | 1.7212 | 53.17 | 2 | 199.6 | 1.4 | 62.4 | 3.8 |
| 2 3 4 | 1.7158 | 53.35 | 2 | 188.0 | 1.3 | 58.2 | 3.3 |
| 4 −5 2 | 1.6791 | 54.62 | 2 | 226.4 | 1.7 | 79.6 | 5.9 |
| −4 4 2 | 1.6779 | 54.66 | 2 | 220.8 | 1.6 | 78.5 | 5.7 |
| 4 3 −2 | 1.6671 | 55.04 | 2 | 219.7 | 1.6 | 79.0 | 5.7 |
| 4 2 2 | 1.6646 | 55.13 | 2 | 222.2 | 1.6 | 79.2 | 5.8 |
| 0 2 −8 | 1.5637 | 59.03 | 2 | 322.5 | 2.9 | 98.5 | 8.0 |
| 0 3 −8 | 1.5480 | 59.69 | 2 | 134.6 | 0.5 | 91.6 | 6.8 |
| 0 1 −8 | 1.5463 | 59.76 | 2 | 131.7 | 0.5 | 90.1 | 6.6 |
| 2 −7 4 | 1.5400 | 60.03 | 2 | 255.2 | 1.8 | 97.1 | 7.6 |
| −2 5 4 | 1.5359 | 60.20 | 2 | 256.4 | 1.8 | 94.7 | 7.2 |
| 2 −6 6 | 1.5350 | 60.24 | 2 | 213.8 | 1.2 | 69.2 | 3.8 |
| 2 6 −4 | 1.5328 | 60.34 | 2 | 248.2 | 1.7 | 93.5 | 7.0 |
| 2 −7 0 | 1.5323 | 60.36 | 2 | 251.5 | 1.7 | 120.8 | 11.6 |
| −2 3 6 | 1.5308 | 60.42 | 2 | 210.2 | 1.2 | 69.1 | 3.8 |
| 2 5 −6 | 1.5302 | 60.45 | 2 | 211.4 | 1.2 | 70.8 | 4.0 |
| 2 4 4 | 1.5278 | 60.56 | 2 | 252.1 | 1.7 | 96.4 | 7.4 |
| 2 2 6 | 1.5246 | 60.70 | 2 | 213.2 | 1.2 | 69.0 | 3.8 |
| 2 6 0 | 1.5233 | 60.75 | 2 | 256.2 | 1.7 | 124.1 | 12.2 |
| 4 −6 0 | 1.5065 | 61.50 | 2 | 276.2 | 2.0 | 73.4 | 4.2 |
| 4 4 0 | 1.4935 | 62.10 | 2 | 281.0 | 2.0 | 80.0 | 4.9 |
| 4 −6 4 | 1.4685 | 63.27 | 2 | 245.2 | 1.5 | 101.5 | 7.7 |
| −4 4 4 | 1.4666 | 63.37 | 2 | 243.4 | 1.4 | 101.4 | 7.6 |
| 4 4 −4 | 1.4598 | 63.70 | 2 | 243.0 | 1.4 | 102.3 | 7.7 |
| 4 2 4 | 1.4560 | 63.88 | 2 | 246.4 | 1.4 | 104.2 | 8.0 |
| 0 7 −6 | 1.4216 | 65.62 | 2 | 192.3 | 0.8 | 66.4 | 3.1 |
| 0 4 6 | 1.4163 | 65.90 | 2 | 195.1 | 0.8 | 66.2 | 3.1 |
| 5 3 −2 | 1.4104 | 66.21 | 2 | 93.3 | 0.2 | 67.0 | 3.1 |
| 4 −5 6 | 1.4045 | 66.52 | 2 | 328.8 | 2.4 | 97.0 | 6.5 |
| −4 2 6 | 1.4034 | 66.58 | 2 | 329.3 | 2.4 | 100.7 | 7.0 |
| 4 3 −6 | 1.4004 | 66.74 | 2 | 329.6 | 2.3 | 99.7 | 6.9 |
| 4 −7 2 | 1.3981 | 66.87 | 2 | 290.6 | 1.8 | 81.3 | 4.5 |
| 4 0 6 | 1.3969 | 66.93 | 2 | 331.0 | 2.4 | 99.1 | 6.8 |
| −4 6 2 | 1.3968 | 66.94 | 2 | 289.6 | 1.8 | 79.2 | 4.3 |
| 4 5 −2 | 1.3870 | 67.47 | 2 | 273.3 | 1.6 | 73.0 | 3.6 |
| 4 4 2 | 1.3850 | 67.58 | 2 | 278.5 | 1.6 | 78.1 | 4.1 |
| 0 8 −4 | 1.3703 | 68.41 | 2 | 113.2 | 0.3 | 75.1 | 3.8 |
| 0 6 4 | 1.3662 | 68.64 | 2 | 112.5 | 0.3 | 75.1 | 3.7 |

### Ordering F2-8

DFT's static cell, in P1, has a = 8.384, b = 11.223 and c = 12.430 Å, with α = 74.0°, β = 89.9° and γ = 78.8°. The thermal strain comes from the learned potential's phonons in twelve strained cells. To first order it is the elastic compliance times Σ E·γ/V, where E is a mode's energy with its zero-point part, γ its Grüneisen tensor and V the volume. At 300 K that gives 0.88%, 1.02% and 0.52% along a, b and c. The cell then has a = 8.458, b = 11.338 and c = 12.494 Å, with α = 73.9°, β = 89.9° and γ = 78.9°, which is 2.5% larger in volume. The fractional coordinates are left as DFT's.

#### Thermal motion

An atom of mass m has U = Σ E·e·e*/(m·ω²), averaged over the mesh's wave vectors and summed over the branches, where E is a mode's energy with its zero-point part and e the atom's part of its eigenvector. These come from the learned potential's harmonic phonons, on a mesh of 8×6×6. A finite mesh misses a little of the longest waves' motion. At 300 K the distinct sites have the following, in Å², with B = 8π²U for the mean.

| Element and Wyckoff letter | x | y | z | Least U | Middle | Greatest | Mean U | B |
| --- | --- | --- | --- | --- | --- | --- | --- | --- |
| F a | 0.7439 | 0.8146 | 0.4479 | 0.0219 | 0.0565 | 0.0814 | 0.0532 | 4.20 |
| F a | 0.2294 | 0.9757 | 0.0350 | 0.0124 | 0.0249 | 0.0535 | 0.0303 | 2.39 |
| F a | 0.9780 | 0.0676 | 0.1549 | 0.0154 | 0.0226 | 0.0276 | 0.0219 | 1.73 |
| F a | 0.6730 | 0.3074 | 0.6310 | 0.0152 | 0.0210 | 0.0256 | 0.0206 | 1.63 |
| F a | 0.0693 | 0.6932 | 0.4440 | 0.0267 | 0.0447 | 0.1499 | 0.0738 | 5.82 |
| F a | 0.8090 | 0.5492 | 0.0054 | 0.0207 | 0.0612 | 0.0834 | 0.0551 | 4.35 |
| F a | 0.9371 | 0.0573 | 0.4489 | 0.0157 | 0.0222 | 0.0293 | 0.0224 | 1.77 |
| F a | 0.8714 | 0.4003 | 0.7534 | 0.0119 | 0.0270 | 0.0527 | 0.0306 | 2.41 |
| F a | 0.6329 | 0.3115 | 0.8570 | 0.0154 | 0.0224 | 0.0342 | 0.0240 | 1.90 |
| F a | 0.8384 | 0.5348 | 0.5046 | 0.0211 | 0.0466 | 0.0874 | 0.0517 | 4.08 |
| F a | 0.7255 | 0.9869 | 0.0902 | 0.0126 | 0.0227 | 0.0537 | 0.0296 | 2.34 |
| F a | 0.4390 | 0.0506 | 0.1657 | 0.0152 | 0.0233 | 0.0299 | 0.0228 | 1.80 |
| F a | 0.1204 | 0.3091 | 0.6307 | 0.0151 | 0.0219 | 0.0319 | 0.0230 | 1.81 |
| F a | 0.2592 | 0.8186 | 0.2805 | 0.0214 | 0.0503 | 0.0886 | 0.0534 | 4.22 |
| F a | 0.5748 | 0.6712 | 0.3522 | 0.0264 | 0.0455 | 0.1412 | 0.0710 | 5.61 |
| F a | 0.4819 | 0.0561 | 0.4507 | 0.0147 | 0.0236 | 0.0263 | 0.0215 | 1.70 |
| F a | 0.3760 | 0.3837 | 0.6999 | 0.0124 | 0.0215 | 0.0540 | 0.0293 | 2.31 |
| F a | 0.1572 | 0.3097 | 0.8576 | 0.0157 | 0.0223 | 0.0269 | 0.0216 | 1.71 |
| F a | 0.2366 | 0.8388 | 0.7954 | 0.0217 | 0.0484 | 0.0779 | 0.0494 | 3.90 |
| F a | 0.7286 | 0.9709 | 0.6174 | 0.0128 | 0.0240 | 0.0543 | 0.0303 | 2.40 |
| F a | 0.4425 | 0.0514 | 0.6830 | 0.0151 | 0.0218 | 0.0285 | 0.0218 | 1.72 |
| F a | 0.1146 | 0.3184 | 0.1280 | 0.0156 | 0.0233 | 0.0323 | 0.0237 | 1.87 |
| F a | 0.5598 | 0.7025 | 0.8480 | 0.0243 | 0.0430 | 0.1478 | 0.0717 | 5.66 |
| F a | 0.3185 | 0.5403 | 0.3607 | 0.0219 | 0.0517 | 0.0757 | 0.0497 | 3.93 |
| F a | 0.4739 | 0.0637 | 0.9322 | 0.0150 | 0.0226 | 0.0266 | 0.0214 | 1.69 |
| F a | 0.3758 | 0.3787 | 0.2041 | 0.0129 | 0.0216 | 0.0502 | 0.0282 | 2.23 |
| F a | 0.1543 | 0.3120 | 0.3596 | 0.0155 | 0.0218 | 0.0267 | 0.0213 | 1.68 |
| F a | 0.3243 | 0.5551 | 0.8474 | 0.0224 | 0.0576 | 0.0802 | 0.0534 | 4.22 |
| F a | 0.2273 | 0.9858 | 0.5547 | 0.0125 | 0.0233 | 0.0508 | 0.0288 | 2.28 |
| F a | 0.9712 | 0.0689 | 0.6717 | 0.0153 | 0.0212 | 0.0286 | 0.0217 | 1.71 |
| F a | 0.6742 | 0.3124 | 0.1298 | 0.0154 | 0.0224 | 0.0261 | 0.0213 | 1.68 |
| F a | 0.7570 | 0.8357 | 0.9304 | 0.0229 | 0.0535 | 0.0758 | 0.0507 | 4.00 |
| F a | 0.0662 | 0.6778 | 0.9461 | 0.0243 | 0.0448 | 0.1404 | 0.0698 | 5.51 |
| F a | 0.9400 | 0.0651 | 0.9301 | 0.0154 | 0.0208 | 0.0308 | 0.0223 | 1.76 |
| F a | 0.8697 | 0.4083 | 0.2549 | 0.0124 | 0.0277 | 0.0561 | 0.0320 | 2.53 |
| F a | 0.6359 | 0.3106 | 0.3588 | 0.0154 | 0.0221 | 0.0302 | 0.0226 | 1.78 |
| K a | 0.1994 | 0.0878 | 0.8055 | 0.0170 | 0.0189 | 0.0232 | 0.0197 | 1.56 |
| K a | 0.8997 | 0.2924 | 0.9875 | 0.0177 | 0.0188 | 0.0257 | 0.0207 | 1.64 |
| K a | 0.7010 | 0.0859 | 0.7905 | 0.0175 | 0.0180 | 0.0237 | 0.0197 | 1.56 |
| K a | 0.9016 | 0.2878 | 0.4910 | 0.0181 | 0.0188 | 0.0232 | 0.0200 | 1.58 |
| Rb a | 0.7040 | 0.0764 | 0.2913 | 0.0166 | 0.0189 | 0.0242 | 0.0199 | 1.57 |
| Rb a | 0.4024 | 0.2840 | 0.5095 | 0.0165 | 0.0182 | 0.0228 | 0.0192 | 1.51 |
| Rb a | 0.2022 | 0.0792 | 0.3091 | 0.0165 | 0.0195 | 0.0239 | 0.0200 | 1.58 |
| Rb a | 0.4006 | 0.2901 | 0.0068 | 0.0168 | 0.0184 | 0.0252 | 0.0202 | 1.59 |
| Ag a | 0.0022 | 0.6916 | 0.1834 | 0.0152 | 0.0254 | 0.0577 | 0.0328 | 2.59 |
| Ag a | 0.4879 | 0.6843 | 0.1137 | 0.0152 | 0.0249 | 0.0587 | 0.0329 | 2.60 |
| Ag a | 0.4933 | 0.6841 | 0.6103 | 0.0152 | 0.0241 | 0.0572 | 0.0322 | 2.54 |
| Ag a | 0.0025 | 0.6861 | 0.6842 | 0.0148 | 0.0257 | 0.0615 | 0.0340 | 2.68 |
| Sn a | 0.5024 | 0.9262 | 0.0762 | 0.0132 | 0.0157 | 0.0182 | 0.0157 | 1.24 |
| Sn a | 0.8281 | 0.6830 | 0.3699 | 0.0169 | 0.0213 | 0.0304 | 0.0228 | 1.80 |
| Sn a | 0.6170 | 0.4425 | 0.7094 | 0.0131 | 0.0142 | 0.0181 | 0.0152 | 1.20 |
| Sn a | 0.9960 | 0.9322 | 0.0766 | 0.0124 | 0.0147 | 0.0181 | 0.0150 | 1.19 |
| Sn a | 0.3270 | 0.6841 | 0.4245 | 0.0171 | 0.0220 | 0.0296 | 0.0229 | 1.81 |
| Sn a | 0.1169 | 0.4424 | 0.7094 | 0.0127 | 0.0143 | 0.0184 | 0.0152 | 1.20 |
| Sn a | 0.0023 | 0.9296 | 0.5983 | 0.0126 | 0.0144 | 0.0184 | 0.0151 | 1.19 |
| Sn a | 0.3195 | 0.6888 | 0.9266 | 0.0168 | 0.0222 | 0.0263 | 0.0217 | 1.72 |
| Sn a | 0.1195 | 0.4462 | 0.2124 | 0.0135 | 0.0145 | 0.0185 | 0.0155 | 1.23 |
| Sn a | 0.4988 | 0.9227 | 0.5977 | 0.0129 | 0.0153 | 0.0179 | 0.0154 | 1.21 |
| Sn a | 0.8204 | 0.6883 | 0.8665 | 0.0162 | 0.0221 | 0.0277 | 0.0220 | 1.74 |
| Sn a | 0.6162 | 0.4440 | 0.2121 | 0.0131 | 0.0148 | 0.0181 | 0.0153 | 1.21 |

| T (K) | Mean U of F | Mean U of K | Mean U of Rb | Mean U of Ag | Mean U of Sn |
| --- | --- | --- | --- | --- | --- |
| 0 | 0.0059 | 0.0038 | 0.0026 | 0.0029 | 0.0018 |
| 100 | 0.0135 | 0.0075 | 0.0070 | 0.0113 | 0.0062 |
| 200 | 0.0245 | 0.0136 | 0.0133 | 0.0221 | 0.0119 |
| 300 | 0.0360 | 0.0200 | 0.0198 | 0.0330 | 0.0177 |
| 400 | 0.0476 | 0.0265 | 0.0263 | 0.0439 | 0.0235 |
| 600 | 0.0710 | 0.0396 | 0.0394 | 0.0657 | 0.0351 |
| 900 | 0.1062 | 0.0592 | 0.0590 | 0.0986 | 0.0527 |

#### The strongest X-ray line, worked through

For 2 0 −2, d = 3.4990 Å, so 2θ = 25.44° and sin θ/λ = 0.1429 per Å. Each element's sum is over its atoms in the calculated cell of 60, and holds their phases and thermal factors.

| Element | f (electrons) | Sum, real part | Imaginary part |
| --- | --- | --- | --- |
| F | 7.68 | −2.702 | 3.450 |
| K | 15.46 | 1.506 | −3.565 |
| Rb | 31.98 | 1.107 | −3.704 |
| Ag | 41.57 | −1.161 | −3.265 |
| Sn | 43.74 | 5.464 | −9.898 |

Adding f times each sum gives |F| = 751.4 electrons. The line's strength is |F|² times the number of equivalent reflections, 2, times the Lorentz and polarisation factor (1 + cos²2θ)/(sin²θ·cos θ) = 38.4. Neutrons have the same form without the factor 1 + cos²2θ.

#### Lines

From 2θ = 3.1° to 70°, 284 distinct reflections reach 1% of the strongest for X-rays or for neutrons. These are the 150 strongest. Reflections that overlap are listed apart.

| h k l | d (Å) | 2θ (°) | Equivalents | X-ray F (electrons) | X-ray strength (strongest = 100) | Neutron F (fm) | Neutron strength (strongest = 100) |
| --- | --- | --- | --- | --- | --- | --- | --- |
| 0 1 0 | 10.6765 | 8.27 | 2 | 188.2 | 62.3 | 8.3 | 2.2 |
| 0 1 2 | 5.9978 | 14.76 | 2 | 171.2 | 16.0 | 9.2 | 0.9 |
| 0 0 2 | 5.9936 | 14.77 | 2 | 168.7 | 15.5 | 7.1 | 0.5 |
| 1 0 −2 | 4.9875 | 17.77 | 2 | 117.6 | 5.2 | 10.2 | 0.7 |
| 1 0 2 | 4.7359 | 18.72 | 2 | 110.8 | 4.1 | 6.2 | 0.3 |
| 0 2 2 | 4.6982 | 18.87 | 2 | 184.4 | 11.2 | 67.9 | 29.2 |
| 0 1 −2 | 4.6921 | 18.90 | 2 | 200.8 | 13.3 | 73.0 | 33.7 |
| 1 2 2 | 4.3413 | 20.44 | 2 | 107.1 | 3.2 | 9.4 | 0.5 |
| 2 1 0 | 4.1521 | 21.38 | 2 | 172.3 | 7.6 | 7.9 | 0.3 |
| 2 0 0 | 4.1442 | 21.42 | 2 | 182.1 | 8.4 | 9.5 | 0.4 |
| 2 2 0 | 3.6435 | 24.41 | 2 | 222.8 | 9.6 | 35.7 | 4.9 |
| 2 −1 0 | 3.6275 | 24.52 | 2 | 213.2 | 8.7 | 34.0 | 4.4 |
| 0 3 0 | 3.5588 | 25.00 | 2 | 447.9 | 36.8 | 128.0 | 60.2 |
| 0 3 2 | 3.5277 | 25.23 | 2 | 459.4 | 38.0 | 73.7 | 19.6 |
| 0 2 −2 | 3.5234 | 25.26 | 2 | 448.1 | 36.1 | 72.8 | 19.1 |
| 2 1 2 | 3.5047 | 25.39 | 2 | 743.0 | 98.1 | 102.7 | 37.6 |
| 2 0 −2 | 3.4990 | 25.44 | 2 | 751.4 | 100.0 | 103.9 | 38.4 |
| 2 2 2 | 3.3347 | 26.71 | 2 | 136.0 | 3.0 | 15.7 | 0.8 |
| 2 0 2 | 3.3251 | 26.79 | 2 | 136.4 | 3.0 | 17.3 | 1.0 |
| −2 1 2 | 3.3216 | 26.82 | 2 | 149.7 | 3.5 | 12.9 | 0.5 |
| 0 1 4 | 3.1235 | 28.55 | 2 | 637.5 | 56.3 | 62.4 | 11.1 |
| 1 −2 2 | 3.0672 | 29.09 | 2 | 149.5 | 3.0 | 41.1 | 4.6 |
| 2 3 0 | 3.0124 | 29.63 | 2 | 347.6 | 15.5 | 43.5 | 5.0 |
| 0 2 4 | 2.9989 | 29.77 | 2 | 170.0 | 3.7 | 53.3 | 7.5 |
| 2 −2 0 | 2.9973 | 29.78 | 2 | 358.9 | 16.3 | 45.8 | 5.5 |
| 0 0 4 | 2.9968 | 29.79 | 2 | 136.1 | 2.3 | 44.7 | 5.3 |
| 1 1 4 | 2.9243 | 30.55 | 2 | 160.5 | 3.1 | 52.7 | 7.0 |
| −1 1 4 | 2.9215 | 30.58 | 2 | 88.2 | 0.9 | 50.2 | 6.3 |
| 1 2 4 | 2.8732 | 31.10 | 2 | 115.2 | 1.5 | 43.5 | 4.6 |
| −1 2 4 | 2.7697 | 32.30 | 2 | 146.1 | 2.3 | 41.6 | 3.9 |
| 1 4 2 | 2.7554 | 32.47 | 2 | 135.5 | 1.9 | 50.3 | 5.7 |
| 1 3 −2 | 2.7514 | 32.52 | 2 | 138.6 | 2.0 | 56.0 | 7.0 |
| 0 4 2 | 2.7425 | 32.62 | 2 | 337.2 | 11.8 | 96.8 | 20.8 |
| 0 3 −2 | 2.7397 | 32.66 | 2 | 354.9 | 13.1 | 98.5 | 21.5 |
| 0 4 0 | 2.6691 | 33.55 | 2 | 362.8 | 12.9 | 29.6 | 1.9 |
| 1 3 4 | 2.6455 | 33.86 | 2 | 152.6 | 2.2 | 50.5 | 5.3 |
| 2 4 2 | 2.5032 | 35.84 | 2 | 188.2 | 3.0 | 8.1 | 0.1 |
| 2 3 −2 | 2.4993 | 35.90 | 2 | 194.4 | 3.2 | 14.0 | 0.4 |
| −1 3 4 | 2.4915 | 36.02 | 2 | 174.3 | 2.6 | 66.5 | 8.2 |
| 1 −1 4 | 2.4908 | 36.03 | 2 | 184.6 | 2.9 | 62.3 | 7.2 |
| 2 4 0 | 2.4798 | 36.19 | 2 | 275.4 | 6.3 | 43.4 | 3.5 |
| −1 4 2 | 2.4745 | 36.27 | 2 | 116.3 | 1.1 | 58.7 | 6.3 |
| 1 −3 2 | 2.4733 | 36.29 | 2 | 128.7 | 1.4 | 53.1 | 5.1 |
| 2 −3 0 | 2.4681 | 36.37 | 2 | 260.6 | 5.6 | 39.8 | 2.9 |
| 3 0 2 | 2.4587 | 36.52 | 2 | 88.7 | 0.6 | 59.4 | 6.4 |
| −3 1 2 | 2.4565 | 36.55 | 2 | 78.9 | 0.5 | 57.9 | 6.0 |
| 2 3 4 | 2.3739 | 37.87 | 2 | 91.2 | 0.6 | 104.9 | 18.6 |
| 2 1 −4 | 2.3689 | 37.95 | 2 | 127.0 | 1.2 | 108.6 | 19.8 |
| 2 0 4 | 2.3679 | 37.97 | 2 | 85.1 | 0.5 | 104.7 | 18.4 |
| −2 2 4 | 2.3660 | 38.00 | 2 | 116.6 | 1.0 | 109.6 | 20.1 |
| 1 4 4 | 2.3429 | 38.39 | 2 | 170.3 | 2.1 | 57.8 | 5.5 |
| 1 2 −4 | 2.3385 | 38.46 | 2 | 162.6 | 1.9 | 53.1 | 4.6 |
| 1 5 2 | 2.2510 | 40.02 | 2 | 155.6 | 1.6 | 53.0 | 4.3 |
| 2 4 4 | 2.1707 | 41.57 | 2 | 506.4 | 15.7 | 149.0 | 31.7 |
| 2 2 −4 | 2.1660 | 41.67 | 2 | 478.0 | 13.9 | 148.3 | 31.3 |
| 2 −1 4 | 2.1630 | 41.72 | 2 | 505.9 | 15.5 | 154.0 | 33.6 |
| −2 3 4 | 2.1623 | 41.74 | 2 | 498.2 | 15.0 | 146.9 | 30.6 |
| 3 4 2 | 2.1488 | 42.01 | 2 | 44.8 | 0.1 | 48.3 | 3.3 |
| 3 3 −2 | 2.1458 | 42.08 | 2 | 103.6 | 0.6 | 59.8 | 5.0 |
| 0 5 0 | 2.1353 | 42.29 | 2 | 512.7 | 15.5 | 115.9 | 18.6 |
| 2 5 2 | 2.1285 | 42.43 | 2 | 295.1 | 5.1 | 13.1 | 0.2 |
| 2 4 −2 | 2.1257 | 42.49 | 2 | 320.1 | 6.0 | 4.2 | 0.0 |
| −2 4 2 | 2.1187 | 42.64 | 2 | 299.1 | 5.2 | 11.8 | 0.2 |
| 2 −3 2 | 2.1184 | 42.64 | 2 | 308.7 | 5.5 | 8.6 | 0.1 |
| 4 1 0 | 2.1144 | 42.73 | 2 | 744.2 | 31.8 | 271.2 | 100.0 |
| 3 2 4 | 2.0926 | 43.20 | 2 | 150.5 | 1.3 | 55.5 | 4.1 |
| 3 0 −4 | 2.0888 | 43.28 | 2 | 176.3 | 1.7 | 55.6 | 4.1 |
| 2 5 0 | 2.0736 | 43.61 | 2 | 220.7 | 2.7 | 50.3 | 3.3 |
| 2 −4 0 | 2.0647 | 43.81 | 2 | 221.4 | 2.7 | 48.5 | 3.1 |
| 0 5 4 | 2.0305 | 44.59 | 2 | 420.6 | 9.2 | 140.6 | 25.0 |
| 0 3 −4 | 2.0279 | 44.65 | 2 | 446.9 | 10.4 | 147.3 | 27.3 |
| 1 2 6 | 2.0208 | 44.82 | 2 | 228.8 | 2.7 | 61.4 | 4.7 |
| −1 1 6 | 2.0189 | 44.86 | 2 | 267.5 | 3.7 | 64.6 | 5.2 |
| 3 0 4 | 1.9783 | 45.83 | 2 | 185.7 | 1.7 | 52.5 | 3.3 |
| −3 2 4 | 1.9763 | 45.88 | 2 | 216.9 | 2.3 | 60.8 | 4.4 |
| 4 3 2 | 1.9314 | 47.01 | 2 | 287.5 | 3.8 | 84.9 | 8.3 |
| 4 2 −2 | 1.9291 | 47.07 | 2 | 300.6 | 4.2 | 82.4 | 7.8 |
| 4 0 2 | 1.9262 | 47.14 | 2 | 281.2 | 3.6 | 83.9 | 8.1 |
| −4 1 2 | 1.9248 | 47.18 | 2 | 271.9 | 3.4 | 75.6 | 6.5 |
| 3 4 4 | 1.9195 | 47.32 | 2 | 236.8 | 2.6 | 59.3 | 4.0 |
| 3 2 −4 | 1.9154 | 47.43 | 2 | 214.2 | 2.1 | 59.0 | 3.9 |
| 0 4 6 | 1.8727 | 48.58 | 2 | 427.1 | 7.8 | 125.8 | 17.2 |
| 0 1 −6 | 1.8707 | 48.63 | 2 | 395.4 | 6.7 | 113.7 | 14.1 |
| 2 2 6 | 1.8694 | 48.67 | 2 | 376.0 | 6.1 | 20.4 | 0.5 |
| −2 1 6 | 1.8668 | 48.74 | 2 | 389.0 | 6.5 | 22.2 | 0.5 |
| 0 6 2 | 1.8544 | 49.09 | 2 | 222.9 | 2.1 | 65.3 | 4.6 |
| 0 5 −2 | 1.8531 | 49.13 | 2 | 218.5 | 2.0 | 67.1 | 4.8 |
| 2 6 2 | 1.8275 | 49.86 | 2 | 407.0 | 6.7 | 104.8 | 11.4 |
| 2 5 −2 | 1.8255 | 49.92 | 2 | 419.4 | 7.1 | 113.2 | 13.3 |
| 4 4 0 | 1.8218 | 50.03 | 2 | 219.2 | 1.9 | 100.4 | 10.5 |
| −2 5 2 | 1.8199 | 50.08 | 2 | 422.1 | 7.1 | 109.8 | 12.5 |
| 2 −4 2 | 1.8196 | 50.09 | 2 | 416.7 | 7.0 | 111.5 | 12.9 |
| 4 4 2 | 1.8177 | 50.15 | 2 | 460.2 | 8.5 | 95.6 | 9.4 |
| 4 3 −2 | 1.8155 | 50.21 | 2 | 448.4 | 8.0 | 90.3 | 8.4 |
| 4 −2 0 | 1.8138 | 50.26 | 2 | 190.8 | 1.4 | 94.4 | 9.2 |
| 4 −1 2 | 1.8105 | 50.36 | 2 | 468.2 | 8.7 | 94.0 | 9.1 |
| −4 2 2 | 1.8095 | 50.39 | 2 | 474.2 | 8.9 | 99.1 | 10.1 |
| −1 4 6 | 1.7928 | 50.89 | 2 | 221.2 | 1.9 | 59.2 | 3.5 |
| 1 −1 6 | 1.7921 | 50.91 | 2 | 240.7 | 2.2 | 66.5 | 4.5 |
| 1 6 4 | 1.7863 | 51.09 | 2 | 185.3 | 1.3 | 65.0 | 4.2 |
| 2 6 0 | 1.7675 | 51.67 | 2 | 165.9 | 1.0 | 57.6 | 3.3 |
| 0 6 4 | 1.7638 | 51.79 | 2 | 294.5 | 3.2 | 15.5 | 0.2 |
| 0 4 −4 | 1.7617 | 51.86 | 2 | 286.3 | 3.0 | 9.1 | 0.1 |
| 2 −5 0 | 1.7608 | 51.88 | 2 | 164.1 | 1.0 | 60.6 | 3.6 |
| 4 2 4 | 1.7523 | 52.15 | 2 | 420.4 | 6.5 | 55.6 | 3.0 |
| 4 0 −4 | 1.7495 | 52.25 | 2 | 423.0 | 6.5 | 55.9 | 3.0 |
| 2 6 4 | 1.7291 | 52.91 | 2 | 186.1 | 1.2 | 61.5 | 3.6 |
| 2 4 −4 | 1.7260 | 53.01 | 2 | 191.4 | 1.3 | 60.6 | 3.5 |
| 1 5 6 | 1.7243 | 53.07 | 2 | 196.2 | 1.4 | 64.1 | 3.9 |
| −2 5 4 | 1.7226 | 53.12 | 2 | 205.0 | 1.5 | 63.6 | 3.8 |
| 2 −3 4 | 1.7222 | 53.14 | 2 | 172.7 | 1.0 | 57.2 | 3.1 |
| 1 2 −6 | 1.7214 | 53.17 | 2 | 204.1 | 1.5 | 63.4 | 3.8 |
| 4 5 2 | 1.6788 | 54.63 | 2 | 225.6 | 1.7 | 84.2 | 6.4 |
| 4 4 −2 | 1.6769 | 54.69 | 2 | 252.6 | 2.1 | 82.8 | 6.1 |
| 4 −2 2 | 1.6708 | 54.91 | 2 | 217.8 | 1.5 | 78.5 | 5.5 |
| −4 3 2 | 1.6702 | 54.93 | 2 | 229.3 | 1.7 | 83.5 | 6.2 |
| 0 2 8 | 1.5618 | 59.11 | 2 | 343.6 | 3.3 | 103.1 | 8.4 |
| 0 3 8 | 1.5456 | 59.79 | 2 | 119.7 | 0.4 | 86.8 | 5.9 |
| 0 1 8 | 1.5450 | 59.81 | 2 | 170.1 | 0.8 | 107.4 | 9.0 |
| 2 7 4 | 1.5396 | 60.04 | 2 | 258.7 | 1.8 | 94.6 | 6.9 |
| 2 5 −4 | 1.5371 | 60.15 | 2 | 240.4 | 1.5 | 87.0 | 5.9 |
| −2 6 4 | 1.5342 | 60.28 | 2 | 242.5 | 1.5 | 93.9 | 6.8 |
| 2 7 0 | 1.5337 | 60.30 | 2 | 250.5 | 1.7 | 121.0 | 11.3 |
| 2 6 6 | 1.5337 | 60.30 | 2 | 211.5 | 1.2 | 72.6 | 4.1 |
| 2 −4 4 | 1.5336 | 60.30 | 2 | 239.2 | 1.5 | 85.4 | 5.6 |
| 2 3 −6 | 1.5305 | 60.44 | 2 | 246.3 | 1.6 | 79.3 | 4.8 |
| −2 5 6 | 1.5290 | 60.50 | 2 | 219.6 | 1.3 | 72.9 | 4.1 |
| 2 −2 6 | 1.5288 | 60.51 | 2 | 232.3 | 1.4 | 77.7 | 4.6 |
| 2 −6 0 | 1.5285 | 60.52 | 2 | 253.8 | 1.7 | 123.2 | 11.6 |
| 4 6 0 | 1.5062 | 61.52 | 2 | 282.1 | 2.0 | 77.8 | 4.5 |
| 4 −4 0 | 1.4987 | 61.86 | 2 | 297.0 | 2.2 | 83.7 | 5.2 |
| 4 6 4 | 1.4682 | 63.29 | 2 | 254.8 | 1.5 | 105.5 | 8.0 |
| 4 4 −4 | 1.4655 | 63.42 | 2 | 266.0 | 1.7 | 107.8 | 8.3 |
| 4 −2 4 | 1.4616 | 63.61 | 2 | 260.1 | 1.6 | 110.0 | 8.6 |
| −4 4 4 | 1.4609 | 63.64 | 2 | 251.0 | 1.5 | 106.3 | 8.0 |
| 0 5 8 | 1.4308 | 65.15 | 2 | 42.2 | 0.0 | 68.5 | 3.2 |
| 0 7 6 | 1.4208 | 65.66 | 2 | 202.1 | 0.9 | 66.5 | 3.0 |
| 5 −2 2 | 1.4136 | 66.04 | 2 | 113.1 | 0.3 | 70.5 | 3.4 |
| −5 3 2 | 1.4131 | 66.06 | 2 | 79.9 | 0.1 | 70.5 | 3.4 |
| 4 5 6 | 1.4045 | 66.52 | 2 | 349.1 | 2.6 | 108.7 | 7.9 |
| 4 2 −6 | 1.4015 | 66.68 | 2 | 321.6 | 2.2 | 97.8 | 6.4 |
| 4 0 6 | 1.4006 | 66.73 | 2 | 346.3 | 2.5 | 106.9 | 7.6 |
| −4 3 6 | 1.3993 | 66.80 | 2 | 349.9 | 2.6 | 107.2 | 7.6 |
| 4 7 2 | 1.3979 | 66.88 | 2 | 278.7 | 1.6 | 76.8 | 3.9 |
| 4 6 −2 | 1.3965 | 66.95 | 2 | 287.1 | 1.7 | 84.1 | 4.7 |
| 4 −4 2 | 1.3906 | 67.27 | 2 | 266.5 | 1.5 | 75.5 | 3.8 |
| −4 5 2 | 1.3905 | 67.28 | 2 | 267.3 | 1.5 | 77.3 | 3.9 |
| 5 6 2 | 1.3726 | 68.27 | 2 | 130.8 | 0.3 | 73.0 | 3.4 |
| 0 8 4 | 1.3713 | 68.35 | 2 | 96.4 | 0.2 | 72.5 | 3.4 |
| 0 6 −4 | 1.3698 | 68.43 | 2 | 139.2 | 0.4 | 80.8 | 4.2 |

### Ordering F2-58

DFT's static cell, in P1, has a = 8.400, b = 11.231 and c = 12.384 Å, with α = 74.2°, β = 89.9° and γ = 78.7°. The thermal strain comes from the learned potential's phonons in twelve strained cells. To first order it is the elastic compliance times Σ E·γ/V, where E is a mode's energy with its zero-point part, γ its Grüneisen tensor and V the volume. At 300 K that gives 0.86%, 0.96% and 0.49% along a, b and c. The cell then has a = 8.472, b = 11.339 and c = 12.445 Å, with α = 74.1°, β = 89.9° and γ = 78.9°, which is 2.3% larger in volume. The fractional coordinates are left as DFT's.

#### Thermal motion

An atom of mass m has U = Σ E·e·e*/(m·ω²), averaged over the mesh's wave vectors and summed over the branches, where E is a mode's energy with its zero-point part and e the atom's part of its eigenvector. These come from the learned potential's harmonic phonons, on a mesh of 8×6×6. A finite mesh misses a little of the longest waves' motion. At 300 K the distinct sites have the following, in Å², with B = 8π²U for the mean.

| Element and Wyckoff letter | x | y | z | Least U | Middle | Greatest | Mean U | B |
| --- | --- | --- | --- | --- | --- | --- | --- | --- |
| Sn a | 0.5026 | 0.9235 | 0.0868 | 0.0126 | 0.0153 | 0.0182 | 0.0154 | 1.21 |
| Rb a | 0.7049 | 0.0802 | 0.2954 | 0.0168 | 0.0180 | 0.0240 | 0.0196 | 1.55 |
| F a | 0.7448 | 0.8208 | 0.4386 | 0.0216 | 0.0547 | 0.0746 | 0.0503 | 3.97 |
| F a | 0.2291 | 0.9818 | 0.0417 | 0.0125 | 0.0223 | 0.0504 | 0.0284 | 2.24 |
| F a | 0.9815 | 0.0653 | 0.1651 | 0.0153 | 0.0213 | 0.0280 | 0.0215 | 1.70 |
| Sn a | 0.8249 | 0.6819 | 0.3672 | 0.0165 | 0.0208 | 0.0285 | 0.0219 | 1.73 |
| Ag a | 0.0035 | 0.6870 | 0.1808 | 0.0151 | 0.0254 | 0.0556 | 0.0320 | 2.53 |
| F a | 0.6724 | 0.3081 | 0.6313 | 0.0152 | 0.0215 | 0.0263 | 0.0210 | 1.66 |
| F a | 0.0657 | 0.6910 | 0.4429 | 0.0251 | 0.0448 | 0.1269 | 0.0656 | 5.18 |
| F a | 0.8081 | 0.5438 | 0.0010 | 0.0222 | 0.0586 | 0.0892 | 0.0567 | 4.47 |
| Sn a | 0.6184 | 0.4425 | 0.7112 | 0.0131 | 0.0144 | 0.0182 | 0.0152 | 1.20 |
| Rb a | 0.4024 | 0.2858 | 0.5082 | 0.0165 | 0.0184 | 0.0250 | 0.0200 | 1.58 |
| F a | 0.9575 | 0.0628 | 0.4377 | 0.0163 | 0.0243 | 0.0306 | 0.0237 | 1.87 |
| F a | 0.8725 | 0.4007 | 0.7540 | 0.0122 | 0.0275 | 0.0548 | 0.0315 | 2.49 |
| F a | 0.6351 | 0.3086 | 0.8572 | 0.0156 | 0.0224 | 0.0340 | 0.0240 | 1.89 |
| Sn a | 0.0023 | 0.9297 | 0.0870 | 0.0126 | 0.0143 | 0.0181 | 0.0150 | 1.19 |
| K a | 0.2032 | 0.0841 | 0.3047 | 0.0180 | 0.0199 | 0.0262 | 0.0214 | 1.69 |
| F a | 0.8296 | 0.5394 | 0.5063 | 0.0205 | 0.0479 | 0.0774 | 0.0486 | 3.84 |
| F a | 0.7304 | 0.9722 | 0.1099 | 0.0127 | 0.0215 | 0.0514 | 0.0285 | 2.25 |
| F a | 0.4384 | 0.0500 | 0.1744 | 0.0152 | 0.0217 | 0.0285 | 0.0218 | 1.72 |
| Sn a | 0.3229 | 0.6873 | 0.4262 | 0.0167 | 0.0225 | 0.0277 | 0.0223 | 1.76 |
| Ag a | 0.4819 | 0.6841 | 0.1150 | 0.0151 | 0.0238 | 0.0571 | 0.0320 | 2.53 |
| F a | 0.1193 | 0.3178 | 0.6272 | 0.0152 | 0.0228 | 0.0298 | 0.0226 | 1.79 |
| F a | 0.2534 | 0.8293 | 0.2866 | 0.0219 | 0.0520 | 0.0791 | 0.0510 | 4.03 |
| F a | 0.5683 | 0.6766 | 0.3521 | 0.0254 | 0.0435 | 0.1300 | 0.0663 | 5.23 |
| Sn a | 0.1169 | 0.4484 | 0.7097 | 0.0131 | 0.0146 | 0.0187 | 0.0155 | 1.22 |
| Rb a | 0.4044 | 0.2861 | 0.0090 | 0.0165 | 0.0182 | 0.0230 | 0.0192 | 1.52 |
| F a | 0.4635 | 0.0594 | 0.4394 | 0.0154 | 0.0250 | 0.0291 | 0.0232 | 1.83 |
| F a | 0.3742 | 0.3871 | 0.6993 | 0.0128 | 0.0215 | 0.0552 | 0.0298 | 2.35 |
| F a | 0.1572 | 0.3174 | 0.8589 | 0.0156 | 0.0223 | 0.0262 | 0.0214 | 1.69 |
| Sn a | 0.0010 | 0.9327 | 0.5876 | 0.0124 | 0.0146 | 0.0192 | 0.0154 | 1.22 |
| Rb a | 0.2028 | 0.0854 | 0.8044 | 0.0169 | 0.0184 | 0.0231 | 0.0195 | 1.54 |
| F a | 0.2308 | 0.8261 | 0.7907 | 0.0216 | 0.0474 | 0.0910 | 0.0533 | 4.21 |
| F a | 0.7270 | 0.9877 | 0.5853 | 0.0118 | 0.0280 | 0.0751 | 0.0383 | 3.03 |
| F a | 0.4587 | 0.0494 | 0.6781 | 0.0159 | 0.0248 | 0.0314 | 0.0240 | 1.90 |
| Sn a | 0.3162 | 0.6852 | 0.9273 | 0.0166 | 0.0216 | 0.0277 | 0.0220 | 1.73 |
| Ag a | 0.4926 | 0.6842 | 0.6136 | 0.0155 | 0.0243 | 0.0562 | 0.0320 | 2.53 |
| F a | 0.1199 | 0.3102 | 0.1309 | 0.0151 | 0.0223 | 0.0344 | 0.0239 | 1.89 |
| F a | 0.5560 | 0.7021 | 0.8495 | 0.0244 | 0.0451 | 0.1548 | 0.0748 | 5.90 |
| F a | 0.3167 | 0.5464 | 0.3572 | 0.0225 | 0.0595 | 0.0746 | 0.0522 | 4.12 |
| Sn a | 0.1216 | 0.4414 | 0.2122 | 0.0132 | 0.0145 | 0.0182 | 0.0153 | 1.21 |
| K a | 0.9022 | 0.2903 | 0.9891 | 0.0178 | 0.0188 | 0.0250 | 0.0205 | 1.62 |
| F a | 0.4874 | 0.0595 | 0.9422 | 0.0152 | 0.0224 | 0.0252 | 0.0209 | 1.65 |
| F a | 0.3785 | 0.3780 | 0.2046 | 0.0127 | 0.0212 | 0.0527 | 0.0289 | 2.28 |
| F a | 0.1563 | 0.3065 | 0.3589 | 0.0156 | 0.0222 | 0.0276 | 0.0218 | 1.72 |
| Sn a | 0.5038 | 0.9253 | 0.5864 | 0.0127 | 0.0154 | 0.0193 | 0.0158 | 1.25 |
| K a | 0.7047 | 0.0838 | 0.7919 | 0.0182 | 0.0194 | 0.0260 | 0.0212 | 1.67 |
| F a | 0.3302 | 0.5453 | 0.8547 | 0.0211 | 0.0507 | 0.0797 | 0.0505 | 3.99 |
| F a | 0.2306 | 0.9840 | 0.5601 | 0.0117 | 0.0292 | 0.0710 | 0.0373 | 2.94 |
| F a | 0.9628 | 0.0687 | 0.6659 | 0.0154 | 0.0239 | 0.0297 | 0.0230 | 1.82 |
| Sn a | 0.8167 | 0.6885 | 0.8666 | 0.0167 | 0.0224 | 0.0286 | 0.0226 | 1.78 |
| Ag a | 0.9886 | 0.6922 | 0.6794 | 0.0151 | 0.0256 | 0.0600 | 0.0336 | 2.65 |
| F a | 0.6752 | 0.3124 | 0.1294 | 0.0152 | 0.0218 | 0.0256 | 0.0209 | 1.65 |
| F a | 0.7570 | 0.8298 | 0.9382 | 0.0227 | 0.0590 | 0.0809 | 0.0542 | 4.28 |
| F a | 0.0637 | 0.6702 | 0.9467 | 0.0249 | 0.0453 | 0.1588 | 0.0763 | 6.03 |
| Sn a | 0.6174 | 0.4447 | 0.2111 | 0.0131 | 0.0145 | 0.0183 | 0.0153 | 1.21 |
| K a | 0.9019 | 0.2900 | 0.4903 | 0.0182 | 0.0186 | 0.0233 | 0.0200 | 1.58 |
| F a | 0.9330 | 0.0616 | 0.9408 | 0.0155 | 0.0210 | 0.0304 | 0.0223 | 1.76 |
| F a | 0.8706 | 0.4064 | 0.2537 | 0.0122 | 0.0272 | 0.0535 | 0.0309 | 2.44 |
| F a | 0.6365 | 0.3141 | 0.3596 | 0.0156 | 0.0223 | 0.0296 | 0.0225 | 1.78 |

| T (K) | Mean U of Sn | Mean U of Rb | Mean U of F | Mean U of Ag | Mean U of K |
| --- | --- | --- | --- | --- | --- |
| 0 | 0.0018 | 0.0026 | 0.0060 | 0.0029 | 0.0039 |
| 100 | 0.0062 | 0.0069 | 0.0137 | 0.0111 | 0.0078 |
| 200 | 0.0118 | 0.0132 | 0.0248 | 0.0217 | 0.0141 |
| 300 | 0.0176 | 0.0196 | 0.0364 | 0.0324 | 0.0208 |
| 400 | 0.0235 | 0.0260 | 0.0482 | 0.0431 | 0.0275 |
| 600 | 0.0351 | 0.0389 | 0.0719 | 0.0646 | 0.0410 |
| 900 | 0.0526 | 0.0583 | 0.1075 | 0.0969 | 0.0614 |

#### The strongest X-ray line, worked through

For 2 0 −2, d = 3.4987 Å, so 2θ = 25.44° and sin θ/λ = 0.1429 per Å. Each element's sum is over its atoms in the calculated cell of 60, and holds their phases and thermal factors.

| Element | f (electrons) | Sum, real part | Imaginary part |
| --- | --- | --- | --- |
| Sn | 43.74 | 5.500 | −9.918 |
| Rb | 31.98 | 1.169 | −3.696 |
| F | 7.68 | −2.870 | 3.586 |
| Ag | 41.57 | −1.332 | −3.222 |
| K | 15.46 | 1.604 | −3.524 |

Adding f times each sum gives |F| = 747.7 electrons. The line's strength is |F|² times the number of equivalent reflections, 2, times the Lorentz and polarisation factor (1 + cos²2θ)/(sin²θ·cos θ) = 38.4. Neutrons have the same form without the factor 1 + cos²2θ.

#### Lines

From 2θ = 3.1° to 70°, 287 distinct reflections reach 1% of the strongest for X-rays or for neutrons. These are the 150 strongest. Reflections that overlap are listed apart.

| h k l | d (Å) | 2θ (°) | Equivalents | X-ray F (electrons) | X-ray strength (strongest = 100) | Neutron F (fm) | Neutron strength (strongest = 100) |
| --- | --- | --- | --- | --- | --- | --- | --- |
| 0 1 0 | 10.6811 | 8.27 | 2 | 187.3 | 62.4 | 8.5 | 2.3 |
| 0 0 2 | 5.9742 | 14.82 | 2 | 172.5 | 16.3 | 7.1 | 0.5 |
| 0 1 2 | 5.9742 | 14.82 | 2 | 176.8 | 17.1 | 9.4 | 0.9 |
| 1 0 −2 | 4.9788 | 17.80 | 2 | 111.9 | 4.7 | 10.8 | 0.8 |
| 1 0 2 | 4.7286 | 18.75 | 2 | 111.6 | 4.2 | 6.1 | 0.2 |
| 0 1 −2 | 4.6856 | 18.92 | 2 | 199.3 | 13.2 | 72.5 | 33.2 |
| 0 2 2 | 4.6855 | 18.92 | 2 | 182.9 | 11.1 | 68.7 | 29.8 |
| 2 1 0 | 4.1602 | 21.34 | 2 | 162.4 | 6.8 | 6.9 | 0.2 |
| 2 0 0 | 4.1502 | 21.39 | 2 | 174.2 | 7.8 | 9.1 | 0.4 |
| 2 2 0 | 3.6508 | 24.36 | 2 | 232.0 | 10.5 | 37.7 | 5.5 |
| 2 −1 0 | 3.6305 | 24.50 | 2 | 221.7 | 9.5 | 36.0 | 5.0 |
| 0 3 0 | 3.5604 | 24.99 | 2 | 442.4 | 36.4 | 127.2 | 59.5 |
| 0 2 −2 | 3.5222 | 25.27 | 2 | 446.3 | 36.2 | 72.6 | 19.0 |
| 0 3 2 | 3.5221 | 25.27 | 2 | 459.8 | 38.4 | 74.4 | 20.0 |
| 2 1 2 | 3.5047 | 25.39 | 2 | 740.1 | 98.3 | 101.1 | 36.5 |
| 2 0 −2 | 3.4987 | 25.44 | 2 | 747.7 | 100.0 | 102.6 | 37.5 |
| 2 2 2 | 3.3352 | 26.71 | 2 | 141.8 | 3.2 | 19.5 | 1.2 |
| 2 0 2 | 3.3249 | 26.79 | 2 | 145.2 | 3.4 | 18.1 | 1.1 |
| −2 1 2 | 3.3197 | 26.83 | 2 | 154.5 | 3.8 | 14.8 | 0.7 |
| 0 1 4 | 3.1112 | 28.67 | 2 | 651.1 | 58.9 | 66.2 | 12.4 |
| 1 −2 2 | 3.0663 | 29.10 | 2 | 148.1 | 3.0 | 42.2 | 4.9 |
| −1 3 2 | 3.0642 | 29.12 | 2 | 120.8 | 2.0 | 33.1 | 3.0 |
| 2 3 0 | 3.0177 | 29.58 | 2 | 359.4 | 16.8 | 44.0 | 5.2 |
| 2 −2 0 | 2.9987 | 29.77 | 2 | 371.2 | 17.6 | 45.2 | 5.4 |
| 0 0 4 | 2.9871 | 29.89 | 2 | 139.9 | 2.5 | 46.0 | 5.5 |
| 0 2 4 | 2.9871 | 29.89 | 2 | 177.7 | 4.0 | 56.0 | 8.2 |
| 1 1 4 | 2.9150 | 30.64 | 2 | 148.9 | 2.7 | 51.3 | 6.6 |
| −1 1 4 | 2.9116 | 30.68 | 2 | 79.8 | 0.8 | 49.5 | 6.1 |
| 1 2 4 | 2.8639 | 31.21 | 2 | 112.8 | 1.5 | 41.9 | 4.2 |
| −1 2 4 | 2.7602 | 32.41 | 2 | 142.7 | 2.2 | 41.6 | 3.9 |
| 1 4 2 | 2.7543 | 32.48 | 2 | 134.4 | 1.9 | 49.3 | 5.4 |
| 1 3 −2 | 2.7529 | 32.50 | 2 | 137.7 | 2.0 | 55.4 | 6.9 |
| 0 3 −2 | 2.7400 | 32.66 | 2 | 365.4 | 14.0 | 102.2 | 23.2 |
| 0 4 2 | 2.7400 | 32.66 | 2 | 343.7 | 12.4 | 98.4 | 21.5 |
| 0 4 0 | 2.6703 | 33.53 | 2 | 363.8 | 13.1 | 30.2 | 1.9 |
| 1 3 4 | 2.6380 | 33.96 | 2 | 147.4 | 2.1 | 47.4 | 4.6 |
| 2 3 −2 | 2.5020 | 35.86 | 2 | 192.5 | 3.2 | 15.7 | 0.5 |
| 1 −1 4 | 2.4862 | 36.10 | 2 | 180.7 | 2.8 | 60.5 | 6.8 |
| −1 3 4 | 2.4840 | 36.13 | 2 | 168.8 | 2.4 | 63.0 | 7.3 |
| 2 4 0 | 2.4836 | 36.14 | 2 | 271.9 | 6.2 | 45.3 | 3.8 |
| 1 −3 2 | 2.4733 | 36.29 | 2 | 126.7 | 1.3 | 52.8 | 5.1 |
| −1 4 2 | 2.4722 | 36.31 | 2 | 120.7 | 1.2 | 57.8 | 6.1 |
| 2 −3 0 | 2.4687 | 36.36 | 2 | 254.9 | 5.4 | 41.2 | 3.1 |
| 3 0 2 | 2.4602 | 36.49 | 2 | 76.7 | 0.5 | 52.5 | 5.0 |
| −3 1 2 | 2.4570 | 36.54 | 2 | 64.9 | 0.3 | 50.3 | 4.6 |
| 2 3 4 | 2.3698 | 37.94 | 2 | 87.4 | 0.6 | 109.0 | 20.0 |
| 2 1 −4 | 2.3661 | 38.00 | 2 | 125.2 | 1.2 | 110.2 | 20.4 |
| 2 0 4 | 2.3643 | 38.03 | 2 | 95.4 | 0.7 | 107.0 | 19.2 |
| −2 2 4 | 2.3606 | 38.09 | 2 | 123.7 | 1.1 | 113.9 | 21.7 |
| 1 4 4 | 2.3376 | 38.48 | 2 | 166.6 | 2.0 | 58.0 | 5.5 |
| 1 2 −4 | 2.3358 | 38.51 | 2 | 163.5 | 2.0 | 54.5 | 4.9 |
| 1 5 2 | 2.2506 | 40.03 | 2 | 156.2 | 1.6 | 53.0 | 4.3 |
| 2 4 4 | 2.1676 | 41.63 | 2 | 508.2 | 15.9 | 148.4 | 31.4 |
| 2 2 −4 | 2.1647 | 41.69 | 2 | 481.9 | 14.2 | 150.7 | 32.3 |
| 2 −1 4 | 2.1605 | 41.78 | 2 | 512.0 | 16.0 | 156.0 | 34.5 |
| −2 3 4 | 2.1577 | 41.83 | 2 | 502.8 | 15.4 | 147.7 | 30.8 |
| 3 3 −2 | 2.1489 | 42.01 | 2 | 102.0 | 0.6 | 57.4 | 4.6 |
| 0 5 0 | 2.1362 | 42.27 | 2 | 514.3 | 15.7 | 115.3 | 18.4 |
| 2 5 2 | 2.1294 | 42.41 | 2 | 297.3 | 5.2 | 13.0 | 0.2 |
| 2 4 −2 | 2.1281 | 42.44 | 2 | 323.6 | 6.2 | 2.7 | 0.0 |
| 2 −3 2 | 2.1187 | 42.64 | 2 | 309.8 | 5.6 | 8.3 | 0.1 |
| 4 1 0 | 2.1180 | 42.65 | 2 | 736.3 | 31.6 | 270.6 | 100.0 |
| −2 4 2 | 2.1173 | 42.67 | 2 | 293.5 | 5.0 | 14.2 | 0.3 |
| 3 2 4 | 2.0910 | 43.23 | 2 | 145.1 | 1.2 | 51.3 | 3.5 |
| 3 0 −4 | 2.0871 | 43.32 | 2 | 172.2 | 1.7 | 53.6 | 3.8 |
| 2 5 0 | 2.0763 | 43.55 | 2 | 206.3 | 2.4 | 48.6 | 3.1 |
| 0 1 6 | 2.0645 | 43.82 | 2 | 172.2 | 1.6 | 52.9 | 3.6 |
| 0 2 6 | 2.0644 | 43.82 | 2 | 169.5 | 1.6 | 48.9 | 3.1 |
| 0 3 −4 | 2.0263 | 44.69 | 2 | 459.2 | 11.1 | 149.7 | 28.2 |
| 0 5 4 | 2.0263 | 44.69 | 2 | 430.5 | 9.7 | 144.7 | 26.4 |
| 1 2 6 | 2.0134 | 44.99 | 2 | 220.2 | 2.5 | 55.8 | 3.9 |
| −1 1 6 | 2.0117 | 45.03 | 2 | 253.6 | 3.3 | 58.5 | 4.2 |
| 3 0 4 | 1.9770 | 45.86 | 2 | 177.1 | 1.6 | 50.0 | 3.0 |
| −3 2 4 | 1.9737 | 45.94 | 2 | 217.6 | 2.3 | 60.3 | 4.4 |
| 2 3 −4 | 1.9400 | 46.79 | 2 | 258.9 | 3.2 | 48.9 | 2.8 |
| 4 3 2 | 1.9341 | 46.94 | 2 | 298.9 | 4.2 | 86.8 | 8.7 |
| 4 2 −2 | 1.9320 | 46.99 | 2 | 314.1 | 4.6 | 87.4 | 8.8 |
| 4 0 2 | 1.9280 | 47.10 | 2 | 292.2 | 4.0 | 86.8 | 8.7 |
| −4 1 2 | 1.9260 | 47.15 | 2 | 275.5 | 3.5 | 77.2 | 6.8 |
| 3 4 4 | 1.9185 | 47.35 | 2 | 234.6 | 2.5 | 57.9 | 3.8 |
| 3 2 −4 | 1.9155 | 47.42 | 2 | 207.9 | 2.0 | 56.9 | 3.7 |
| −1 5 4 | 1.9024 | 47.77 | 2 | 152.3 | 1.0 | 52.0 | 3.0 |
| 0 1 −6 | 1.8659 | 48.77 | 2 | 385.0 | 6.4 | 111.8 | 13.6 |
| 0 4 6 | 1.8659 | 48.77 | 2 | 423.5 | 7.7 | 127.6 | 17.6 |
| 2 2 6 | 1.8642 | 48.81 | 2 | 388.6 | 6.5 | 20.6 | 0.5 |
| −2 1 6 | 1.8615 | 48.89 | 2 | 397.4 | 6.8 | 20.5 | 0.5 |
| 0 5 −2 | 1.8538 | 49.10 | 2 | 210.3 | 1.9 | 65.5 | 4.6 |
| 0 6 2 | 1.8538 | 49.10 | 2 | 212.4 | 1.9 | 63.7 | 4.3 |
| 2 6 2 | 1.8283 | 49.83 | 2 | 410.2 | 6.9 | 106.4 | 11.8 |
| 2 5 −2 | 1.8275 | 49.86 | 2 | 416.2 | 7.1 | 110.6 | 12.8 |
| 4 4 0 | 1.8254 | 49.92 | 2 | 216.3 | 1.9 | 101.7 | 10.8 |
| 4 4 2 | 1.8202 | 50.07 | 2 | 476.7 | 9.2 | 97.6 | 9.9 |
| 2 −4 2 | 1.8199 | 50.08 | 2 | 418.3 | 7.1 | 111.5 | 12.9 |
| −2 5 2 | 1.8190 | 50.11 | 2 | 424.2 | 7.3 | 109.8 | 12.5 |
| 4 3 −2 | 1.8185 | 50.12 | 2 | 466.4 | 8.8 | 95.4 | 9.4 |
| 4 −2 0 | 1.8153 | 50.22 | 2 | 179.7 | 1.3 | 93.3 | 9.0 |
| 4 −1 2 | 1.8118 | 50.32 | 2 | 490.7 | 9.7 | 99.7 | 10.2 |
| −4 2 2 | 1.8101 | 50.37 | 2 | 492.8 | 9.7 | 102.4 | 10.8 |
| 1 −1 6 | 1.7879 | 51.04 | 2 | 235.8 | 2.2 | 63.2 | 4.0 |
| −1 4 6 | 1.7867 | 51.08 | 2 | 212.9 | 1.8 | 55.7 | 3.1 |
| 1 6 4 | 1.7840 | 51.16 | 2 | 180.8 | 1.3 | 62.3 | 3.9 |
| 2 6 0 | 1.7696 | 51.61 | 2 | 165.9 | 1.0 | 58.3 | 3.4 |
| 2 −5 0 | 1.7611 | 51.87 | 2 | 164.1 | 1.0 | 60.6 | 3.6 |
| 0 4 −4 | 1.7611 | 51.88 | 2 | 290.4 | 3.2 | 6.9 | 0.0 |
| 0 6 4 | 1.7611 | 51.88 | 2 | 302.2 | 3.4 | 15.6 | 0.2 |
| 4 2 4 | 1.7523 | 52.15 | 2 | 422.2 | 6.6 | 57.0 | 3.1 |
| 4 0 −4 | 1.7493 | 52.25 | 2 | 421.8 | 6.5 | 56.4 | 3.1 |
| 2 6 4 | 1.7278 | 52.95 | 2 | 188.3 | 1.3 | 64.1 | 3.9 |
| 2 4 −4 | 1.7263 | 53.00 | 2 | 189.3 | 1.3 | 62.3 | 3.7 |
| 2 −3 4 | 1.7213 | 53.17 | 2 | 179.7 | 1.1 | 60.6 | 3.4 |
| −2 5 4 | 1.7199 | 53.22 | 2 | 209.4 | 1.5 | 68.0 | 4.3 |
| 1 5 6 | 1.7193 | 53.23 | 2 | 193.9 | 1.3 | 62.7 | 3.7 |
| 1 2 −6 | 1.7182 | 53.27 | 2 | 198.7 | 1.4 | 62.8 | 3.7 |
| 0 2 −6 | 1.7155 | 53.36 | 2 | 248.3 | 2.2 | 60.1 | 3.4 |
| 4 5 2 | 1.6810 | 54.55 | 2 | 205.3 | 1.4 | 78.5 | 5.6 |
| 4 4 −2 | 1.6797 | 54.59 | 2 | 234.6 | 1.8 | 80.7 | 5.9 |
| 4 −2 2 | 1.6718 | 54.87 | 2 | 194.3 | 1.2 | 74.3 | 4.9 |
| −4 3 2 | 1.6705 | 54.92 | 2 | 205.7 | 1.4 | 79.7 | 5.7 |
| 0 2 8 | 1.5556 | 59.36 | 2 | 372.8 | 3.8 | 114.8 | 10.4 |
| 0 1 8 | 1.5394 | 60.05 | 2 | 172.6 | 0.8 | 111.4 | 9.6 |
| 0 3 8 | 1.5394 | 60.05 | 2 | 113.4 | 0.3 | 89.6 | 6.2 |
| 2 7 4 | 1.5387 | 60.08 | 2 | 249.4 | 1.7 | 90.8 | 6.4 |
| 2 5 −4 | 1.5377 | 60.13 | 2 | 237.6 | 1.5 | 86.2 | 5.8 |
| 2 7 0 | 1.5353 | 60.23 | 2 | 256.8 | 1.8 | 123.7 | 11.8 |
| 2 −4 4 | 1.5331 | 60.32 | 2 | 238.1 | 1.5 | 85.5 | 5.6 |
| −2 6 4 | 1.5321 | 60.37 | 2 | 229.8 | 1.4 | 87.9 | 5.9 |
| 2 6 6 | 1.5306 | 60.43 | 2 | 218.7 | 1.3 | 71.7 | 3.9 |
| 2 3 −6 | 1.5291 | 60.50 | 2 | 258.0 | 1.8 | 80.8 | 5.0 |
| 2 −6 0 | 1.5288 | 60.51 | 2 | 266.4 | 1.9 | 126.7 | 12.3 |
| 2 −2 6 | 1.5266 | 60.61 | 2 | 243.3 | 1.6 | 77.7 | 4.6 |
| −2 5 6 | 1.5251 | 60.68 | 2 | 222.5 | 1.3 | 71.1 | 3.9 |
| 4 6 0 | 1.5089 | 61.40 | 2 | 277.6 | 2.0 | 77.4 | 4.5 |
| 4 −4 0 | 1.4993 | 61.83 | 2 | 294.4 | 2.2 | 82.7 | 5.1 |
| 4 6 4 | 1.4686 | 63.27 | 2 | 258.4 | 1.6 | 109.8 | 8.7 |
| 4 4 −4 | 1.4668 | 63.36 | 2 | 268.3 | 1.7 | 109.8 | 8.6 |
| 4 −2 4 | 1.4616 | 63.61 | 2 | 259.1 | 1.6 | 110.4 | 8.7 |
| −4 4 4 | 1.4598 | 63.70 | 2 | 248.6 | 1.5 | 108.6 | 8.4 |
| 0 1 −8 | 1.4255 | 65.42 | 2 | 59.2 | 0.1 | 70.3 | 3.4 |
| 0 5 8 | 1.4255 | 65.42 | 2 | 42.2 | 0.0 | 74.8 | 3.8 |
| 4 5 6 | 1.4032 | 66.59 | 2 | 358.2 | 2.7 | 111.0 | 8.2 |
| 4 2 −6 | 1.4009 | 66.72 | 2 | 329.1 | 2.3 | 99.8 | 6.6 |
| 4 7 2 | 1.3996 | 66.79 | 2 | 288.6 | 1.8 | 80.7 | 4.3 |
| 4 0 6 | 1.3993 | 66.80 | 2 | 357.6 | 2.7 | 108.9 | 7.9 |
| 4 6 −2 | 1.3988 | 66.83 | 2 | 294.7 | 1.8 | 82.9 | 4.6 |
| −4 3 6 | 1.3970 | 66.92 | 2 | 363.0 | 2.8 | 113.3 | 8.5 |
| 4 −4 2 | 1.3912 | 67.24 | 2 | 272.9 | 1.6 | 77.6 | 4.0 |
| −4 5 2 | 1.3904 | 67.28 | 2 | 268.1 | 1.5 | 78.2 | 4.0 |
| 5 6 2 | 1.3747 | 68.16 | 2 | 124.7 | 0.3 | 68.0 | 3.0 |
| 0 6 −4 | 1.3700 | 68.43 | 2 | 150.4 | 0.5 | 86.0 | 4.8 |
| 0 8 4 | 1.3700 | 68.43 | 2 | 104.7 | 0.2 | 77.3 | 3.8 |

### Ordering F2-23

DFT's static cell, in P1, has a = 8.396, b = 11.210 and c = 12.428 Å, with α = 105.7°, β = 90.1° and γ = 101.1°. The thermal strain comes from the learned potential's phonons in twelve strained cells. To first order it is the elastic compliance times Σ E·γ/V, where E is a mode's energy with its zero-point part, γ its Grüneisen tensor and V the volume. At 300 K that gives 0.99%, 0.77% and 0.25% along a, b and c. The cell then has a = 8.480, b = 11.297 and c = 12.458 Å, with α = 105.5°, β = 90.1° and γ = 101.1°, which is 2.1% larger in volume. The fractional coordinates are left as DFT's.

#### Thermal motion

An atom of mass m has U = Σ E·e·e*/(m·ω²), averaged over the mesh's wave vectors and summed over the branches, where E is a mode's energy with its zero-point part and e the atom's part of its eigenvector. These come from the learned potential's harmonic phonons, on a mesh of 8×6×6. A finite mesh misses a little of the longest waves' motion. At 300 K the distinct sites have the following, in Å², with B = 8π²U for the mean.

| Element and Wyckoff letter | x | y | z | Least U | Middle | Greatest | Mean U | B |
| --- | --- | --- | --- | --- | --- | --- | --- | --- |
| Sn a | 0.5042 | 0.9254 | 0.9063 | 0.0126 | 0.0152 | 0.0193 | 0.0157 | 1.24 |
| K a | 0.3012 | 0.0865 | 0.7098 | 0.0184 | 0.0192 | 0.0226 | 0.0200 | 1.58 |
| F a | 0.2658 | 0.8407 | 0.5762 | 0.0220 | 0.0481 | 0.0911 | 0.0538 | 4.24 |
| F a | 0.7736 | 0.9810 | 0.9480 | 0.0127 | 0.0268 | 0.0601 | 0.0332 | 2.62 |
| F a | 0.0277 | 0.0661 | 0.8300 | 0.0154 | 0.0230 | 0.0283 | 0.0222 | 1.76 |
| Sn a | 0.1766 | 0.6905 | 0.6316 | 0.0167 | 0.0219 | 0.0276 | 0.0221 | 1.74 |
| Ag a | 0.0085 | 0.6866 | 0.8194 | 0.0146 | 0.0249 | 0.0581 | 0.0325 | 2.57 |
| F a | 0.3313 | 0.3158 | 0.3676 | 0.0159 | 0.0239 | 0.0268 | 0.0222 | 1.75 |
| F a | 0.9382 | 0.7162 | 0.5654 | 0.0247 | 0.0445 | 0.1864 | 0.0852 | 6.73 |
| F a | 0.1844 | 0.5349 | 0.9997 | 0.0208 | 0.0493 | 0.0848 | 0.0516 | 4.08 |
| Sn a | 0.3823 | 0.4447 | 0.2815 | 0.0129 | 0.0146 | 0.0189 | 0.0155 | 1.22 |
| Rb a | 0.5964 | 0.2912 | 0.4923 | 0.0171 | 0.0189 | 0.0241 | 0.0200 | 1.58 |
| F a | 0.0604 | 0.0551 | 0.5663 | 0.0157 | 0.0220 | 0.0292 | 0.0223 | 1.76 |
| F a | 0.1265 | 0.4013 | 0.2436 | 0.0121 | 0.0271 | 0.0640 | 0.0344 | 2.72 |
| F a | 0.3597 | 0.3093 | 0.1372 | 0.0154 | 0.0218 | 0.0318 | 0.0230 | 1.82 |
| Sn a | 0.0026 | 0.9297 | 0.9077 | 0.0124 | 0.0153 | 0.0190 | 0.0156 | 1.23 |
| K a | 0.8005 | 0.0833 | 0.6942 | 0.0185 | 0.0193 | 0.0237 | 0.0205 | 1.62 |
| F a | 0.1637 | 0.5645 | 0.4817 | 0.0213 | 0.0594 | 0.1015 | 0.0608 | 4.80 |
| F a | 0.2754 | 0.9816 | 0.8954 | 0.0130 | 0.0252 | 0.0587 | 0.0323 | 2.55 |
| F a | 0.5593 | 0.0552 | 0.8216 | 0.0161 | 0.0229 | 0.0284 | 0.0225 | 1.78 |
| Sn a | 0.6765 | 0.6895 | 0.5730 | 0.0166 | 0.0222 | 0.0274 | 0.0221 | 1.74 |
| Ag a | 0.5103 | 0.6848 | 0.8854 | 0.0147 | 0.0247 | 0.0590 | 0.0328 | 2.59 |
| F a | 0.8704 | 0.3088 | 0.3628 | 0.0151 | 0.0243 | 0.0362 | 0.0252 | 1.99 |
| F a | 0.7296 | 0.8354 | 0.7107 | 0.0223 | 0.0490 | 0.0976 | 0.0563 | 4.44 |
| F a | 0.4259 | 0.6671 | 0.6405 | 0.0248 | 0.0448 | 0.1856 | 0.0851 | 6.72 |
| Sn a | 0.8761 | 0.4418 | 0.2822 | 0.0141 | 0.0143 | 0.0180 | 0.0155 | 1.22 |
| Rb a | 0.5951 | 0.2841 | 0.9919 | 0.0166 | 0.0178 | 0.0232 | 0.0192 | 1.52 |
| F a | 0.5295 | 0.0646 | 0.5643 | 0.0153 | 0.0225 | 0.0266 | 0.0215 | 1.69 |
| F a | 0.6190 | 0.3805 | 0.2891 | 0.0123 | 0.0231 | 0.0519 | 0.0291 | 2.30 |
| F a | 0.8420 | 0.3052 | 0.1374 | 0.0151 | 0.0217 | 0.0289 | 0.0219 | 1.73 |
| Sn a | 0.0033 | 0.9258 | 0.4177 | 0.0124 | 0.0154 | 0.0189 | 0.0156 | 1.23 |
| K a | 0.7990 | 0.0794 | 0.1909 | 0.0194 | 0.0204 | 0.0251 | 0.0216 | 1.71 |
| F a | 0.7632 | 0.8283 | 0.2083 | 0.0211 | 0.0541 | 0.0875 | 0.0542 | 4.28 |
| F a | 0.2778 | 0.9895 | 0.4053 | 0.0135 | 0.0227 | 0.0514 | 0.0292 | 2.30 |
| F a | 0.5708 | 0.0519 | 0.3310 | 0.0164 | 0.0227 | 0.0286 | 0.0226 | 1.78 |
| Sn a | 0.6790 | 0.6865 | 0.0726 | 0.0168 | 0.0220 | 0.0286 | 0.0225 | 1.77 |
| Ag a | 0.5051 | 0.6845 | 0.3851 | 0.0149 | 0.0247 | 0.0582 | 0.0326 | 2.57 |
| F a | 0.8763 | 0.3104 | 0.8724 | 0.0148 | 0.0213 | 0.0355 | 0.0239 | 1.88 |
| F a | 0.4391 | 0.6977 | 0.1499 | 0.0257 | 0.0454 | 0.1488 | 0.0733 | 5.79 |
| F a | 0.6954 | 0.5536 | 0.6460 | 0.0214 | 0.0544 | 0.0941 | 0.0566 | 4.47 |
| Sn a | 0.8790 | 0.4445 | 0.7940 | 0.0132 | 0.0141 | 0.0179 | 0.0150 | 1.19 |
| K a | 0.0947 | 0.2848 | 0.0081 | 0.0179 | 0.0185 | 0.0230 | 0.0198 | 1.57 |
| F a | 0.5289 | 0.0547 | 0.0556 | 0.0152 | 0.0239 | 0.0278 | 0.0223 | 1.76 |
| F a | 0.6238 | 0.3914 | 0.8086 | 0.0125 | 0.0218 | 0.0538 | 0.0294 | 2.32 |
| F a | 0.8324 | 0.3099 | 0.6481 | 0.0151 | 0.0220 | 0.0275 | 0.0215 | 1.70 |
| Sn a | 0.4993 | 0.9278 | 0.4202 | 0.0129 | 0.0154 | 0.0192 | 0.0158 | 1.25 |
| Rb a | 0.2982 | 0.0778 | 0.2080 | 0.0172 | 0.0188 | 0.0243 | 0.0201 | 1.59 |
| F a | 0.6675 | 0.5441 | 0.1426 | 0.0224 | 0.0538 | 0.0806 | 0.0523 | 4.13 |
| F a | 0.7723 | 0.9678 | 0.4635 | 0.0132 | 0.0251 | 0.0540 | 0.0308 | 2.43 |
| F a | 0.0145 | 0.0596 | 0.3374 | 0.0158 | 0.0226 | 0.0258 | 0.0214 | 1.69 |
| Sn a | 0.1777 | 0.6832 | 0.1310 | 0.0168 | 0.0216 | 0.0284 | 0.0223 | 1.76 |
| Ag a | 0.0198 | 0.6855 | 0.3234 | 0.0149 | 0.0255 | 0.0578 | 0.0327 | 2.59 |
| F a | 0.3258 | 0.3065 | 0.8713 | 0.0157 | 0.0204 | 0.0251 | 0.0204 | 1.61 |
| F a | 0.2393 | 0.8159 | 0.0502 | 0.0224 | 0.0559 | 0.0834 | 0.0539 | 4.26 |
| F a | 0.9312 | 0.6694 | 0.0531 | 0.0256 | 0.0442 | 0.1558 | 0.0752 | 5.94 |
| Sn a | 0.3777 | 0.4437 | 0.7947 | 0.0128 | 0.0140 | 0.0188 | 0.0152 | 1.20 |
| Rb a | 0.0954 | 0.2914 | 0.5110 | 0.0166 | 0.0186 | 0.0240 | 0.0197 | 1.56 |
| F a | 0.0555 | 0.0575 | 0.0573 | 0.0160 | 0.0231 | 0.0304 | 0.0232 | 1.83 |
| F a | 0.1250 | 0.3972 | 0.7504 | 0.0122 | 0.0223 | 0.0508 | 0.0284 | 2.25 |
| F a | 0.3711 | 0.3127 | 0.6483 | 0.0152 | 0.0223 | 0.0333 | 0.0236 | 1.86 |

| T (K) | Mean U of Sn | Mean U of K | Mean U of F | Mean U of Ag | Mean U of Rb |
| --- | --- | --- | --- | --- | --- |
| 0 | 0.0018 | 0.0039 | 0.0060 | 0.0029 | 0.0026 |
| 100 | 0.0062 | 0.0077 | 0.0142 | 0.0112 | 0.0070 |
| 200 | 0.0119 | 0.0139 | 0.0258 | 0.0219 | 0.0133 |
| 300 | 0.0177 | 0.0205 | 0.0379 | 0.0327 | 0.0198 |
| 400 | 0.0236 | 0.0271 | 0.0501 | 0.0435 | 0.0263 |
| 600 | 0.0353 | 0.0405 | 0.0748 | 0.0651 | 0.0393 |
| 900 | 0.0529 | 0.0606 | 0.1119 | 0.0977 | 0.0589 |

#### The strongest X-ray line, worked through

For 2 0 −2, d = 3.5066 Å, so 2θ = 25.38° and sin θ/λ = 0.1426 per Å. Each element's sum is over its atoms in the calculated cell of 60, and holds their phases and thermal factors.

| Element | f (electrons) | Sum, real part | Imaginary part |
| --- | --- | --- | --- |
| Sn | 43.76 | 5.409 | 9.938 |
| K | 15.47 | 1.277 | 3.636 |
| F | 7.68 | −2.787 | −3.539 |
| Ag | 41.59 | −1.376 | 3.076 |
| Rb | 32.00 | 1.400 | 3.600 |

Adding f times each sum gives |F| = 741.3 electrons. The line's strength is |F|² times the number of equivalent reflections, 2, times the Lorentz and polarisation factor (1 + cos²2θ)/(sin²θ·cos θ) = 38.6. Neutrons have the same form without the factor 1 + cos²2θ.

#### Lines

From 2θ = 3.1° to 70°, 281 distinct reflections reach 1% of the strongest for X-rays or for neutrons. These are the 150 strongest. Reflections that overlap are listed apart.

| h k l | d (Å) | 2θ (°) | Equivalents | X-ray F (electrons) | X-ray strength (strongest = 100) | Neutron F (fm) | Neutron strength (strongest = 100) |
| --- | --- | --- | --- | --- | --- | --- | --- |
| 0 1 0 | 10.6662 | 8.28 | 2 | 189.2 | 64.2 | 8.6 | 2.4 |
| 0 0 2 | 5.9934 | 14.77 | 2 | 172.5 | 16.6 | 7.4 | 0.6 |
| 0 1 −2 | 5.9651 | 14.84 | 2 | 180.5 | 18.0 | 10.8 | 1.2 |
| 1 0 −2 | 4.9941 | 17.75 | 2 | 100.4 | 3.9 | 9.1 | 0.6 |
| 1 0 2 | 4.7372 | 18.72 | 2 | 96.2 | 3.2 | 5.9 | 0.2 |
| 0 1 2 | 4.7060 | 18.84 | 2 | 202.1 | 13.8 | 73.9 | 35.8 |
| 0 2 −2 | 4.6651 | 19.01 | 2 | 177.8 | 10.5 | 66.7 | 28.7 |
| 2 −1 0 | 4.1629 | 21.33 | 2 | 156.7 | 6.4 | 6.4 | 0.2 |
| 2 0 0 | 4.1539 | 21.37 | 2 | 198.1 | 10.2 | 14.5 | 1.1 |
| 2 −2 0 | 3.6507 | 24.36 | 2 | 244.4 | 11.8 | 39.5 | 6.2 |
| 2 1 0 | 3.6325 | 24.49 | 2 | 224.4 | 9.9 | 36.4 | 5.2 |
| 0 3 0 | 3.5554 | 25.03 | 2 | 446.8 | 37.4 | 127.7 | 61.7 |
| 0 2 2 | 3.5345 | 25.18 | 2 | 444.8 | 36.6 | 71.3 | 19.0 |
| 2 0 −2 | 3.5066 | 25.38 | 2 | 741.3 | 100.0 | 101.9 | 38.2 |
| 0 3 −2 | 3.5056 | 25.39 | 2 | 455.2 | 37.7 | 73.3 | 19.8 |
| 2 −1 2 | 3.5032 | 25.40 | 2 | 738.7 | 99.1 | 101.1 | 37.6 |
| −2 1 2 | 3.3407 | 26.66 | 2 | 146.6 | 3.5 | 21.0 | 1.5 |
| 2 −2 2 | 3.3280 | 26.77 | 2 | 162.9 | 4.3 | 19.3 | 1.2 |
| 0 1 −4 | 3.1144 | 28.64 | 2 | 651.8 | 59.9 | 66.1 | 12.8 |
| 1 2 2 | 3.0742 | 29.02 | 2 | 147.5 | 3.0 | 39.4 | 4.4 |
| 2 −3 0 | 3.0159 | 29.60 | 2 | 376.3 | 18.6 | 42.8 | 5.0 |
| 2 2 0 | 2.9989 | 29.77 | 2 | 366.6 | 17.4 | 43.5 | 5.1 |
| 0 0 4 | 2.9967 | 29.79 | 2 | 143.9 | 2.7 | 47.9 | 6.2 |
| 0 2 −4 | 2.9825 | 29.93 | 2 | 188.5 | 4.6 | 56.3 | 8.5 |
| 1 −1 4 | 2.9169 | 30.62 | 2 | 107.0 | 1.4 | 43.1 | 4.8 |
| 1 1 −4 | 2.9156 | 30.64 | 2 | 103.4 | 1.3 | 52.2 | 7.0 |
| 1 −2 4 | 2.8591 | 31.26 | 2 | 111.2 | 1.4 | 46.4 | 5.3 |
| −1 3 2 | 2.7606 | 32.41 | 2 | 151.6 | 2.5 | 54.0 | 6.8 |
| 0 3 2 | 2.7470 | 32.57 | 2 | 362.6 | 14.1 | 101.8 | 23.8 |
| 1 −4 2 | 2.7419 | 32.63 | 2 | 115.3 | 1.4 | 49.8 | 5.7 |
| 0 4 −2 | 2.7280 | 32.80 | 2 | 341.5 | 12.3 | 98.0 | 21.8 |
| 0 4 0 | 2.6665 | 33.58 | 2 | 361.5 | 13.1 | 32.0 | 2.2 |
| 1 −3 4 | 2.6288 | 34.08 | 2 | 144.2 | 2.0 | 50.0 | 5.3 |
| −2 3 2 | 2.5087 | 35.76 | 2 | 190.9 | 3.2 | 20.4 | 0.8 |
| 2 −4 2 | 2.4951 | 35.97 | 2 | 192.7 | 3.2 | 16.0 | 0.5 |
| 1 1 4 | 2.4948 | 35.97 | 2 | 148.5 | 1.9 | 52.5 | 5.3 |
| 2 −4 0 | 2.4812 | 36.17 | 2 | 250.3 | 5.3 | 36.4 | 2.5 |
| 1 3 2 | 2.4784 | 36.22 | 2 | 114.3 | 1.1 | 51.1 | 4.9 |
| 1 3 −4 | 2.4776 | 36.23 | 2 | 194.7 | 3.2 | 69.0 | 9.0 |
| 2 3 0 | 2.4679 | 36.37 | 2 | 268.4 | 6.1 | 42.0 | 3.3 |
| 1 4 −2 | 2.4640 | 36.44 | 2 | 122.2 | 1.3 | 59.1 | 6.5 |
| 3 0 2 | 2.4623 | 36.46 | 2 | 64.4 | 0.3 | 53.8 | 5.4 |
| 3 1 −2 | 2.4591 | 36.51 | 2 | 88.0 | 0.6 | 59.8 | 6.7 |
| −3 2 2 | 2.3794 | 37.78 | 2 | 74.5 | 0.4 | 41.5 | 3.0 |
| −2 1 4 | 2.3757 | 37.84 | 2 | 128.6 | 1.3 | 111.5 | 21.7 |
| 2 0 4 | 2.3686 | 37.96 | 2 | 97.9 | 0.7 | 106.5 | 19.7 |
| 2 −3 4 | 2.3631 | 38.05 | 2 | 144.7 | 1.6 | 113.3 | 22.2 |
| 2 2 −4 | 2.3602 | 38.10 | 2 | 91.0 | 0.6 | 107.2 | 19.8 |
| 0 2 4 | 2.3530 | 38.22 | 2 | 207.9 | 3.3 | 27.3 | 1.3 |
| −1 2 4 | 2.3466 | 38.33 | 2 | 169.9 | 2.2 | 54.2 | 5.0 |
| 1 −4 4 | 2.3270 | 38.66 | 2 | 139.2 | 1.4 | 50.6 | 4.3 |
| 1 −5 2 | 2.2412 | 40.20 | 2 | 146.3 | 1.4 | 55.9 | 4.9 |
| −2 2 4 | 2.1741 | 41.50 | 2 | 490.6 | 15.1 | 148.0 | 32.4 |
| 2 1 4 | 2.1661 | 41.66 | 2 | 496.2 | 15.3 | 152.1 | 33.9 |
| 2 −4 4 | 2.1591 | 41.80 | 2 | 507.5 | 15.9 | 146.3 | 31.2 |
| 2 3 −4 | 2.1543 | 41.90 | 2 | 498.1 | 15.2 | 148.9 | 32.2 |
| −3 3 2 | 2.1540 | 41.91 | 2 | 78.7 | 0.4 | 56.3 | 4.6 |
| 3 −4 2 | 2.1456 | 42.08 | 2 | 57.6 | 0.2 | 48.7 | 3.4 |
| 0 5 0 | 2.1332 | 42.33 | 2 | 511.7 | 15.7 | 112.9 | 18.2 |
| −2 4 2 | 2.1325 | 42.35 | 2 | 301.9 | 5.5 | 9.4 | 0.1 |
| 2 3 2 | 2.1221 | 42.57 | 2 | 317.9 | 6.0 | 5.9 | 0.0 |
| 2 −5 2 | 2.1215 | 42.58 | 2 | 289.8 | 5.0 | 11.3 | 0.2 |
| 4 −1 0 | 2.1199 | 42.61 | 2 | 722.0 | 30.8 | 266.3 | 100.0 |
| 2 4 −2 | 2.1127 | 42.77 | 2 | 305.4 | 5.5 | 8.6 | 0.1 |
| 3 0 −4 | 2.0926 | 43.20 | 2 | 163.0 | 1.5 | 51.2 | 3.6 |
| 3 −2 4 | 2.0893 | 43.27 | 2 | 139.2 | 1.1 | 49.9 | 3.4 |
| 2 −5 0 | 2.0739 | 43.61 | 2 | 237.4 | 3.2 | 47.1 | 3.0 |
| 0 1 −6 | 2.0683 | 43.73 | 2 | 164.0 | 1.5 | 47.6 | 3.0 |
| 0 3 4 | 2.0344 | 44.50 | 2 | 458.3 | 11.3 | 150.1 | 29.5 |
| 0 5 −4 | 2.0168 | 44.91 | 2 | 431.4 | 9.8 | 142.5 | 26.1 |
| 1 1 −6 | 2.0159 | 44.93 | 2 | 247.5 | 3.2 | 62.9 | 5.1 |
| 1 −2 6 | 2.0133 | 44.99 | 2 | 240.3 | 3.0 | 63.5 | 5.2 |
| 3 2 −4 | 1.9743 | 45.93 | 2 | 224.8 | 2.5 | 60.4 | 4.5 |
| 2 2 4 | 1.9404 | 46.78 | 2 | 248.6 | 3.0 | 51.7 | 3.2 |
| −4 2 2 | 1.9361 | 46.89 | 2 | 304.3 | 4.4 | 84.8 | 8.6 |
| 4 −3 2 | 1.9321 | 46.99 | 2 | 302.5 | 4.3 | 83.9 | 8.4 |
| 4 0 2 | 1.9296 | 47.06 | 2 | 312.6 | 4.6 | 88.2 | 9.2 |
| 4 1 −2 | 1.9278 | 47.10 | 2 | 290.4 | 4.0 | 84.9 | 8.5 |
| −3 2 4 | 1.9227 | 47.23 | 2 | 212.5 | 2.1 | 58.4 | 4.0 |
| 3 −4 4 | 1.9127 | 47.50 | 2 | 225.5 | 2.4 | 58.0 | 3.9 |
| 0 1 6 | 1.8734 | 48.56 | 2 | 382.6 | 6.4 | 115.3 | 15.0 |
| 2 1 −6 | 1.8654 | 48.78 | 2 | 388.6 | 6.6 | 19.4 | 0.4 |
| 2 −2 6 | 1.8639 | 48.82 | 2 | 390.1 | 6.6 | 19.6 | 0.4 |
| 0 4 −6 | 1.8605 | 48.92 | 2 | 405.6 | 7.1 | 120.7 | 16.2 |
| 0 5 2 | 1.8563 | 49.03 | 2 | 218.5 | 2.1 | 65.5 | 4.7 |
| 0 6 −2 | 1.8470 | 49.30 | 2 | 210.2 | 1.9 | 62.0 | 4.2 |
| −2 5 2 | 1.8303 | 49.78 | 2 | 417.5 | 7.3 | 113.1 | 13.8 |
| 4 −4 0 | 1.8253 | 49.92 | 2 | 193.4 | 1.5 | 96.8 | 10.1 |
| 2 4 2 | 1.8222 | 50.01 | 2 | 413.6 | 7.0 | 114.0 | 13.9 |
| −4 3 2 | 1.8222 | 50.01 | 2 | 482.7 | 9.6 | 97.4 | 10.2 |
| 2 −6 2 | 1.8218 | 50.03 | 2 | 420.3 | 7.3 | 110.4 | 13.0 |
| 4 −4 2 | 1.8173 | 50.16 | 2 | 502.6 | 10.3 | 105.5 | 11.9 |
| 4 2 0 | 1.8163 | 50.19 | 2 | 185.5 | 1.4 | 94.5 | 9.5 |
| 2 5 −2 | 1.8147 | 50.23 | 2 | 416.4 | 7.1 | 109.8 | 12.8 |
| 4 1 2 | 1.8137 | 50.26 | 2 | 477.0 | 9.3 | 94.0 | 9.4 |
| 4 2 −2 | 1.8107 | 50.35 | 2 | 478.4 | 9.3 | 98.5 | 10.3 |
| 1 1 6 | 1.7942 | 50.85 | 2 | 251.2 | 2.5 | 68.8 | 4.9 |
| 1 4 −6 | 1.7824 | 51.21 | 2 | 212.5 | 1.8 | 57.4 | 3.4 |
| 1 −6 4 | 1.7752 | 51.43 | 2 | 138.7 | 0.7 | 56.3 | 3.2 |
| 2 −6 0 | 1.7674 | 51.68 | 2 | 164.7 | 1.0 | 58.3 | 3.4 |
| 0 4 4 | 1.7672 | 51.68 | 2 | 288.3 | 3.2 | 7.8 | 0.1 |
| 2 5 0 | 1.7598 | 51.92 | 2 | 186.2 | 1.3 | 57.9 | 3.4 |
| 4 0 −4 | 1.7533 | 52.12 | 2 | 413.9 | 6.4 | 55.0 | 3.0 |
| 0 6 −4 | 1.7528 | 52.14 | 2 | 312.8 | 3.7 | 19.7 | 0.4 |
| 4 −2 4 | 1.7516 | 52.18 | 2 | 407.5 | 6.2 | 53.7 | 2.9 |
| −2 4 4 | 1.7328 | 52.79 | 2 | 208.1 | 1.6 | 67.6 | 4.5 |
| −1 2 6 | 1.7262 | 53.01 | 2 | 209.2 | 1.6 | 65.6 | 4.2 |
| 2 3 4 | 1.7261 | 53.01 | 2 | 167.1 | 1.0 | 56.3 | 3.1 |
| 0 2 6 | 1.7230 | 53.11 | 2 | 241.2 | 2.1 | 56.6 | 3.1 |
| 2 −6 4 | 1.7197 | 53.22 | 2 | 224.2 | 1.8 | 67.3 | 4.4 |
| 2 5 −4 | 1.7148 | 53.39 | 2 | 191.3 | 1.3 | 59.7 | 3.4 |
| 1 −5 6 | 1.7124 | 53.46 | 2 | 187.4 | 1.2 | 63.7 | 3.9 |
| −4 4 2 | 1.6828 | 54.48 | 2 | 205.8 | 1.4 | 74.2 | 5.1 |
| 4 −5 2 | 1.6776 | 54.67 | 2 | 195.8 | 1.3 | 77.6 | 5.6 |
| 4 2 2 | 1.6738 | 54.80 | 2 | 226.5 | 1.7 | 78.6 | 5.7 |
| 4 3 −2 | 1.6701 | 54.93 | 2 | 222.5 | 1.6 | 81.5 | 6.1 |
| 0 2 −8 | 1.5572 | 59.30 | 2 | 367.2 | 3.8 | 111.3 | 10.1 |
| 0 1 −8 | 1.5428 | 59.90 | 2 | 159.4 | 0.7 | 103.2 | 8.5 |
| −2 5 4 | 1.5427 | 59.91 | 2 | 238.4 | 1.6 | 85.7 | 5.9 |
| 0 3 −8 | 1.5389 | 60.07 | 2 | 93.1 | 0.2 | 81.7 | 5.3 |
| 2 4 4 | 1.5371 | 60.15 | 2 | 262.2 | 1.9 | 92.1 | 6.8 |
| −2 3 6 | 1.5361 | 60.20 | 2 | 242.4 | 1.6 | 75.7 | 4.6 |
| 2 −7 0 | 1.5333 | 60.32 | 2 | 272.7 | 2.0 | 124.4 | 12.3 |
| 2 2 6 | 1.5316 | 60.39 | 2 | 249.3 | 1.7 | 78.1 | 4.8 |
| 2 −7 4 | 1.5316 | 60.39 | 2 | 240.1 | 1.5 | 94.7 | 7.1 |
| 2 6 0 | 1.5274 | 60.57 | 2 | 257.1 | 1.8 | 127.1 | 12.8 |
| 2 6 −4 | 1.5272 | 60.58 | 2 | 247.0 | 1.6 | 94.2 | 7.0 |
| 2 −6 6 | 1.5238 | 60.73 | 2 | 219.0 | 1.3 | 71.2 | 4.0 |
| 2 5 −6 | 1.5211 | 60.85 | 2 | 225.3 | 1.3 | 74.7 | 4.4 |
| 4 −6 0 | 1.5080 | 61.44 | 2 | 273.9 | 1.9 | 71.5 | 4.0 |
| 4 4 0 | 1.4994 | 61.82 | 2 | 272.6 | 1.9 | 79.3 | 4.8 |
| −4 4 4 | 1.4715 | 63.13 | 2 | 252.9 | 1.6 | 106.8 | 8.5 |
| 4 2 4 | 1.4642 | 63.48 | 2 | 260.9 | 1.6 | 111.4 | 9.1 |
| 4 −6 4 | 1.4638 | 63.50 | 2 | 232.6 | 1.3 | 102.0 | 7.7 |
| 4 4 −4 | 1.4585 | 63.76 | 2 | 247.9 | 1.5 | 104.9 | 8.0 |
| 0 1 8 | 1.4310 | 65.13 | 2 | 73.1 | 0.1 | 71.3 | 3.6 |
| 0 4 6 | 1.4235 | 65.52 | 2 | 191.0 | 0.8 | 69.1 | 3.4 |
| 0 5 −8 | 1.4218 | 65.61 | 2 | 53.7 | 0.1 | 70.8 | 3.5 |
| 5 3 −2 | 1.4139 | 66.02 | 2 | 100.0 | 0.2 | 73.0 | 3.7 |
| −4 2 6 | 1.4062 | 66.43 | 2 | 343.7 | 2.6 | 108.0 | 8.1 |
| 4 0 6 | 1.4014 | 66.69 | 2 | 342.5 | 2.5 | 104.5 | 7.5 |
| −4 6 2 | 1.4005 | 66.74 | 2 | 283.1 | 1.7 | 81.8 | 4.6 |
| 4 −5 6 | 1.3994 | 66.79 | 2 | 367.4 | 2.9 | 110.6 | 8.4 |
| 4 3 −6 | 1.3973 | 66.91 | 2 | 348.3 | 2.6 | 107.4 | 7.9 |
| 4 −7 2 | 1.3961 | 66.97 | 2 | 279.7 | 1.7 | 78.9 | 4.3 |
| 4 4 2 | 1.3926 | 67.17 | 2 | 305.6 | 2.0 | 83.3 | 4.7 |
| 4 5 −2 | 1.3891 | 67.36 | 2 | 286.1 | 1.7 | 73.8 | 3.7 |
| 0 6 4 | 1.3735 | 68.23 | 2 | 148.6 | 0.5 | 86.1 | 4.9 |
| 5 −6 2 | 1.3725 | 68.29 | 2 | 108.5 | 0.2 | 70.6 | 3.3 |
| 0 8 −4 | 1.3640 | 68.77 | 2 | 104.1 | 0.2 | 73.7 | 3.6 |

### Limits

As a test, six supercells were drawn from the harmonic phonons' own distribution of displacements, with zero-point motion. This is the rms force that the harmonic constants miss in them, as a share of the whole, at the first of 100, 300 and 600 K where it passes 40%. The test's supercell is smaller than the phonons', and has harmonic constants of its own. A large share need not shift an element's mean frequency much.

| T (K) | All atoms of ordering F2-1 | F | K | Rb | Ag | Sn |
| --- | --- | --- | --- | --- | --- | --- |
| 300 | 45% | 48% | 40% | 41% | 39% | 43% |

| T (K) | All atoms of ordering F2-8 | F | K | Rb | Ag | Sn |
| --- | --- | --- | --- | --- | --- | --- |
| 300 | 38% | 39% | 48% | 42% | 42% | 36% |
| 600 | 55% | 56% | 59% | 65% | 52% | 51% |

| T (K) | All atoms of ordering F2-58 | Sn | Rb | F | Ag | K |
| --- | --- | --- | --- | --- | --- | --- |
| 300 | 38% | 36% | 40% | 39% | 39% | 46% |
| 600 | 57% | 53% | 57% | 59% | 51% | 72% |

| T (K) | All atoms of ordering F2-23 | Sn | K | F | Ag | Rb |
| --- | --- | --- | --- | --- | --- | --- |
| 300 | 42% | 41% | 42% | 44% | 37% | 43% |

Texture, absorption, anomalous scattering and diffuse scattering are left out. Each ordering is periodic, so lines that come only from its order would be weaker, broader or absent in a disordered sample. With the force constants interpolated between the supercell's own wave vectors, ordering F2-1 has imaginary modes down to 0.18i THz, which are left out of any sum that meets them. At q = (0, 1/4, −1/4) in the conventional cell's reciprocal axes, interpolation gives 0.15i THz, and a supercell that holds that wave vector gives 0.35 THz. So that mode is an artefact of the interpolation. With the force constants interpolated between the supercell's own wave vectors, ordering F2-8 has imaginary modes down to 0.20i THz, which are left out of any sum that meets them. At q = (−1/19, −2/19, 2/19) in the conventional cell's reciprocal axes, interpolation gives 0.20i THz, and a supercell that holds that wave vector gives 0.19 THz. So that mode is an artefact of the interpolation. With the force constants interpolated between the supercell's own wave vectors, ordering F2-58 has imaginary modes down to 0.17i THz, which are left out of any sum that meets them. At q = (−1/19, −2/19, 2/19) in the conventional cell's reciprocal axes, interpolation gives 0.17i THz, and a supercell that holds that wave vector gives 0.19 THz. So that mode is an artefact of the interpolation. With the force constants interpolated between the supercell's own wave vectors, ordering F2-23 has imaginary modes down to 0.22i THz, which are left out of any sum that meets them. At q = (0, 1/4, −1/4) in the conventional cell's reciprocal axes, interpolation gives 0.18i THz, and a supercell that holds that wave vector gives 0.42 THz. So that mode is an artefact of the interpolation. In ordering F2-1 45% of the rms force at 300 K isn't harmonic, so its values at that temperature and above are rough. In ordering F2-8 55% of the rms force at 600 K isn't harmonic, so its values at that temperature and above are rough. For K in ordering F2-8 48% of the rms force isn't harmonic at 300 K, so that element's motion is rough from there. In ordering F2-58 57% of the rms force at 600 K isn't harmonic, so its values at that temperature and above are rough. For K in ordering F2-58 46% of the rms force isn't harmonic at 300 K, so that element's motion is rough from there. In ordering F2-23 42% of the rms force at 300 K isn't harmonic, so its values at that temperature and above are rough. No separate long-range electric term is added to the phonons, so the splitting of longitudinal from transverse optical modes is missing at Γ and rough near it.

## Local structure and the atoms' vibrations of polymorph F2

The phonons here are calculated in the learned interatomic potential that was used for the structure search.

Total scattering and X-ray absorption fine structure see distances between atoms, blurred by vibration. Neighbours tend to move together, so the blur is less than their separate motions would give. For two atoms joined by the unit vector d, the mean square relative displacement is σ² = d·U₁·d + d·U₂·d − 2⟨(d·u₁)(d·u₂)⟩, where U is an atom's own mean square displacement and the last term is summed over all the phonons with their phases.

Polymorph F2 is an ensemble of orderings. This covers ordering F2-1 (P1, 60 atoms), ordering F2-8 (P1, 60 atoms), ordering F2-58 (P1, 60 atoms) and ordering F2-23 (P1, 60 atoms), which stand for 43%, 36%, 13% and 8% of its weight at 300 K, each for itself and for any uncalculated orderings that are assigned to it.

### Ordering F2-1

The phonons are the learned potential's, from a supercell of 2100 atoms and a mesh of 8×6×6 wave vectors. Distances are those of its static structure, with no thermal expansion.

#### Near contacts

Each row is a set of contacts that symmetry makes equal, in the first shell of its two elements. Two elements are listed if their shortest distance is within 1.25 times the larger of their nearest-neighbour distances. A shell ends at the widest gap in their distances that begins within 1.35 times the shortest. σ² is in Å². The last column is the share of the two atoms' separate motion at 300 K that their moving together removes.

| Pair | Length (Å) | In the primitive cell | σ² at 20 K | σ² at 100 K | σ² at 200 K | σ² at 300 K | σ² at 450 K | σ² at 600 K | Correlation |
| --- | --- | --- | --- | --- | --- | --- | --- | --- | --- |
| K–F | 2.597 | 1 | 0.0057 | 0.0068 | 0.0100 | 0.0138 | 0.0199 | 0.0262 | 61% |
| K–F | 2.604 | 1 | 0.0057 | 0.0069 | 0.0102 | 0.0141 | 0.0204 | 0.0268 | 59% |
| K–F | 2.609 | 1 | 0.0059 | 0.0071 | 0.0107 | 0.0148 | 0.0214 | 0.0281 | 58% |
| K–F | 2.615 | 1 | 0.0059 | 0.0071 | 0.0106 | 0.0147 | 0.0212 | 0.0279 | 60% |
| K–F | 2.616 | 1 | 0.0060 | 0.0073 | 0.0108 | 0.0151 | 0.0217 | 0.0286 | 57% |
| K–F | 2.618 | 1 | 0.0059 | 0.0072 | 0.0106 | 0.0148 | 0.0213 | 0.0280 | 57% |
| K–F | 2.622 | 1 | 0.0060 | 0.0074 | 0.0111 | 0.0155 | 0.0223 | 0.0294 | 58% |
| K–F | 2.629 | 1 | 0.0061 | 0.0075 | 0.0112 | 0.0156 | 0.0226 | 0.0297 | 56% |
| K–F | 2.683 | 1 | 0.0074 | 0.0092 | 0.0144 | 0.0204 | 0.0297 | 0.0392 | 56% |
| K–F | 2.716 | 1 | 0.0078 | 0.0100 | 0.0159 | 0.0227 | 0.0331 | 0.0438 | 49% |
| K–F | 2.721 | 1 | 0.0072 | 0.0095 | 0.0150 | 0.0213 | 0.0311 | 0.0411 | 45% |
| K–F | 2.726 | 1 | 0.0073 | 0.0098 | 0.0156 | 0.0222 | 0.0325 | 0.0430 | 43% |
| K–F | 2.727 | 1 | 0.0074 | 0.0098 | 0.0157 | 0.0223 | 0.0326 | 0.0430 | 46% |
| K–F | 2.732 | 1 | 0.0074 | 0.0098 | 0.0157 | 0.0224 | 0.0327 | 0.0432 | 44% |
| K–F | 2.737 | 1 | 0.0084 | 0.0111 | 0.0181 | 0.0259 | 0.0380 | 0.0503 | 49% |
| K–F | 2.738 | 1 | 0.0074 | 0.0102 | 0.0165 | 0.0235 | 0.0344 | 0.0454 | 43% |
| K–F | 2.739 | 1 | 0.0075 | 0.0102 | 0.0163 | 0.0233 | 0.0341 | 0.0450 | 42% |
| K–F | 2.745 | 1 | 0.0076 | 0.0105 | 0.0170 | 0.0243 | 0.0356 | 0.0471 | 41% |
| K–F | 2.752 | 1 | 0.0084 | 0.0114 | 0.0186 | 0.0266 | 0.0390 | 0.0516 | 43% |
| K–F | 2.757 | 1 | 0.0078 | 0.0110 | 0.0180 | 0.0257 | 0.0377 | 0.0499 | 38% |
| K–F | 2.764 | 1 | 0.0087 | 0.0120 | 0.0198 | 0.0285 | 0.0418 | 0.0554 | 42% |
| K–F | 2.777 | 1 | 0.0083 | 0.0115 | 0.0189 | 0.0271 | 0.0398 | 0.0526 | 39% |
| K–F | 2.779 | 1 | 0.0093 | 0.0149 | 0.0259 | 0.0376 | 0.0555 | 0.0736 | 38% |
| K–F | 2.780 | 1 | 0.0093 | 0.0150 | 0.0259 | 0.0376 | 0.0556 | 0.0737 | 38% |
| K–F | 2.780 | 1 | 0.0084 | 0.0117 | 0.0193 | 0.0277 | 0.0406 | 0.0538 | 39% |
| K–F | 2.787 | 1 | 0.0095 | 0.0155 | 0.0270 | 0.0392 | 0.0580 | 0.0769 | 36% |
| K–F | 2.791 | 1 | 0.0097 | 0.0158 | 0.0276 | 0.0402 | 0.0595 | 0.0789 | 35% |
| K–F | 2.793 | 1 | 0.0086 | 0.0123 | 0.0204 | 0.0294 | 0.0432 | 0.0572 | 36% |
| K–F | 2.798 | 1 | 0.0085 | 0.0122 | 0.0202 | 0.0290 | 0.0427 | 0.0565 | 35% |
| K–F | 2.806 | 1 | 0.0092 | 0.0131 | 0.0219 | 0.0316 | 0.0465 | 0.0617 | 32% |
| K–F | 2.816 | 1 | 0.0097 | 0.0143 | 0.0243 | 0.0351 | 0.0518 | 0.0687 | 34% |
| K–F | 2.873 | 1 | 0.0106 | 0.0169 | 0.0294 | 0.0428 | 0.0634 | 0.0841 | 22% |
| Rb–F | 2.708 | 1 | 0.0048 | 0.0061 | 0.0093 | 0.0130 | 0.0188 | 0.0248 | 62% |
| Rb–F | 2.712 | 1 | 0.0048 | 0.0061 | 0.0094 | 0.0131 | 0.0190 | 0.0251 | 63% |
| Rb–F | 2.721 | 1 | 0.0049 | 0.0064 | 0.0099 | 0.0139 | 0.0201 | 0.0265 | 62% |
| Rb–F | 2.724 | 1 | 0.0050 | 0.0064 | 0.0098 | 0.0137 | 0.0199 | 0.0262 | 60% |
| Rb–F | 2.727 | 1 | 0.0050 | 0.0064 | 0.0098 | 0.0138 | 0.0200 | 0.0263 | 62% |
| Rb–F | 2.728 | 1 | 0.0051 | 0.0065 | 0.0100 | 0.0141 | 0.0204 | 0.0269 | 61% |
| Rb–F | 2.732 | 1 | 0.0050 | 0.0065 | 0.0101 | 0.0142 | 0.0207 | 0.0273 | 59% |
| Rb–F | 2.737 | 1 | 0.0051 | 0.0066 | 0.0102 | 0.0144 | 0.0209 | 0.0275 | 59% |
| Rb–F | 2.802 | 1 | 0.0065 | 0.0086 | 0.0139 | 0.0199 | 0.0291 | 0.0385 | 59% |
| Rb–F | 2.828 | 1 | 0.0068 | 0.0092 | 0.0150 | 0.0214 | 0.0315 | 0.0416 | 55% |
| Rb–F | 2.847 | 1 | 0.0064 | 0.0090 | 0.0146 | 0.0210 | 0.0307 | 0.0406 | 50% |
| Rb–F | 2.852 | 1 | 0.0073 | 0.0102 | 0.0170 | 0.0244 | 0.0359 | 0.0475 | 54% |
| Rb–F | 2.855 | 1 | 0.0065 | 0.0092 | 0.0152 | 0.0218 | 0.0319 | 0.0422 | 48% |
| Rb–F | 2.856 | 1 | 0.0066 | 0.0093 | 0.0154 | 0.0220 | 0.0323 | 0.0428 | 48% |
| Rb–F | 2.859 | 1 | 0.0072 | 0.0103 | 0.0171 | 0.0246 | 0.0362 | 0.0479 | 48% |
| Rb–F | 2.860 | 1 | 0.0065 | 0.0094 | 0.0156 | 0.0223 | 0.0328 | 0.0434 | 48% |
| Rb–F | 2.868 | 1 | 0.0066 | 0.0097 | 0.0160 | 0.0231 | 0.0339 | 0.0449 | 46% |
| Rb–F | 2.868 | 1 | 0.0067 | 0.0096 | 0.0160 | 0.0230 | 0.0337 | 0.0446 | 48% |
| Rb–F | 2.877 | 1 | 0.0076 | 0.0110 | 0.0185 | 0.0267 | 0.0394 | 0.0522 | 50% |
| Rb–F | 2.878 | 1 | 0.0067 | 0.0100 | 0.0167 | 0.0240 | 0.0352 | 0.0467 | 44% |
| Rb–F | 2.896 | 1 | 0.0070 | 0.0106 | 0.0179 | 0.0259 | 0.0381 | 0.0505 | 43% |
| Rb–F | 2.907 | 1 | 0.0077 | 0.0115 | 0.0196 | 0.0284 | 0.0418 | 0.0554 | 41% |
| Rb–F | 2.907 | 1 | 0.0071 | 0.0104 | 0.0174 | 0.0250 | 0.0368 | 0.0488 | 40% |
| Rb–F | 2.913 | 1 | 0.0071 | 0.0106 | 0.0179 | 0.0258 | 0.0380 | 0.0503 | 39% |
| Rb–F | 2.924 | 1 | 0.0083 | 0.0128 | 0.0220 | 0.0320 | 0.0472 | 0.0627 | 39% |
| Rb–F | 2.927 | 1 | 0.0073 | 0.0111 | 0.0189 | 0.0273 | 0.0403 | 0.0534 | 39% |
| Rb–F | 2.929 | 1 | 0.0073 | 0.0110 | 0.0186 | 0.0268 | 0.0395 | 0.0523 | 39% |
| Rb–F | 2.968 | 1 | 0.0089 | 0.0145 | 0.0255 | 0.0373 | 0.0552 | 0.0733 | 32% |
| Rb–F | 3.000 | 1 | 0.0107 | 0.0210 | 0.0385 | 0.0567 | 0.0844 | 0.1122 | 27% |
| Rb–F | 3.000 | 1 | 0.0109 | 0.0216 | 0.0398 | 0.0587 | 0.0873 | 0.1160 | 27% |
| Rb–F | 3.011 | 1 | 0.0111 | 0.0225 | 0.0414 | 0.0611 | 0.0909 | 0.1209 | 26% |
| Rb–F | 3.026 | 1 | 0.0117 | 0.0247 | 0.0458 | 0.0677 | 0.1008 | 0.1341 | 24% |
| Ag–F | 3.104 | 1 | 0.0098 | 0.0219 | 0.0405 | 0.0598 | 0.0890 | 0.1183 | 22% |
| Ag–F | 3.106 | 1 | 0.0098 | 0.0217 | 0.0400 | 0.0590 | 0.0878 | 0.1168 | 22% |
| Ag–F | 3.108 | 1 | 0.0098 | 0.0218 | 0.0403 | 0.0594 | 0.0884 | 0.1176 | 22% |
| Ag–F | 3.113 | 1 | 0.0099 | 0.0221 | 0.0409 | 0.0603 | 0.0898 | 0.1194 | 22% |
| Ag–F | 3.196 | 1 | 0.0148 | 0.0400 | 0.0765 | 0.1137 | 0.1698 | 0.2261 | 3% |
| Ag–F | 3.196 | 1 | 0.0148 | 0.0398 | 0.0762 | 0.1132 | 0.1692 | 0.2252 | 3% |
| Ag–F | 3.213 | 1 | 0.0150 | 0.0407 | 0.0780 | 0.1160 | 0.1733 | 0.2308 | 1% |
| Ag–F | 3.227 | 1 | 0.0154 | 0.0420 | 0.0805 | 0.1198 | 0.1790 | 0.2384 | 3% |
| Ag–F | 3.285 | 1 | 0.0086 | 0.0166 | 0.0299 | 0.0438 | 0.0651 | 0.0865 | 49% |
| Ag–F | 3.285 | 1 | 0.0086 | 0.0165 | 0.0296 | 0.0434 | 0.0644 | 0.0856 | 50% |
| Ag–F | 3.290 | 1 | 0.0086 | 0.0164 | 0.0295 | 0.0433 | 0.0643 | 0.0854 | 51% |
| Ag–F | 3.290 | 1 | 0.0086 | 0.0165 | 0.0297 | 0.0436 | 0.0646 | 0.0859 | 50% |
| Ag–F | 3.396 | 1 | 0.0193 | 0.0609 | 0.1183 | 0.1765 | 0.2640 | 0.3517 | −9% |
| Ag–F | 3.407 | 1 | 0.0189 | 0.0592 | 0.1150 | 0.1715 | 0.2565 | 0.3417 | −9% |
| Ag–F | 3.439 | 1 | 0.0074 | 0.0127 | 0.0222 | 0.0323 | 0.0478 | 0.0634 | 43% |
| Ag–F | 3.441 | 1 | 0.0076 | 0.0131 | 0.0231 | 0.0336 | 0.0497 | 0.0660 | 45% |
| Ag–F | 3.442 | 1 | 0.0198 | 0.0633 | 0.1231 | 0.1837 | 0.2748 | 0.3661 | −11% |
| Ag–F | 3.446 | 1 | 0.0074 | 0.0127 | 0.0221 | 0.0322 | 0.0476 | 0.0631 | 42% |
| Ag–F | 3.452 | 1 | 0.0075 | 0.0130 | 0.0229 | 0.0333 | 0.0493 | 0.0654 | 42% |
| Ag–F | 3.462 | 1 | 0.0120 | 0.0279 | 0.0524 | 0.0776 | 0.1157 | 0.1540 | 27% |
| Ag–F | 3.465 | 1 | 0.0123 | 0.0290 | 0.0546 | 0.0809 | 0.1207 | 0.1606 | 29% |
| Ag–F | 3.465 | 1 | 0.0184 | 0.0563 | 0.1092 | 0.1628 | 0.2435 | 0.3243 | −8% |
| Ag–F | 3.491 | 1 | 0.0125 | 0.0301 | 0.0568 | 0.0842 | 0.1256 | 0.1672 | 26% |
| Ag–F | 3.492 | 1 | 0.0128 | 0.0310 | 0.0585 | 0.0868 | 0.1295 | 0.1724 | 25% |
| Ag–F | 3.506 | 1 | 0.0074 | 0.0126 | 0.0220 | 0.0319 | 0.0472 | 0.0627 | 43% |
| Ag–F | 3.516 | 1 | 0.0075 | 0.0129 | 0.0226 | 0.0329 | 0.0487 | 0.0646 | 44% |
| Ag–F | 3.518 | 1 | 0.0074 | 0.0126 | 0.0220 | 0.0320 | 0.0474 | 0.0628 | 42% |
| Ag–F | 3.525 | 1 | 0.0075 | 0.0127 | 0.0222 | 0.0323 | 0.0478 | 0.0634 | 42% |
| Ag–F | 3.604 | 1 | 0.0139 | 0.0373 | 0.0711 | 0.1056 | 0.1577 | 0.2099 | 16% |
| Ag–F | 3.613 | 1 | 0.0140 | 0.0375 | 0.0716 | 0.1064 | 0.1589 | 0.2116 | 17% |
| Ag–F | 3.654 | 1 | 0.0144 | 0.0390 | 0.0746 | 0.1109 | 0.1657 | 0.2206 | 14% |
| Ag–F | 3.661 | 1 | 0.0145 | 0.0393 | 0.0752 | 0.1118 | 0.1670 | 0.2224 | 13% |
| Sn–F | 1.977 | 1 | 0.0020 | 0.0020 | 0.0022 | 0.0025 | 0.0031 | 0.0039 | 92% |
| Sn–F | 1.977 | 1 | 0.0020 | 0.0020 | 0.0022 | 0.0025 | 0.0031 | 0.0039 | 92% |
| Sn–F | 1.978 | 1 | 0.0020 | 0.0020 | 0.0022 | 0.0025 | 0.0031 | 0.0039 | 92% |
| Sn–F | 1.979 | 1 | 0.0021 | 0.0021 | 0.0022 | 0.0026 | 0.0032 | 0.0040 | 94% |
| Sn–F | 1.979 | 1 | 0.0020 | 0.0020 | 0.0022 | 0.0025 | 0.0031 | 0.0039 | 92% |
| Sn–F | 1.980 | 1 | 0.0021 | 0.0021 | 0.0022 | 0.0026 | 0.0033 | 0.0040 | 94% |
| Sn–F | 1.980 | 1 | 0.0021 | 0.0021 | 0.0022 | 0.0026 | 0.0032 | 0.0040 | 94% |
| Sn–F | 1.980 | 1 | 0.0021 | 0.0021 | 0.0022 | 0.0026 | 0.0033 | 0.0040 | 94% |
| Sn–F | 1.982 | 1 | 0.0021 | 0.0021 | 0.0023 | 0.0026 | 0.0033 | 0.0041 | 94% |
| Sn–F | 1.982 | 1 | 0.0021 | 0.0021 | 0.0023 | 0.0026 | 0.0033 | 0.0041 | 94% |
| Sn–F | 1.983 | 1 | 0.0021 | 0.0021 | 0.0023 | 0.0026 | 0.0033 | 0.0041 | 94% |
| Sn–F | 1.983 | 1 | 0.0021 | 0.0021 | 0.0022 | 0.0026 | 0.0032 | 0.0040 | 92% |
| Sn–F | 1.983 | 1 | 0.0021 | 0.0021 | 0.0022 | 0.0026 | 0.0032 | 0.0040 | 93% |
| Sn–F | 1.983 | 1 | 0.0021 | 0.0021 | 0.0023 | 0.0026 | 0.0033 | 0.0041 | 94% |
| Sn–F | 1.983 | 1 | 0.0021 | 0.0021 | 0.0022 | 0.0026 | 0.0032 | 0.0040 | 92% |
| Sn–F | 1.984 | 1 | 0.0021 | 0.0021 | 0.0022 | 0.0026 | 0.0032 | 0.0040 | 92% |
| Sn–F | 1.985 | 1 | 0.0021 | 0.0021 | 0.0022 | 0.0025 | 0.0032 | 0.0040 | 92% |
| Sn–F | 1.985 | 1 | 0.0021 | 0.0021 | 0.0022 | 0.0026 | 0.0032 | 0.0040 | 92% |
| Sn–F | 1.985 | 1 | 0.0021 | 0.0021 | 0.0022 | 0.0025 | 0.0032 | 0.0040 | 92% |
| Sn–F | 1.986 | 1 | 0.0021 | 0.0021 | 0.0022 | 0.0026 | 0.0032 | 0.0040 | 93% |
| Sn–F | 1.989 | 1 | 0.0021 | 0.0021 | 0.0023 | 0.0026 | 0.0033 | 0.0041 | 92% |
| Sn–F | 1.990 | 1 | 0.0021 | 0.0021 | 0.0023 | 0.0026 | 0.0033 | 0.0041 | 93% |
| Sn–F | 1.991 | 1 | 0.0021 | 0.0021 | 0.0023 | 0.0026 | 0.0033 | 0.0041 | 92% |
| Sn–F | 1.992 | 1 | 0.0021 | 0.0021 | 0.0023 | 0.0026 | 0.0033 | 0.0041 | 92% |
| Sn–F | 2.103 | 1 | 0.0030 | 0.0033 | 0.0042 | 0.0054 | 0.0075 | 0.0097 | 80% |
| Sn–F | 2.105 | 1 | 0.0030 | 0.0033 | 0.0042 | 0.0054 | 0.0075 | 0.0097 | 80% |
| Sn–F | 2.107 | 1 | 0.0031 | 0.0034 | 0.0043 | 0.0055 | 0.0076 | 0.0099 | 79% |
| Sn–F | 2.108 | 1 | 0.0031 | 0.0034 | 0.0044 | 0.0056 | 0.0078 | 0.0101 | 81% |
| Sn–F | 2.108 | 1 | 0.0031 | 0.0034 | 0.0044 | 0.0056 | 0.0078 | 0.0101 | 79% |
| Sn–F | 2.112 | 1 | 0.0031 | 0.0034 | 0.0044 | 0.0058 | 0.0080 | 0.0103 | 79% |
| Sn–F | 2.113 | 1 | 0.0032 | 0.0035 | 0.0045 | 0.0059 | 0.0083 | 0.0107 | 79% |
| Sn–F | 2.113 | 1 | 0.0031 | 0.0035 | 0.0045 | 0.0058 | 0.0081 | 0.0105 | 78% |
| Sn–F | 2.125 | 1 | 0.0034 | 0.0038 | 0.0051 | 0.0067 | 0.0094 | 0.0122 | 87% |
| Sn–F | 2.125 | 1 | 0.0034 | 0.0038 | 0.0051 | 0.0067 | 0.0094 | 0.0122 | 87% |
| Sn–F | 2.126 | 1 | 0.0035 | 0.0039 | 0.0051 | 0.0068 | 0.0095 | 0.0124 | 87% |
| Sn–F | 2.126 | 1 | 0.0034 | 0.0038 | 0.0051 | 0.0067 | 0.0094 | 0.0123 | 87% |
| Sn–F | 2.263 | 1 | 0.0040 | 0.0051 | 0.0075 | 0.0104 | 0.0149 | 0.0195 | 63% |
| Sn–F | 2.266 | 1 | 0.0040 | 0.0051 | 0.0075 | 0.0103 | 0.0149 | 0.0195 | 63% |
| Sn–F | 2.270 | 1 | 0.0044 | 0.0057 | 0.0086 | 0.0119 | 0.0173 | 0.0227 | 78% |
| Sn–F | 2.271 | 1 | 0.0041 | 0.0053 | 0.0080 | 0.0110 | 0.0159 | 0.0209 | 62% |
| Sn–F | 2.271 | 1 | 0.0044 | 0.0057 | 0.0087 | 0.0121 | 0.0175 | 0.0230 | 77% |
| Sn–F | 2.272 | 1 | 0.0044 | 0.0057 | 0.0086 | 0.0120 | 0.0173 | 0.0228 | 78% |
| Sn–F | 2.273 | 1 | 0.0045 | 0.0058 | 0.0089 | 0.0124 | 0.0179 | 0.0236 | 77% |
| Sn–F | 2.276 | 1 | 0.0041 | 0.0053 | 0.0079 | 0.0110 | 0.0158 | 0.0207 | 63% |
| Sn–F | 2.278 | 1 | 0.0042 | 0.0056 | 0.0085 | 0.0118 | 0.0170 | 0.0224 | 59% |
| Sn–F | 2.279 | 1 | 0.0042 | 0.0055 | 0.0083 | 0.0116 | 0.0167 | 0.0220 | 58% |
| Sn–F | 2.283 | 1 | 0.0043 | 0.0057 | 0.0088 | 0.0122 | 0.0177 | 0.0233 | 58% |
| Sn–F | 2.292 | 1 | 0.0043 | 0.0058 | 0.0089 | 0.0124 | 0.0180 | 0.0236 | 58% |
| Ag–Sn | 2.643 | 1 | 0.0017 | 0.0023 | 0.0036 | 0.0052 | 0.0075 | 0.0100 | 82% |
| Ag–Sn | 2.644 | 1 | 0.0017 | 0.0023 | 0.0036 | 0.0052 | 0.0076 | 0.0100 | 82% |
| Ag–Sn | 2.645 | 1 | 0.0017 | 0.0023 | 0.0036 | 0.0052 | 0.0075 | 0.0100 | 82% |
| Ag–Sn | 2.646 | 1 | 0.0017 | 0.0023 | 0.0036 | 0.0052 | 0.0076 | 0.0100 | 81% |
| Ag–Sn | 2.652 | 1 | 0.0018 | 0.0024 | 0.0039 | 0.0055 | 0.0081 | 0.0107 | 82% |
| Ag–Sn | 2.652 | 1 | 0.0018 | 0.0024 | 0.0039 | 0.0056 | 0.0081 | 0.0108 | 82% |
| Ag–Sn | 2.653 | 1 | 0.0018 | 0.0024 | 0.0039 | 0.0055 | 0.0081 | 0.0107 | 81% |
| Ag–Sn | 2.654 | 1 | 0.0018 | 0.0024 | 0.0039 | 0.0056 | 0.0082 | 0.0108 | 80% |
| Ag–Sn | 2.706 | 1 | 0.0023 | 0.0034 | 0.0059 | 0.0086 | 0.0127 | 0.0169 | 79% |
| Ag–Sn | 2.706 | 1 | 0.0022 | 0.0034 | 0.0059 | 0.0086 | 0.0127 | 0.0168 | 80% |
| Ag–Sn | 2.707 | 1 | 0.0023 | 0.0034 | 0.0059 | 0.0086 | 0.0128 | 0.0169 | 80% |
| Ag–Sn | 2.708 | 1 | 0.0023 | 0.0035 | 0.0060 | 0.0087 | 0.0129 | 0.0170 | 79% |

Where a shell is narrow, a measurement sees its thermal σ² and the static variance of its lengths added together. By kind, and split at any gap of over 0.2 Å, these are:

| Pair | Contacts in the primitive cell | Mean length (Å) | Static variance (Å²) | Thermal σ² at 20 K (Å²) | At 300 K | Range of lengths (Å) | Range of σ² at 300 K |
| --- | --- | --- | --- | --- | --- | --- | --- |
| K–F | 32 | 2.726 | 0.0054 | 0.0078 | 0.0251 | 2.597 to 2.873 | 0.0138 to 0.0428 |
| Rb–F | 32 | 2.858 | 0.0087 | 0.0071 | 0.0268 | 2.708 to 3.026 | 0.0130 to 0.0677 |
| Ag–F | 32 | 3.388 | 0.0265 | 0.0118 | 0.0811 | 3.104 to 3.661 | 0.0319 to 0.1837 |
| Sn–F | 48 | 2.089 | 0.0144 | 0.0029 | 0.0057 | 1.977 to 2.292 | 0.0025 to 0.0124 |
| Ag–Sn | 12 | 2.668 | 0.0008 | 0.0019 | 0.0065 | 2.643 to 2.708 | 0.0052 to 0.0087 |

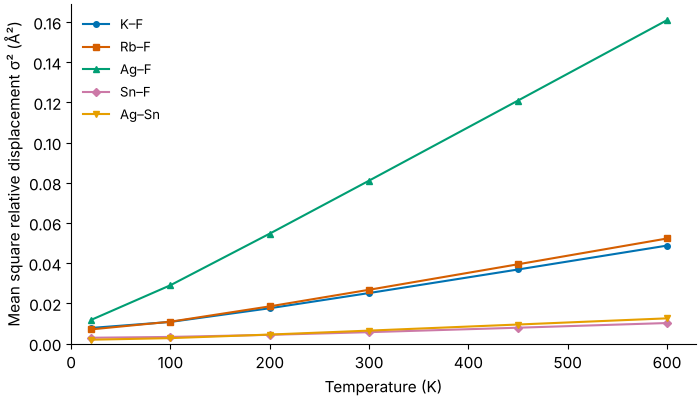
The mean σ² of each kind of near contact in ordering F2-1. A stiff bond has a small value that rises slowly.

#### Pair distribution

Every pair within 13.5 Å adds a Gaussian of variance σ² at its distance. With ρᵢⱼ(r) the pairs of two elements per Å and per atom, each counted from both of its atoms, ρ the atoms per Å³ and w an element's weight, G(r) = Σ wᵢ·wⱼ·ρᵢⱼ(r)/(⟨w⟩²·r) − 4πr·ρ. Here ρ = 1/18.448. For X-rays w is taken as the atomic number, and for neutrons it is the natural element's scattering length in pymatgen's table. At 300 K, in 1/Å²:

| r (Å) | X-rays | neutrons |
| --- | --- | --- |
| 1.20 | −0.82 | −0.82 |
| 1.30 | −0.89 | −0.89 |
| 1.40 | −0.95 | −0.95 |
| 1.50 | −1.02 | −1.02 |
| 1.60 | −1.09 | −1.09 |
| 1.70 | −1.16 | −1.16 |
| 1.80 | −1.22 | −1.22 |
| 1.90 | −0.49 | −0.35 |
| 2.00 | 1.68 | 2.21 |
| 2.10 | −0.19 | 0.03 |
| 2.20 | −0.56 | −0.39 |
| 2.30 | −0.93 | −0.80 |
| 2.40 | −1.24 | −1.06 |
| 2.50 | −0.85 | −0.56 |
| 2.60 | 1.69 | 1.14 |
| 2.70 | 2.33 | 2.18 |
| 2.80 | 0.26 | 1.78 |
| 2.90 | −0.71 | 0.95 |
| 3.00 | −1.08 | 0.12 |
| 3.10 | −1.29 | −0.40 |
| 3.20 | −1.41 | −0.63 |
| 3.30 | −1.49 | −0.75 |
| 3.40 | −1.56 | −0.87 |
| 3.50 | −1.62 | −0.98 |
| 3.60 | −1.58 | −1.02 |
| 3.70 | −1.30 | −0.93 |
| 3.80 | −0.68 | −0.71 |
| 3.90 | 0.34 | −0.36 |
| 4.00 | 1.86 | 0.14 |
| 4.10 | 3.63 | 0.71 |
| 4.20 | 4.53 | 1.09 |
| 4.30 | 3.78 | 0.96 |
| 4.40 | 2.23 | 0.51 |
| 4.50 | 1.01 | 0.19 |
| 4.60 | 0.46 | 0.24 |
| 4.70 | 0.35 | 0.56 |
| 4.80 | 0.29 | 0.79 |
| 4.90 | 0.10 | 0.74 |
| 5.00 | −0.09 | 0.51 |
| 5.10 | −0.33 | 0.23 |
| 5.20 | −0.82 | −0.11 |
| 5.30 | −1.26 | −0.41 |
| 5.40 | −1.40 | −0.57 |
| 5.50 | −1.32 | −0.57 |
| 5.60 | −1.15 | −0.51 |
| 5.70 | −1.01 | −0.46 |
| 5.80 | −0.91 | −0.43 |
| 5.90 | −0.82 | −0.37 |
| 6.00 | −0.71 | −0.27 |
| 6.10 | −0.59 | −0.12 |
| 6.20 | −0.43 | 0.06 |
| 6.30 | −0.19 | 0.20 |
| 6.40 | 0.11 | 0.26 |
| 6.50 | 0.36 | 0.28 |
| 6.60 | 0.24 | 0.24 |
| 6.70 | −0.33 | 0.06 |
| 6.80 | −1.02 | −0.21 |
| 6.90 | −1.28 | −0.42 |
| 7.00 | −0.88 | −0.40 |
| 7.10 | 0.04 | −0.16 |
| 7.20 | 1.03 | 0.15 |
| 7.30 | 1.62 | 0.39 |
| 7.40 | 1.67 | 0.50 |
| 7.50 | 1.46 | 0.53 |
| 7.60 | 1.29 | 0.51 |
| 7.70 | 1.10 | 0.44 |
| 7.80 | 0.75 | 0.28 |
| 7.90 | 0.33 | 0.05 |
| 8.00 | 0.01 | −0.20 |

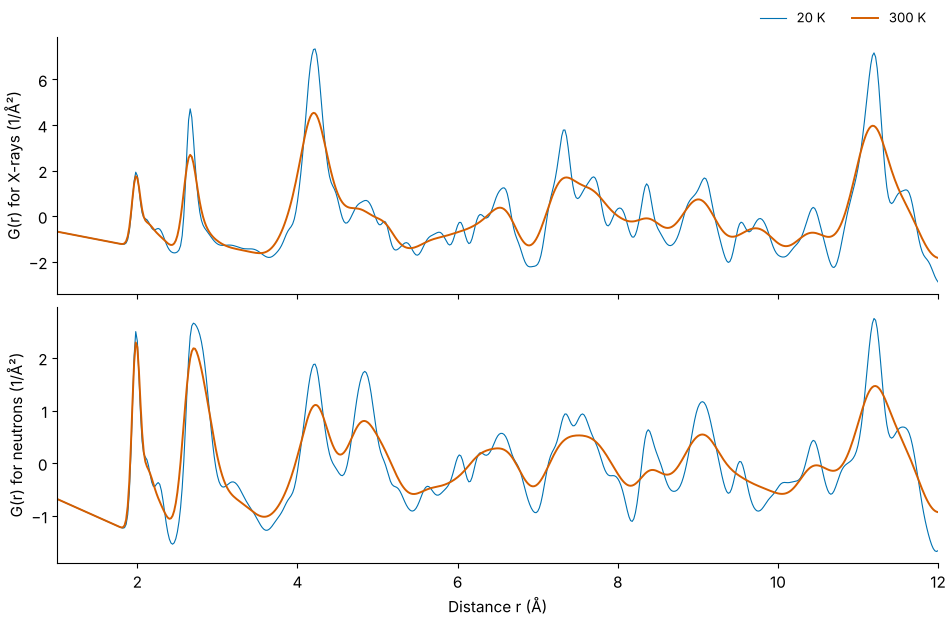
The reduced pair distribution function of ordering F2-1 at 20 and 300 K, weighted for X-rays and for neutrons. The peaks' widths come from harmonic vibration alone, with no instrument's blur.

#### Kinetic energies and isotopes

An atom's kinetic energy K is half of its share of every mode's energy, and its mean force constant is its mass times its mean square angular frequency. K exceeds the classical 3kT/2 by an amount that, when hot, goes as the force constant over the mass, so among one element's sites the stiffest draws the heavy isotopes most. Modes too soft to count elsewhere are given their classical energy here. For a nominal isotope one unit heavier than the element's mean mass m, whether or not it has one, ln β = (K/kT − 3/2)/(m + 1), to first order in the mass. For the first site below at 300 K that is (44.917/25.852 − 1.5)/(19.00 + 1) = 11.87×10⁻³. Between two phases at equilibrium the difference of their 1000 ln β is the vibrational part of the fractionation, per thousand. In the heaviest elements the nucleus's size matters more.

| Element | Atoms | Nearest neighbour (Å) | K at 20 K (meV) | K at 300 K | K at 600 K | Force constant (N/m) | 1000 ln β at 300 K | At 600 K |
| --- | --- | --- | --- | --- | --- | --- | --- | --- |
| F | 1 | 1.983 | 22.720 | 44.917 | 80.798 | 100 | 11.87 | 3.13 |
| F | 1 | 2.107 | 22.332 | 43.919 | 80.215 | 81 | 9.94 | 2.57 |
| F | 1 | 1.978 | 26.195 | 46.070 | 81.407 | 118 | 14.11 | 3.72 |
| F | 1 | 1.991 | 25.956 | 45.781 | 81.239 | 113 | 13.54 | 3.56 |
| F | 1 | 2.125 | 19.261 | 42.785 | 79.618 | 63 | 7.75 | 1.99 |
| F | 1 | 1.982 | 22.752 | 44.930 | 80.805 | 100 | 11.90 | 3.14 |
| F | 1 | 1.984 | 26.043 | 45.945 | 81.334 | 116 | 13.86 | 3.65 |
| F | 1 | 2.113 | 21.528 | 43.621 | 80.058 | 76 | 9.37 | 2.42 |
| F | 1 | 1.977 | 25.906 | 46.016 | 81.381 | 118 | 14.00 | 3.70 |
| F | 1 | 1.979 | 22.122 | 44.829 | 80.756 | 98 | 11.70 | 3.10 |
| F | 1 | 2.113 | 21.589 | 43.642 | 80.069 | 77 | 9.41 | 2.43 |
| F | 1 | 1.983 | 26.181 | 46.010 | 81.369 | 117 | 13.99 | 3.69 |
| F | 1 | 1.983 | 25.530 | 45.804 | 81.264 | 114 | 13.59 | 3.59 |
| F | 1 | 1.983 | 22.748 | 44.918 | 80.797 | 100 | 11.88 | 3.13 |
| F | 1 | 2.126 | 19.273 | 42.787 | 79.619 | 63 | 7.75 | 2.00 |
| F | 1 | 1.979 | 26.146 | 46.025 | 81.382 | 118 | 14.02 | 3.70 |
| F | 1 | 2.108 | 22.237 | 43.873 | 80.190 | 80 | 9.85 | 2.55 |
| F | 1 | 1.985 | 26.319 | 45.986 | 81.353 | 117 | 13.94 | 3.67 |
| F | 1 | 1.980 | 22.133 | 44.809 | 80.745 | 98 | 11.67 | 3.08 |
| F | 1 | 2.103 | 22.285 | 43.916 | 80.214 | 81 | 9.94 | 2.57 |
| F | 1 | 1.990 | 25.653 | 45.741 | 81.222 | 113 | 13.47 | 3.55 |
| F | 1 | 1.977 | 25.941 | 46.054 | 81.402 | 118 | 14.07 | 3.72 |
| F | 1 | 2.125 | 19.281 | 42.794 | 79.623 | 63 | 7.77 | 2.00 |
| F | 1 | 1.980 | 22.179 | 44.822 | 80.752 | 98 | 11.69 | 3.09 |
| F | 1 | 1.985 | 25.928 | 45.876 | 81.298 | 115 | 13.73 | 3.62 |
| F | 1 | 2.112 | 21.603 | 43.654 | 80.076 | 77 | 9.43 | 2.44 |
| F | 1 | 1.992 | 26.053 | 45.819 | 81.259 | 114 | 13.62 | 3.58 |
| F | 1 | 1.982 | 22.746 | 44.944 | 80.813 | 100 | 11.93 | 3.15 |
| F | 1 | 2.108 | 21.559 | 43.653 | 80.076 | 77 | 9.43 | 2.44 |
| F | 1 | 1.986 | 25.814 | 45.814 | 81.264 | 114 | 13.61 | 3.59 |
| F | 1 | 1.985 | 26.391 | 46.018 | 81.370 | 117 | 14.00 | 3.69 |
| F | 1 | 1.980 | 22.170 | 44.811 | 80.745 | 98 | 11.67 | 3.08 |
| F | 1 | 2.126 | 19.269 | 42.786 | 79.619 | 63 | 7.75 | 1.99 |
| F | 1 | 1.989 | 25.788 | 45.807 | 81.258 | 114 | 13.60 | 3.58 |
| F | 1 | 2.105 | 22.367 | 43.935 | 80.224 | 81 | 9.98 | 2.58 |
| F | 1 | 1.983 | 25.589 | 45.842 | 81.284 | 115 | 13.66 | 3.61 |
| K | 1 | 2.604 | 12.560 | 40.245 | 78.296 | 46 | 1.42 | 0.36 |
| K | 1 | 2.597 | 12.545 | 40.250 | 78.299 | 46 | 1.42 | 0.36 |
| K | 1 | 2.618 | 12.601 | 40.251 | 78.299 | 46 | 1.42 | 0.36 |
| K | 1 | 2.609 | 12.508 | 40.232 | 78.289 | 46 | 1.40 | 0.35 |
| Rb | 1 | 2.721 | 8.336 | 39.451 | 77.895 | 46 | 0.30 | 0.08 |
| Rb | 1 | 2.712 | 8.375 | 39.459 | 77.898 | 46 | 0.30 | 0.08 |
| Rb | 1 | 2.708 | 8.336 | 39.456 | 77.897 | 46 | 0.30 | 0.08 |
| Rb | 1 | 2.727 | 8.380 | 39.458 | 77.898 | 46 | 0.30 | 0.08 |
| Ag | 1 | 2.645 | 8.264 | 39.571 | 77.956 | 69 | 0.28 | 0.07 |
| Ag | 1 | 2.646 | 8.261 | 39.570 | 77.956 | 69 | 0.28 | 0.07 |
| Ag | 1 | 2.643 | 8.289 | 39.576 | 77.959 | 69 | 0.28 | 0.07 |
| Ag | 1 | 2.644 | 8.282 | 39.576 | 77.958 | 69 | 0.28 | 0.07 |
| Sn | 1 | 1.983 | 14.474 | 41.729 | 79.100 | 295 | 0.95 | 0.25 |
| Sn | 1 | 1.979 | 13.875 | 41.613 | 79.040 | 284 | 0.92 | 0.24 |
| Sn | 1 | 1.977 | 14.472 | 41.727 | 79.099 | 295 | 0.95 | 0.25 |
| Sn | 1 | 1.978 | 14.381 | 41.720 | 79.096 | 295 | 0.95 | 0.25 |
| Sn | 1 | 1.980 | 13.891 | 41.614 | 79.040 | 284 | 0.92 | 0.24 |
| Sn | 1 | 1.983 | 14.377 | 41.716 | 79.093 | 294 | 0.95 | 0.25 |
| Sn | 1 | 1.984 | 14.473 | 41.729 | 79.099 | 295 | 0.95 | 0.25 |
| Sn | 1 | 1.980 | 13.877 | 41.614 | 79.041 | 284 | 0.92 | 0.24 |
| Sn | 1 | 1.977 | 14.490 | 41.734 | 79.102 | 296 | 0.96 | 0.25 |
| Sn | 1 | 1.979 | 14.377 | 41.719 | 79.095 | 294 | 0.95 | 0.25 |
| Sn | 1 | 1.980 | 13.892 | 41.615 | 79.041 | 284 | 0.92 | 0.24 |
| Sn | 1 | 1.983 | 14.399 | 41.724 | 79.097 | 295 | 0.95 | 0.25 |

### Ordering F2-8

The phonons are the learned potential's, from a supercell of 2220 atoms and a mesh of 8×6×6 wave vectors. Distances are those of its static structure, with no thermal expansion.

#### Near contacts

Each row is a set of contacts that symmetry makes equal, in the first shell of its two elements. Two elements are listed if their shortest distance is within 1.25 times the larger of their nearest-neighbour distances. A shell ends at the widest gap in their distances that begins within 1.35 times the shortest. σ² is in Å². The last column is the share of the two atoms' separate motion at 300 K that their moving together removes.

| Pair | Length (Å) | In the primitive cell | σ² at 20 K | σ² at 100 K | σ² at 200 K | σ² at 300 K | σ² at 450 K | σ² at 600 K | Correlation |
| --- | --- | --- | --- | --- | --- | --- | --- | --- | --- |
| K–F | 2.596 | 1 | 0.0056 | 0.0067 | 0.0099 | 0.0137 | 0.0197 | 0.0259 | 59% |
| K–F | 2.600 | 1 | 0.0058 | 0.0069 | 0.0102 | 0.0141 | 0.0204 | 0.0268 | 60% |
| K–F | 2.612 | 1 | 0.0059 | 0.0071 | 0.0106 | 0.0146 | 0.0211 | 0.0278 | 57% |
| K–F | 2.626 | 1 | 0.0062 | 0.0075 | 0.0113 | 0.0157 | 0.0228 | 0.0300 | 57% |
| K–F | 2.629 | 1 | 0.0061 | 0.0076 | 0.0115 | 0.0161 | 0.0233 | 0.0306 | 56% |
| K–F | 2.629 | 1 | 0.0061 | 0.0074 | 0.0111 | 0.0155 | 0.0224 | 0.0294 | 55% |
| K–F | 2.630 | 1 | 0.0061 | 0.0075 | 0.0112 | 0.0156 | 0.0226 | 0.0298 | 55% |
| K–F | 2.639 | 1 | 0.0061 | 0.0077 | 0.0119 | 0.0166 | 0.0241 | 0.0317 | 54% |
| K–F | 2.700 | 1 | 0.0076 | 0.0096 | 0.0151 | 0.0215 | 0.0313 | 0.0414 | 53% |
| K–F | 2.714 | 1 | 0.0079 | 0.0102 | 0.0163 | 0.0232 | 0.0339 | 0.0448 | 52% |
| K–F | 2.722 | 1 | 0.0073 | 0.0096 | 0.0153 | 0.0218 | 0.0318 | 0.0420 | 44% |
| K–F | 2.738 | 1 | 0.0076 | 0.0104 | 0.0168 | 0.0240 | 0.0352 | 0.0465 | 44% |
| K–F | 2.739 | 1 | 0.0075 | 0.0103 | 0.0167 | 0.0239 | 0.0350 | 0.0462 | 42% |
| K–F | 2.739 | 1 | 0.0074 | 0.0099 | 0.0159 | 0.0227 | 0.0332 | 0.0438 | 44% |
| K–F | 2.741 | 1 | 0.0075 | 0.0104 | 0.0168 | 0.0239 | 0.0351 | 0.0464 | 42% |
| K–F | 2.743 | 1 | 0.0084 | 0.0113 | 0.0184 | 0.0264 | 0.0387 | 0.0512 | 48% |
| K–F | 2.744 | 1 | 0.0076 | 0.0106 | 0.0172 | 0.0246 | 0.0360 | 0.0476 | 39% |
| K–F | 2.746 | 1 | 0.0077 | 0.0105 | 0.0170 | 0.0242 | 0.0354 | 0.0468 | 43% |
| K–F | 2.766 | 1 | 0.0079 | 0.0112 | 0.0184 | 0.0264 | 0.0387 | 0.0512 | 38% |
| K–F | 2.767 | 1 | 0.0093 | 0.0146 | 0.0252 | 0.0366 | 0.0540 | 0.0716 | 40% |
| K–F | 2.769 | 1 | 0.0088 | 0.0122 | 0.0203 | 0.0291 | 0.0428 | 0.0567 | 41% |
| K–F | 2.779 | 1 | 0.0085 | 0.0119 | 0.0197 | 0.0283 | 0.0415 | 0.0550 | 38% |
| K–F | 2.784 | 1 | 0.0084 | 0.0118 | 0.0194 | 0.0279 | 0.0410 | 0.0543 | 38% |
| K–F | 2.811 | 1 | 0.0097 | 0.0142 | 0.0242 | 0.0350 | 0.0516 | 0.0685 | 36% |
| K–F | 2.818 | 1 | 0.0102 | 0.0174 | 0.0306 | 0.0447 | 0.0662 | 0.0879 | 32% |
| K–F | 2.832 | 1 | 0.0108 | 0.0189 | 0.0337 | 0.0494 | 0.0732 | 0.0972 | 30% |
| K–F | 2.836 | 1 | 0.0091 | 0.0137 | 0.0233 | 0.0336 | 0.0496 | 0.0657 | 30% |
| K–F | 2.841 | 1 | 0.0101 | 0.0153 | 0.0262 | 0.0380 | 0.0562 | 0.0745 | 29% |
| K–F | 2.841 | 1 | 0.0098 | 0.0146 | 0.0250 | 0.0362 | 0.0534 | 0.0708 | 28% |
| K–F | 2.864 | 1 | 0.0106 | 0.0166 | 0.0290 | 0.0422 | 0.0624 | 0.0828 | 25% |
| K–F | 2.868 | 1 | 0.0096 | 0.0148 | 0.0254 | 0.0369 | 0.0544 | 0.0722 | 25% |
| K–F | 2.890 | 1 | 0.0129 | 0.0255 | 0.0469 | 0.0690 | 0.1027 | 0.1365 | 16% |
| Rb–F | 2.698 | 1 | 0.0048 | 0.0060 | 0.0092 | 0.0128 | 0.0186 | 0.0245 | 63% |
| Rb–F | 2.706 | 1 | 0.0047 | 0.0060 | 0.0092 | 0.0128 | 0.0185 | 0.0244 | 62% |
| Rb–F | 2.707 | 1 | 0.0049 | 0.0061 | 0.0093 | 0.0129 | 0.0187 | 0.0247 | 64% |
| Rb–F | 2.714 | 1 | 0.0049 | 0.0062 | 0.0094 | 0.0132 | 0.0191 | 0.0251 | 62% |
| Rb–F | 2.716 | 1 | 0.0049 | 0.0062 | 0.0096 | 0.0135 | 0.0195 | 0.0257 | 63% |
| Rb–F | 2.717 | 1 | 0.0049 | 0.0063 | 0.0097 | 0.0135 | 0.0196 | 0.0258 | 61% |
| Rb–F | 2.722 | 1 | 0.0049 | 0.0063 | 0.0097 | 0.0136 | 0.0197 | 0.0259 | 59% |
| Rb–F | 2.743 | 1 | 0.0052 | 0.0068 | 0.0106 | 0.0149 | 0.0217 | 0.0287 | 59% |
| Rb–F | 2.808 | 1 | 0.0066 | 0.0087 | 0.0140 | 0.0199 | 0.0292 | 0.0386 | 59% |
| Rb–F | 2.818 | 1 | 0.0066 | 0.0089 | 0.0144 | 0.0206 | 0.0302 | 0.0399 | 56% |
| Rb–F | 2.828 | 1 | 0.0068 | 0.0091 | 0.0149 | 0.0213 | 0.0312 | 0.0413 | 53% |
| Rb–F | 2.831 | 1 | 0.0070 | 0.0095 | 0.0157 | 0.0224 | 0.0330 | 0.0436 | 58% |
| Rb–F | 2.836 | 1 | 0.0063 | 0.0087 | 0.0142 | 0.0203 | 0.0297 | 0.0393 | 49% |
| Rb–F | 2.837 | 1 | 0.0062 | 0.0087 | 0.0142 | 0.0203 | 0.0297 | 0.0393 | 50% |
| Rb–F | 2.844 | 1 | 0.0064 | 0.0089 | 0.0145 | 0.0208 | 0.0305 | 0.0403 | 49% |
| Rb–F | 2.851 | 1 | 0.0064 | 0.0091 | 0.0149 | 0.0213 | 0.0312 | 0.0413 | 50% |
| Rb–F | 2.856 | 1 | 0.0065 | 0.0093 | 0.0153 | 0.0219 | 0.0322 | 0.0426 | 47% |
| Rb–F | 2.858 | 1 | 0.0065 | 0.0093 | 0.0154 | 0.0221 | 0.0324 | 0.0429 | 47% |
| Rb–F | 2.862 | 1 | 0.0073 | 0.0102 | 0.0170 | 0.0244 | 0.0359 | 0.0475 | 51% |
| Rb–F | 2.872 | 1 | 0.0068 | 0.0096 | 0.0159 | 0.0228 | 0.0335 | 0.0443 | 45% |
| Rb–F | 2.874 | 1 | 0.0067 | 0.0099 | 0.0165 | 0.0238 | 0.0350 | 0.0463 | 43% |
| Rb–F | 2.882 | 1 | 0.0068 | 0.0098 | 0.0163 | 0.0234 | 0.0343 | 0.0454 | 44% |
| Rb–F | 2.887 | 1 | 0.0068 | 0.0103 | 0.0173 | 0.0250 | 0.0368 | 0.0487 | 44% |
| Rb–F | 2.896 | 1 | 0.0076 | 0.0111 | 0.0188 | 0.0272 | 0.0400 | 0.0530 | 43% |
| Rb–F | 2.916 | 1 | 0.0071 | 0.0106 | 0.0178 | 0.0257 | 0.0378 | 0.0501 | 40% |
| Rb–F | 2.924 | 1 | 0.0082 | 0.0126 | 0.0217 | 0.0316 | 0.0467 | 0.0619 | 39% |
| Rb–F | 2.926 | 1 | 0.0074 | 0.0112 | 0.0190 | 0.0275 | 0.0405 | 0.0537 | 38% |
| Rb–F | 2.931 | 1 | 0.0088 | 0.0153 | 0.0272 | 0.0398 | 0.0590 | 0.0784 | 41% |
| Rb–F | 2.945 | 1 | 0.0093 | 0.0165 | 0.0295 | 0.0433 | 0.0642 | 0.0853 | 37% |
| Rb–F | 2.965 | 1 | 0.0088 | 0.0142 | 0.0248 | 0.0362 | 0.0536 | 0.0711 | 34% |
| Rb–F | 2.991 | 1 | 0.0106 | 0.0205 | 0.0375 | 0.0552 | 0.0821 | 0.1091 | 30% |
| Rb–F | 3.005 | 1 | 0.0107 | 0.0213 | 0.0390 | 0.0575 | 0.0855 | 0.1137 | 31% |
| Ag–F | 3.099 | 1 | 0.0105 | 0.0244 | 0.0455 | 0.0673 | 0.1003 | 0.1334 | 16% |
| Ag–F | 3.119 | 1 | 0.0101 | 0.0228 | 0.0424 | 0.0626 | 0.0932 | 0.1239 | 19% |
| Ag–F | 3.126 | 1 | 0.0102 | 0.0230 | 0.0427 | 0.0630 | 0.0939 | 0.1248 | 19% |
| Ag–F | 3.127 | 1 | 0.0098 | 0.0215 | 0.0396 | 0.0584 | 0.0869 | 0.1156 | 22% |
| Ag–F | 3.178 | 1 | 0.0131 | 0.0325 | 0.0616 | 0.0914 | 0.1365 | 0.1816 | 10% |
| Ag–F | 3.277 | 1 | 0.0086 | 0.0166 | 0.0298 | 0.0437 | 0.0649 | 0.0862 | 48% |
| Ag–F | 3.278 | 1 | 0.0086 | 0.0165 | 0.0297 | 0.0435 | 0.0646 | 0.0858 | 48% |
| Ag–F | 3.278 | 1 | 0.0087 | 0.0169 | 0.0305 | 0.0448 | 0.0665 | 0.0883 | 50% |
| Ag–F | 3.284 | 1 | 0.0140 | 0.0355 | 0.0675 | 0.1002 | 0.1496 | 0.1992 | 9% |
| Ag–F | 3.304 | 1 | 0.0085 | 0.0163 | 0.0292 | 0.0428 | 0.0635 | 0.0844 | 49% |
| Ag–F | 3.311 | 1 | 0.0136 | 0.0336 | 0.0637 | 0.0946 | 0.1412 | 0.1880 | 15% |
| Ag–F | 3.340 | 1 | 0.0162 | 0.0464 | 0.0893 | 0.1329 | 0.1987 | 0.2646 | −2% |
| Ag–F | 3.347 | 1 | 0.0137 | 0.0337 | 0.0639 | 0.0948 | 0.1415 | 0.1884 | 12% |
| Ag–F | 3.366 | 1 | 0.0153 | 0.0422 | 0.0809 | 0.1203 | 0.1797 | 0.2393 | 3% |
| Ag–F | 3.371 | 1 | 0.0120 | 0.0277 | 0.0519 | 0.0768 | 0.1146 | 0.1524 | 22% |
| Ag–F | 3.400 | 1 | 0.0123 | 0.0290 | 0.0545 | 0.0808 | 0.1205 | 0.1603 | 18% |
| Ag–F | 3.424 | 1 | 0.0074 | 0.0128 | 0.0223 | 0.0325 | 0.0481 | 0.0638 | 43% |
| Ag–F | 3.424 | 1 | 0.0125 | 0.0289 | 0.0543 | 0.0804 | 0.1200 | 0.1596 | 24% |
| Ag–F | 3.431 | 1 | 0.0074 | 0.0124 | 0.0217 | 0.0316 | 0.0467 | 0.0619 | 42% |
| Ag–F | 3.433 | 1 | 0.0133 | 0.0339 | 0.0643 | 0.0955 | 0.1425 | 0.1897 | 12% |
| Ag–F | 3.443 | 1 | 0.0075 | 0.0128 | 0.0224 | 0.0326 | 0.0483 | 0.0640 | 44% |
| Ag–F | 3.452 | 1 | 0.0074 | 0.0124 | 0.0216 | 0.0314 | 0.0464 | 0.0615 | 44% |
| Ag–F | 3.488 | 1 | 0.0126 | 0.0293 | 0.0552 | 0.0817 | 0.1219 | 0.1622 | 23% |
| Ag–F | 3.494 | 1 | 0.0076 | 0.0130 | 0.0229 | 0.0333 | 0.0493 | 0.0654 | 45% |
| Ag–F | 3.517 | 1 | 0.0075 | 0.0129 | 0.0225 | 0.0328 | 0.0485 | 0.0643 | 43% |
| Ag–F | 3.518 | 1 | 0.0075 | 0.0125 | 0.0218 | 0.0317 | 0.0468 | 0.0621 | 44% |
| Ag–F | 3.536 | 1 | 0.0074 | 0.0126 | 0.0220 | 0.0319 | 0.0472 | 0.0627 | 43% |
| Ag–F | 3.540 | 1 | 0.0164 | 0.0467 | 0.0899 | 0.1338 | 0.2000 | 0.2663 | −3% |
| Ag–F | 3.541 | 1 | 0.0135 | 0.0346 | 0.0657 | 0.0975 | 0.1455 | 0.1937 | 12% |
| Ag–F | 3.639 | 1 | 0.0163 | 0.0459 | 0.0883 | 0.1314 | 0.1964 | 0.2616 | −1% |
| Ag–F | 3.664 | 1 | 0.0141 | 0.0366 | 0.0697 | 0.1035 | 0.1545 | 0.2057 | 9% |
| Ag–F | 3.682 | 1 | 0.0147 | 0.0395 | 0.0754 | 0.1121 | 0.1675 | 0.2230 | 7% |
| Sn–F | 1.978 | 1 | 0.0021 | 0.0021 | 0.0022 | 0.0025 | 0.0032 | 0.0040 | 94% |
| Sn–F | 1.978 | 1 | 0.0020 | 0.0020 | 0.0022 | 0.0025 | 0.0031 | 0.0039 | 92% |
| Sn–F | 1.979 | 1 | 0.0020 | 0.0021 | 0.0022 | 0.0025 | 0.0032 | 0.0039 | 92% |
| Sn–F | 1.979 | 1 | 0.0021 | 0.0021 | 0.0022 | 0.0025 | 0.0032 | 0.0040 | 94% |
| Sn–F | 1.979 | 1 | 0.0021 | 0.0021 | 0.0022 | 0.0025 | 0.0032 | 0.0040 | 94% |
| Sn–F | 1.979 | 1 | 0.0020 | 0.0021 | 0.0022 | 0.0025 | 0.0032 | 0.0039 | 92% |
| Sn–F | 1.980 | 1 | 0.0021 | 0.0021 | 0.0022 | 0.0026 | 0.0033 | 0.0040 | 94% |
| Sn–F | 1.980 | 1 | 0.0020 | 0.0021 | 0.0022 | 0.0025 | 0.0032 | 0.0039 | 92% |
| Sn–F | 1.980 | 1 | 0.0020 | 0.0021 | 0.0022 | 0.0025 | 0.0031 | 0.0039 | 93% |
| Sn–F | 1.981 | 1 | 0.0021 | 0.0021 | 0.0023 | 0.0026 | 0.0033 | 0.0041 | 94% |
| Sn–F | 1.982 | 1 | 0.0020 | 0.0021 | 0.0022 | 0.0025 | 0.0032 | 0.0040 | 92% |
| Sn–F | 1.982 | 1 | 0.0021 | 0.0021 | 0.0023 | 0.0026 | 0.0033 | 0.0041 | 94% |
| Sn–F | 1.983 | 1 | 0.0021 | 0.0021 | 0.0023 | 0.0026 | 0.0033 | 0.0041 | 94% |
| Sn–F | 1.983 | 1 | 0.0021 | 0.0021 | 0.0022 | 0.0026 | 0.0032 | 0.0040 | 92% |
| Sn–F | 1.984 | 1 | 0.0021 | 0.0021 | 0.0022 | 0.0025 | 0.0032 | 0.0040 | 92% |
| Sn–F | 1.985 | 1 | 0.0021 | 0.0021 | 0.0022 | 0.0026 | 0.0032 | 0.0040 | 92% |
| Sn–F | 1.986 | 1 | 0.0021 | 0.0021 | 0.0022 | 0.0026 | 0.0032 | 0.0040 | 92% |
| Sn–F | 1.987 | 1 | 0.0021 | 0.0021 | 0.0022 | 0.0026 | 0.0032 | 0.0040 | 92% |
| Sn–F | 1.987 | 1 | 0.0021 | 0.0021 | 0.0023 | 0.0027 | 0.0034 | 0.0042 | 94% |
| Sn–F | 1.988 | 1 | 0.0021 | 0.0021 | 0.0023 | 0.0026 | 0.0033 | 0.0041 | 92% |
| Sn–F | 1.988 | 1 | 0.0021 | 0.0021 | 0.0023 | 0.0026 | 0.0033 | 0.0041 | 92% |
| Sn–F | 1.989 | 1 | 0.0021 | 0.0021 | 0.0023 | 0.0026 | 0.0033 | 0.0041 | 92% |
| Sn–F | 1.989 | 1 | 0.0021 | 0.0021 | 0.0023 | 0.0026 | 0.0033 | 0.0041 | 92% |
| Sn–F | 1.990 | 1 | 0.0021 | 0.0021 | 0.0023 | 0.0026 | 0.0033 | 0.0041 | 92% |
| Sn–F | 2.101 | 1 | 0.0030 | 0.0032 | 0.0041 | 0.0053 | 0.0073 | 0.0094 | 80% |
| Sn–F | 2.102 | 1 | 0.0030 | 0.0033 | 0.0042 | 0.0054 | 0.0075 | 0.0097 | 80% |
| Sn–F | 2.103 | 1 | 0.0030 | 0.0033 | 0.0042 | 0.0054 | 0.0074 | 0.0096 | 80% |
| Sn–F | 2.105 | 1 | 0.0030 | 0.0033 | 0.0042 | 0.0054 | 0.0075 | 0.0097 | 80% |
| Sn–F | 2.107 | 1 | 0.0031 | 0.0034 | 0.0043 | 0.0056 | 0.0077 | 0.0100 | 80% |
| Sn–F | 2.110 | 1 | 0.0031 | 0.0034 | 0.0044 | 0.0057 | 0.0079 | 0.0102 | 79% |
| Sn–F | 2.116 | 1 | 0.0032 | 0.0035 | 0.0045 | 0.0058 | 0.0081 | 0.0105 | 78% |
| Sn–F | 2.117 | 1 | 0.0032 | 0.0035 | 0.0046 | 0.0060 | 0.0083 | 0.0108 | 79% |
| Sn–F | 2.120 | 1 | 0.0034 | 0.0038 | 0.0050 | 0.0065 | 0.0092 | 0.0119 | 86% |
| Sn–F | 2.123 | 1 | 0.0034 | 0.0038 | 0.0051 | 0.0067 | 0.0095 | 0.0123 | 88% |
| Sn–F | 2.127 | 1 | 0.0035 | 0.0039 | 0.0052 | 0.0069 | 0.0098 | 0.0127 | 87% |
| Sn–F | 2.128 | 1 | 0.0035 | 0.0039 | 0.0052 | 0.0068 | 0.0096 | 0.0125 | 86% |
| Sn–F | 2.255 | 1 | 0.0039 | 0.0050 | 0.0073 | 0.0101 | 0.0145 | 0.0190 | 62% |
| Sn–F | 2.263 | 1 | 0.0040 | 0.0052 | 0.0078 | 0.0108 | 0.0155 | 0.0203 | 62% |
| Sn–F | 2.267 | 1 | 0.0040 | 0.0051 | 0.0076 | 0.0104 | 0.0150 | 0.0197 | 63% |
| Sn–F | 2.275 | 1 | 0.0045 | 0.0060 | 0.0091 | 0.0127 | 0.0184 | 0.0242 | 75% |
| Sn–F | 2.276 | 1 | 0.0042 | 0.0053 | 0.0079 | 0.0109 | 0.0157 | 0.0207 | 62% |
| Sn–F | 2.277 | 1 | 0.0045 | 0.0058 | 0.0088 | 0.0123 | 0.0178 | 0.0234 | 77% |
| Sn–F | 2.278 | 1 | 0.0046 | 0.0061 | 0.0093 | 0.0130 | 0.0189 | 0.0249 | 77% |
| Sn–F | 2.281 | 1 | 0.0043 | 0.0055 | 0.0082 | 0.0114 | 0.0165 | 0.0216 | 58% |
| Sn–F | 2.285 | 1 | 0.0046 | 0.0062 | 0.0096 | 0.0135 | 0.0196 | 0.0258 | 77% |
| Sn–F | 2.286 | 1 | 0.0043 | 0.0057 | 0.0086 | 0.0120 | 0.0174 | 0.0229 | 58% |
| Sn–F | 2.290 | 1 | 0.0043 | 0.0057 | 0.0088 | 0.0123 | 0.0178 | 0.0234 | 56% |
| Sn–F | 2.293 | 1 | 0.0044 | 0.0058 | 0.0089 | 0.0124 | 0.0180 | 0.0237 | 56% |
| Ag–Sn | 2.637 | 1 | 0.0017 | 0.0022 | 0.0036 | 0.0051 | 0.0074 | 0.0098 | 83% |
| Ag–Sn | 2.646 | 1 | 0.0018 | 0.0023 | 0.0038 | 0.0054 | 0.0078 | 0.0104 | 81% |
| Ag–Sn | 2.647 | 1 | 0.0018 | 0.0023 | 0.0037 | 0.0052 | 0.0077 | 0.0101 | 82% |
| Ag–Sn | 2.647 | 1 | 0.0018 | 0.0024 | 0.0038 | 0.0054 | 0.0080 | 0.0105 | 82% |
| Ag–Sn | 2.647 | 1 | 0.0018 | 0.0023 | 0.0037 | 0.0053 | 0.0078 | 0.0103 | 82% |
| Ag–Sn | 2.648 | 1 | 0.0018 | 0.0023 | 0.0038 | 0.0054 | 0.0079 | 0.0104 | 82% |
| Ag–Sn | 2.650 | 1 | 0.0018 | 0.0023 | 0.0038 | 0.0054 | 0.0078 | 0.0104 | 82% |
| Ag–Sn | 2.656 | 1 | 0.0018 | 0.0024 | 0.0039 | 0.0056 | 0.0082 | 0.0109 | 82% |
| Ag–Sn | 2.696 | 1 | 0.0022 | 0.0032 | 0.0055 | 0.0080 | 0.0118 | 0.0156 | 81% |
| Ag–Sn | 2.699 | 1 | 0.0022 | 0.0033 | 0.0057 | 0.0083 | 0.0123 | 0.0163 | 80% |
| Ag–Sn | 2.714 | 1 | 0.0023 | 0.0036 | 0.0062 | 0.0090 | 0.0133 | 0.0176 | 79% |
| Ag–Sn | 2.719 | 1 | 0.0024 | 0.0037 | 0.0065 | 0.0094 | 0.0140 | 0.0185 | 78% |

Where a shell is narrow, a measurement sees its thermal σ² and the static variance of its lengths added together. By kind, and split at any gap of over 0.2 Å, these are:

| Pair | Contacts in the primitive cell | Mean length (Å) | Static variance (Å²) | Thermal σ² at 20 K (Å²) | At 300 K | Range of lengths (Å) | Range of σ² at 300 K |
| --- | --- | --- | --- | --- | --- | --- | --- |
| K–F | 32 | 2.742 | 0.0071 | 0.0081 | 0.0279 | 2.596 to 2.890 | 0.0137 to 0.0690 |
| Rb–F | 32 | 2.843 | 0.0076 | 0.0068 | 0.0244 | 2.698 to 3.005 | 0.0128 to 0.0575 |
| Ag–F | 32 | 3.388 | 0.0239 | 0.0112 | 0.0722 | 3.099 to 3.682 | 0.0314 to 0.1338 |
| Sn–F | 48 | 2.089 | 0.0147 | 0.0029 | 0.0057 | 1.978 to 2.293 | 0.0025 to 0.0135 |
| Ag–Sn | 12 | 2.667 | 0.0008 | 0.0019 | 0.0065 | 2.637 to 2.719 | 0.0051 to 0.0094 |

#### Pair distribution

Every pair within 13.5 Å adds a Gaussian of variance σ² at its distance. With ρᵢⱼ(r) the pairs of two elements per Å and per atom, each counted from both of its atoms, ρ the atoms per Å³ and w an element's weight, G(r) = Σ wᵢ·wⱼ·ρᵢⱼ(r)/(⟨w⟩²·r) − 4πr·ρ. Here ρ = 1/18.451. For X-rays w is taken as the atomic number, and for neutrons it is the natural element's scattering length in pymatgen's table. At 300 K, in 1/Å²:

| r (Å) | X-rays | neutrons |
| --- | --- | --- |
| 1.20 | −0.82 | −0.82 |
| 1.30 | −0.89 | −0.89 |
| 1.40 | −0.95 | −0.95 |
| 1.50 | −1.02 | −1.02 |
| 1.60 | −1.09 | −1.09 |
| 1.70 | −1.16 | −1.16 |
| 1.80 | −1.22 | −1.22 |
| 1.90 | −0.48 | −0.34 |
| 2.00 | 1.69 | 2.21 |
| 2.10 | −0.19 | 0.03 |
| 2.20 | −0.58 | −0.41 |
| 2.30 | −0.94 | −0.81 |
| 2.40 | −1.24 | −1.06 |
| 2.50 | −0.85 | −0.57 |
| 2.60 | 1.70 | 1.10 |
| 2.70 | 2.29 | 2.14 |
| 2.80 | 0.24 | 1.77 |
| 2.90 | −0.71 | 0.95 |
| 3.00 | −1.09 | 0.11 |
| 3.10 | −1.29 | −0.40 |
| 3.20 | −1.40 | −0.62 |
| 3.30 | −1.47 | −0.73 |
| 3.40 | −1.54 | −0.84 |
| 3.50 | −1.60 | −0.95 |
| 3.60 | −1.58 | −1.01 |
| 3.70 | −1.30 | −0.95 |
| 3.80 | −0.69 | −0.74 |
| 3.90 | 0.30 | −0.39 |
| 4.00 | 1.81 | 0.12 |
| 4.10 | 3.70 | 0.75 |
| 4.20 | 4.74 | 1.16 |
| 4.30 | 3.86 | 0.98 |
| 4.40 | 2.08 | 0.44 |
| 4.50 | 0.79 | 0.10 |
| 4.60 | 0.33 | 0.20 |
| 4.70 | 0.37 | 0.59 |
| 4.80 | 0.42 | 0.89 |
| 4.90 | 0.25 | 0.89 |
| 5.00 | 0.00 | 0.63 |
| 5.10 | −0.34 | 0.28 |
| 5.20 | −0.88 | −0.14 |
| 5.30 | −1.33 | −0.50 |
| 5.40 | −1.46 | −0.67 |
| 5.50 | −1.35 | −0.65 |
| 5.60 | −1.17 | −0.56 |
| 5.70 | −1.06 | −0.52 |
| 5.80 | −1.01 | −0.49 |
| 5.90 | −0.94 | −0.43 |
| 6.00 | −0.77 | −0.30 |
| 6.10 | −0.51 | −0.08 |
| 6.20 | −0.22 | 0.16 |
| 6.30 | 0.02 | 0.30 |
| 6.40 | 0.22 | 0.34 |
| 6.50 | 0.35 | 0.33 |
| 6.60 | 0.21 | 0.26 |
| 6.70 | −0.36 | 0.08 |
| 6.80 | −1.07 | −0.21 |
| 6.90 | −1.36 | −0.43 |
| 7.00 | −0.95 | −0.43 |
| 7.10 | −0.02 | −0.20 |
| 7.20 | 0.96 | 0.09 |
| 7.30 | 1.55 | 0.32 |
| 7.40 | 1.68 | 0.46 |
| 7.50 | 1.61 | 0.54 |
| 7.60 | 1.47 | 0.59 |
| 7.70 | 1.20 | 0.54 |
| 7.80 | 0.76 | 0.36 |
| 7.90 | 0.29 | 0.05 |
| 8.00 | −0.08 | −0.28 |

#### Kinetic energies and isotopes

An atom's kinetic energy K is half of its share of every mode's energy, and its mean force constant is its mass times its mean square angular frequency. K exceeds the classical 3kT/2 by an amount that, when hot, goes as the force constant over the mass, so among one element's sites the stiffest draws the heavy isotopes most. Modes too soft to count elsewhere are given their classical energy here. For a nominal isotope one unit heavier than the element's mean mass m, whether or not it has one, ln β = (K/kT − 3/2)/(m + 1), to first order in the mass. For the first site below at 300 K that is (44.847/25.852 − 1.5)/(19.00 + 1) = 11.74×10⁻³. Between two phases at equilibrium the difference of their 1000 ln β is the vibrational part of the fractionation, per thousand. In the heaviest elements the nucleus's size matters more.

| Element | Atoms | Nearest neighbour (Å) | K at 20 K (meV) | K at 300 K | K at 600 K | Force constant (N/m) | 1000 ln β at 300 K | At 600 K |
| --- | --- | --- | --- | --- | --- | --- | --- | --- |
| F | 1 | 1.980 | 22.269 | 44.847 | 80.764 | 99 | 11.74 | 3.10 |
| F | 1 | 2.110 | 21.626 | 43.666 | 80.082 | 77 | 9.45 | 2.44 |
| F | 1 | 1.984 | 25.849 | 45.861 | 81.290 | 115 | 13.70 | 3.61 |
| F | 1 | 1.987 | 26.189 | 45.905 | 81.308 | 115 | 13.79 | 3.63 |
| F | 1 | 2.123 | 19.246 | 42.770 | 79.610 | 62 | 7.72 | 1.99 |
| F | 1 | 1.981 | 22.075 | 44.795 | 80.738 | 98 | 11.64 | 3.08 |
| F | 1 | 1.989 | 25.745 | 45.783 | 81.245 | 113 | 13.55 | 3.57 |
| F | 1 | 2.101 | 22.040 | 43.947 | 80.236 | 82 | 10.00 | 2.59 |
| F | 1 | 1.979 | 25.864 | 46.021 | 81.383 | 118 | 14.01 | 3.70 |
| F | 1 | 1.979 | 22.698 | 44.975 | 80.833 | 101 | 11.99 | 3.17 |
| F | 1 | 2.105 | 22.284 | 43.910 | 80.211 | 81 | 9.93 | 2.57 |
| F | 1 | 1.988 | 25.893 | 45.837 | 81.274 | 114 | 13.65 | 3.60 |
| F | 1 | 1.980 | 25.677 | 45.894 | 81.314 | 115 | 13.76 | 3.63 |
| F | 1 | 1.978 | 22.471 | 44.919 | 80.804 | 100 | 11.88 | 3.14 |
| F | 1 | 2.127 | 19.177 | 42.725 | 79.586 | 62 | 7.63 | 1.96 |
| F | 1 | 1.986 | 26.048 | 45.882 | 81.298 | 115 | 13.74 | 3.62 |
| F | 1 | 2.116 | 21.835 | 43.641 | 80.065 | 76 | 9.41 | 2.43 |
| F | 1 | 1.990 | 26.221 | 45.929 | 81.319 | 115 | 13.83 | 3.64 |
| F | 1 | 1.983 | 22.534 | 44.859 | 80.767 | 99 | 11.76 | 3.11 |
| F | 1 | 2.107 | 21.723 | 43.699 | 80.100 | 78 | 9.52 | 2.46 |
| F | 1 | 1.985 | 26.083 | 45.952 | 81.338 | 116 | 13.88 | 3.66 |
| F | 1 | 1.982 | 25.385 | 45.766 | 81.244 | 113 | 13.52 | 3.57 |
| F | 1 | 2.128 | 19.197 | 42.738 | 79.593 | 62 | 7.66 | 1.97 |
| F | 1 | 1.979 | 22.767 | 44.991 | 80.840 | 101 | 12.02 | 3.18 |
| F | 1 | 1.980 | 26.181 | 46.033 | 81.385 | 118 | 14.03 | 3.70 |
| F | 1 | 2.117 | 21.893 | 43.632 | 80.059 | 76 | 9.39 | 2.42 |
| F | 1 | 1.989 | 26.301 | 45.943 | 81.327 | 116 | 13.86 | 3.65 |
| F | 1 | 1.982 | 22.204 | 44.785 | 80.729 | 97 | 11.62 | 3.07 |
| F | 1 | 2.103 | 22.226 | 43.900 | 80.206 | 81 | 9.91 | 2.56 |
| F | 1 | 1.978 | 26.045 | 46.031 | 81.387 | 118 | 14.03 | 3.71 |
| F | 1 | 1.988 | 25.984 | 45.807 | 81.255 | 114 | 13.60 | 3.58 |
| F | 1 | 1.987 | 22.355 | 44.762 | 80.712 | 97 | 11.58 | 3.05 |
| F | 1 | 2.120 | 19.373 | 42.832 | 79.643 | 64 | 7.84 | 2.02 |
| F | 1 | 1.983 | 25.936 | 45.948 | 81.338 | 116 | 13.87 | 3.66 |
| F | 1 | 2.102 | 21.783 | 43.846 | 80.182 | 80 | 9.80 | 2.54 |
| F | 1 | 1.979 | 25.999 | 46.013 | 81.377 | 117 | 13.99 | 3.70 |
| K | 1 | 2.596 | 12.418 | 40.217 | 78.282 | 45 | 1.39 | 0.35 |
| K | 1 | 2.629 | 11.799 | 40.073 | 78.209 | 41 | 1.25 | 0.31 |
| K | 1 | 2.600 | 12.418 | 40.222 | 78.284 | 45 | 1.39 | 0.35 |
| K | 1 | 2.629 | 12.060 | 40.126 | 78.236 | 42 | 1.30 | 0.33 |
| Rb | 1 | 2.716 | 8.445 | 39.471 | 77.905 | 47 | 0.31 | 0.08 |
| Rb | 1 | 2.714 | 8.836 | 39.541 | 77.940 | 52 | 0.34 | 0.09 |
| Rb | 1 | 2.706 | 8.421 | 39.467 | 77.903 | 47 | 0.31 | 0.08 |
| Rb | 1 | 2.698 | 8.598 | 39.506 | 77.922 | 50 | 0.33 | 0.08 |
| Ag | 1 | 2.647 | 8.231 | 39.562 | 77.952 | 68 | 0.28 | 0.07 |
| Ag | 1 | 2.637 | 8.384 | 39.597 | 77.969 | 71 | 0.29 | 0.07 |
| Ag | 1 | 2.648 | 8.372 | 39.586 | 77.964 | 70 | 0.29 | 0.07 |
| Ag | 1 | 2.646 | 8.196 | 39.564 | 77.953 | 68 | 0.28 | 0.07 |
| Sn | 1 | 1.980 | 14.409 | 41.727 | 79.099 | 295 | 0.95 | 0.25 |
| Sn | 1 | 1.979 | 13.786 | 41.607 | 79.038 | 284 | 0.91 | 0.24 |
| Sn | 1 | 1.979 | 14.458 | 41.742 | 79.107 | 297 | 0.96 | 0.25 |
| Sn | 1 | 1.983 | 14.458 | 41.733 | 79.102 | 296 | 0.95 | 0.25 |
| Sn | 1 | 1.978 | 13.895 | 41.639 | 79.055 | 287 | 0.92 | 0.24 |
| Sn | 1 | 1.980 | 14.452 | 41.724 | 79.097 | 295 | 0.95 | 0.25 |
| Sn | 1 | 1.978 | 14.402 | 41.731 | 79.101 | 296 | 0.95 | 0.25 |
| Sn | 1 | 1.982 | 13.924 | 41.616 | 79.041 | 284 | 0.92 | 0.24 |
| Sn | 1 | 1.982 | 14.388 | 41.702 | 79.085 | 292 | 0.94 | 0.25 |
| Sn | 1 | 1.985 | 14.453 | 41.720 | 79.094 | 294 | 0.95 | 0.25 |
| Sn | 1 | 1.981 | 13.822 | 41.585 | 79.025 | 281 | 0.91 | 0.24 |
| Sn | 1 | 1.979 | 14.470 | 41.738 | 79.105 | 296 | 0.96 | 0.25 |

### Ordering F2-58

The phonons are the learned potential's, from a supercell of 2220 atoms and a mesh of 8×6×6 wave vectors. Distances are those of its static structure, with no thermal expansion.

#### Near contacts

Each row is a set of contacts that symmetry makes equal, in the first shell of its two elements. Two elements are listed if their shortest distance is within 1.25 times the larger of their nearest-neighbour distances. A shell ends at the widest gap in their distances that begins within 1.35 times the shortest. σ² is in Å². The last column is the share of the two atoms' separate motion at 300 K that their moving together removes.

| Pair | Length (Å) | In the primitive cell | σ² at 20 K | σ² at 100 K | σ² at 200 K | σ² at 300 K | σ² at 450 K | σ² at 600 K | Correlation |
| --- | --- | --- | --- | --- | --- | --- | --- | --- | --- |
| K–F | 2.611 | 1 | 0.0058 | 0.0071 | 0.0106 | 0.0147 | 0.0212 | 0.0279 | 57% |
| K–F | 2.616 | 1 | 0.0059 | 0.0073 | 0.0110 | 0.0154 | 0.0222 | 0.0292 | 58% |
| K–F | 2.622 | 1 | 0.0060 | 0.0072 | 0.0108 | 0.0151 | 0.0218 | 0.0286 | 56% |
| K–F | 2.631 | 1 | 0.0060 | 0.0075 | 0.0114 | 0.0159 | 0.0231 | 0.0303 | 55% |
| K–F | 2.632 | 1 | 0.0062 | 0.0076 | 0.0115 | 0.0161 | 0.0233 | 0.0306 | 55% |
| K–F | 2.635 | 1 | 0.0062 | 0.0077 | 0.0119 | 0.0166 | 0.0241 | 0.0318 | 55% |
| K–F | 2.639 | 1 | 0.0062 | 0.0077 | 0.0117 | 0.0163 | 0.0236 | 0.0311 | 54% |
| K–F | 2.650 | 1 | 0.0065 | 0.0082 | 0.0126 | 0.0177 | 0.0257 | 0.0339 | 54% |
| K–F | 2.700 | 1 | 0.0072 | 0.0096 | 0.0153 | 0.0217 | 0.0317 | 0.0419 | 50% |
| K–F | 2.711 | 1 | 0.0073 | 0.0099 | 0.0159 | 0.0226 | 0.0331 | 0.0437 | 49% |
| K–F | 2.719 | 1 | 0.0079 | 0.0103 | 0.0165 | 0.0235 | 0.0345 | 0.0455 | 51% |
| K–F | 2.724 | 1 | 0.0081 | 0.0106 | 0.0171 | 0.0245 | 0.0358 | 0.0474 | 51% |
| K–F | 2.731 | 1 | 0.0074 | 0.0102 | 0.0165 | 0.0235 | 0.0345 | 0.0455 | 43% |
| K–F | 2.735 | 1 | 0.0075 | 0.0102 | 0.0164 | 0.0233 | 0.0341 | 0.0451 | 44% |
| K–F | 2.738 | 1 | 0.0077 | 0.0111 | 0.0182 | 0.0261 | 0.0383 | 0.0506 | 42% |
| K–F | 2.748 | 1 | 0.0078 | 0.0107 | 0.0175 | 0.0250 | 0.0367 | 0.0485 | 42% |
| K–F | 2.749 | 1 | 0.0079 | 0.0116 | 0.0192 | 0.0276 | 0.0406 | 0.0537 | 43% |
| K–F | 2.752 | 1 | 0.0077 | 0.0107 | 0.0175 | 0.0250 | 0.0367 | 0.0485 | 40% |
| K–F | 2.770 | 1 | 0.0090 | 0.0124 | 0.0206 | 0.0297 | 0.0437 | 0.0579 | 43% |
| K–F | 2.788 | 1 | 0.0092 | 0.0132 | 0.0221 | 0.0319 | 0.0470 | 0.0622 | 41% |
| K–F | 2.792 | 1 | 0.0099 | 0.0161 | 0.0281 | 0.0409 | 0.0605 | 0.0803 | 36% |
| K–F | 2.803 | 1 | 0.0094 | 0.0135 | 0.0228 | 0.0329 | 0.0484 | 0.0642 | 35% |
| K–F | 2.814 | 1 | 0.0094 | 0.0137 | 0.0232 | 0.0336 | 0.0495 | 0.0656 | 33% |
| K–F | 2.827 | 1 | 0.0109 | 0.0193 | 0.0345 | 0.0505 | 0.0750 | 0.0995 | 30% |
| K–F | 2.850 | 1 | 0.0094 | 0.0143 | 0.0245 | 0.0355 | 0.0523 | 0.0694 | 27% |
| K–F | 2.852 | 1 | 0.0093 | 0.0142 | 0.0242 | 0.0350 | 0.0517 | 0.0685 | 27% |
| K–F | 2.853 | 1 | 0.0118 | 0.0220 | 0.0399 | 0.0586 | 0.0870 | 0.1156 | 23% |
| K–F | 2.859 | 1 | 0.0109 | 0.0173 | 0.0302 | 0.0441 | 0.0652 | 0.0865 | 25% |
| K–F | 2.859 | 1 | 0.0120 | 0.0225 | 0.0408 | 0.0600 | 0.0891 | 0.1184 | 23% |
| K–F | 2.871 | 1 | 0.0110 | 0.0178 | 0.0312 | 0.0455 | 0.0674 | 0.0894 | 24% |
| K–F | 2.969 | 1 | 0.0120 | 0.0233 | 0.0423 | 0.0622 | 0.0924 | 0.1228 | 4% |
| K–F | 2.969 | 1 | 0.0117 | 0.0225 | 0.0407 | 0.0598 | 0.0888 | 0.1180 | 5% |
| Rb–F | 2.694 | 1 | 0.0047 | 0.0059 | 0.0090 | 0.0126 | 0.0182 | 0.0239 | 65% |
| Rb–F | 2.701 | 1 | 0.0048 | 0.0061 | 0.0093 | 0.0130 | 0.0188 | 0.0248 | 65% |
| Rb–F | 2.704 | 1 | 0.0049 | 0.0061 | 0.0093 | 0.0129 | 0.0187 | 0.0246 | 63% |
| Rb–F | 2.704 | 1 | 0.0048 | 0.0061 | 0.0093 | 0.0129 | 0.0187 | 0.0246 | 63% |
| Rb–F | 2.708 | 1 | 0.0049 | 0.0062 | 0.0095 | 0.0134 | 0.0194 | 0.0255 | 62% |
| Rb–F | 2.708 | 1 | 0.0048 | 0.0061 | 0.0092 | 0.0129 | 0.0186 | 0.0245 | 63% |
| Rb–F | 2.715 | 1 | 0.0050 | 0.0063 | 0.0096 | 0.0134 | 0.0194 | 0.0256 | 63% |
| Rb–F | 2.720 | 1 | 0.0050 | 0.0064 | 0.0098 | 0.0138 | 0.0200 | 0.0263 | 62% |
| Rb–F | 2.806 | 1 | 0.0065 | 0.0086 | 0.0138 | 0.0197 | 0.0288 | 0.0381 | 59% |
| Rb–F | 2.809 | 1 | 0.0065 | 0.0086 | 0.0139 | 0.0198 | 0.0290 | 0.0383 | 58% |
| Rb–F | 2.842 | 1 | 0.0064 | 0.0089 | 0.0146 | 0.0208 | 0.0305 | 0.0404 | 49% |
| Rb–F | 2.844 | 1 | 0.0063 | 0.0089 | 0.0146 | 0.0209 | 0.0307 | 0.0406 | 49% |
| Rb–F | 2.846 | 1 | 0.0064 | 0.0089 | 0.0145 | 0.0207 | 0.0303 | 0.0401 | 48% |
| Rb–F | 2.847 | 1 | 0.0064 | 0.0090 | 0.0148 | 0.0212 | 0.0310 | 0.0410 | 48% |
| Rb–F | 2.848 | 1 | 0.0064 | 0.0089 | 0.0144 | 0.0206 | 0.0302 | 0.0400 | 48% |
| Rb–F | 2.848 | 1 | 0.0065 | 0.0091 | 0.0148 | 0.0212 | 0.0311 | 0.0411 | 49% |
| Rb–F | 2.848 | 1 | 0.0071 | 0.0098 | 0.0161 | 0.0232 | 0.0341 | 0.0451 | 54% |
| Rb–F | 2.851 | 1 | 0.0063 | 0.0089 | 0.0146 | 0.0208 | 0.0306 | 0.0404 | 48% |
| Rb–F | 2.851 | 1 | 0.0064 | 0.0091 | 0.0150 | 0.0215 | 0.0316 | 0.0418 | 48% |
| Rb–F | 2.854 | 1 | 0.0074 | 0.0103 | 0.0172 | 0.0247 | 0.0364 | 0.0482 | 55% |
| Rb–F | 2.855 | 1 | 0.0070 | 0.0098 | 0.0161 | 0.0231 | 0.0340 | 0.0449 | 49% |
| Rb–F | 2.857 | 1 | 0.0065 | 0.0094 | 0.0155 | 0.0223 | 0.0327 | 0.0433 | 45% |
| Rb–F | 2.868 | 1 | 0.0074 | 0.0105 | 0.0175 | 0.0252 | 0.0371 | 0.0491 | 48% |
| Rb–F | 2.876 | 1 | 0.0068 | 0.0097 | 0.0161 | 0.0231 | 0.0340 | 0.0450 | 44% |
| Rb–F | 2.876 | 1 | 0.0066 | 0.0098 | 0.0164 | 0.0235 | 0.0346 | 0.0458 | 44% |
| Rb–F | 2.879 | 1 | 0.0068 | 0.0098 | 0.0162 | 0.0233 | 0.0342 | 0.0453 | 44% |
| Rb–F | 2.910 | 1 | 0.0080 | 0.0119 | 0.0202 | 0.0293 | 0.0433 | 0.0574 | 42% |
| Rb–F | 2.917 | 1 | 0.0080 | 0.0120 | 0.0205 | 0.0296 | 0.0438 | 0.0580 | 42% |
| Rb–F | 2.928 | 1 | 0.0087 | 0.0151 | 0.0268 | 0.0391 | 0.0580 | 0.0770 | 40% |
| Rb–F | 2.943 | 1 | 0.0091 | 0.0159 | 0.0285 | 0.0417 | 0.0618 | 0.0820 | 39% |
| Rb–F | 2.959 | 1 | 0.0097 | 0.0176 | 0.0318 | 0.0467 | 0.0694 | 0.0922 | 37% |
| Rb–F | 2.996 | 1 | 0.0106 | 0.0209 | 0.0383 | 0.0564 | 0.0839 | 0.1116 | 33% |
| Ag–F | 3.099 | 1 | 0.0102 | 0.0233 | 0.0434 | 0.0641 | 0.0954 | 0.1269 | 17% |
| Ag–F | 3.105 | 1 | 0.0099 | 0.0218 | 0.0404 | 0.0595 | 0.0886 | 0.1178 | 21% |
| Ag–F | 3.120 | 1 | 0.0104 | 0.0241 | 0.0448 | 0.0662 | 0.0986 | 0.1312 | 18% |
| Ag–F | 3.131 | 1 | 0.0099 | 0.0220 | 0.0407 | 0.0601 | 0.0894 | 0.1189 | 20% |
| Ag–F | 3.264 | 1 | 0.0088 | 0.0169 | 0.0304 | 0.0447 | 0.0663 | 0.0881 | 47% |
| Ag–F | 3.270 | 1 | 0.0128 | 0.0314 | 0.0594 | 0.0881 | 0.1315 | 0.1750 | 14% |
| Ag–F | 3.288 | 1 | 0.0086 | 0.0164 | 0.0294 | 0.0432 | 0.0640 | 0.0851 | 49% |
| Ag–F | 3.288 | 1 | 0.0086 | 0.0166 | 0.0298 | 0.0438 | 0.0650 | 0.0863 | 50% |
| Ag–F | 3.291 | 1 | 0.0086 | 0.0163 | 0.0293 | 0.0430 | 0.0638 | 0.0847 | 48% |
| Ag–F | 3.310 | 1 | 0.0124 | 0.0286 | 0.0538 | 0.0796 | 0.1187 | 0.1580 | 18% |
| Ag–F | 3.340 | 1 | 0.0132 | 0.0316 | 0.0598 | 0.0886 | 0.1323 | 0.1760 | 17% |
| Ag–F | 3.353 | 1 | 0.0124 | 0.0290 | 0.0545 | 0.0808 | 0.1205 | 0.1604 | 16% |
| Ag–F | 3.360 | 1 | 0.0136 | 0.0337 | 0.0638 | 0.0947 | 0.1414 | 0.1882 | 12% |
| Ag–F | 3.365 | 1 | 0.0150 | 0.0413 | 0.0791 | 0.1177 | 0.1758 | 0.2341 | 1% |
| Ag–F | 3.366 | 1 | 0.0147 | 0.0395 | 0.0756 | 0.1124 | 0.1679 | 0.2235 | 4% |
| Ag–F | 3.385 | 1 | 0.0127 | 0.0301 | 0.0568 | 0.0842 | 0.1256 | 0.1671 | 21% |
| Ag–F | 3.388 | 1 | 0.0132 | 0.0316 | 0.0596 | 0.0884 | 0.1319 | 0.1756 | 16% |
| Ag–F | 3.427 | 1 | 0.0074 | 0.0127 | 0.0221 | 0.0322 | 0.0476 | 0.0632 | 43% |
| Ag–F | 3.439 | 1 | 0.0132 | 0.0316 | 0.0597 | 0.0885 | 0.1321 | 0.1758 | 18% |
| Ag–F | 3.439 | 1 | 0.0141 | 0.0370 | 0.0705 | 0.1048 | 0.1565 | 0.2084 | 9% |
| Ag–F | 3.443 | 1 | 0.0074 | 0.0126 | 0.0221 | 0.0321 | 0.0475 | 0.0630 | 43% |
| Ag–F | 3.454 | 1 | 0.0074 | 0.0126 | 0.0219 | 0.0319 | 0.0472 | 0.0626 | 45% |
| Ag–F | 3.460 | 1 | 0.0074 | 0.0124 | 0.0215 | 0.0313 | 0.0463 | 0.0614 | 44% |
| Ag–F | 3.473 | 1 | 0.0077 | 0.0139 | 0.0246 | 0.0359 | 0.0532 | 0.0706 | 44% |
| Ag–F | 3.519 | 1 | 0.0076 | 0.0130 | 0.0227 | 0.0331 | 0.0489 | 0.0649 | 44% |
| Ag–F | 3.523 | 1 | 0.0076 | 0.0132 | 0.0232 | 0.0339 | 0.0501 | 0.0665 | 43% |
| Ag–F | 3.525 | 1 | 0.0149 | 0.0401 | 0.0767 | 0.1141 | 0.1704 | 0.2269 | 7% |
| Ag–F | 3.527 | 1 | 0.0075 | 0.0129 | 0.0226 | 0.0329 | 0.0487 | 0.0646 | 42% |
| Ag–F | 3.546 | 1 | 0.0154 | 0.0426 | 0.0818 | 0.1217 | 0.1818 | 0.2421 | 1% |
| Ag–F | 3.615 | 1 | 0.0158 | 0.0442 | 0.0849 | 0.1263 | 0.1888 | 0.2514 | 1% |
| Ag–F | 3.653 | 1 | 0.0151 | 0.0403 | 0.0770 | 0.1145 | 0.1711 | 0.2278 | 6% |
| Ag–F | 3.694 | 1 | 0.0147 | 0.0392 | 0.0750 | 0.1115 | 0.1665 | 0.2217 | 5% |
| Sn–F | 1.977 | 1 | 0.0021 | 0.0021 | 0.0022 | 0.0025 | 0.0032 | 0.0040 | 94% |
| Sn–F | 1.979 | 1 | 0.0021 | 0.0021 | 0.0022 | 0.0026 | 0.0032 | 0.0040 | 94% |
| Sn–F | 1.980 | 1 | 0.0021 | 0.0021 | 0.0022 | 0.0026 | 0.0033 | 0.0040 | 94% |
| Sn–F | 1.980 | 1 | 0.0020 | 0.0021 | 0.0022 | 0.0025 | 0.0032 | 0.0040 | 92% |
| Sn–F | 1.980 | 1 | 0.0021 | 0.0021 | 0.0022 | 0.0026 | 0.0032 | 0.0040 | 94% |
| Sn–F | 1.980 | 1 | 0.0020 | 0.0021 | 0.0022 | 0.0025 | 0.0032 | 0.0040 | 92% |
| Sn–F | 1.980 | 1 | 0.0020 | 0.0021 | 0.0022 | 0.0025 | 0.0032 | 0.0040 | 92% |
| Sn–F | 1.981 | 1 | 0.0021 | 0.0021 | 0.0023 | 0.0026 | 0.0033 | 0.0041 | 94% |
| Sn–F | 1.981 | 1 | 0.0020 | 0.0021 | 0.0022 | 0.0025 | 0.0032 | 0.0039 | 92% |
| Sn–F | 1.981 | 1 | 0.0021 | 0.0021 | 0.0022 | 0.0026 | 0.0033 | 0.0040 | 94% |
| Sn–F | 1.981 | 1 | 0.0021 | 0.0021 | 0.0023 | 0.0026 | 0.0033 | 0.0041 | 94% |
| Sn–F | 1.982 | 1 | 0.0020 | 0.0021 | 0.0022 | 0.0025 | 0.0032 | 0.0039 | 92% |
| Sn–F | 1.982 | 1 | 0.0020 | 0.0021 | 0.0022 | 0.0025 | 0.0032 | 0.0039 | 92% |
| Sn–F | 1.983 | 1 | 0.0021 | 0.0021 | 0.0023 | 0.0026 | 0.0033 | 0.0041 | 94% |
| Sn–F | 1.984 | 1 | 0.0021 | 0.0021 | 0.0022 | 0.0026 | 0.0032 | 0.0040 | 92% |
| Sn–F | 1.985 | 1 | 0.0021 | 0.0021 | 0.0022 | 0.0026 | 0.0032 | 0.0040 | 93% |
| Sn–F | 1.987 | 1 | 0.0021 | 0.0021 | 0.0023 | 0.0026 | 0.0033 | 0.0041 | 92% |
| Sn–F | 1.987 | 1 | 0.0021 | 0.0021 | 0.0022 | 0.0026 | 0.0032 | 0.0040 | 92% |
| Sn–F | 1.987 | 1 | 0.0021 | 0.0021 | 0.0023 | 0.0026 | 0.0033 | 0.0041 | 92% |
| Sn–F | 1.987 | 1 | 0.0021 | 0.0021 | 0.0023 | 0.0026 | 0.0033 | 0.0041 | 92% |
| Sn–F | 1.987 | 1 | 0.0021 | 0.0021 | 0.0023 | 0.0026 | 0.0033 | 0.0041 | 92% |
| Sn–F | 1.987 | 1 | 0.0021 | 0.0021 | 0.0022 | 0.0026 | 0.0032 | 0.0040 | 92% |
| Sn–F | 1.988 | 1 | 0.0021 | 0.0021 | 0.0023 | 0.0026 | 0.0033 | 0.0041 | 92% |
| Sn–F | 1.989 | 1 | 0.0021 | 0.0021 | 0.0023 | 0.0026 | 0.0033 | 0.0041 | 92% |
| Sn–F | 2.099 | 1 | 0.0030 | 0.0032 | 0.0041 | 0.0053 | 0.0073 | 0.0094 | 80% |
| Sn–F | 2.101 | 1 | 0.0030 | 0.0033 | 0.0042 | 0.0054 | 0.0074 | 0.0096 | 80% |
| Sn–F | 2.102 | 1 | 0.0030 | 0.0033 | 0.0042 | 0.0054 | 0.0074 | 0.0096 | 80% |
| Sn–F | 2.103 | 1 | 0.0031 | 0.0033 | 0.0042 | 0.0055 | 0.0075 | 0.0098 | 80% |
| Sn–F | 2.108 | 1 | 0.0030 | 0.0033 | 0.0043 | 0.0055 | 0.0076 | 0.0099 | 79% |
| Sn–F | 2.110 | 1 | 0.0031 | 0.0034 | 0.0043 | 0.0056 | 0.0077 | 0.0100 | 79% |
| Sn–F | 2.112 | 1 | 0.0032 | 0.0035 | 0.0044 | 0.0057 | 0.0080 | 0.0103 | 79% |
| Sn–F | 2.118 | 1 | 0.0034 | 0.0038 | 0.0050 | 0.0066 | 0.0092 | 0.0120 | 87% |
| Sn–F | 2.118 | 1 | 0.0032 | 0.0036 | 0.0046 | 0.0060 | 0.0084 | 0.0108 | 79% |
| Sn–F | 2.122 | 1 | 0.0034 | 0.0038 | 0.0050 | 0.0067 | 0.0094 | 0.0122 | 87% |
| Sn–F | 2.126 | 1 | 0.0035 | 0.0039 | 0.0052 | 0.0069 | 0.0097 | 0.0127 | 87% |
| Sn–F | 2.126 | 1 | 0.0035 | 0.0039 | 0.0051 | 0.0068 | 0.0096 | 0.0125 | 86% |
| Sn–F | 2.254 | 1 | 0.0040 | 0.0051 | 0.0076 | 0.0105 | 0.0151 | 0.0199 | 62% |
| Sn–F | 2.254 | 1 | 0.0040 | 0.0051 | 0.0076 | 0.0105 | 0.0151 | 0.0198 | 63% |
| Sn–F | 2.260 | 1 | 0.0040 | 0.0051 | 0.0076 | 0.0104 | 0.0150 | 0.0197 | 62% |
| Sn–F | 2.266 | 1 | 0.0040 | 0.0052 | 0.0078 | 0.0107 | 0.0155 | 0.0203 | 61% |
| Sn–F | 2.276 | 1 | 0.0045 | 0.0059 | 0.0090 | 0.0125 | 0.0181 | 0.0238 | 76% |
| Sn–F | 2.277 | 1 | 0.0045 | 0.0058 | 0.0088 | 0.0123 | 0.0178 | 0.0235 | 77% |
| Sn–F | 2.282 | 1 | 0.0046 | 0.0062 | 0.0095 | 0.0134 | 0.0194 | 0.0256 | 75% |
| Sn–F | 2.289 | 1 | 0.0042 | 0.0055 | 0.0083 | 0.0115 | 0.0166 | 0.0218 | 59% |
| Sn–F | 2.291 | 1 | 0.0044 | 0.0058 | 0.0088 | 0.0123 | 0.0178 | 0.0234 | 56% |
| Sn–F | 2.292 | 1 | 0.0047 | 0.0063 | 0.0098 | 0.0137 | 0.0200 | 0.0263 | 75% |
| Sn–F | 2.294 | 1 | 0.0043 | 0.0056 | 0.0085 | 0.0118 | 0.0171 | 0.0224 | 59% |
| Sn–F | 2.294 | 1 | 0.0044 | 0.0057 | 0.0086 | 0.0120 | 0.0174 | 0.0229 | 57% |
| Ag–Sn | 2.638 | 1 | 0.0017 | 0.0023 | 0.0036 | 0.0051 | 0.0075 | 0.0099 | 83% |
| Ag–Sn | 2.642 | 1 | 0.0017 | 0.0023 | 0.0037 | 0.0052 | 0.0076 | 0.0101 | 82% |
| Ag–Sn | 2.643 | 1 | 0.0018 | 0.0023 | 0.0037 | 0.0053 | 0.0077 | 0.0102 | 82% |
| Ag–Sn | 2.648 | 1 | 0.0018 | 0.0024 | 0.0038 | 0.0054 | 0.0079 | 0.0104 | 82% |
| Ag–Sn | 2.649 | 1 | 0.0018 | 0.0023 | 0.0038 | 0.0054 | 0.0079 | 0.0104 | 82% |
| Ag–Sn | 2.650 | 1 | 0.0018 | 0.0023 | 0.0038 | 0.0054 | 0.0079 | 0.0104 | 81% |
| Ag–Sn | 2.653 | 1 | 0.0018 | 0.0024 | 0.0039 | 0.0055 | 0.0081 | 0.0107 | 82% |
| Ag–Sn | 2.656 | 1 | 0.0018 | 0.0024 | 0.0039 | 0.0055 | 0.0081 | 0.0107 | 82% |
| Ag–Sn | 2.694 | 1 | 0.0022 | 0.0032 | 0.0055 | 0.0079 | 0.0117 | 0.0155 | 81% |
| Ag–Sn | 2.701 | 1 | 0.0022 | 0.0033 | 0.0057 | 0.0083 | 0.0122 | 0.0162 | 80% |
| Ag–Sn | 2.711 | 1 | 0.0023 | 0.0036 | 0.0062 | 0.0089 | 0.0132 | 0.0175 | 79% |
| Ag–Sn | 2.721 | 1 | 0.0024 | 0.0037 | 0.0065 | 0.0095 | 0.0140 | 0.0186 | 78% |

Where a shell is narrow, a measurement sees its thermal σ² and the static variance of its lengths added together. By kind, and split at any gap of over 0.2 Å, these are:

| Pair | Contacts in the primitive cell | Mean length (Å) | Static variance (Å²) | Thermal σ² at 20 K (Å²) | At 300 K | Range of lengths (Å) | Range of σ² at 300 K |
| --- | --- | --- | --- | --- | --- | --- | --- |
| K–F | 32 | 2.757 | 0.0095 | 0.0085 | 0.0310 | 2.611 to 2.969 | 0.0147 to 0.0622 |
| Rb–F | 32 | 2.832 | 0.0068 | 0.0067 | 0.0232 | 2.694 to 2.996 | 0.0126 to 0.0564 |
| Ag–F | 32 | 3.389 | 0.0222 | 0.0112 | 0.0720 | 3.099 to 3.694 | 0.0313 to 0.1263 |
| Sn–F | 48 | 2.089 | 0.0147 | 0.0029 | 0.0057 | 1.977 to 2.294 | 0.0025 to 0.0137 |
| Ag–Sn | 12 | 2.667 | 0.0008 | 0.0019 | 0.0065 | 2.638 to 2.721 | 0.0051 to 0.0095 |

#### Pair distribution

Every pair within 13.5 Å adds a Gaussian of variance σ² at its distance. With ρᵢⱼ(r) the pairs of two elements per Å and per atom, each counted from both of its atoms, ρ the atoms per Å³ and w an element's weight, G(r) = Σ wᵢ·wⱼ·ρᵢⱼ(r)/(⟨w⟩²·r) − 4πr·ρ. Here ρ = 1/18.459. For X-rays w is taken as the atomic number, and for neutrons it is the natural element's scattering length in pymatgen's table. At 300 K, in 1/Å²:

| r (Å) | X-rays | neutrons |
| --- | --- | --- |
| 1.20 | −0.82 | −0.82 |
| 1.30 | −0.89 | −0.89 |
| 1.40 | −0.95 | −0.95 |
| 1.50 | −1.02 | −1.02 |
| 1.60 | −1.09 | −1.09 |
| 1.70 | −1.16 | −1.16 |
| 1.80 | −1.22 | −1.22 |
| 1.90 | −0.49 | −0.35 |
| 2.00 | 1.69 | 2.22 |
| 2.10 | −0.19 | 0.03 |
| 2.20 | −0.58 | −0.42 |
| 2.30 | −0.94 | −0.82 |
| 2.40 | −1.24 | −1.05 |
| 2.50 | −0.85 | −0.56 |
| 2.60 | 1.70 | 1.11 |
| 2.70 | 2.30 | 2.15 |
| 2.80 | 0.24 | 1.77 |
| 2.90 | −0.71 | 0.94 |
| 3.00 | −1.09 | 0.10 |
| 3.10 | −1.29 | −0.43 |
| 3.20 | −1.40 | −0.64 |
| 3.30 | −1.46 | −0.73 |
| 3.40 | −1.53 | −0.81 |
| 3.50 | −1.59 | −0.92 |
| 3.60 | −1.57 | −1.00 |
| 3.70 | −1.30 | −0.96 |
| 3.80 | −0.70 | −0.78 |
| 3.90 | 0.26 | −0.42 |
| 4.00 | 1.79 | 0.12 |
| 4.10 | 3.75 | 0.79 |
| 4.20 | 4.86 | 1.20 |
| 4.30 | 3.91 | 0.97 |
| 4.40 | 1.99 | 0.38 |
| 4.50 | 0.66 | 0.03 |
| 4.60 | 0.24 | 0.16 |
| 4.70 | 0.36 | 0.59 |
| 4.80 | 0.49 | 0.94 |
| 4.90 | 0.34 | 0.97 |
| 5.00 | 0.04 | 0.72 |
| 5.10 | −0.34 | 0.32 |
| 5.20 | −0.91 | −0.15 |
| 5.30 | −1.37 | −0.55 |
| 5.40 | −1.49 | −0.71 |
| 5.50 | −1.36 | −0.67 |
| 5.60 | −1.19 | −0.58 |
| 5.70 | −1.10 | −0.55 |
| 5.80 | −1.09 | −0.54 |
| 5.90 | −1.03 | −0.49 |
| 6.00 | −0.83 | −0.34 |
| 6.10 | −0.47 | −0.08 |
| 6.20 | −0.08 | 0.21 |
| 6.30 | 0.17 | 0.38 |
| 6.40 | 0.28 | 0.41 |
| 6.50 | 0.36 | 0.38 |
| 6.60 | 0.25 | 0.30 |
| 6.70 | −0.33 | 0.07 |
| 6.80 | −1.12 | −0.26 |
| 6.90 | −1.45 | −0.48 |
| 7.00 | −1.02 | −0.46 |
| 7.10 | −0.05 | −0.23 |
| 7.20 | 0.94 | 0.07 |
| 7.30 | 1.54 | 0.31 |
| 7.40 | 1.75 | 0.47 |
| 7.50 | 1.75 | 0.58 |
| 7.60 | 1.59 | 0.65 |
| 7.70 | 1.22 | 0.61 |
| 7.80 | 0.71 | 0.41 |
| 7.90 | 0.23 | 0.06 |
| 8.00 | −0.12 | −0.31 |

#### Kinetic energies and isotopes

An atom's kinetic energy K is half of its share of every mode's energy, and its mean force constant is its mass times its mean square angular frequency. K exceeds the classical 3kT/2 by an amount that, when hot, goes as the force constant over the mass, so among one element's sites the stiffest draws the heavy isotopes most. Modes too soft to count elsewhere are given their classical energy here. For a nominal isotope one unit heavier than the element's mean mass m, whether or not it has one, ln β = (K/kT − 3/2)/(m + 1), to first order in the mass. For the first site below at 300 K that is (44.889/25.852 − 1.5)/(19.00 + 1) = 11.82×10⁻³. Between two phases at equilibrium the difference of their 1000 ln β is the vibrational part of the fractionation, per thousand. In the heaviest elements the nucleus's size matters more.

| Element | Atoms | Nearest neighbour (Å) | K at 20 K (meV) | K at 300 K | K at 600 K | Force constant (N/m) | 1000 ln β at 300 K | At 600 K |
| --- | --- | --- | --- | --- | --- | --- | --- | --- |
| F | 1 | 1.981 | 22.453 | 44.889 | 80.786 | 99 | 11.82 | 3.12 |
| F | 1 | 2.103 | 22.023 | 43.768 | 80.134 | 79 | 9.65 | 2.49 |
| F | 1 | 1.981 | 25.847 | 45.900 | 81.314 | 115 | 13.77 | 3.63 |
| F | 1 | 1.987 | 25.982 | 45.837 | 81.273 | 114 | 13.65 | 3.59 |
| F | 1 | 2.118 | 19.289 | 42.789 | 79.620 | 63 | 7.76 | 2.00 |
| F | 1 | 1.979 | 22.338 | 44.884 | 80.785 | 99 | 11.81 | 3.12 |
| F | 1 | 1.987 | 25.996 | 45.929 | 81.324 | 116 | 13.83 | 3.64 |
| F | 1 | 2.099 | 21.911 | 43.904 | 80.213 | 81 | 9.91 | 2.57 |
| F | 1 | 1.980 | 25.776 | 45.981 | 81.361 | 117 | 13.93 | 3.68 |
| F | 1 | 1.980 | 22.475 | 44.888 | 80.786 | 99 | 11.82 | 3.12 |
| F | 1 | 2.102 | 22.112 | 43.800 | 80.151 | 79 | 9.71 | 2.51 |
| F | 1 | 1.987 | 25.911 | 45.839 | 81.275 | 114 | 13.66 | 3.60 |
| F | 1 | 1.984 | 25.653 | 45.817 | 81.268 | 114 | 13.62 | 3.59 |
| F | 1 | 1.981 | 22.316 | 44.845 | 80.763 | 99 | 11.74 | 3.10 |
| F | 1 | 2.126 | 19.191 | 42.723 | 79.585 | 62 | 7.63 | 1.96 |
| F | 1 | 1.985 | 26.193 | 45.993 | 81.358 | 117 | 13.96 | 3.68 |
| F | 1 | 2.112 | 21.822 | 43.640 | 80.065 | 76 | 9.41 | 2.43 |
| F | 1 | 1.988 | 26.405 | 45.977 | 81.344 | 116 | 13.92 | 3.66 |
| F | 1 | 1.977 | 22.710 | 44.996 | 80.845 | 101 | 12.03 | 3.18 |
| F | 1 | 2.110 | 21.724 | 43.812 | 80.163 | 79 | 9.74 | 2.52 |
| F | 1 | 1.987 | 26.065 | 45.940 | 81.329 | 116 | 13.85 | 3.65 |
| F | 1 | 1.980 | 25.446 | 45.829 | 81.280 | 114 | 13.64 | 3.60 |
| F | 1 | 2.126 | 19.197 | 42.744 | 79.596 | 62 | 7.67 | 1.97 |
| F | 1 | 1.981 | 22.369 | 44.856 | 80.767 | 99 | 11.76 | 3.11 |
| F | 1 | 1.982 | 26.067 | 45.921 | 81.322 | 116 | 13.82 | 3.64 |
| F | 1 | 2.118 | 21.748 | 43.587 | 80.036 | 76 | 9.30 | 2.40 |
| F | 1 | 1.989 | 26.109 | 45.906 | 81.308 | 115 | 13.79 | 3.63 |
| F | 1 | 1.980 | 22.623 | 44.935 | 80.810 | 100 | 11.91 | 3.15 |
| F | 1 | 2.108 | 21.761 | 43.843 | 80.180 | 80 | 9.80 | 2.54 |
| F | 1 | 1.982 | 26.058 | 45.998 | 81.365 | 117 | 13.96 | 3.68 |
| F | 1 | 1.987 | 26.180 | 45.886 | 81.298 | 115 | 13.75 | 3.62 |
| F | 1 | 1.983 | 22.187 | 44.788 | 80.730 | 98 | 11.62 | 3.07 |
| F | 1 | 2.122 | 19.330 | 42.810 | 79.631 | 63 | 7.80 | 2.01 |
| F | 1 | 1.987 | 25.666 | 45.785 | 81.248 | 113 | 13.55 | 3.57 |
| F | 1 | 2.101 | 21.914 | 43.891 | 80.206 | 81 | 9.89 | 2.56 |
| F | 1 | 1.980 | 26.075 | 46.025 | 81.382 | 118 | 14.02 | 3.70 |
| K | 1 | 2.611 | 11.791 | 40.083 | 78.214 | 41 | 1.26 | 0.32 |
| K | 1 | 2.622 | 11.817 | 40.077 | 78.211 | 41 | 1.25 | 0.32 |
| K | 1 | 2.616 | 11.805 | 40.087 | 78.216 | 41 | 1.26 | 0.32 |
| K | 1 | 2.631 | 11.994 | 40.108 | 78.226 | 42 | 1.28 | 0.32 |
| Rb | 1 | 2.701 | 8.751 | 39.533 | 77.936 | 52 | 0.34 | 0.08 |
| Rb | 1 | 2.704 | 8.632 | 39.511 | 77.925 | 50 | 0.33 | 0.08 |
| Rb | 1 | 2.708 | 8.776 | 39.531 | 77.935 | 51 | 0.34 | 0.08 |
| Rb | 1 | 2.694 | 8.759 | 39.532 | 77.936 | 52 | 0.34 | 0.08 |
| Ag | 1 | 2.650 | 8.164 | 39.550 | 77.945 | 67 | 0.27 | 0.07 |
| Ag | 1 | 2.638 | 8.456 | 39.608 | 77.975 | 72 | 0.29 | 0.07 |
| Ag | 1 | 2.649 | 8.307 | 39.573 | 77.957 | 69 | 0.28 | 0.07 |
| Ag | 1 | 2.642 | 8.280 | 39.578 | 77.960 | 69 | 0.28 | 0.07 |
| Sn | 1 | 1.982 | 14.416 | 41.727 | 79.099 | 295 | 0.95 | 0.25 |
| Sn | 1 | 1.980 | 13.768 | 41.592 | 79.029 | 282 | 0.91 | 0.24 |
| Sn | 1 | 1.980 | 14.421 | 41.736 | 79.104 | 296 | 0.96 | 0.25 |
| Sn | 1 | 1.981 | 14.385 | 41.724 | 79.098 | 295 | 0.95 | 0.25 |
| Sn | 1 | 1.981 | 13.874 | 41.624 | 79.046 | 285 | 0.92 | 0.24 |
| Sn | 1 | 1.984 | 14.437 | 41.714 | 79.091 | 294 | 0.95 | 0.25 |
| Sn | 1 | 1.982 | 14.507 | 41.745 | 79.108 | 297 | 0.96 | 0.25 |
| Sn | 1 | 1.977 | 13.955 | 41.644 | 79.057 | 287 | 0.93 | 0.24 |
| Sn | 1 | 1.980 | 14.379 | 41.709 | 79.089 | 293 | 0.95 | 0.25 |
| Sn | 1 | 1.985 | 14.473 | 41.721 | 79.095 | 294 | 0.95 | 0.25 |
| Sn | 1 | 1.979 | 13.844 | 41.611 | 79.039 | 284 | 0.92 | 0.24 |
| Sn | 1 | 1.980 | 14.470 | 41.739 | 79.105 | 296 | 0.96 | 0.25 |

### Ordering F2-23

The phonons are the learned potential's, from a supercell of 2100 atoms and a mesh of 8×6×6 wave vectors. Distances are those of its static structure, with no thermal expansion.

#### Near contacts

Each row is a set of contacts that symmetry makes equal, in the first shell of its two elements. Two elements are listed if their shortest distance is within 1.25 times the larger of their nearest-neighbour distances. A shell ends at the widest gap in their distances that begins within 1.35 times the shortest. σ² is in Å². The last column is the share of the two atoms' separate motion at 300 K that their moving together removes.

| Pair | Length (Å) | In the primitive cell | σ² at 20 K | σ² at 100 K | σ² at 200 K | σ² at 300 K | σ² at 450 K | σ² at 600 K | Correlation |
| --- | --- | --- | --- | --- | --- | --- | --- | --- | --- |
| K–F | 2.610 | 1 | 0.0058 | 0.0071 | 0.0106 | 0.0147 | 0.0212 | 0.0278 | 59% |
| K–F | 2.613 | 1 | 0.0059 | 0.0072 | 0.0109 | 0.0152 | 0.0220 | 0.0289 | 57% |
| K–F | 2.614 | 1 | 0.0059 | 0.0072 | 0.0107 | 0.0149 | 0.0216 | 0.0283 | 58% |
| K–F | 2.621 | 1 | 0.0060 | 0.0073 | 0.0109 | 0.0151 | 0.0218 | 0.0287 | 58% |
| K–F | 2.633 | 1 | 0.0063 | 0.0077 | 0.0117 | 0.0163 | 0.0236 | 0.0310 | 56% |
| K–F | 2.635 | 1 | 0.0061 | 0.0076 | 0.0116 | 0.0163 | 0.0235 | 0.0310 | 56% |
| K–F | 2.643 | 1 | 0.0063 | 0.0078 | 0.0119 | 0.0167 | 0.0242 | 0.0318 | 55% |
| K–F | 2.662 | 1 | 0.0066 | 0.0083 | 0.0129 | 0.0181 | 0.0263 | 0.0346 | 52% |
| K–F | 2.705 | 1 | 0.0077 | 0.0100 | 0.0158 | 0.0225 | 0.0329 | 0.0434 | 53% |
| K–F | 2.709 | 1 | 0.0072 | 0.0095 | 0.0151 | 0.0215 | 0.0313 | 0.0414 | 47% |
| K–F | 2.716 | 1 | 0.0078 | 0.0101 | 0.0160 | 0.0228 | 0.0333 | 0.0440 | 49% |
| K–F | 2.719 | 1 | 0.0073 | 0.0099 | 0.0158 | 0.0225 | 0.0329 | 0.0434 | 46% |
| K–F | 2.741 | 1 | 0.0084 | 0.0113 | 0.0184 | 0.0264 | 0.0388 | 0.0513 | 48% |
| K–F | 2.742 | 1 | 0.0076 | 0.0104 | 0.0168 | 0.0239 | 0.0350 | 0.0463 | 44% |
| K–F | 2.748 | 1 | 0.0086 | 0.0115 | 0.0189 | 0.0270 | 0.0397 | 0.0525 | 47% |
| K–F | 2.762 | 1 | 0.0078 | 0.0107 | 0.0174 | 0.0249 | 0.0365 | 0.0483 | 40% |
| K–F | 2.762 | 1 | 0.0079 | 0.0111 | 0.0181 | 0.0260 | 0.0381 | 0.0504 | 42% |
| K–F | 2.781 | 1 | 0.0082 | 0.0120 | 0.0200 | 0.0287 | 0.0422 | 0.0559 | 37% |
| K–F | 2.789 | 1 | 0.0098 | 0.0159 | 0.0278 | 0.0404 | 0.0598 | 0.0793 | 35% |
| K–F | 2.792 | 1 | 0.0086 | 0.0122 | 0.0202 | 0.0290 | 0.0427 | 0.0565 | 38% |
| K–F | 2.793 | 1 | 0.0084 | 0.0126 | 0.0211 | 0.0305 | 0.0448 | 0.0594 | 36% |
| K–F | 2.794 | 1 | 0.0083 | 0.0122 | 0.0204 | 0.0294 | 0.0432 | 0.0572 | 33% |
| K–F | 2.799 | 1 | 0.0098 | 0.0162 | 0.0284 | 0.0414 | 0.0612 | 0.0812 | 35% |
| K–F | 2.805 | 1 | 0.0102 | 0.0172 | 0.0302 | 0.0441 | 0.0653 | 0.0867 | 33% |
| K–F | 2.809 | 1 | 0.0094 | 0.0135 | 0.0227 | 0.0328 | 0.0483 | 0.0640 | 32% |
| K–F | 2.831 | 1 | 0.0112 | 0.0200 | 0.0358 | 0.0525 | 0.0778 | 0.1034 | 28% |
| K–F | 2.834 | 1 | 0.0093 | 0.0141 | 0.0241 | 0.0349 | 0.0515 | 0.0683 | 31% |
| K–F | 2.835 | 1 | 0.0102 | 0.0154 | 0.0266 | 0.0386 | 0.0570 | 0.0756 | 30% |
| K–F | 2.869 | 1 | 0.0098 | 0.0158 | 0.0274 | 0.0398 | 0.0589 | 0.0781 | 23% |
| K–F | 2.874 | 1 | 0.0112 | 0.0183 | 0.0323 | 0.0472 | 0.0699 | 0.0929 | 22% |
| K–F | 2.896 | 1 | 0.0112 | 0.0184 | 0.0325 | 0.0475 | 0.0704 | 0.0934 | 18% |
| K–F | 2.909 | 1 | 0.0104 | 0.0174 | 0.0305 | 0.0445 | 0.0659 | 0.0875 | 19% |
| Rb–F | 2.692 | 1 | 0.0047 | 0.0059 | 0.0089 | 0.0123 | 0.0178 | 0.0234 | 65% |
| Rb–F | 2.701 | 1 | 0.0049 | 0.0060 | 0.0091 | 0.0127 | 0.0184 | 0.0242 | 64% |
| Rb–F | 2.707 | 1 | 0.0048 | 0.0061 | 0.0094 | 0.0131 | 0.0190 | 0.0250 | 64% |
| Rb–F | 2.708 | 1 | 0.0048 | 0.0061 | 0.0092 | 0.0129 | 0.0186 | 0.0245 | 64% |
| Rb–F | 2.711 | 1 | 0.0049 | 0.0062 | 0.0096 | 0.0134 | 0.0194 | 0.0256 | 63% |
| Rb–F | 2.712 | 1 | 0.0049 | 0.0063 | 0.0097 | 0.0135 | 0.0196 | 0.0259 | 62% |
| Rb–F | 2.715 | 1 | 0.0049 | 0.0063 | 0.0096 | 0.0134 | 0.0194 | 0.0255 | 62% |
| Rb–F | 2.717 | 1 | 0.0049 | 0.0063 | 0.0096 | 0.0135 | 0.0195 | 0.0257 | 62% |
| Rb–F | 2.807 | 1 | 0.0066 | 0.0087 | 0.0141 | 0.0202 | 0.0295 | 0.0390 | 59% |
| Rb–F | 2.811 | 1 | 0.0060 | 0.0082 | 0.0131 | 0.0187 | 0.0273 | 0.0361 | 53% |
| Rb–F | 2.822 | 1 | 0.0061 | 0.0084 | 0.0135 | 0.0192 | 0.0282 | 0.0372 | 50% |
| Rb–F | 2.825 | 1 | 0.0063 | 0.0088 | 0.0144 | 0.0207 | 0.0303 | 0.0400 | 53% |
| Rb–F | 2.829 | 1 | 0.0062 | 0.0089 | 0.0145 | 0.0208 | 0.0305 | 0.0403 | 52% |
| Rb–F | 2.834 | 1 | 0.0062 | 0.0088 | 0.0145 | 0.0207 | 0.0303 | 0.0401 | 51% |
| Rb–F | 2.834 | 1 | 0.0063 | 0.0088 | 0.0144 | 0.0205 | 0.0301 | 0.0398 | 50% |
| Rb–F | 2.836 | 1 | 0.0064 | 0.0087 | 0.0141 | 0.0201 | 0.0295 | 0.0390 | 51% |
| Rb–F | 2.840 | 1 | 0.0069 | 0.0095 | 0.0155 | 0.0222 | 0.0326 | 0.0431 | 52% |
| Rb–F | 2.845 | 1 | 0.0071 | 0.0097 | 0.0160 | 0.0230 | 0.0338 | 0.0448 | 54% |
| Rb–F | 2.855 | 1 | 0.0072 | 0.0100 | 0.0167 | 0.0239 | 0.0352 | 0.0466 | 53% |
| Rb–F | 2.861 | 1 | 0.0071 | 0.0100 | 0.0165 | 0.0237 | 0.0349 | 0.0462 | 47% |
| Rb–F | 2.864 | 1 | 0.0073 | 0.0104 | 0.0174 | 0.0250 | 0.0368 | 0.0487 | 52% |
| Rb–F | 2.869 | 1 | 0.0067 | 0.0095 | 0.0156 | 0.0223 | 0.0328 | 0.0434 | 45% |
| Rb–F | 2.872 | 1 | 0.0066 | 0.0095 | 0.0156 | 0.0224 | 0.0330 | 0.0436 | 46% |
| Rb–F | 2.877 | 1 | 0.0073 | 0.0105 | 0.0176 | 0.0253 | 0.0373 | 0.0494 | 46% |
| Rb–F | 2.877 | 1 | 0.0068 | 0.0096 | 0.0159 | 0.0229 | 0.0336 | 0.0444 | 46% |
| Rb–F | 2.890 | 1 | 0.0068 | 0.0102 | 0.0172 | 0.0247 | 0.0364 | 0.0482 | 43% |
| Rb–F | 2.939 | 1 | 0.0085 | 0.0133 | 0.0232 | 0.0337 | 0.0498 | 0.0661 | 37% |
| Rb–F | 2.940 | 1 | 0.0076 | 0.0118 | 0.0202 | 0.0292 | 0.0431 | 0.0572 | 36% |
| Rb–F | 2.961 | 1 | 0.0095 | 0.0172 | 0.0310 | 0.0455 | 0.0676 | 0.0898 | 37% |
| Rb–F | 2.983 | 1 | 0.0104 | 0.0198 | 0.0361 | 0.0531 | 0.0790 | 0.1050 | 32% |
| Rb–F | 2.984 | 1 | 0.0101 | 0.0192 | 0.0350 | 0.0514 | 0.0764 | 0.1016 | 31% |
| Rb–F | 3.001 | 1 | 0.0107 | 0.0212 | 0.0389 | 0.0574 | 0.0853 | 0.1134 | 27% |
| Ag–F | 3.101 | 1 | 0.0098 | 0.0216 | 0.0399 | 0.0588 | 0.0876 | 0.1164 | 22% |
| Ag–F | 3.104 | 1 | 0.0099 | 0.0219 | 0.0406 | 0.0599 | 0.0891 | 0.1185 | 21% |
| Ag–F | 3.110 | 1 | 0.0101 | 0.0228 | 0.0423 | 0.0624 | 0.0930 | 0.1236 | 19% |
| Ag–F | 3.126 | 1 | 0.0100 | 0.0225 | 0.0416 | 0.0614 | 0.0914 | 0.1215 | 20% |
| Ag–F | 3.271 | 1 | 0.0145 | 0.0378 | 0.0722 | 0.1072 | 0.1601 | 0.2132 | 7% |
| Ag–F | 3.276 | 1 | 0.0135 | 0.0337 | 0.0640 | 0.0950 | 0.1419 | 0.1888 | 11% |
| Ag–F | 3.281 | 1 | 0.0086 | 0.0166 | 0.0299 | 0.0438 | 0.0650 | 0.0864 | 50% |
| Ag–F | 3.282 | 1 | 0.0085 | 0.0162 | 0.0292 | 0.0428 | 0.0635 | 0.0843 | 50% |
| Ag–F | 3.283 | 1 | 0.0087 | 0.0166 | 0.0300 | 0.0439 | 0.0652 | 0.0866 | 48% |
| Ag–F | 3.295 | 1 | 0.0086 | 0.0163 | 0.0293 | 0.0430 | 0.0638 | 0.0847 | 50% |
| Ag–F | 3.309 | 1 | 0.0137 | 0.0341 | 0.0646 | 0.0959 | 0.1432 | 0.1906 | 12% |
| Ag–F | 3.312 | 1 | 0.0130 | 0.0312 | 0.0589 | 0.0874 | 0.1304 | 0.1735 | 15% |
| Ag–F | 3.355 | 1 | 0.0159 | 0.0451 | 0.0867 | 0.1290 | 0.1928 | 0.2568 | −1% |
| Ag–F | 3.378 | 1 | 0.0132 | 0.0320 | 0.0606 | 0.0899 | 0.1341 | 0.1785 | 17% |
| Ag–F | 3.393 | 1 | 0.0123 | 0.0288 | 0.0541 | 0.0801 | 0.1194 | 0.1589 | 22% |
| Ag–F | 3.426 | 1 | 0.0075 | 0.0127 | 0.0221 | 0.0322 | 0.0476 | 0.0632 | 45% |
| Ag–F | 3.428 | 1 | 0.0125 | 0.0297 | 0.0560 | 0.0830 | 0.1238 | 0.1647 | 20% |
| Ag–F | 3.430 | 1 | 0.0076 | 0.0132 | 0.0232 | 0.0337 | 0.0499 | 0.0663 | 42% |
| Ag–F | 3.440 | 1 | 0.0120 | 0.0275 | 0.0516 | 0.0763 | 0.1138 | 0.1515 | 24% |
| Ag–F | 3.443 | 1 | 0.0171 | 0.0504 | 0.0974 | 0.1450 | 0.2169 | 0.2888 | −4% |
| Ag–F | 3.448 | 1 | 0.0139 | 0.0366 | 0.0697 | 0.1035 | 0.1546 | 0.2059 | 9% |
| Ag–F | 3.461 | 1 | 0.0074 | 0.0127 | 0.0222 | 0.0323 | 0.0478 | 0.0635 | 43% |
| Ag–F | 3.471 | 1 | 0.0074 | 0.0125 | 0.0218 | 0.0318 | 0.0470 | 0.0623 | 42% |
| Ag–F | 3.478 | 1 | 0.0165 | 0.0474 | 0.0914 | 0.1361 | 0.2035 | 0.2710 | −1% |
| Ag–F | 3.480 | 1 | 0.0075 | 0.0129 | 0.0227 | 0.0330 | 0.0488 | 0.0648 | 43% |
| Ag–F | 3.483 | 1 | 0.0076 | 0.0131 | 0.0231 | 0.0336 | 0.0498 | 0.0660 | 43% |
| Ag–F | 3.516 | 1 | 0.0076 | 0.0128 | 0.0223 | 0.0324 | 0.0479 | 0.0636 | 45% |
| Ag–F | 3.550 | 1 | 0.0074 | 0.0127 | 0.0222 | 0.0324 | 0.0479 | 0.0635 | 41% |
| Ag–F | 3.593 | 1 | 0.0147 | 0.0401 | 0.0768 | 0.1142 | 0.1706 | 0.2272 | 9% |
| Ag–F | 3.613 | 1 | 0.0161 | 0.0451 | 0.0868 | 0.1292 | 0.1931 | 0.2571 | 1% |
| Ag–F | 3.640 | 1 | 0.0143 | 0.0379 | 0.0723 | 0.1075 | 0.1606 | 0.2138 | 11% |
| Ag–F | 3.666 | 1 | 0.0143 | 0.0374 | 0.0713 | 0.1060 | 0.1583 | 0.2107 | 9% |
| Sn–F | 1.977 | 1 | 0.0020 | 0.0020 | 0.0022 | 0.0025 | 0.0031 | 0.0039 | 92% |
| Sn–F | 1.978 | 1 | 0.0021 | 0.0021 | 0.0022 | 0.0026 | 0.0032 | 0.0040 | 94% |
| Sn–F | 1.979 | 1 | 0.0020 | 0.0021 | 0.0022 | 0.0025 | 0.0032 | 0.0039 | 93% |
| Sn–F | 1.979 | 1 | 0.0020 | 0.0021 | 0.0022 | 0.0025 | 0.0032 | 0.0039 | 92% |
| Sn–F | 1.980 | 1 | 0.0021 | 0.0021 | 0.0022 | 0.0026 | 0.0033 | 0.0040 | 94% |
| Sn–F | 1.980 | 1 | 0.0021 | 0.0021 | 0.0022 | 0.0026 | 0.0032 | 0.0040 | 94% |
| Sn–F | 1.980 | 1 | 0.0020 | 0.0021 | 0.0022 | 0.0025 | 0.0032 | 0.0039 | 92% |
| Sn–F | 1.981 | 1 | 0.0020 | 0.0021 | 0.0022 | 0.0025 | 0.0032 | 0.0039 | 92% |
| Sn–F | 1.981 | 1 | 0.0021 | 0.0021 | 0.0022 | 0.0026 | 0.0033 | 0.0041 | 94% |
| Sn–F | 1.981 | 1 | 0.0021 | 0.0021 | 0.0022 | 0.0026 | 0.0033 | 0.0040 | 94% |
| Sn–F | 1.981 | 1 | 0.0020 | 0.0021 | 0.0022 | 0.0025 | 0.0032 | 0.0039 | 92% |
| Sn–F | 1.981 | 1 | 0.0021 | 0.0021 | 0.0022 | 0.0026 | 0.0033 | 0.0041 | 94% |
| Sn–F | 1.982 | 1 | 0.0021 | 0.0021 | 0.0023 | 0.0026 | 0.0033 | 0.0041 | 94% |
| Sn–F | 1.982 | 1 | 0.0021 | 0.0021 | 0.0023 | 0.0026 | 0.0033 | 0.0041 | 94% |
| Sn–F | 1.984 | 1 | 0.0021 | 0.0021 | 0.0022 | 0.0025 | 0.0032 | 0.0040 | 92% |
| Sn–F | 1.985 | 1 | 0.0021 | 0.0021 | 0.0022 | 0.0026 | 0.0032 | 0.0040 | 92% |
| Sn–F | 1.987 | 1 | 0.0021 | 0.0021 | 0.0023 | 0.0026 | 0.0033 | 0.0041 | 92% |
| Sn–F | 1.987 | 1 | 0.0021 | 0.0021 | 0.0022 | 0.0026 | 0.0033 | 0.0041 | 92% |
| Sn–F | 1.987 | 1 | 0.0021 | 0.0021 | 0.0023 | 0.0026 | 0.0033 | 0.0041 | 92% |
| Sn–F | 1.987 | 1 | 0.0021 | 0.0021 | 0.0022 | 0.0026 | 0.0032 | 0.0040 | 92% |
| Sn–F | 1.988 | 1 | 0.0021 | 0.0021 | 0.0022 | 0.0026 | 0.0033 | 0.0040 | 93% |
| Sn–F | 1.989 | 1 | 0.0021 | 0.0021 | 0.0023 | 0.0026 | 0.0033 | 0.0041 | 92% |
| Sn–F | 1.989 | 1 | 0.0021 | 0.0021 | 0.0023 | 0.0026 | 0.0033 | 0.0041 | 92% |
| Sn–F | 1.991 | 1 | 0.0021 | 0.0021 | 0.0023 | 0.0026 | 0.0033 | 0.0042 | 92% |
| Sn–F | 2.100 | 1 | 0.0030 | 0.0032 | 0.0041 | 0.0052 | 0.0072 | 0.0093 | 80% |
| Sn–F | 2.101 | 1 | 0.0030 | 0.0033 | 0.0042 | 0.0054 | 0.0075 | 0.0096 | 81% |
| Sn–F | 2.103 | 1 | 0.0030 | 0.0033 | 0.0042 | 0.0054 | 0.0075 | 0.0097 | 80% |
| Sn–F | 2.103 | 1 | 0.0031 | 0.0034 | 0.0043 | 0.0055 | 0.0076 | 0.0099 | 81% |
| Sn–F | 2.111 | 1 | 0.0031 | 0.0034 | 0.0043 | 0.0056 | 0.0078 | 0.0101 | 79% |
| Sn–F | 2.111 | 1 | 0.0031 | 0.0034 | 0.0043 | 0.0056 | 0.0078 | 0.0101 | 80% |
| Sn–F | 2.114 | 1 | 0.0032 | 0.0035 | 0.0045 | 0.0059 | 0.0082 | 0.0106 | 79% |
| Sn–F | 2.118 | 1 | 0.0032 | 0.0035 | 0.0045 | 0.0059 | 0.0082 | 0.0106 | 79% |
| Sn–F | 2.123 | 1 | 0.0034 | 0.0038 | 0.0051 | 0.0067 | 0.0094 | 0.0122 | 87% |
| Sn–F | 2.123 | 1 | 0.0034 | 0.0038 | 0.0051 | 0.0067 | 0.0095 | 0.0123 | 87% |
| Sn–F | 2.125 | 1 | 0.0034 | 0.0038 | 0.0051 | 0.0067 | 0.0094 | 0.0123 | 86% |
| Sn–F | 2.127 | 1 | 0.0035 | 0.0039 | 0.0052 | 0.0068 | 0.0096 | 0.0125 | 86% |
| Sn–F | 2.252 | 1 | 0.0039 | 0.0051 | 0.0075 | 0.0103 | 0.0149 | 0.0195 | 63% |
| Sn–F | 2.261 | 1 | 0.0041 | 0.0052 | 0.0078 | 0.0109 | 0.0156 | 0.0205 | 63% |
| Sn–F | 2.264 | 1 | 0.0041 | 0.0053 | 0.0078 | 0.0108 | 0.0156 | 0.0205 | 61% |
| Sn–F | 2.267 | 1 | 0.0040 | 0.0050 | 0.0073 | 0.0100 | 0.0144 | 0.0189 | 63% |
| Sn–F | 2.273 | 1 | 0.0045 | 0.0058 | 0.0087 | 0.0121 | 0.0175 | 0.0230 | 77% |
| Sn–F | 2.273 | 1 | 0.0045 | 0.0058 | 0.0088 | 0.0122 | 0.0177 | 0.0233 | 77% |
| Sn–F | 2.281 | 1 | 0.0046 | 0.0060 | 0.0092 | 0.0129 | 0.0187 | 0.0246 | 77% |
| Sn–F | 2.281 | 1 | 0.0046 | 0.0060 | 0.0092 | 0.0129 | 0.0187 | 0.0247 | 76% |
| Sn–F | 2.282 | 1 | 0.0042 | 0.0054 | 0.0081 | 0.0113 | 0.0162 | 0.0213 | 58% |
| Sn–F | 2.289 | 1 | 0.0044 | 0.0059 | 0.0090 | 0.0126 | 0.0182 | 0.0240 | 58% |
| Sn–F | 2.299 | 1 | 0.0044 | 0.0058 | 0.0088 | 0.0123 | 0.0178 | 0.0234 | 60% |
| Sn–F | 2.299 | 1 | 0.0044 | 0.0058 | 0.0089 | 0.0125 | 0.0181 | 0.0238 | 59% |
| Ag–Sn | 2.639 | 1 | 0.0017 | 0.0022 | 0.0036 | 0.0051 | 0.0074 | 0.0098 | 83% |
| Ag–Sn | 2.642 | 1 | 0.0017 | 0.0023 | 0.0037 | 0.0052 | 0.0076 | 0.0101 | 82% |
| Ag–Sn | 2.643 | 1 | 0.0017 | 0.0023 | 0.0037 | 0.0052 | 0.0076 | 0.0101 | 82% |
| Ag–Sn | 2.648 | 1 | 0.0018 | 0.0023 | 0.0037 | 0.0053 | 0.0078 | 0.0103 | 81% |
| Ag–Sn | 2.648 | 1 | 0.0018 | 0.0024 | 0.0038 | 0.0054 | 0.0080 | 0.0105 | 82% |
| Ag–Sn | 2.652 | 1 | 0.0018 | 0.0024 | 0.0038 | 0.0054 | 0.0079 | 0.0105 | 81% |
| Ag–Sn | 2.653 | 1 | 0.0018 | 0.0024 | 0.0039 | 0.0055 | 0.0081 | 0.0107 | 80% |
| Ag–Sn | 2.656 | 1 | 0.0018 | 0.0024 | 0.0039 | 0.0056 | 0.0082 | 0.0109 | 82% |
| Ag–Sn | 2.702 | 1 | 0.0022 | 0.0034 | 0.0058 | 0.0084 | 0.0124 | 0.0164 | 80% |
| Ag–Sn | 2.704 | 1 | 0.0022 | 0.0034 | 0.0059 | 0.0085 | 0.0126 | 0.0167 | 80% |
| Ag–Sn | 2.709 | 1 | 0.0023 | 0.0035 | 0.0060 | 0.0087 | 0.0129 | 0.0171 | 79% |
| Ag–Sn | 2.710 | 1 | 0.0023 | 0.0035 | 0.0061 | 0.0088 | 0.0130 | 0.0173 | 79% |

Where a shell is narrow, a measurement sees its thermal σ² and the static variance of its lengths added together. By kind, and split at any gap of over 0.2 Å, these are:

| Pair | Contacts in the primitive cell | Mean length (Å) | Static variance (Å²) | Thermal σ² at 20 K (Å²) | At 300 K | Range of lengths (Å) | Range of σ² at 300 K |
| --- | --- | --- | --- | --- | --- | --- | --- |
| K–F | 32 | 2.751 | 0.0075 | 0.0083 | 0.0289 | 2.610 to 2.909 | 0.0147 to 0.0525 |
| Rb–F | 32 | 2.835 | 0.0079 | 0.0067 | 0.0241 | 2.692 to 3.001 | 0.0123 to 0.0574 |
| Ag–F | 32 | 3.389 | 0.0225 | 0.0113 | 0.0738 | 3.101 to 3.666 | 0.0318 to 0.1450 |
| Sn–F | 48 | 2.089 | 0.0146 | 0.0029 | 0.0057 | 1.977 to 2.299 | 0.0025 to 0.0129 |
| Ag–Sn | 12 | 2.667 | 0.0008 | 0.0019 | 0.0064 | 2.639 to 2.710 | 0.0051 to 0.0088 |

#### Pair distribution

Every pair within 13.5 Å adds a Gaussian of variance σ² at its distance. With ρᵢⱼ(r) the pairs of two elements per Å and per atom, each counted from both of its atoms, ρ the atoms per Å³ and w an element's weight, G(r) = Σ wᵢ·wⱼ·ρᵢⱼ(r)/(⟨w⟩²·r) − 4πr·ρ. Here ρ = 1/18.470. For X-rays w is taken as the atomic number, and for neutrons it is the natural element's scattering length in pymatgen's table. At 300 K, in 1/Å²:

| r (Å) | X-rays | neutrons |
| --- | --- | --- |
| 1.20 | −0.82 | −0.82 |
| 1.30 | −0.88 | −0.88 |
| 1.40 | −0.95 | −0.95 |
| 1.50 | −1.02 | −1.02 |
| 1.60 | −1.09 | −1.09 |
| 1.70 | −1.16 | −1.16 |
| 1.80 | −1.22 | −1.22 |
| 1.90 | −0.48 | −0.34 |
| 2.00 | 1.69 | 2.22 |
| 2.10 | −0.19 | 0.03 |
| 2.20 | −0.57 | −0.41 |
| 2.30 | −0.94 | −0.81 |
| 2.40 | −1.24 | −1.06 |
| 2.50 | −0.85 | −0.57 |
| 2.60 | 1.70 | 1.12 |
| 2.70 | 2.32 | 2.19 |
| 2.80 | 0.26 | 1.78 |
| 2.90 | −0.72 | 0.94 |
| 3.00 | −1.10 | 0.09 |
| 3.10 | −1.30 | −0.43 |
| 3.20 | −1.40 | −0.65 |
| 3.30 | −1.47 | −0.74 |
| 3.40 | −1.54 | −0.83 |
| 3.50 | −1.60 | −0.93 |
| 3.60 | −1.57 | −1.00 |
| 3.70 | −1.30 | −0.95 |
| 3.80 | −0.70 | −0.75 |
| 3.90 | 0.29 | −0.40 |
| 4.00 | 1.78 | 0.12 |
| 4.10 | 3.68 | 0.75 |
| 4.20 | 4.76 | 1.15 |
| 4.30 | 3.90 | 0.97 |
| 4.40 | 2.07 | 0.42 |
| 4.50 | 0.76 | 0.08 |
| 4.60 | 0.31 | 0.18 |
| 4.70 | 0.36 | 0.58 |
| 4.80 | 0.43 | 0.90 |
| 4.90 | 0.27 | 0.91 |
| 5.00 | 0.02 | 0.67 |
| 5.10 | −0.32 | 0.31 |
| 5.20 | −0.87 | −0.13 |
| 5.30 | −1.34 | −0.51 |
| 5.40 | −1.47 | −0.67 |
| 5.50 | −1.36 | −0.65 |
| 5.60 | −1.18 | −0.57 |
| 5.70 | −1.08 | −0.54 |
| 5.80 | −1.04 | −0.52 |
| 5.90 | −0.97 | −0.45 |
| 6.00 | −0.78 | −0.30 |
| 6.10 | −0.50 | −0.08 |
| 6.20 | −0.19 | 0.17 |
| 6.30 | 0.05 | 0.33 |
| 6.40 | 0.24 | 0.36 |
| 6.50 | 0.37 | 0.34 |
| 6.60 | 0.25 | 0.27 |
| 6.70 | −0.33 | 0.07 |
| 6.80 | −1.09 | −0.24 |
| 6.90 | −1.42 | −0.46 |
| 7.00 | −1.00 | −0.45 |
| 7.10 | −0.04 | −0.21 |
| 7.20 | 0.96 | 0.10 |
| 7.30 | 1.58 | 0.34 |
| 7.40 | 1.73 | 0.48 |
| 7.50 | 1.65 | 0.56 |
| 7.60 | 1.50 | 0.61 |
| 7.70 | 1.22 | 0.57 |
| 7.80 | 0.75 | 0.38 |
| 7.90 | 0.27 | 0.06 |
| 8.00 | −0.08 | −0.28 |

#### Kinetic energies and isotopes

An atom's kinetic energy K is half of its share of every mode's energy, and its mean force constant is its mass times its mean square angular frequency. K exceeds the classical 3kT/2 by an amount that, when hot, goes as the force constant over the mass, so among one element's sites the stiffest draws the heavy isotopes most. Modes too soft to count elsewhere are given their classical energy here. For a nominal isotope one unit heavier than the element's mean mass m, whether or not it has one, ln β = (K/kT − 3/2)/(m + 1), to first order in the mass. For the first site below at 300 K that is (44.906/25.852 − 1.5)/(19.00 + 1) = 11.85×10⁻³. Between two phases at equilibrium the difference of their 1000 ln β is the vibrational part of the fractionation, per thousand. In the heaviest elements the nucleus's size matters more.

| Element | Atoms | Nearest neighbour (Å) | K at 20 K (meV) | K at 300 K | K at 600 K | Force constant (N/m) | 1000 ln β at 300 K | At 600 K |
| --- | --- | --- | --- | --- | --- | --- | --- | --- |
| F | 1 | 1.982 | 22.632 | 44.906 | 80.793 | 99 | 11.85 | 3.13 |
| F | 1 | 2.103 | 21.956 | 43.916 | 80.218 | 81 | 9.94 | 2.57 |
| F | 1 | 1.981 | 25.793 | 45.899 | 81.315 | 115 | 13.77 | 3.64 |
| F | 1 | 1.988 | 26.313 | 45.953 | 81.333 | 116 | 13.88 | 3.65 |
| F | 1 | 2.125 | 19.294 | 42.794 | 79.623 | 63 | 7.77 | 2.00 |
| F | 1 | 1.981 | 22.515 | 44.883 | 80.782 | 99 | 11.81 | 3.12 |
| F | 1 | 1.987 | 25.797 | 45.818 | 81.264 | 114 | 13.62 | 3.59 |
| F | 1 | 2.111 | 21.621 | 43.780 | 80.147 | 79 | 9.68 | 2.51 |
| F | 1 | 1.977 | 26.274 | 46.157 | 81.455 | 120 | 14.27 | 3.77 |
| F | 1 | 1.978 | 22.280 | 44.880 | 80.783 | 99 | 11.80 | 3.12 |
| F | 1 | 2.114 | 21.437 | 43.578 | 80.035 | 76 | 9.28 | 2.40 |
| F | 1 | 1.987 | 25.948 | 45.864 | 81.288 | 115 | 13.71 | 3.61 |
| F | 1 | 1.979 | 25.688 | 45.955 | 81.349 | 117 | 13.88 | 3.67 |
| F | 1 | 1.980 | 22.673 | 44.948 | 80.817 | 100 | 11.93 | 3.15 |
| F | 1 | 2.127 | 19.215 | 42.755 | 79.602 | 62 | 7.69 | 1.98 |
| F | 1 | 1.981 | 25.965 | 45.914 | 81.320 | 116 | 13.80 | 3.64 |
| F | 1 | 2.118 | 21.980 | 43.741 | 80.120 | 78 | 9.60 | 2.48 |
| F | 1 | 1.987 | 26.308 | 46.013 | 81.367 | 117 | 13.99 | 3.69 |
| F | 1 | 1.980 | 22.291 | 44.861 | 80.773 | 99 | 11.77 | 3.11 |
| F | 1 | 2.103 | 22.005 | 43.743 | 80.120 | 78 | 9.60 | 2.48 |
| F | 1 | 1.991 | 25.463 | 45.634 | 81.164 | 111 | 13.26 | 3.49 |
| F | 1 | 1.979 | 25.774 | 45.973 | 81.358 | 117 | 13.92 | 3.68 |
| F | 1 | 2.123 | 19.226 | 42.759 | 79.605 | 62 | 7.70 | 1.98 |
| F | 1 | 1.981 | 22.252 | 44.821 | 80.750 | 98 | 11.69 | 3.09 |
| F | 1 | 1.987 | 26.025 | 45.888 | 81.301 | 115 | 13.75 | 3.62 |
| F | 1 | 2.111 | 21.873 | 43.683 | 80.089 | 77 | 9.49 | 2.45 |
| F | 1 | 1.989 | 26.238 | 45.921 | 81.315 | 115 | 13.82 | 3.64 |
| F | 1 | 1.982 | 22.514 | 44.879 | 80.778 | 99 | 11.80 | 3.12 |
| F | 1 | 2.101 | 21.766 | 43.753 | 80.130 | 78 | 9.62 | 2.49 |
| F | 1 | 1.985 | 25.729 | 45.762 | 81.235 | 113 | 13.51 | 3.56 |
| F | 1 | 1.984 | 26.370 | 46.010 | 81.366 | 117 | 13.99 | 3.69 |
| F | 1 | 1.981 | 22.355 | 44.858 | 80.769 | 99 | 11.76 | 3.11 |
| F | 1 | 2.123 | 19.253 | 42.777 | 79.614 | 63 | 7.73 | 1.99 |
| F | 1 | 1.989 | 25.687 | 45.785 | 81.246 | 113 | 13.55 | 3.57 |
| F | 1 | 2.100 | 22.386 | 43.979 | 80.249 | 82 | 10.06 | 2.60 |
| F | 1 | 1.980 | 25.873 | 45.992 | 81.367 | 117 | 13.95 | 3.69 |
| K | 1 | 2.614 | 12.092 | 40.136 | 78.240 | 43 | 1.31 | 0.33 |
| K | 1 | 2.610 | 11.998 | 40.122 | 78.234 | 42 | 1.30 | 0.33 |
| K | 1 | 2.635 | 11.348 | 39.974 | 78.158 | 37 | 1.15 | 0.29 |
| K | 1 | 2.613 | 12.324 | 40.192 | 78.269 | 44 | 1.36 | 0.34 |
| Rb | 1 | 2.711 | 8.569 | 39.496 | 77.917 | 49 | 0.32 | 0.08 |
| Rb | 1 | 2.692 | 9.012 | 39.583 | 77.961 | 55 | 0.36 | 0.09 |
| Rb | 1 | 2.707 | 8.500 | 39.485 | 77.912 | 48 | 0.32 | 0.08 |
| Rb | 1 | 2.708 | 8.648 | 39.511 | 77.925 | 50 | 0.33 | 0.08 |
| Ag | 1 | 2.652 | 8.229 | 39.560 | 77.951 | 68 | 0.28 | 0.07 |
| Ag | 1 | 2.642 | 8.360 | 39.592 | 77.967 | 71 | 0.29 | 0.07 |
| Ag | 1 | 2.639 | 8.371 | 39.592 | 77.967 | 70 | 0.29 | 0.07 |
| Ag | 1 | 2.648 | 8.229 | 39.561 | 77.951 | 68 | 0.28 | 0.07 |
| Sn | 1 | 1.987 | 14.441 | 41.718 | 79.093 | 294 | 0.95 | 0.25 |
| Sn | 1 | 1.978 | 13.870 | 41.615 | 79.042 | 284 | 0.92 | 0.24 |
| Sn | 1 | 1.977 | 14.553 | 41.748 | 79.110 | 297 | 0.96 | 0.25 |
| Sn | 1 | 1.981 | 14.342 | 41.714 | 79.092 | 294 | 0.95 | 0.25 |
| Sn | 1 | 1.980 | 13.902 | 41.624 | 79.046 | 285 | 0.92 | 0.24 |
| Sn | 1 | 1.979 | 14.425 | 41.720 | 79.095 | 295 | 0.95 | 0.25 |
| Sn | 1 | 1.985 | 14.369 | 41.715 | 79.092 | 294 | 0.95 | 0.25 |
| Sn | 1 | 1.980 | 13.861 | 41.617 | 79.042 | 284 | 0.92 | 0.24 |
| Sn | 1 | 1.979 | 14.469 | 41.725 | 79.098 | 295 | 0.95 | 0.25 |
| Sn | 1 | 1.981 | 14.329 | 41.709 | 79.089 | 293 | 0.95 | 0.25 |
| Sn | 1 | 1.981 | 13.840 | 41.610 | 79.038 | 284 | 0.91 | 0.24 |
| Sn | 1 | 1.980 | 14.494 | 41.757 | 79.116 | 299 | 0.96 | 0.25 |

### Limits

As a test, six supercells were drawn from the harmonic phonons' own distribution of displacements, with zero-point motion. This is the rms force that the harmonic constants miss in them, as a share of the whole, at the first of 100, 300 and 600 K where it passes 40%. The test's supercell is smaller than the phonons', and has harmonic constants of its own. A large share need not shift an element's mean frequency much.

| T (K) | All atoms of ordering F2-1 | F | K | Rb | Ag | Sn |
| --- | --- | --- | --- | --- | --- | --- |
| 300 | 45% | 48% | 40% | 41% | 39% | 43% |

| T (K) | All atoms of ordering F2-8 | F | K | Rb | Ag | Sn |
| --- | --- | --- | --- | --- | --- | --- |
| 300 | 38% | 39% | 48% | 42% | 42% | 36% |
| 600 | 55% | 56% | 59% | 65% | 52% | 51% |

| T (K) | All atoms of ordering F2-58 | Sn | Rb | F | Ag | K |
| --- | --- | --- | --- | --- | --- | --- |
| 300 | 38% | 36% | 40% | 39% | 39% | 46% |
| 600 | 57% | 53% | 57% | 59% | 51% | 72% |

| T (K) | All atoms of ordering F2-23 | Sn | K | F | Ag | Rb |
| --- | --- | --- | --- | --- | --- | --- |
| 300 | 42% | 41% | 42% | 44% | 37% | 43% |

The motion is harmonic, so the peaks are symmetric. These values have no error bar of their own. With the force constants interpolated between the supercell's own wave vectors, ordering F2-1 has imaginary modes down to 0.18i THz, which are left out of any sum that meets them. At q = (0, 1/4, −1/4) in the conventional cell's reciprocal axes, interpolation gives 0.15i THz, and a supercell that holds that wave vector gives 0.35 THz. So that mode is an artefact of the interpolation. With the force constants interpolated between the supercell's own wave vectors, ordering F2-8 has imaginary modes down to 0.20i THz, which are left out of any sum that meets them. At q = (−1/19, −2/19, 2/19) in the conventional cell's reciprocal axes, interpolation gives 0.20i THz, and a supercell that holds that wave vector gives 0.19 THz. So that mode is an artefact of the interpolation. With the force constants interpolated between the supercell's own wave vectors, ordering F2-58 has imaginary modes down to 0.17i THz, which are left out of any sum that meets them. At q = (−1/19, −2/19, 2/19) in the conventional cell's reciprocal axes, interpolation gives 0.17i THz, and a supercell that holds that wave vector gives 0.19 THz. So that mode is an artefact of the interpolation. With the force constants interpolated between the supercell's own wave vectors, ordering F2-23 has imaginary modes down to 0.22i THz, which are left out of any sum that meets them. At q = (0, 1/4, −1/4) in the conventional cell's reciprocal axes, interpolation gives 0.18i THz, and a supercell that holds that wave vector gives 0.42 THz. So that mode is an artefact of the interpolation. In ordering F2-1 45% of the rms force at 300 K isn't harmonic, so its values at that temperature and above are rough. In ordering F2-8 55% of the rms force at 600 K isn't harmonic, so its values at that temperature and above are rough. For K in ordering F2-8 48% of the rms force isn't harmonic at 300 K, so that element's motion is rough from there. In ordering F2-58 57% of the rms force at 600 K isn't harmonic, so its values at that temperature and above are rough. For K in ordering F2-58 46% of the rms force isn't harmonic at 300 K, so that element's motion is rough from there. In ordering F2-23 42% of the rms force at 300 K isn't harmonic, so its values at that temperature and above are rough. No separate long-range electric term is added to the phonons, so the splitting of longitudinal from transverse optical modes is missing at Γ and rough near it. A shell ends at the widest gap in its distances that begins within 1.35 times the shortest. For loose contacts a small change of structure can move that end far, so their counts and means can't be compared between polymorphs. The Ag–F contacts stop at 3.661 Å, and the next is at 4.026 Å.

## Optical properties of KRbAgSn3F9 in polymorph F2

Values are weighted means over 4 orderings of this polymorph, ordering F2-1 (P1) (43%), ordering F2-8 (P1) (36%), ordering F2-58 (P1) (13%) and ordering F2-23 (P1) (8%), which together stand for 100% of its weight at 300 K. Each one's share includes the orderings that it stands for, which have no DFT of their own.

### Ordering F2-1 (P1)

#### Set-up

The cell has 60 atoms, and these vectors in Å, which fix the axes x, y and z and all fractional coordinates: a₁ = (8.3859, -0.0025, -0.0026); a₂ = (-2.1817, 11.0103, 0.0004); a₃ = (-0.0039, -3.5166, 11.9241). The ground state is that of r²SCAN+rVV10 in VASP, at 600 eV on a 2×2×2 mesh, with 568 valence electrons.

```
       N       E                     dE             d eps       ncg     rms          rms(c)
DAV:   1    -0.718365043387E+03   -0.71837E+03   -0.59937E+01 10152   0.700E+01    0.704E+01
DAV:   2    -0.714512474047E+03    0.38526E+01   -0.14715E+01 10512   0.504E+01    0.482E+01
DAV:   3    -0.714985041400E+03   -0.47257E+00   -0.62512E+00 10480   0.175E+01    0.464E+00
DAV:   4    -0.714661512358E+03    0.32353E+00   -0.24552E+00 10224   0.175E+01    0.721E+00
DAV:   5    -0.714682761993E+03   -0.21250E-01   -0.30351E-01 10768   0.413E+00    0.400E+00
DAV:   6    -0.714686677824E+03   -0.39158E-02   -0.61368E-02 10816   0.169E+00    0.495E+00
DAV:   7    -0.714688449391E+03   -0.17716E-02   -0.26480E-02 10848   0.966E-01    0.389E+00
DAV:   8    -0.714689492445E+03   -0.10431E-02   -0.11569E-02 10864   0.474E-01    0.456E+00
DAV:   9    -0.714690484312E+03   -0.99187E-03   -0.75013E-03 10880   0.426E-01    0.645E+00
DAV:  10    -0.714689769242E+03    0.71507E-03   -0.52457E-03 10792   0.519E-01    0.179E+00
DAV:  11    -0.714690233759E+03   -0.46452E-03   -0.52357E-03 10872   0.381E-01    0.383E+00
DAV:  12    -0.714689990469E+03    0.24329E-03   -0.23381E-03 10672   0.266E-01    0.307E+00
DAV:  13    -0.714689889371E+03    0.10110E-03   -0.98977E-04  7232   0.173E-01    0.130E+00
DAV:  14    -0.714689872250E+03    0.17121E-04   -0.53468E-04  7328   0.129E-01    0.824E-01
DAV:  15    -0.714689937930E+03   -0.65679E-04   -0.32347E-04  6008   0.949E-02    0.377E-01
DAV:  16    -0.714689949734E+03   -0.11804E-04   -0.22334E-04  5672   0.102E-01    0.646E-02
DAV:  17    -0.714689970303E+03   -0.20570E-04   -0.13723E-04  5064   0.782E-02    0.516E-02
DAV:  18    -0.714689983715E+03   -0.13412E-04   -0.89713E-05  4904   0.720E-02
   1 F= -.71468998E+03 E0= -.71468998E+03  d E =-.146127E-17
```

Its density was then held while many empty bands were found on other meshes. ε₂ is the sum of the squared dipoles of all the vertical transitions at each energy, broadened by Gaussians of 0.1 eV, since tetrahedra need too much memory in so large a cell. This treats electrons and holes as independent, so it has no excitons, no local fields and no transitions that need a phonon. These are the optical run's main settings.

```
ENCUT = 600
NBANDS = 590
ISMEAR = 0
SIGMA = 0.1
METAGGA = R2SCAN
LUSE_VDW = True
BPARAM = 11.95
CPARAM = 0.0093
ICHARG = 11
LOPTICS = True
OMEGAMAX = 120
NEDOS = 12001
CSHIFT = 1e-06
```

#### Convergence

Both meshes are moved off Γ by half a step, along each axis that has more than one point. A point that lies right on a light band's edge gives that edge too much weight. Here the edge isn't at Γ, so the mesh whose least direct gap is nearer the true one may overshoot, and the other fall short.

On the 2×1×1 mesh VASP's real part begins with the static tensor:

```
  frequency dependent      REAL DIELECTRIC FUNCTION (independent particle, no local field effects) density-density
     E(ev)        X           Y           Z
    0.000000    3.057371    3.189095    3.064176
```

On the 3×2×2 mesh VASP's real part begins with the static tensor:

```
  frequency dependent      REAL DIELECTRIC FUNCTION (independent particle, no local field effects) density-density
     E(ev)        X           Y           Z
    0.000000    3.076675    3.152765    3.094188
```

| Mesh | Distinct points | Bands | Complete to (eV) | Least direct gap (eV) | ε₁(0) along x | Along y | Along z | Mean |
| --- | --- | --- | --- | --- | --- | --- | --- | --- |
| 2×1×1 | 1 | 592 | 24.6 | 3.393 | 3.057 | 3.189 | 3.064 | 3.103 |
| 3×2×2 | 6 | 592 | 24.52 | 3.215 | 3.076 | 3.153 | 3.094 | 3.107 |

A run is complete up to its top band's lowest level, measured from the valence top. VASP rounds the number of bands up to suit its processors, so two meshes can have unlike numbers. The finer mesh is the one used from here on. As a check, the static limit was also summed directly from the dipoles at the mesh's points, as ε = 1 + (8π e²/V) Σ w r²/ΔE, where r² is the squared dipole as a mean over x, y and z, with e² = 14.400 eV Å, V = 1100.90 Å³ and w each point's weight with its spins. That gives 3.108, against 3.108 from VASP. Up to 22 eV, where both runs are complete, this sum is 2.957 on the coarser mesh and 2.960 on the finer. The table shows how this sum and the oscillator strengths build up with the transitions' energy.

| Up to (eV) | ε₁(0) so far | Electrons' worth of strength |
| --- | --- | --- |
| 4 | 1.231 | 2.51 |
| 5 | 1.677 | 9.89 |
| 6 | 1.922 | 15.60 |
| 7 | 2.085 | 21.03 |
| 8 | 2.219 | 26.95 |
| 9 | 2.328 | 33.21 |
| 10 | 2.424 | 40.13 |
| 11 | 2.499 | 46.76 |
| 12 | 2.557 | 52.82 |
| 14 | 2.653 | 65.88 |
| 16 | 2.735 | 80.45 |
| 18 | 2.812 | 98.34 |
| 20 | 2.889 | 120.64 |
| 22 | 2.960 | 145.46 |
| 24 | 3.019 | 170.35 |
| 26 | 3.054 | 187.84 |
| 28 | 3.076 | 200.79 |
| 30 | 3.085 | 206.40 |
| all | 3.108 | 234.77 |

A complete set of bands would give about the cell's 568 electrons, so 333 are missing, all in transitions above 24.52 eV. One electron's strength at the energy ΔE adds (4π e² ħ²/mV)/ΔE² = 1.25 eV²/ΔE² to the static permittivity. So the permittivity here is too low, by at most 333 × 1.25/24.52² = 0.69, and by less as far as those transitions lie higher.

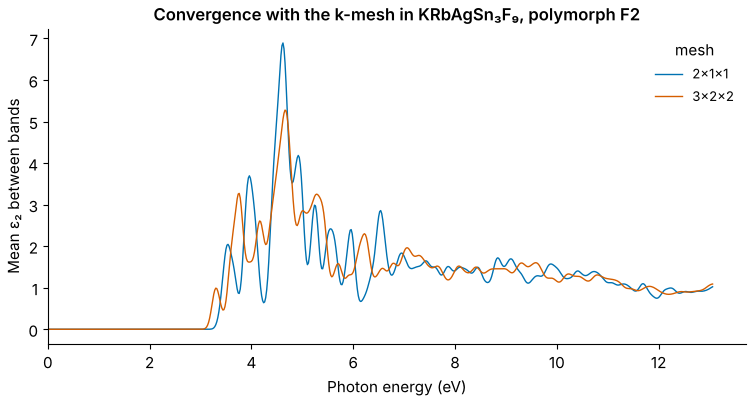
Ordering F2-1 (P1). The mean ε₂ of transitions between bands on each k-mesh, as calculated, with no shift and no further smoothing.

#### The gap

The band edges were sought on the finer mesh and in a further run at the held density, at Γ and at the band edges' own points. These are VASP's levels in eV round the gap, where the edges and the least direct gap lie.

```
 k-point     2 :       0.0000    0.5000    0.5000
  band No.  band energies     occupation
    283       1.3065      2.00000
    284       1.3273      2.00000
    285       4.5226      0.00000
    286       4.5390      0.00000
 k-point     3 :       0.0000    0.5000    0.0000
  band No.  band energies     occupation
    283       1.2737      2.00000
    284       1.3261      2.00000
    285       4.3962      0.00000
    286       4.7361      0.00000
```

So r²SCAN+rVV10 has the valence top at (0, 0.5, 0.5) and the conduction bottom at (0, 0.5, 0), and its gap is 4.3962 − 1.3273 = 3.069 eV. The least direct gap is 3.070 eV, at (0, 0.5, 0).

A semilocal functional tends to make gaps too narrow, so the levels were calculated again in the hybrid HSE06. A gap needs fewer k-points than a spectrum does. It was run at 500 eV on a 2×2×1 mesh, with the band edges' own points added at no weight where the mesh lacks them. r²SCAN was run first with the same settings and no rVV10, to give the starting orbitals and a gap to compare with.

```
 k-point     5 :       0.0000    0.5000    0.5000
  band No.  band energies     occupation
    283       1.3211      2.00000
    284       1.3417      2.00000
    285       4.5756      0.00000
    286       4.5923      0.00000
 k-point     3 :       0.0000    0.5000    0.0000
  band No.  band energies     occupation
    283       1.2851      2.00000
    284       1.3402      2.00000
    285       4.4575      0.00000
    286       4.7774      0.00000
```

Its gap is 4.4575 − 1.3417 = 3.116 eV, and its least direct gap among these few points 3.117 eV. The hybrid then took these settings and cycles.

```
ENCUT = 500
NBANDS = 304
GGA = PE
LHFCALC = True
HFSCREEN = 0.20787
PRECFOCK = Fast
```

```
       N       E                     dE             d eps       ncg     rms          rms(c)
DAV:   1    -0.338284993083E+03   -0.33828E+03   -0.11212E+01  5328   0.127E+01    0.655E+00
DAV:   2    -0.338436903035E+03   -0.15191E+00   -0.96262E-01  6080   0.642E+00    0.695E+00
DAV:   3    -0.338455408628E+03   -0.18506E-01   -0.13001E-01  5648   0.212E+00    0.605E+00
DAV:   4    -0.338460980593E+03   -0.55720E-02   -0.36255E-02  4752   0.129E+00    0.526E+00
DAV:   5    -0.338463450596E+03   -0.24700E-02   -0.13266E-02  2656   0.654E-01    0.433E+00
DAV:   6    -0.338464848466E+03   -0.13979E-02   -0.80994E-03  2480   0.652E-01    0.364E+00
DAV:   7    -0.338465689815E+03   -0.84135E-03   -0.53075E-03  2144   0.525E-01    0.291E+00
DAV:   8    -0.338466279130E+03   -0.58931E-03   -0.43500E-03  2112   0.569E-01
   1 F= -.33846628E+03 E0= -.33846628E+03  d E =-.284129E-24
```

These are its levels at every point that was run.

```
 k-point     1 :       0.0000    0.0000    0.0000
  band No.  band energies     occupation
    283       0.8001      2.00000
    284       0.9347      2.00000
    285       4.6746      0.00000
    286       4.8883      0.00000
 k-point     2 :       0.5000    0.0000    0.0000
  band No.  band energies     occupation
    283       0.8501      2.00000
    284       0.8622      2.00000
    285       5.1276      0.00000
    286       5.1642      0.00000
 k-point     3 :       0.0000    0.5000    0.0000
  band No.  band energies     occupation
    283       0.8471      2.00000
    284       0.9346      2.00000
    285       4.6736      0.00000
    286       5.0822      0.00000
 k-point     4 :       0.5000    0.5000    0.0000
  band No.  band energies     occupation
    283       0.8614      2.00000
    284       0.8732      2.00000
    285       5.1285      0.00000
    286       5.1621      0.00000
 k-point     5 :       0.0000    0.5000    0.5000
  band No.  band energies     occupation
    283       0.9073      2.00000
    284       0.9289      2.00000
    285       4.8280      0.00000
    286       4.8440      0.00000
```

The valence top lies at Γ and the conduction bottom at (0, 0.5, 0), so the gap is 4.6736 − 0.9347 = 3.739 eV. Among these points the least direct gap is 3.739 eV, at (0, 0.5, 0). At the same settings the hybrid thus changes the gap by +0.623 eV. Those settings, with no rVV10, a lower cutoff and fewer points, take the gap from r²SCAN+rVV10's 3.069 to 3.116 eV, which no error bar here covers. Against the gap of the spectrum's own bands, HSE06's lies 3.7389 − 3.0689 = 0.6700 eV higher. Moving all their empty levels up by that puts their least direct gap at 3.070 + 0.670 = 3.74 eV.

For an error bar both were run again on a 1×1×1 mesh. First r²SCAN, then HSE06:

```
 k-point     2 :       0.0000    0.5000    0.5000
  band No.  band energies     occupation
    283       1.3152      2.00000
    284       1.3358      2.00000
    285       4.5748      0.00000
    286       4.5913      0.00000
 k-point     3 :       0.0000    0.5000    0.0000
  band No.  band energies     occupation
    283       1.2807      2.00000
    284       1.3324      2.00000
    285       4.4540      0.00000
    286       4.7804      0.00000
```

```
 k-point     1 :       0.0000    0.0000    0.0000
  band No.  band energies     occupation
    283       0.7912      2.00000
    284       0.9104      2.00000
    285       4.6881      0.00000
    286       4.8959      0.00000
 k-point     3 :       0.0000    0.5000    0.0000
  band No.  band energies     occupation
    283       0.8306      2.00000
    284       0.9018      2.00000
    285       4.6859      0.00000
    286       5.0835      0.00000
```

Here the gaps are 4.4540 − 1.3358 = 3.118 eV and 4.6859 − 0.9104 = 3.776 eV, so the hybrid's change is +0.657 eV. HSE06's gaps on the two meshes differ by |3.7389 − 3.7755| = 0.0366 eV.

Heavy atoms' orbitals make up part of the band edges, so r²SCAN was also run with spinors and spin–orbit coupling, self-consistently on a 2×1×1 mesh with the band edges' own points added. These are the edges without the coupling, and then with it, where each level holds one electron.

```
 k-point     3 :       0.0000    0.5000    0.5000
  band No.  band energies     occupation
    283       1.1381      2.00000
    284       1.1583      2.00000
    285       4.3931      0.00000
    286       4.4097      0.00000
 k-point     4 :       0.0000    0.5000    0.0000
  band No.  band energies     occupation
    283       1.1023      2.00000
    284       1.1567      2.00000
    285       4.2747      0.00000
    286       4.5953      0.00000
```

```
 k-point     3 :       0.0000    0.5000    0.5000
  band No.  band energies     occupation
    565       1.1425      1.00000
    566       1.1425      1.00000
    567       1.1639      1.00000
    568       1.1639      1.00000
    569       4.3819      0.00000
    570       4.3819      0.00000
    571       4.4135      0.00000
    572       4.4135      0.00000
 k-point     4 :       0.0000    0.5000    0.0000
  band No.  band energies     occupation
    565       1.1070      1.00000
    566       1.1070      1.00000
    567       1.1621      1.00000
    568       1.1621      1.00000
    569       4.2701      0.00000
    570       4.2701      0.00000
    571       4.5942      0.00000
    572       4.5942      0.00000
```

The gap goes from 4.2747 − 1.1583 = 3.116 eV to 4.2701 − 1.1639 = 3.106 eV, a change of -0.010 eV. Added to HSE06's gap, that gives 3.73 eV. The spectrum below leaves the coupling out.

#### Which transitions are allowed

A transition's oscillator strength along an axis is f = ΔE |r|² / (ħ²/2m), with r the dipole between its two states, read from VASP's file WAVEDER. It is added up over degenerate levels, for one spin. ħ²/2m is 3.810 eV Å². Here and below, physical constants are CODATA's. V1 is the highest filled band and C1 the lowest empty one. Here a transition counts as allowed if f reaches 0.05 along some axis, as forbidden if it stays under 0.001, and as weak in between. These are the lowest at the points of the further run, among those from at most the 11 highest filled bands to at most the 7 lowest empty ones, with r²SCAN+rVV10's own energies.

At (0.167, 0.25, 0.25):

| ΔE (eV) | From | To | r² along x, y, z (Å²) | f along x | f along y | f along z | Kind |
| --- | --- | --- | --- | --- | --- | --- | --- |
| 3.215 | V1 (F p 33%, Sn s 28%, Ag d 22% and Sn p 11%) | C1 (F p 25%, Sn p 22% and Sn s 18%) | 0.0057, 0.0009, 0.0079 | 0.0048 | 0.0008 | 0.0067 | weak |
| 3.272 | V2 (F p 33%, Sn s 28%, Ag d 21% and Sn p 12%) | C1 (F p 25%, Sn p 22% and Sn s 18%) | 0.1399, 0.0220, 0.3902 | 0.1201 | 0.0189 | 0.3351 | allowed |
| 3.412 | V1 (F p 33%, Sn s 28%, Ag d 22% and Sn p 11%) | C2 (Sn s 29%, F p 24%, Ag s 17% and Sn p 12%) | 0.1879, 0.0232, 0.0799 | 0.1683 | 0.0207 | 0.0715 | allowed |
| 3.460 | V3 (F p 38%, Sn s 23%, Ag d 21% and Sn p 13%) | C1 (F p 25%, Sn p 22% and Sn s 18%) | 0.0000, 0.0001, 0.0002 | 0.0000 | 0.0001 | 0.0002 | forbidden |
| 3.469 | V2 (F p 33%, Sn s 28%, Ag d 21% and Sn p 12%) | C2 (Sn s 29%, F p 24%, Ag s 17% and Sn p 12%) | 0.0126, 0.0005, 0.0014 | 0.0115 | 0.0005 | 0.0013 | weak |
| 3.550 | V1 (F p 33%, Sn s 28%, Ag d 22% and Sn p 11%) | C3 (Sn s 27%, F p 26%, Sn p 16% and Ag s 11%) | 0.0167, 0.0048, 0.0046 | 0.0156 | 0.0045 | 0.0043 | weak |
| 3.606 | V2 (F p 33%, Sn s 28%, Ag d 21% and Sn p 12%) | C3 (Sn s 27%, F p 26%, Sn p 16% and Ag s 11%) | 0.5256, 0.0301, 0.2430 | 0.4975 | 0.0285 | 0.2301 | allowed |
| 3.658 | V3 (F p 38%, Sn s 23%, Ag d 21% and Sn p 13%) | C2 (Sn s 29%, F p 24%, Ag s 17% and Sn p 12%) | 0.0635, 0.0339, 0.4730 | 0.0609 | 0.0325 | 0.4541 | allowed |
| 3.758 | V4 (F p 34%, Ag d 26%, Sn s 21% and Sn p 12%) | C1 (F p 25%, Sn p 22% and Sn s 18%) | 0.7168, 0.0175, 0.2825 | 0.7070 | 0.0172 | 0.2786 | allowed |
| 3.760 | V1 (F p 33%, Sn s 28%, Ag d 22% and Sn p 11%) | C4 (Sn p 41% and F p 27%) | 0.1170, 0.0037, 0.0683 | 0.1155 | 0.0036 | 0.0674 | allowed |
| 3.795 | V3 (F p 38%, Sn s 23%, Ag d 21% and Sn p 13%) | C3 (Sn s 27%, F p 26%, Sn p 16% and Ag s 11%) | 0.0012, 0.0013, 0.0003 | 0.0012 | 0.0013 | 0.0003 | weak |
| 3.816 | V2 (F p 33%, Sn s 28%, Ag d 21% and Sn p 12%) | C4 (Sn p 41% and F p 27%) | 0.0120, 0.0085, 0.0061 | 0.0120 | 0.0085 | 0.0061 | weak |

At (0, 0.5, 0.5):

| ΔE (eV) | From | To | r² along x, y, z (Å²) | f along x | f along y | f along z | Kind |
| --- | --- | --- | --- | --- | --- | --- | --- |
| 3.195 | V1 (F p 34%, Sn s 28%, Ag d 21% and Sn p 12%) | C1 (F p 25%, Sn s 21%, Sn p 19% and Ag s 13%) | 0.0007, 0.0063, 0.2785 | 0.0006 | 0.0053 | 0.2336 | allowed |
| 3.212 | V1 (F p 34%, Sn s 28%, Ag d 21% and Sn p 12%) | C2 (F p 25%, Sn s 20%, Sn p 20% and Ag s 12%) | 0.1486, 0.0005, 0.0028 | 0.1253 | 0.0004 | 0.0024 | allowed |
| 3.216 | V2 (F p 34%, Sn s 28%, Ag d 21% and Sn p 12%) | C1 (F p 25%, Sn s 21%, Sn p 19% and Ag s 13%) | 0.1398, 0.0000, 0.0039 | 0.1180 | 0.0000 | 0.0033 | allowed |
| 3.232 | V2 (F p 34%, Sn s 28%, Ag d 21% and Sn p 12%) | C2 (F p 25%, Sn s 20%, Sn p 20% and Ag s 12%) | 0.0011, 0.0068, 0.2927 | 0.0009 | 0.0058 | 0.2484 | allowed |
| 3.639 | V3 (F p 37%, Ag d 24%, Sn s 21% and Sn p 12%) | C1 (F p 25%, Sn s 21%, Sn p 19% and Ag s 13%) | 0.5180, 0.0010, 0.0355 | 0.4947 | 0.0010 | 0.0339 | allowed |
| 3.642 | V4 (F p 37%, Ag d 23%, Sn s 21% and Sn p 12%) | C1 (F p 25%, Sn s 21%, Sn p 19% and Ag s 13%) | 0.0335, 0.0513, 0.4729 | 0.0320 | 0.0491 | 0.4521 | allowed |
| 3.655 | V3 (F p 37%, Ag d 24%, Sn s 21% and Sn p 12%) | C2 (F p 25%, Sn s 20%, Sn p 20% and Ag s 12%) | 0.0374, 0.0293, 0.4709 | 0.0359 | 0.0281 | 0.4518 | allowed |
| 3.657 | V1 (F p 34%, Sn s 28%, Ag d 21% and Sn p 12%) | C3 (Sn p 27%, F p 26% and Sn s 17%) | 0.0493, 0.0208, 0.0033 | 0.0473 | 0.0200 | 0.0032 | weak |
| 3.659 | V4 (F p 37%, Ag d 23%, Sn s 21% and Sn p 12%) | C2 (F p 25%, Sn s 20%, Sn p 20% and Ag s 12%) | 0.5112, 0.0024, 0.0428 | 0.4909 | 0.0023 | 0.0411 | allowed |
| 3.678 | V2 (F p 34%, Sn s 28%, Ag d 21% and Sn p 12%) | C3 (Sn p 27%, F p 26% and Sn s 17%) | 0.0000, 0.0609, 0.0422 | 0.0000 | 0.0588 | 0.0407 | allowed |
| 3.719 | V1 (F p 34%, Sn s 28%, Ag d 21% and Sn p 12%) | C4 (Sn p 29%, F p 27% and Sn s 16%) | 0.0007, 0.0027, 0.0806 | 0.0007 | 0.0026 | 0.0786 | allowed |
| 3.740 | V2 (F p 34%, Sn s 28%, Ag d 21% and Sn p 12%) | C4 (Sn p 29%, F p 27% and Sn s 16%) | 0.0528, 0.0075, 0.0054 | 0.0518 | 0.0073 | 0.0053 | allowed |

At (0, 0.5, 0):

| ΔE (eV) | From | To | r² along x, y, z (Å²) | f along x | f along y | f along z | Kind |
| --- | --- | --- | --- | --- | --- | --- | --- |
| 3.070 | V1 (F p 33%, Sn s 28%, Ag d 21% and Sn p 12%) | C1 (Sn p 28%, F p 26% and Sn s 13%) | 0.0000, 0.0457, 0.6932 | 0.0000 | 0.0368 | 0.5586 | allowed |
| 3.123 | V2 (F p 33%, Sn s 29%, Ag d 23% and Sn p 10%) | C1 (Sn p 28%, F p 26% and Sn s 13%) | 0.0000, 0.0017, 0.0285 | 0.0000 | 0.0014 | 0.0234 | weak |
| 3.319 | V3 (F p 42%, Sn s 21%, Ag d 18% and Sn p 13%) | C1 (Sn p 28%, F p 26% and Sn s 13%) | 0.0002, 0.0004, 0.0004 | 0.0002 | 0.0003 | 0.0003 | forbidden |
| 3.410 | V1 (F p 33%, Sn s 28%, Ag d 21% and Sn p 12%) | C2 (Sn s 30%, F p 24%, Ag s 17% and Sn p 11%) | 0.0081, 0.0000, 0.0003 | 0.0073 | 0.0000 | 0.0003 | weak |
| 3.462 | V2 (F p 33%, Sn s 29%, Ag d 23% and Sn p 10%) | C2 (Sn s 30%, F p 24%, Ag s 17% and Sn p 11%) | 0.0932, 0.0000, 0.0002 | 0.0847 | 0.0000 | 0.0001 | allowed |
| 3.552 | V1 (F p 33%, Sn s 28%, Ag d 21% and Sn p 12%) | C3 (Sn s 31%, F p 28% and Ag s 16%) | 0.2506, 0.0000, 0.0012 | 0.2336 | 0.0000 | 0.0011 | allowed |
| 3.604 | V2 (F p 33%, Sn s 29%, Ag d 23% and Sn p 10%) | C3 (Sn s 31%, F p 28% and Ag s 16%) | 0.0369, 0.0005, 0.0000 | 0.0350 | 0.0005 | 0.0000 | weak |
| 3.659 | V3 (F p 42%, Sn s 21%, Ag d 18% and Sn p 13%) | C2 (Sn s 30%, F p 24%, Ag s 17% and Sn p 11%) | 0.0000, 0.0213, 0.3211 | 0.0000 | 0.0204 | 0.3083 | allowed |
| 3.669 | V4 (F p 33%, Ag d 28%, Sn s 19% and Sn p 12%) | C1 (Sn p 28%, F p 26% and Sn s 13%) | 1.5481, 0.0001, 0.0000 | 1.4909 | 0.0001 | 0.0000 | allowed |
| 3.710 | V1 (F p 33%, Sn s 28%, Ag d 21% and Sn p 12%) | C4 (Sn p 38% and F p 27%) | 0.2344, 0.0012, 0.0002 | 0.2283 | 0.0012 | 0.0002 | allowed |
| 3.747 | V1 (F p 33%, Sn s 28%, Ag d 21% and Sn p 12%) | C5 (Sn p 37% and F p 25%) | 0.0872, 0.0007, 0.0001 | 0.0858 | 0.0007 | 0.0001 | allowed |
| 3.762 | V2 (F p 33%, Sn s 29%, Ag d 23% and Sn p 10%) | C4 (Sn p 38% and F p 27%) | 0.0083, 0.0001, 0.0004 | 0.0082 | 0.0001 | 0.0004 | weak |

At Γ:

| ΔE (eV) | From | To | r² along x, y, z (Å²) | f along x | f along y | f along z | Kind |
| --- | --- | --- | --- | --- | --- | --- | --- |
| 3.072 | V1 (F p 33%, Sn s 28%, Ag d 21% and Sn p 12%) | C1 (Sn p 28%, F p 26% and Sn s 13%) | 0.0003, 0.0715, 0.6868 | 0.0003 | 0.0577 | 0.5536 | allowed |
| 3.173 | V2 (F p 31%, Sn s 30%, Ag d 24% and Sn p 10%) | C1 (Sn p 28%, F p 26% and Sn s 13%) | 0.0002, 0.0001, 0.0131 | 0.0002 | 0.0001 | 0.0109 | weak |
| 3.214 | V1 (F p 33%, Sn s 28%, Ag d 21% and Sn p 12%) | C2 (Sn s 30%, Ag s 20% and F p 19%) | 0.0006, 0.0000, 0.0014 | 0.0005 | 0.0000 | 0.0011 | weak |
| 3.316 | V2 (F p 31%, Sn s 30%, Ag d 24% and Sn p 10%) | C2 (Sn s 30%, Ag s 20% and F p 19%) | 0.1211, 0.0001, 0.0002 | 0.1054 | 0.0001 | 0.0002 | allowed |
| 3.320 | V3 (F p 42%, Sn s 21%, Ag d 18% and Sn p 13%) | C1 (Sn p 28%, F p 26% and Sn s 13%) | 0.0002, 0.0004, 0.0000 | 0.0002 | 0.0003 | 0.0000 | forbidden |
| 3.463 | V3 (F p 42%, Sn s 21%, Ag d 18% and Sn p 13%) | C2 (Sn s 30%, Ag s 20% and F p 19%) | 0.0001, 0.0255, 0.3533 | 0.0001 | 0.0232 | 0.3212 | allowed |
| 3.551 | V1 (F p 33%, Sn s 28%, Ag d 21% and Sn p 12%) | C3 (Sn s 30%, F p 28%, Ag s 15% and Sn p 10%) | 0.2573, 0.0000, 0.0006 | 0.2398 | 0.0000 | 0.0006 | allowed |
| 3.652 | V2 (F p 31%, Sn s 30%, Ag d 24% and Sn p 10%) | C3 (Sn s 30%, F p 28%, Ag s 15% and Sn p 10%) | 0.0001, 0.0006, 0.0001 | 0.0001 | 0.0006 | 0.0001 | forbidden |
| 3.671 | V4 (F p 33%, Ag d 28%, Sn s 19% and Sn p 12%) | C1 (Sn p 28%, F p 26% and Sn s 13%) | 1.5479, 0.0000, 0.0003 | 1.4914 | 0.0000 | 0.0003 | allowed |
| 3.675 | V1 (F p 33%, Sn s 28%, Ag d 21% and Sn p 12%) | C4 (Sn p 39% and F p 29%) | 0.1438, 0.0000, 0.0005 | 0.1387 | 0.0000 | 0.0005 | allowed |
| 3.740 | V1 (F p 33%, Sn s 28%, Ag d 21% and Sn p 12%) | C5 (Sn p 41% and F p 23%) | 0.1687, 0.0004, 0.0003 | 0.1656 | 0.0004 | 0.0003 | allowed |
| 3.776 | V2 (F p 31%, Sn s 30%, Ag d 24% and Sn p 10%) | C4 (Sn p 39% and F p 29%) | 0.0203, 0.0003, 0.0002 | 0.0202 | 0.0003 | 0.0002 | weak |

The lowest transition, at (0, 0.5, 0), goes from F p 33%, Sn s 28%, Ag d 21% and Sn p 12% to Sn p 28%, F p 26% and Sn s 13%. It is allowed, with f = 0.559 along z.

#### The spectrum

These are rows of VASP's imaginary part, every 0.1 eV and then every 0.5, on the 3×2×2 mesh, from just under the gap, before any shift.

```
  frequency dependent IMAGINARY DIELECTRIC FUNCTION (independent particle, no local field effects) density-density
     E(ev)      X         Y         Z
    2.800000    0.000000    0.000000    0.000000
    2.900000    0.000001    0.000000    0.000002
    3.000000    0.000351    0.000087    0.000973
    3.100000    0.027489    0.006336    0.075440
    3.200000    0.372414    0.079138    0.925652
    3.300000    0.997016    0.177664    1.786737
    3.400000    0.788518    0.111369    0.737015
    3.500000    0.890370    0.118450    1.032913
    3.600000    2.685644    0.265663    2.872549
    3.700000    4.419452    0.400069    4.024081
    3.800000    4.605846    0.669613    3.612951
    3.900000    2.097884    0.742594    2.370713
    4.000000    1.585445    0.984305    2.231717
    4.100000    2.521756    2.157496    1.731363
    4.200000    3.420433    1.786219    2.291709
    4.300000    1.490143    2.901355    1.932818
    4.400000    1.499313    4.641952    2.491126
    4.500000    1.746068    7.319660    2.432580
    4.600000    2.820676    9.756878    2.033912
    4.700000    3.555049    8.801592    2.872604
    4.800000    2.181700    5.194537    3.053246
    4.900000    1.530034    2.703010    3.457649
    5.000000    1.926870    2.537457    4.131561
    5.100000    1.751456    1.917444    4.749980
    5.200000    2.670835    2.506955    4.036819
    5.300000    2.693589    3.804165    3.051957
    5.400000    2.770916    3.235367    2.864471
    5.500000    1.854491    1.598663    1.995297
    5.600000    1.117639    1.605955    1.112011
    5.700000    1.120693    2.832880    0.845447
    5.800000    0.448314    2.920449    0.529992
    5.900000    0.292319    2.961166    0.619823
    6.000000    1.085235    2.221315    0.861188
    6.100000    2.807075    1.795717    1.091488
    6.200000    3.504415    1.606833    1.781013
    6.300000    2.571583    1.500614    1.596591
    6.400000    1.960511    1.037492    0.805394
    6.500000    2.385566    0.835474    0.879233
    6.600000    2.268250    0.943665    1.158250
    6.700000    1.713803    1.106985    1.478281
    6.800000    1.894783    1.204845    1.678453
    6.900000    1.637659    1.359852    1.641934
    7.000000    1.997081    1.563593    2.061107
    7.100000    2.375193    1.662065    1.716878
    7.200000    2.331620    1.700695    1.243640
    7.300000    2.406166    1.637501    1.323592
    7.400000    2.189879    1.569932    1.206749
    7.500000    1.658578    1.598632    1.258928
    7.600000    1.433032    1.831562    1.241960
    7.700000    1.427394    1.882571    1.116061
    7.800000    1.304477    1.450264    0.993136
    7.900000    1.238572    1.288980    1.091922
    8.000000    1.269345    1.482029    1.508429
    8.100000    1.322241    1.618347    1.601445
    8.200000    1.240827    1.562446    1.367702
    8.300000    1.377540    1.439263    1.304180
    8.400000    1.628306    1.523698    1.337927
    8.500000    1.516981    1.379175    1.309684
    8.600000    1.643342    1.242808    1.216176
    8.700000    1.783044    1.375145    1.176210
    8.800000    1.425700    1.488692    1.441449
    8.900000    1.214744    1.454912    1.690370
    9.000000    1.355178    1.432049    1.551717
    9.100000    1.301562    1.323907    1.452795
    9.200000    1.272781    1.370365    1.711335
    9.300000    1.428920    1.570627    1.790291
    9.400000    1.384749    1.564864    1.630608
    9.500000    1.336793    1.645150    1.662302
    9.600000    1.539794    1.458465    1.802958
    9.700000    1.424936    1.187455    1.667580
    9.800000    1.169932    1.053991    1.503172
    9.900000    1.273848    1.068700    1.352512
   10.000000    1.345949    0.971330    1.147526
   10.100000    1.388635    1.025335    1.124744
   10.200000    1.424716    1.323826    1.207531
   10.300000    1.372868    1.370781    1.165018
   10.400000    1.251123    1.423159    1.170123
   10.500000    1.045889    1.438378    1.234316
   10.600000    0.950448    1.268210    1.259958
   10.700000    1.045931    1.339422    1.281520
   10.800000    1.185756    1.451347    1.294120
   10.900000    1.177707    1.401054    1.204338
   11.000000    1.058363    1.438065    1.140922
   11.100000    1.091113    1.314604    1.184637
   11.200000    1.132307    1.128808    1.197250
   11.300000    1.024036    1.052130    1.059528
   11.400000    1.000735    1.031223    0.907501
   11.500000    1.003944    1.018079    0.869015
   11.600000    0.924485    0.956255    0.920061
   11.700000    0.885441    1.067087    0.989183
   11.800000    0.967426    1.111868    1.013466
   11.900000    0.953479    1.095969    0.976227
   12.000000    0.872668    0.974538    0.943033
   12.100000    0.762667    0.910439    0.924893
   12.200000    0.699161    0.903838    0.917962
   12.300000    0.740963    0.933391    0.909122
   12.400000    0.811189    0.982257    0.910935
   12.500000    0.828742    0.965030    0.908594
   12.600000    0.865597    0.938631    0.888409
   12.700000    0.852012    0.947809    0.935847
   12.800000    0.852473    0.964910    0.971730
   12.900000    0.952986    0.932863    1.033533
   13.000000    1.059533    0.978149    1.145712
   13.500000    0.954144    1.115994    1.162165
   14.000000    0.969652    0.876889    1.050837
   14.500000    1.037637    0.961114    0.945674
   15.000000    0.938943    0.833597    1.039196
   15.500000    0.961079    0.843772    1.045722
   16.000000    0.981930    0.798355    0.931291
   16.500000    1.163781    0.834288    0.839273
   17.000000    1.570064    1.076166    1.055913
   17.500000    1.202870    1.055520    1.139732
   18.000000    1.039275    1.005865    0.999799
   18.500000    1.055017    1.031934    0.972543
   19.000000    1.060210    1.285843    1.274193
   19.500000    1.021070    1.289110    1.277772
   20.000000    1.350420    1.477691    1.233589
   20.500000    1.077816    1.103578    1.235585
   21.000000    1.123262    1.087209    1.155732
   21.500000    1.079821    0.996831    1.187595
   22.000000    1.261129    1.099509    1.091175
   22.500000    1.149736    1.110977    1.061123
   23.000000    1.089369    1.119911    1.125948
   23.500000    1.027128    0.925865    1.068420
   24.000000    1.004049    0.747065    0.778697
```

Every transition under 30 eV was moved up by the 0.670 eV that brings the gap to HSE06's, with its dipole kept, and ε₁ was found again. That takes the mean static permittivity from 3.11 to 2.92, with principal values from 2.89 to 2.97.

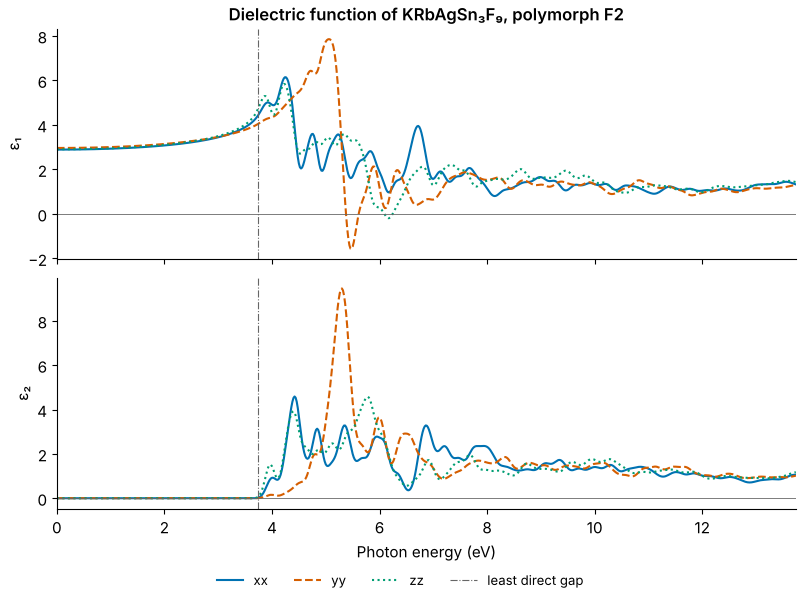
Ordering F2-1 (P1). The real (top) and imaginary (bottom) diagonal parts of the dielectric tensor from independent transitions in r²SCAN+rVV10, moved up by 0.67 eV to HSE06's gap, smoothed by 0.05 eV.

The table gives the tensor that results, in the axes above, each value as a mean over 0.02 eV. The complex index is n + ik = √ε, the absorption coefficient is α = 4πk/λ, and the reflectance face on is |(√ε − 1)/(√ε + 1)|². In the table n, k and α are those of the mean of the tensor's diagonal, and R is the mean over its three principal polarisations.

| Energy (eV) | ε₁ xx | ε₁ yy | ε₁ zz | ε₁ xy | ε₁ xz | ε₁ yz | ε₂ xx | ε₂ yy | ε₂ zz | ε₂ xy | ε₂ xz | ε₂ yz | n | k | α (1/µm) | R (%) |
| --- | --- | --- | --- | --- | --- | --- | --- | --- | --- | --- | --- | --- | --- | --- | --- | --- |
| 0.0 | 2.89 | 2.96 | 2.90 | 0.00 | 0.00 | 0.02 | 0.00 | 0.00 | 0.00 | 0.00 | 0.00 | 0.00 | 1.709 | 0.000 | 0.00 | 6.8 |
| 0.5 | 2.90 | 2.97 | 2.91 | 0.00 | 0.00 | 0.02 | 0.00 | 0.00 | 0.00 | 0.00 | 0.00 | 0.00 | 1.712 | 0.000 | 0.00 | 6.9 |
| 1.0 | 2.93 | 3.00 | 2.95 | 0.00 | 0.00 | 0.02 | 0.00 | 0.00 | 0.00 | 0.00 | 0.00 | 0.00 | 1.721 | 0.000 | 0.00 | 7.0 |
| 1.5 | 2.99 | 3.06 | 3.01 | 0.00 | 0.00 | 0.02 | 0.00 | 0.00 | 0.00 | 0.00 | 0.00 | 0.00 | 1.737 | 0.000 | 0.00 | 7.3 |
| 2.0 | 3.08 | 3.14 | 3.10 | 0.00 | 0.00 | 0.02 | 0.00 | 0.00 | 0.00 | 0.00 | 0.00 | 0.00 | 1.763 | 0.000 | 0.00 | 7.6 |
| 2.5 | 3.22 | 3.27 | 3.25 | 0.00 | 0.00 | 0.01 | 0.00 | 0.00 | 0.00 | 0.00 | 0.00 | 0.00 | 1.801 | 0.000 | 0.00 | 8.2 |
| 2.8 | 3.34 | 3.37 | 3.38 | 0.00 | 0.00 | 0.00 | 0.00 | 0.00 | 0.00 | 0.00 | 0.00 | 0.00 | 1.834 | 0.000 | 0.00 | 8.7 |
| 2.9 | 3.39 | 3.42 | 3.43 | 0.00 | 0.00 | 0.00 | 0.00 | 0.00 | 0.00 | 0.00 | 0.00 | 0.00 | 1.847 | 0.000 | 0.00 | 8.9 |
| 3.0 | 3.44 | 3.46 | 3.50 | 0.00 | 0.00 | -0.01 | 0.00 | 0.00 | 0.00 | 0.00 | 0.00 | 0.00 | 1.862 | 0.000 | 0.00 | 9.1 |
| 3.1 | 3.51 | 3.51 | 3.57 | 0.00 | 0.01 | -0.01 | 0.00 | 0.00 | 0.00 | 0.00 | 0.00 | 0.00 | 1.878 | 0.000 | 0.00 | 9.3 |
| 3.2 | 3.58 | 3.57 | 3.65 | 0.00 | 0.01 | -0.02 | 0.00 | 0.00 | 0.00 | 0.00 | 0.00 | 0.00 | 1.897 | 0.000 | 0.00 | 9.6 |
| 3.3 | 3.67 | 3.63 | 3.74 | 0.00 | 0.01 | -0.03 | 0.00 | 0.00 | 0.00 | 0.00 | 0.00 | 0.00 | 1.918 | 0.000 | 0.00 | 9.9 |
| 3.4 | 3.77 | 3.70 | 3.86 | -0.01 | 0.01 | -0.05 | 0.00 | 0.00 | 0.00 | 0.00 | 0.00 | 0.00 | 1.943 | 0.000 | 0.00 | 10.3 |
| 3.5 | 3.89 | 3.78 | 4.00 | -0.01 | 0.01 | -0.07 | 0.00 | 0.00 | 0.00 | 0.00 | 0.00 | 0.00 | 1.973 | 0.000 | 0.00 | 10.7 |
| 3.6 | 4.05 | 3.87 | 4.20 | -0.01 | 0.01 | -0.10 | 0.00 | 0.00 | 0.00 | 0.00 | 0.00 | 0.00 | 2.010 | 0.000 | 0.00 | 11.3 |
| 3.7 | 4.27 | 3.98 | 4.49 | -0.01 | 0.02 | -0.15 | 0.00 | 0.00 | 0.00 | 0.00 | 0.00 | 0.00 | 2.061 | 0.000 | 0.00 | 12.0 |
| 3.8 | 4.65 | 4.13 | 5.07 | -0.01 | 0.03 | -0.29 | 0.06 | 0.01 | 0.16 | 0.00 | 0.00 | -0.05 | 2.149 | 0.018 | 0.70 | 13.3 |
| 3.9 | 5.09 | 4.29 | 5.46 | 0.00 | 0.03 | -0.36 | 0.53 | 0.11 | 1.25 | 0.00 | 0.03 | -0.35 | 2.228 | 0.141 | 5.57 | 14.7 |
| 4.0 | 4.86 | 4.33 | 4.32 | -0.01 | 0.01 | -0.01 | 1.04 | 0.17 | 1.63 | 0.01 | 0.03 | -0.44 | 2.134 | 0.222 | 9.00 | 13.8 |
| 4.1 | 4.98 | 4.48 | 4.71 | -0.02 | 0.02 | -0.09 | 0.71 | 0.10 | 0.64 | 0.00 | 0.05 | -0.18 | 2.176 | 0.112 | 4.64 | 13.9 |
| 4.2 | 6.16 | 4.78 | 6.03 | -0.02 | 0.00 | -0.38 | 1.31 | 0.16 | 1.57 | -0.01 | 0.03 | -0.47 | 2.387 | 0.213 | 9.05 | 17.1 |
| 4.3 | 6.11 | 5.01 | 5.55 | -0.01 | 0.02 | -0.14 | 3.15 | 0.30 | 3.32 | -0.05 | 0.12 | -0.94 | 2.403 | 0.469 | 20.45 | 19.1 |
| 4.4 | 4.63 | 5.29 | 3.95 | 0.06 | -0.22 | 0.41 | 4.90 | 0.48 | 4.22 | 0.00 | 0.02 | -1.16 | 2.264 | 0.706 | 31.48 | 20.6 |
| 4.5 | 1.77 | 5.47 | 2.43 | -0.02 | 0.03 | 0.94 | 3.80 | 0.72 | 2.95 | 0.05 | -0.15 | -0.71 | 1.911 | 0.652 | 29.74 | 17.9 |
| 4.6 | 2.34 | 5.80 | 3.01 | -0.02 | 0.03 | 0.88 | 1.83 | 0.72 | 2.33 | 0.00 | 0.04 | -0.54 | 1.972 | 0.413 | 19.27 | 13.7 |
| 4.7 | 3.43 | 6.60 | 2.81 | -0.02 | 0.02 | 1.21 | 1.67 | 1.39 | 2.06 | -0.02 | -0.05 | -0.23 | 2.108 | 0.404 | 19.27 | 14.6 |
| 4.8 | 3.70 | 6.12 | 3.39 | 0.03 | 0.08 | 0.89 | 3.19 | 2.16 | 2.04 | 0.01 | 0.08 | 0.00 | 2.173 | 0.567 | 27.59 | 16.6 |
| 4.9 | 1.64 | 6.88 | 3.00 | -0.05 | -0.03 | 1.32 | 2.85 | 1.83 | 2.20 | 0.05 | 0.08 | -0.12 | 2.038 | 0.563 | 27.95 | 16.5 |
| 5.0 | 2.37 | 7.87 | 3.46 | -0.03 | -0.08 | 1.44 | 1.27 | 3.45 | 1.95 | -0.05 | 0.10 | 0.55 | 2.195 | 0.506 | 25.65 | 14.8 |
| 5.1 | 3.11 | 7.91 | 3.34 | 0.01 | -0.15 | 1.47 | 1.61 | 5.28 | 2.60 | 0.06 | -0.03 | 0.86 | 2.294 | 0.690 | 35.68 | 17.6 |
| 5.2 | 3.59 | 6.86 | 2.95 | -0.10 | -0.05 | 1.33 | 1.90 | 8.30 | 2.22 | -0.02 | -0.08 | 2.01 | 2.297 | 0.901 | 47.49 | 18.7 |
| 5.3 | 3.45 | 2.97 | 3.64 | -0.03 | -0.02 | -0.22 | 3.25 | 9.89 | 2.24 | -0.06 | -0.05 | 2.62 | 2.178 | 1.177 | 63.25 | 22.8 |
| 5.4 | 1.76 | -1.14 | 3.48 | 0.00 | -0.02 | -1.67 | 3.25 | 7.99 | 3.05 | -0.08 | -0.08 | 1.71 | 1.778 | 1.339 | 73.28 | 25.8 |
| 5.5 | 1.54 | -1.78 | 3.22 | 0.03 | 0.10 | -1.77 | 1.84 | 4.05 | 3.01 | -0.04 | -0.05 | 0.21 | 1.436 | 1.033 | 57.61 | 23.7 |
| 5.6 | 2.41 | 0.02 | 3.35 | 0.06 | 0.01 | -1.04 | 1.65 | 2.45 | 3.69 | -0.03 | 0.10 | -0.50 | 1.606 | 0.808 | 45.86 | 17.7 |
| 5.7 | 2.38 | 0.64 | 2.68 | 0.04 | -0.09 | -0.65 | 1.86 | 2.40 | 4.26 | 0.06 | -0.07 | -0.59 | 1.630 | 0.871 | 50.35 | 16.2 |
| 5.8 | 2.89 | 1.54 | 1.39 | -0.04 | 0.10 | 0.02 | 1.87 | 1.86 | 4.80 | 0.03 | -0.04 | -1.00 | 1.640 | 0.867 | 50.96 | 15.1 |
| 5.9 | 2.61 | 2.42 | 0.27 | -0.01 | 0.01 | 0.75 | 2.87 | 2.98 | 3.63 | 0.02 | 0.06 | -0.21 | 1.641 | 0.963 | 57.61 | 18.9 |
| 6.0 | 1.87 | 1.17 | 0.34 | -0.09 | -0.02 | 0.23 | 2.67 | 3.93 | 3.00 | 0.01 | 0.03 | 0.36 | 1.503 | 1.064 | 64.69 | 19.4 |
| 6.1 | 1.22 | -0.01 | -0.06 | -0.04 | -0.04 | -0.05 | 2.69 | 2.73 | 2.68 | -0.08 | -0.02 | -0.02 | 1.247 | 1.083 | 66.97 | 20.7 |
| 6.2 | 0.87 | 0.89 | -0.26 | 0.00 | -0.01 | 0.36 | 1.45 | 1.36 | 1.65 | -0.05 | 0.00 | -0.15 | 1.017 | 0.730 | 45.87 | 13.4 |
| 6.3 | 1.55 | 2.13 | 0.31 | -0.01 | -0.03 | 0.60 | 1.19 | 1.95 | 1.02 | -0.03 | -0.04 | 0.26 | 1.274 | 0.544 | 34.72 | 10.1 |
| 6.4 | 1.50 | 1.73 | 0.68 | -0.03 | 0.03 | 0.35 | 0.94 | 2.95 | 0.74 | -0.05 | -0.04 | 0.69 | 1.289 | 0.598 | 38.82 | 8.2 |
| 6.5 | 2.11 | 1.18 | 1.24 | -0.01 | 0.04 | 0.00 | 0.31 | 2.89 | 0.50 | -0.10 | 0.00 | 0.74 | 1.316 | 0.469 | 30.87 | 7.4 |
| 6.6 | 3.21 | 0.51 | 1.72 | 0.07 | 0.03 | -0.36 | 0.42 | 2.80 | 0.71 | -0.10 | 0.02 | 0.65 | 1.424 | 0.459 | 30.74 | 10.8 |
| 6.7 | 4.14 | 0.40 | 1.94 | 0.10 | 0.00 | -0.44 | 1.52 | 2.07 | 0.91 | -0.02 | 0.03 | 0.35 | 1.547 | 0.485 | 32.94 | 12.0 |
| 6.8 | 3.54 | 0.53 | 2.21 | 0.05 | -0.02 | -0.47 | 3.16 | 1.72 | 1.24 | -0.01 | 0.04 | 0.19 | 1.584 | 0.644 | 44.40 | 12.8 |
| 6.9 | 2.01 | 0.72 | 1.82 | 0.09 | -0.08 | -0.37 | 3.37 | 1.62 | 1.88 | 0.00 | 0.00 | -0.02 | 1.460 | 0.784 | 54.83 | 13.0 |
| 7.0 | 1.42 | 0.59 | 1.12 | 0.02 | 0.00 | -0.20 | 2.31 | 1.37 | 1.34 | 0.06 | -0.08 | 0.01 | 1.228 | 0.681 | 48.29 | 10.0 |
| 7.1 | 1.97 | 0.85 | 1.62 | 0.01 | 0.04 | -0.26 | 2.06 | 0.95 | 0.78 | -0.03 | 0.00 | 0.06 | 1.309 | 0.482 | 34.71 | 6.6 |
| 7.2 | 1.80 | 1.29 | 2.07 | 0.09 | 0.00 | -0.25 | 2.46 | 0.84 | 0.97 | 0.02 | -0.01 | -0.05 | 1.405 | 0.506 | 36.96 | 7.3 |
| 7.3 | 1.32 | 1.59 | 2.21 | 0.02 | 0.03 | -0.20 | 2.04 | 1.00 | 1.23 | 0.08 | 0.00 | -0.08 | 1.401 | 0.508 | 37.60 | 7.5 |
| 7.4 | 1.70 | 1.71 | 2.17 | -0.03 | 0.01 | -0.15 | 1.76 | 1.16 | 1.60 | 0.02 | 0.03 | -0.14 | 1.459 | 0.516 | 38.69 | 7.6 |
| 7.5 | 1.65 | 1.79 | 1.91 | -0.01 | -0.02 | -0.05 | 1.85 | 1.22 | 1.62 | 0.00 | 0.00 | -0.14 | 1.442 | 0.542 | 41.21 | 7.9 |
| 7.6 | 1.93 | 1.91 | 2.01 | 0.01 | 0.02 | -0.01 | 1.63 | 1.45 | 1.78 | 0.00 | 0.01 | -0.11 | 1.498 | 0.541 | 41.67 | 8.3 |
| 7.7 | 2.13 | 1.81 | 1.49 | 0.03 | -0.03 | 0.10 | 2.18 | 1.59 | 2.05 | 0.02 | 0.05 | -0.12 | 1.493 | 0.649 | 50.69 | 10.1 |
| 7.8 | 1.68 | 1.71 | 1.14 | -0.01 | -0.06 | 0.15 | 2.38 | 1.71 | 1.51 | 0.05 | 0.00 | 0.06 | 1.398 | 0.666 | 52.69 | 9.8 |
| 7.9 | 1.48 | 1.56 | 1.45 | -0.02 | -0.05 | 0.04 | 2.35 | 1.68 | 1.25 | 0.02 | -0.07 | 0.11 | 1.379 | 0.638 | 51.06 | 9.0 |
| 8.0 | 1.14 | 1.52 | 1.47 | -0.04 | 0.04 | 0.03 | 2.36 | 1.60 | 1.30 | -0.01 | -0.06 | 0.11 | 1.344 | 0.653 | 52.98 | 9.3 |
| 8.1 | 0.79 | 1.56 | 1.55 | 0.00 | 0.02 | 0.00 | 2.03 | 1.55 | 1.20 | -0.04 | 0.01 | 0.11 | 1.296 | 0.616 | 50.57 | 8.8 |
| 8.2 | 0.84 | 1.67 | 1.58 | 0.02 | 0.00 | 0.04 | 1.55 | 1.64 | 1.26 | 0.00 | -0.01 | 0.13 | 1.299 | 0.571 | 47.49 | 7.9 |
| 8.3 | 1.09 | 1.54 | 1.53 | 0.01 | 0.01 | -0.01 | 1.45 | 1.89 | 1.21 | 0.00 | -0.01 | 0.23 | 1.312 | 0.578 | 48.60 | 7.7 |
| 8.4 | 1.11 | 1.13 | 1.58 | 0.01 | 0.00 | -0.15 | 1.40 | 1.80 | 1.07 | 0.00 | 0.01 | 0.22 | 1.260 | 0.565 | 48.06 | 7.5 |
| 8.5 | 1.20 | 1.15 | 1.79 | 0.00 | -0.01 | -0.20 | 1.28 | 1.35 | 1.00 | 0.00 | -0.01 | 0.12 | 1.269 | 0.476 | 41.05 | 6.1 |
| 8.6 | 1.34 | 1.47 | 2.05 | 0.00 | 0.00 | -0.20 | 1.23 | 1.33 | 1.20 | 0.01 | -0.01 | 0.05 | 1.355 | 0.462 | 40.29 | 6.2 |
| 8.7 | 1.44 | 1.54 | 1.92 | -0.02 | 0.01 | -0.13 | 1.30 | 1.54 | 1.60 | -0.01 | -0.01 | -0.03 | 1.385 | 0.534 | 47.06 | 7.3 |
| 8.8 | 1.42 | 1.38 | 1.57 | 0.02 | 0.00 | -0.05 | 1.30 | 1.62 | 1.52 | -0.02 | -0.01 | 0.03 | 1.330 | 0.556 | 49.59 | 7.3 |
| 8.9 | 1.57 | 1.27 | 1.58 | 0.02 | 0.01 | -0.09 | 1.25 | 1.52 | 1.34 | 0.00 | -0.01 | 0.06 | 1.320 | 0.518 | 46.74 | 6.7 |
| 9.0 | 1.70 | 1.34 | 1.64 | 0.01 | 0.01 | -0.10 | 1.47 | 1.46 | 1.32 | 0.00 | 0.00 | 0.06 | 1.355 | 0.521 | 47.57 | 6.9 |
| 9.1 | 1.50 | 1.25 | 1.63 | 0.02 | 0.01 | -0.13 | 1.62 | 1.51 | 1.34 | 0.01 | 0.00 | 0.05 | 1.331 | 0.559 | 51.59 | 7.5 |
| 9.2 | 1.48 | 1.21 | 1.62 | 0.01 | 0.00 | -0.13 | 1.50 | 1.31 | 1.29 | 0.02 | 0.01 | 0.02 | 1.308 | 0.523 | 48.75 | 6.7 |
| 9.3 | 1.48 | 1.41 | 1.68 | 0.01 | -0.02 | -0.11 | 1.73 | 1.26 | 1.18 | 0.02 | -0.02 | 0.03 | 1.339 | 0.519 | 48.95 | 6.8 |
| 9.4 | 1.10 | 1.47 | 1.91 | 0.00 | 0.03 | -0.15 | 1.71 | 1.42 | 1.23 | 0.02 | -0.03 | 0.06 | 1.337 | 0.543 | 51.72 | 7.6 |
| 9.5 | 1.04 | 1.37 | 1.96 | -0.01 | 0.03 | -0.21 | 1.33 | 1.49 | 1.55 | 0.01 | 0.01 | -0.03 | 1.326 | 0.548 | 52.78 | 7.5 |
| 9.6 | 1.31 | 1.31 | 1.68 | -0.01 | 0.01 | -0.11 | 1.24 | 1.45 | 1.68 | 0.01 | 0.01 | -0.09 | 1.318 | 0.552 | 53.71 | 7.2 |
| 9.7 | 1.31 | 1.27 | 1.58 | -0.01 | 0.00 | -0.10 | 1.38 | 1.41 | 1.49 | 0.01 | 0.01 | -0.03 | 1.298 | 0.550 | 54.02 | 7.1 |
| 9.8 | 1.28 | 1.34 | 1.76 | -0.01 | -0.01 | -0.14 | 1.27 | 1.31 | 1.51 | 0.00 | 0.01 | -0.08 | 1.314 | 0.518 | 51.48 | 6.6 |
| 9.9 | 1.42 | 1.46 | 1.67 | 0.00 | -0.01 | -0.06 | 1.32 | 1.44 | 1.77 | 0.01 | -0.02 | -0.12 | 1.353 | 0.559 | 56.08 | 7.5 |
| 10.0 | 1.34 | 1.32 | 1.40 | -0.01 | 0.03 | -0.02 | 1.44 | 1.57 | 1.75 | 0.01 | -0.02 | -0.07 | 1.311 | 0.605 | 61.33 | 8.1 |
| 10.1 | 1.27 | 1.25 | 1.39 | -0.01 | 0.02 | -0.03 | 1.34 | 1.58 | 1.60 | 0.00 | 0.03 | -0.01 | 1.285 | 0.587 | 60.06 | 7.7 |
| 10.2 | 1.39 | 1.03 | 1.43 | 0.00 | -0.02 | -0.12 | 1.39 | 1.61 | 1.72 | 0.00 | 0.01 | -0.03 | 1.287 | 0.611 | 63.19 | 8.3 |
| 10.3 | 1.22 | 0.87 | 1.19 | -0.01 | 0.00 | -0.10 | 1.56 | 1.38 | 1.79 | 0.01 | -0.01 | -0.13 | 1.226 | 0.642 | 67.00 | 8.7 |
| 10.4 | 1.03 | 0.93 | 1.01 | -0.01 | -0.01 | -0.03 | 1.33 | 1.13 | 1.61 | 0.00 | 0.00 | -0.15 | 1.156 | 0.588 | 61.96 | 7.4 |
| 10.5 | 1.22 | 1.11 | 0.97 | -0.02 | 0.00 | 0.04 | 1.17 | 1.05 | 1.47 | 0.00 | -0.02 | -0.14 | 1.172 | 0.525 | 55.90 | 6.2 |
| 10.6 | 1.30 | 1.17 | 0.94 | -0.01 | 0.01 | 0.09 | 1.31 | 1.05 | 1.29 | -0.01 | 0.00 | -0.08 | 1.183 | 0.515 | 55.34 | 6.1 |
| 10.7 | 1.24 | 1.31 | 1.07 | -0.01 | 0.00 | 0.08 | 1.35 | 0.95 | 1.12 | -0.01 | 0.00 | -0.05 | 1.197 | 0.475 | 51.56 | 5.3 |
| 10.8 | 1.21 | 1.55 | 1.22 | 0.00 | 0.01 | 0.11 | 1.42 | 1.12 | 1.15 | -0.02 | 0.00 | 0.00 | 1.252 | 0.491 | 53.75 | 5.9 |
| 10.9 | 1.07 | 1.46 | 1.20 | 0.02 | 0.00 | 0.07 | 1.41 | 1.37 | 1.21 | -0.02 | 0.00 | 0.05 | 1.238 | 0.538 | 59.39 | 6.6 |
| 11.0 | 0.97 | 1.35 | 1.22 | 0.02 | 0.00 | 0.05 | 1.34 | 1.37 | 1.15 | 0.00 | -0.01 | 0.06 | 1.209 | 0.531 | 59.25 | 6.4 |
| 11.1 | 0.89 | 1.30 | 1.29 | 0.01 | 0.01 | 0.02 | 1.19 | 1.44 | 1.19 | 0.00 | -0.01 | 0.08 | 1.200 | 0.531 | 59.70 | 6.4 |
| 11.2 | 0.97 | 1.14 | 1.28 | 0.00 | 0.01 | -0.04 | 1.00 | 1.39 | 1.24 | 0.01 | 0.00 | 0.06 | 1.180 | 0.513 | 58.21 | 5.9 |
| 11.3 | 1.15 | 1.20 | 1.25 | 0.00 | 0.00 | -0.01 | 0.96 | 1.27 | 1.27 | -0.01 | 0.00 | 0.01 | 1.200 | 0.485 | 55.54 | 5.4 |
| 11.4 | 1.26 | 1.26 | 1.21 | 0.02 | 0.01 | 0.01 | 1.10 | 1.40 | 1.30 | 0.00 | 0.00 | 0.05 | 1.227 | 0.516 | 59.57 | 6.1 |
| 11.5 | 1.17 | 1.11 | 1.11 | 0.01 | 0.01 | -0.01 | 1.20 | 1.43 | 1.27 | 0.01 | 0.01 | 0.06 | 1.194 | 0.544 | 63.43 | 6.5 |
| 11.6 | 1.06 | 1.08 | 1.09 | 0.01 | 0.00 | -0.02 | 1.14 | 1.40 | 1.17 | 0.00 | 0.01 | 0.06 | 1.166 | 0.531 | 62.47 | 6.2 |
| 11.7 | 1.11 | 0.94 | 1.14 | 0.01 | -0.01 | -0.06 | 1.05 | 1.44 | 1.15 | 0.01 | 0.01 | 0.08 | 1.156 | 0.523 | 62.07 | 6.1 |
| 11.8 | 1.14 | 0.81 | 1.13 | 0.00 | -0.01 | -0.08 | 1.12 | 1.24 | 1.20 | 0.02 | 0.00 | 0.03 | 1.140 | 0.522 | 62.43 | 6.2 |
| 11.9 | 1.03 | 0.88 | 1.00 | -0.02 | -0.01 | -0.05 | 1.11 | 1.10 | 1.18 | 0.01 | -0.01 | 0.00 | 1.109 | 0.509 | 61.38 | 5.8 |
| 12.0 | 1.05 | 0.95 | 0.96 | -0.01 | 0.00 | -0.03 | 1.00 | 1.04 | 1.01 | -0.01 | -0.01 | 0.01 | 1.095 | 0.464 | 56.40 | 4.9 |
| 12.1 | 1.08 | 1.00 | 1.07 | 0.00 | 0.00 | -0.03 | 1.01 | 1.04 | 0.88 | 0.00 | -0.01 | 0.03 | 1.115 | 0.439 | 53.82 | 4.4 |
| 12.2 | 1.04 | 1.00 | 1.19 | -0.01 | 0.01 | -0.04 | 0.98 | 0.98 | 0.88 | -0.01 | -0.01 | 0.02 | 1.121 | 0.423 | 52.27 | 4.2 |
| 12.3 | 1.07 | 1.13 | 1.26 | 0.01 | 0.01 | -0.02 | 0.90 | 0.98 | 0.94 | -0.01 | 0.00 | 0.02 | 1.149 | 0.408 | 50.83 | 4.0 |
| 12.4 | 1.16 | 1.13 | 1.25 | 0.01 | 0.01 | -0.05 | 0.91 | 1.09 | 1.00 | 0.01 | 0.00 | 0.04 | 1.169 | 0.429 | 53.87 | 4.4 |
| 12.5 | 1.12 | 1.06 | 1.20 | -0.01 | 0.02 | -0.06 | 0.97 | 1.11 | 1.01 | 0.00 | 0.00 | 0.04 | 1.153 | 0.447 | 56.69 | 4.7 |
| 12.6 | 1.06 | 0.97 | 1.19 | 0.00 | 0.01 | -0.08 | 0.93 | 1.07 | 0.96 | -0.02 | 0.02 | 0.02 | 1.126 | 0.438 | 55.96 | 4.5 |
| 12.7 | 1.04 | 0.99 | 1.22 | 0.02 | 0.00 | -0.07 | 0.84 | 0.94 | 0.94 | 0.00 | 0.00 | -0.01 | 1.116 | 0.407 | 52.33 | 3.9 |
| 12.8 | 1.10 | 1.07 | 1.24 | 0.01 | 0.01 | -0.05 | 0.73 | 0.90 | 0.92 | 0.01 | 0.02 | -0.01 | 1.130 | 0.377 | 48.95 | 3.4 |
| 12.9 | 1.23 | 1.13 | 1.26 | 0.00 | -0.01 | -0.04 | 0.70 | 0.91 | 0.92 | 0.02 | 0.02 | 0.00 | 1.157 | 0.365 | 47.66 | 3.3 |
| 13.0 | 1.32 | 1.16 | 1.28 | -0.02 | -0.01 | -0.04 | 0.77 | 0.95 | 0.91 | 0.01 | 0.00 | 0.01 | 1.180 | 0.370 | 48.76 | 3.5 |
| 13.1 | 1.33 | 1.14 | 1.31 | 0.00 | 0.00 | -0.05 | 0.82 | 0.98 | 0.91 | -0.01 | 0.00 | 0.01 | 1.186 | 0.382 | 50.71 | 3.7 |
| 13.2 | 1.34 | 1.13 | 1.33 | 0.01 | -0.01 | -0.05 | 0.84 | 0.95 | 0.90 | 0.00 | 0.00 | 0.01 | 1.187 | 0.378 | 50.57 | 3.7 |
| 13.3 | 1.34 | 1.16 | 1.39 | 0.00 | -0.01 | -0.07 | 0.87 | 0.94 | 0.90 | 0.01 | 0.00 | 0.02 | 1.200 | 0.376 | 50.68 | 3.7 |
| 13.4 | 1.35 | 1.19 | 1.43 | 0.00 | -0.01 | -0.08 | 0.84 | 0.96 | 0.95 | 0.00 | -0.01 | 0.00 | 1.211 | 0.378 | 51.31 | 3.8 |
| 13.5 | 1.44 | 1.18 | 1.46 | 0.00 | 0.00 | -0.08 | 0.87 | 0.95 | 0.98 | 0.01 | -0.02 | -0.02 | 1.227 | 0.382 | 52.20 | 3.9 |
| 13.6 | 1.45 | 1.24 | 1.50 | -0.01 | 0.01 | -0.06 | 0.99 | 0.94 | 1.07 | 0.01 | -0.01 | -0.04 | 1.248 | 0.401 | 55.28 | 4.3 |
| 13.7 | 1.35 | 1.29 | 1.45 | -0.01 | 0.01 | -0.05 | 1.07 | 1.00 | 1.17 | 0.00 | -0.01 | -0.03 | 1.245 | 0.433 | 60.18 | 4.8 |
| 14.0 | 1.28 | 1.11 | 1.20 | -0.01 | 0.00 | -0.04 | 1.01 | 1.19 | 1.22 | 0.00 | 0.00 | -0.01 | 1.193 | 0.478 | 67.88 | 5.3 |
| 14.5 | 1.33 | 0.93 | 1.06 | 0.00 | 0.00 | -0.06 | 0.89 | 0.96 | 1.10 | 0.00 | 0.00 | -0.07 | 1.138 | 0.432 | 63.51 | 4.5 |
| 15.0 | 1.26 | 1.09 | 1.08 | 0.01 | 0.01 | 0.00 | 1.06 | 0.92 | 0.93 | 0.02 | 0.01 | 0.00 | 1.149 | 0.422 | 64.15 | 4.2 |
| 15.5 | 1.24 | 1.03 | 1.23 | 0.00 | 0.00 | -0.05 | 0.98 | 0.85 | 1.00 | -0.01 | 0.01 | -0.03 | 1.155 | 0.409 | 64.29 | 4.0 |
| 16.0 | 1.23 | 1.11 | 1.13 | 0.00 | -0.01 | -0.01 | 1.01 | 0.82 | 1.07 | 0.01 | 0.01 | -0.08 | 1.155 | 0.419 | 67.94 | 4.2 |
| 16.5 | 1.31 | 1.18 | 1.05 | -0.01 | -0.01 | 0.02 | 0.98 | 0.84 | 1.00 | -0.02 | 0.02 | -0.05 | 1.160 | 0.406 | 67.84 | 4.0 |
| 17.0 | 1.45 | 1.25 | 1.12 | 0.01 | 0.01 | 0.07 | 1.00 | 0.78 | 0.85 | -0.01 | 0.01 | -0.02 | 1.187 | 0.371 | 63.89 | 3.6 |
| 17.5 | 1.46 | 1.30 | 1.27 | 0.00 | 0.00 | 0.03 | 1.32 | 0.94 | 0.93 | -0.01 | 0.02 | 0.04 | 1.236 | 0.430 | 76.20 | 4.6 |
| 18.0 | 0.98 | 1.16 | 1.20 | -0.02 | 0.00 | -0.07 | 1.34 | 0.99 | 1.07 | 0.02 | 0.01 | -0.03 | 1.163 | 0.488 | 89.09 | 5.5 |
| 18.5 | 0.95 | 1.17 | 1.12 | 0.02 | 0.01 | 0.06 | 1.11 | 1.00 | 1.03 | 0.01 | 0.02 | -0.01 | 1.137 | 0.459 | 86.04 | 4.9 |
| 19.0 | 0.96 | 1.23 | 1.15 | -0.01 | -0.01 | -0.03 | 1.10 | 0.98 | 0.92 | -0.01 | -0.01 | 0.00 | 1.144 | 0.438 | 84.40 | 4.5 |
| 19.5 | 0.90 | 1.25 | 1.16 | 0.00 | 0.01 | -0.10 | 1.11 | 1.26 | 1.31 | 0.04 | -0.01 | -0.03 | 1.173 | 0.523 | 103.30 | 6.2 |
| 20.0 | 0.90 | 1.02 | 1.03 | -0.04 | -0.02 | 0.04 | 1.10 | 1.37 | 1.29 | -0.04 | -0.02 | 0.04 | 1.136 | 0.553 | 112.00 | 6.7 |
| 20.5 | 1.06 | 0.93 | 0.90 | -0.03 | 0.01 | 0.04 | 1.09 | 1.39 | 1.25 | 0.01 | 0.01 | 0.09 | 1.127 | 0.551 | 114.55 | 6.7 |
| 21.0 | 0.79 | 0.64 | 0.84 | -0.01 | -0.01 | -0.09 | 1.10 | 1.12 | 1.26 | 0.00 | 0.00 | -0.01 | 1.034 | 0.559 | 119.04 | 7.2 |
| 21.5 | 0.92 | 0.75 | 0.76 | 0.00 | -0.04 | 0.02 | 1.13 | 1.20 | 1.21 | -0.04 | 0.00 | -0.02 | 1.060 | 0.558 | 121.53 | 7.0 |
| 22.0 | 0.76 | 0.64 | 0.65 | 0.02 | 0.00 | 0.06 | 1.06 | 1.00 | 1.14 | 0.02 | 0.01 | -0.03 | 0.987 | 0.539 | 120.22 | 6.9 |
| 22.5 | 0.70 | 0.63 | 0.51 | -0.02 | -0.02 | 0.00 | 1.29 | 1.20 | 1.27 | -0.02 | 0.02 | -0.02 | 1.003 | 0.626 | 142.80 | 8.9 |
| 23.0 | 0.49 | 0.54 | 0.51 | -0.02 | -0.01 | -0.02 | 1.11 | 1.09 | 1.05 | 0.01 | -0.03 | 0.02 | 0.926 | 0.586 | 136.68 | 8.6 |
| 23.5 | 0.49 | 0.46 | 0.50 | 0.00 | 0.01 | 0.00 | 1.07 | 1.14 | 1.16 | -0.01 | -0.01 | 0.01 | 0.925 | 0.606 | 144.46 | 9.2 |
| 24.0 | 0.35 | 0.23 | 0.28 | 0.00 | -0.01 | -0.02 | 1.07 | 1.07 | 1.16 | -0.02 | -0.03 | -0.05 | 0.843 | 0.651 | 158.42 | 11.8 |
| 24.5 | 0.18 | 0.19 | -0.01 | 0.01 | 0.00 | 0.04 | 0.94 | 0.75 | 0.93 | 0.01 | 0.02 | -0.05 | 0.708 | 0.617 | 153.20 | 14.2 |
| 25.0 | 0.13 | 0.21 | 0.18 | 0.00 | -0.01 | 0.00 | 0.97 | 0.70 | 0.72 | -0.02 | 0.00 | -0.01 | 0.704 | 0.568 | 143.93 | 12.7 |

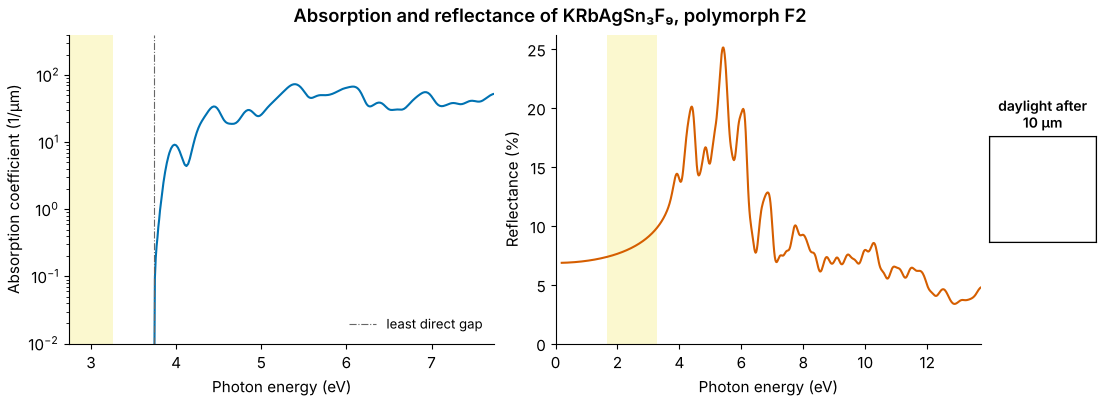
Ordering F2-1 (P1). The absorption coefficient of the mean permittivity (left), and the reflectance face on as a mean over polarisations, smoothed by 0.05 eV (middle), moved up by 0.67 eV to HSE06's gap. Yellow marks the visible range. The square is the colour of daylight after 10 µm of the crystal, with no loss to reflection.

Daylight that has passed 10 µm of the crystal has the CIELAB coordinates L* 100, a* 0, b* 0, which is colourless. With no shift it has L* 100, a* 0, b* 0, which is colourless. Daylight and the eye are the CIE's standards, D65 and the observer of 1931. Excitons, which are left out, absorb below the gap, and so could colour it.

These are the most prominent peaks of the mean ε₂ between bands below 14 eV, after smoothing by 0.1 eV. The shares are those of the transitions within 0.25 eV of each, by the shells on which they start and end.

| Energy (eV) | ε₂ | Largest shares |
| --- | --- | --- |
| 4.42 | 2.59 | F p → F p 8% and F p → Sn p 8% |
| 5.32 | 4.56 | F p → Sn p 11% and F p → F p 9% |
| 6.88 | 1.99 | F p → Sn p 15%, Ag d → Sn p 9% and Sn s → Sn p 8% |
| 7.76 | 1.84 | F p → Sn p 18%, F p → F p 13% and F p → Sn s 9% |
| 10.16 | 1.55 | F p → Sn p 34%, F p → F p 15% and Ag d → Sn p 8% |

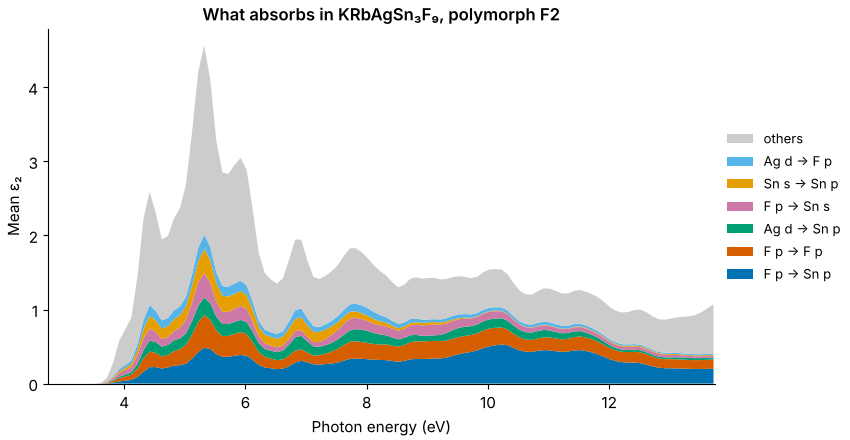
Ordering F2-1 (P1). The mean ε₂, moved up by 0.67 eV to HSE06's gap, smoothed by 0.1 eV and split by the shells on which its transitions start and end. The shares are those at the coarser mesh's points, by the states' weights in the atoms' spheres.

#### Energy loss and films

A fast electron loses energy in proportion to −Im(1/ε), which peaks at a plasmon, where ε₁ passes through zero. A peak at which ε₁ stays far from zero comes from transitions between bands, and the main plasmon can lie above the range shown. Local fields, which are left out, move such peaks, and transitions above 30 eV count here only by their static part. The curve is highest near the end of its range, and isn't reliable there, since local fields can damp such a rise strongly and the calculated bands are running out.

A free-standing film of thickness d passes the share |(1 − r²) e^(iδ) / (1 − r² e^(2iδ))|² of the light, with r = (√ε − 1)/(√ε + 1) and δ = 2π √ε d/λ. The table gives it in %, for the mean permittivity.

| Wavelength (nm) | 50 nm | 200 nm | 1000 nm |
| --- | --- | --- | --- |
| 193 | 16.2 | 0.1 | 0.0 |
| 248 | 22.5 | 0.4 | 0.0 |
| 355 | 65.8 | 82.1 | 95.1 |
| 405 | 69.4 | 91.4 | 82.3 |
| 486 | 75.1 | 71.9 | 72.7 |
| 589 | 80.8 | 88.7 | 100.0 |
| 656 | 83.6 | 98.3 | 77.9 |
| 1064 | 92.8 | 79.3 | 86.4 |
| 1550 | 96.4 | 76.3 | 88.9 |
| 2500 | 98.6 | 84.6 | 78.9 |

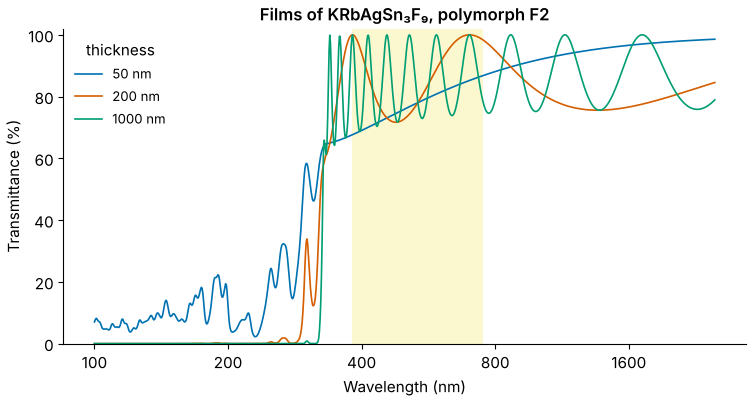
Ordering F2-1 (P1). The transmittance of free-standing films of fine grains, with their interference fringes, moved up by 0.67 eV to HSE06's gap. Yellow marks the visible range.

#### Refractive index

Under the gap the principal indices are the roots of the tensor's eigenvalues, and the birefringence is the greatest less the least. The lattice's part, which lowers the index in the infrared, is left out.

| Wavelength (nm) | Least | Middle | Greatest | Mean | Birefringence |
| --- | --- | --- | --- | --- | --- |
| 355 | 1.938 | 1.970 | 2.003 | 1.970 | 0.065 |
| 405 | 1.865 | 1.868 | 1.882 | 1.872 | 0.016 |
| 486 | 1.798 | 1.807 | 1.814 | 1.806 | 0.016 |
| 589 | 1.761 | 1.767 | 1.781 | 1.769 | 0.020 |
| 656 | 1.747 | 1.753 | 1.768 | 1.756 | 0.021 |
| 1064 | 1.717 | 1.720 | 1.740 | 1.725 | 0.023 |
| 1550 | 1.708 | 1.711 | 1.731 | 1.716 | 0.023 |
| 2500 | 1.703 | 1.706 | 1.726 | 1.712 | 0.023 |
| 5000 | 1.701 | 1.703 | 1.724 | 1.709 | 0.024 |

The Abbe number is (n₅₈₉ − 1)/(n₄₈₆ − n₆₅₆) = 0.7695/0.05014 = 15. Infrared phonons and excitons, which are missing, would both lower it.

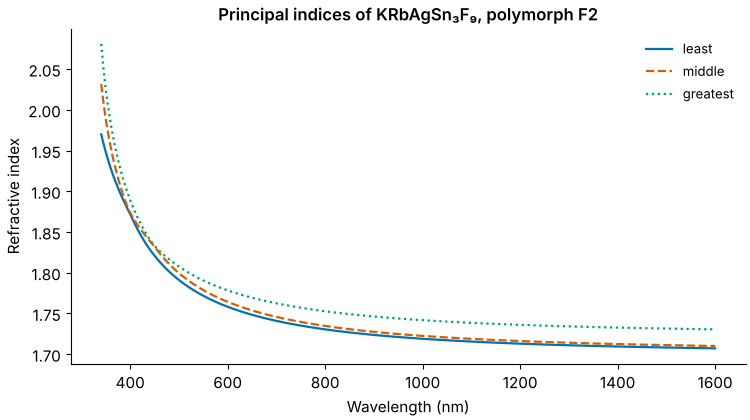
Ordering F2-1 (P1). The three principal refractive indices where the crystal doesn't absorb by direct transitions, moved up by 0.67 eV to HSE06's gap. The lattice's part is left out.

Up to 2.81 eV the mean permittivity fits Sellmeier's form n² = 1.8792 + 1.0408 λ²/(λ² − 0.05853), with λ in µm, and misses by 2.5e-04 as a root mean square. From it come the group index, n − λ dn/dλ, and the dispersion of the group velocity, λ³/(2πc²) d²n/dλ². The lattice's part, which turns the dispersion negative in the infrared, is left out.

| Wavelength (nm) | Index | Group index | Dispersion (fs²/mm) |
| --- | --- | --- | --- |
| 486 | 1.806 | 2.059 | 907 |
| 589 | 1.770 | 1.913 | 559 |
| 656 | 1.756 | 1.864 | 448 |
| 1064 | 1.725 | 1.760 | 209 |
| 1550 | 1.716 | 1.732 | 132 |
| 2500 | 1.712 | 1.717 | 78 |

#### Excitons

The gap is indirect, so this is the exciton between the two band edges, and not the one that light makes directly. The band structure's run gave the edges' curvatures along x, y and z, as inverse masses in units of the free electron's: 0.514, -0.063, -0.073 for holes and 2.226, -0.052, 0.346 for electrons. Their means are 0.126 and 0.840, so the reduced mass is μ = 1/(0.126 + 0.840) = 1.035. With the electronic permittivity ε = 2.92, the hydrogen model binds an exciton by 13.606 eV × μ/ε² = 1652 meV, at a radius of 0.529 Å × ε/μ = 1.5 Å. That radius is under 8 Å, the least at which the model is trusted here, so the number only says that the exciton is tightly bound.

#### As a solar absorber

A film of thickness d with a mirror behind it absorbs the share 1 − exp(−2αd) of each energy in the standard spectrum AM1.5G (ASTM G173, 1000 W/m²), which gives its short-circuit current J. Its dark current is taken as the emission of a perfect absorber with its gap of 3.7389 eV, without spin–orbit coupling, at 300 K: J₀ = 2πq (kT)³ (x² + 2x + 2) exp(−x)/(h³c²) = 8.97e-57 mA/cm², with q the electron's charge and x the gap over kT. So a weak edge lowers the current, and isn't allowed to raise the open-circuit voltage, V = kT ln(J/J₀ + 1)/q. The efficiency is the greatest power on the diode's curve, J × V × the fill factor, over the sunlight's. All the sunlight above the gap would give 0.1 mA/cm² and 0.4%, which is Shockley and Queisser's limit. Defects, reflection and transport are left out.

| Thickness (nm) | J (mA/cm²) | Share of the light above the gap (%) | V (V) | Fill factor | Efficiency (%) |
| --- | --- | --- | --- | --- | --- |
| 50 | 0.03 | 20 | 3.244 | 0.954 | 0.1 |
| 100 | 0.04 | 32 | 3.256 | 0.954 | 0.1 |
| 200 | 0.06 | 45 | 3.265 | 0.954 | 0.2 |
| 500 | 0.09 | 62 | 3.273 | 0.954 | 0.3 |
| 1000 | 0.10 | 73 | 3.277 | 0.954 | 0.3 |
| 2000 | 0.12 | 83 | 3.281 | 0.954 | 0.4 |
| 5000 | 0.13 | 92 | 3.283 | 0.954 | 0.4 |

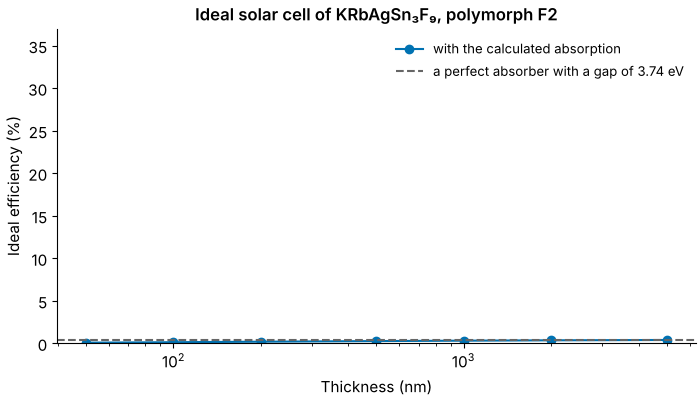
Ordering F2-1 (P1). An ideal solar cell's efficiency against the film's thickness, with two passes of the light and a perfect absorber's dark current.

#### Error bars

Each value was found again from the coarser mesh's spectrum, and with the gap raised by its own error bar. Its error bar is the root of the sum of the two changes' squares. That covers the sampling of the Brillouin zone alone. The last column has each value with r²SCAN+rVV10's own gap, and so shows how much it hangs on the functional. Neither covers excitons, local fields or the lattice's motion.

|  | Finer mesh | Coarser mesh | Gap raised by its error bar | ± | With no shift |
| --- | --- | --- | --- | --- | --- |
| Mean electronic permittivity after the shift | 2.920 | 2.918 | 2.911 | 0.009 | 3.107 |
| Least principal permittivity | 2.890 | 2.873 | 2.881 | 0.019 | 3.075 |
| Greatest principal permittivity | 2.971 | 3.003 | 2.961 | 0.034 | 3.159 |
| Mean index at 589 nm | 1.7695 | 1.7678 | 1.7656 | 0.0043 | 1.8571 |
| Birefringence at 589 nm without local fields | 0.0199 | 0.0377 | 0.0201 | 0.0178 | 0.0128 |
| Abbe number | 15.3 | 15.8 | 15.7 | 0.5 | 9.6 |
| Energy at which absorption first reaches 1 per µm (eV) | 3.812 | 3.969 | 3.848 | 0.161 | 3.150 |
| Absorption 0.5 eV above the least direct gap (1/µm) | 13.77 | 19.48 | 13.90 | 5.71 | 11.53 |
| Absorption 1 eV above the least direct gap (1/µm) | 21.57 | 35.37 | 21.77 | 13.80 | 18.40 |
| Ideal solar efficiency of a 500 nm film (%) | 0.27 | 0.05 | 0.19 | 0.23 | 3.14 |
| Ideal solar efficiency of a 2 µm film (%) | 0.36 | 0.08 | 0.27 | 0.29 | 3.50 |
| Solar limit of a perfect absorber with the same gap (%) | 0.44 | 0.44 | 0.33 | 0.11 | 3.82 |
| Reflectance at 589 nm (%) | 7.72 | 7.70 | 7.66 | 0.06 | 9.00 |

The error bar of HSE06's gaps is the 0.0366 eV between its two meshes, and covers the mesh alone.

### Ordering F2-8 (P1)

#### Set-up

The cell has 60 atoms, and these vectors in Å, which fix the axes x, y and z and all fractional coordinates: a₁ = (8.3838, 0.0180, -0.0029); a₂ = (2.1634, 11.0127, -0.0306); a₃ = (0.0212, 3.5151, 11.9223). The ground state is that of r²SCAN+rVV10 in VASP, at 600 eV on a 2×2×2 mesh, with 568 valence electrons.

```
       N       E                     dE             d eps       ncg     rms          rms(c)
DAV:   1    -0.714388090251E+03   -0.71439E+03   -0.11718E+01  8720   0.301E+01    0.171E+01
DAV:   2    -0.714571682778E+03   -0.18359E+00   -0.25872E+00 10424   0.115E+01    0.191E+01
DAV:   3    -0.714614932355E+03   -0.43250E-01   -0.56391E-01 10880   0.455E+00    0.444E+01
DAV:   4    -0.714617009605E+03   -0.20773E-02   -0.47545E-01 10800   0.690E+00    0.123E+01
DAV:   5    -0.714625644622E+03   -0.86350E-02   -0.13781E-01 10872   0.189E+00    0.618E+00
DAV:   6    -0.714628240627E+03   -0.25960E-02   -0.22392E-02 10880   0.876E-01    0.750E+00
DAV:   7    -0.714628576835E+03   -0.33621E-03   -0.98089E-03 10880   0.714E-01    0.614E+00
DAV:   8    -0.714627660225E+03    0.91661E-03   -0.90229E-03 10880   0.600E-01    0.302E+00
DAV:   9    -0.714627347209E+03    0.31302E-03   -0.48428E-03 10880   0.476E-01    0.215E+00
DAV:  10    -0.714627293898E+03    0.53312E-04   -0.28083E-03 10184   0.240E-01    0.110E+00
DAV:  11    -0.714627429079E+03   -0.13518E-03   -0.18773E-03 10568   0.219E-01    0.778E-01
DAV:  12    -0.714627429877E+03   -0.79724E-06   -0.10528E-03  6896   0.147E-01    0.250E-01
DAV:  13    -0.714627503822E+03   -0.73945E-04   -0.75092E-04  7376   0.168E-01    0.440E-02
DAV:  14    -0.714627522494E+03   -0.18672E-04   -0.43776E-04  6088   0.102E-01    0.160E-01
DAV:  15    -0.714627552009E+03   -0.29514E-04   -0.27156E-04  5672   0.888E-02    0.168E-01
DAV:  16    -0.714627568313E+03   -0.16304E-04   -0.16277E-04  4904   0.687E-02
   1 F= -.71462757E+03 E0= -.71462757E+03  d E =-.214479E-25
```

Its density was then held while many empty bands were found on other meshes. ε₂ is the sum of the squared dipoles of all the vertical transitions at each energy, broadened by Gaussians of 0.1 eV, since tetrahedra need too much memory in so large a cell. This treats electrons and holes as independent, so it has no excitons, no local fields and no transitions that need a phonon. These are the optical run's main settings.

```
ENCUT = 600
NBANDS = 590
ISMEAR = 0
SIGMA = 0.1
METAGGA = R2SCAN
LUSE_VDW = True
BPARAM = 11.95
CPARAM = 0.0093
ICHARG = 11
LOPTICS = True
OMEGAMAX = 120
NEDOS = 12001
CSHIFT = 1e-06
```

#### Convergence

Both meshes are moved off Γ by half a step, along each axis that has more than one point. A point that lies right on a light band's edge gives that edge too much weight, and here the edge is at Γ.

On the 2×1×1 mesh VASP's real part begins with the static tensor:

```
  frequency dependent      REAL DIELECTRIC FUNCTION (independent particle, no local field effects) density-density
     E(ev)        X           Y           Z
    0.000000    3.058804    3.194116    3.064604
```

On the 3×2×2 mesh VASP's real part begins with the static tensor:

```
  frequency dependent      REAL DIELECTRIC FUNCTION (independent particle, no local field effects) density-density
     E(ev)        X           Y           Z
    0.000000    3.078207    3.155250    3.093250
```

| Mesh | Distinct points | Bands | Complete to (eV) | Least direct gap (eV) | ε₁(0) along x | Along y | Along z | Mean |
| --- | --- | --- | --- | --- | --- | --- | --- | --- |
| 2×1×1 | 1 | 592 | 24.45 | 3.371 | 3.059 | 3.194 | 3.064 | 3.106 |
| 3×2×2 | 6 | 592 | 24.48 | 3.180 | 3.078 | 3.155 | 3.093 | 3.108 |

A run is complete up to its top band's lowest level, measured from the valence top. VASP rounds the number of bands up to suit its processors, so two meshes can have unlike numbers. The finer mesh is the one used from here on. As a check, the static limit was also summed directly from the dipoles at the mesh's points, as ε = 1 + (8π e²/V) Σ w r²/ΔE, where r² is the squared dipole as a mean over x, y and z, with e² = 14.400 eV Å, V = 1101.18 Å³ and w each point's weight with its spins. That gives 3.109, against 3.109 from VASP. Up to 22 eV, where both runs are complete, this sum is 2.959 on the coarser mesh and 2.960 on the finer. The table shows how this sum and the oscillator strengths build up with the transitions' energy.

| Up to (eV) | ε₁(0) so far | Electrons' worth of strength |
| --- | --- | --- |
| 4 | 1.224 | 2.40 |
| 5 | 1.677 | 9.87 |
| 6 | 1.927 | 15.70 |
| 7 | 2.088 | 21.09 |
| 8 | 2.220 | 26.91 |
| 9 | 2.329 | 33.19 |
| 10 | 2.424 | 40.06 |
| 11 | 2.500 | 46.69 |
| 12 | 2.557 | 52.74 |
| 14 | 2.655 | 65.95 |
| 16 | 2.735 | 80.37 |
| 18 | 2.813 | 98.29 |
| 20 | 2.890 | 120.61 |
| 22 | 2.960 | 145.51 |
| 24 | 3.020 | 170.58 |
| 26 | 3.055 | 187.85 |
| 28 | 3.077 | 200.87 |
| 30 | 3.086 | 206.53 |
| all | 3.109 | 234.81 |

A complete set of bands would give about the cell's 568 electrons, so 333 are missing, all in transitions above 24.48 eV. One electron's strength at the energy ΔE adds (4π e² ħ²/mV)/ΔE² = 1.25 eV²/ΔE² to the static permittivity. So the permittivity here is too low, by at most 333 × 1.25/24.48² = 0.70, and by less as far as those transitions lie higher.

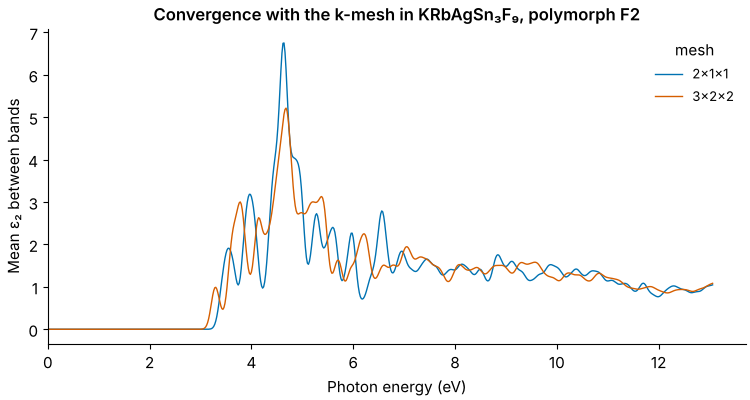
Ordering F2-8 (P1). The mean ε₂ of transitions between bands on each k-mesh, as calculated, with no shift and no further smoothing.

#### The gap

The band edges were sought on the finer mesh and in a further run at the held density, at Γ and at the band edges' own points. These are VASP's levels in eV round the gap, where the edges and the least direct gap lie.

```
 k-point     2 :       0.0000    0.5000    0.5000
  band No.  band energies     occupation
    283       1.3118      2.00000
    284       1.3396      2.00000
    285       4.4951      0.00000
    286       4.5527      0.00000
 k-point     3 :       0.0000    0.0000    0.0000
  band No.  band energies     occupation
    283       1.2350      2.00000
    284       1.3327      2.00000
    285       4.4016      0.00000
    286       4.5319      0.00000
```

So r²SCAN+rVV10 has the valence top at (0, 0.5, 0.5) and the conduction bottom at Γ, and its gap is 4.4016 − 1.3396 = 3.062 eV. The least direct gap is 3.069 eV, at Γ.

A semilocal functional tends to make gaps too narrow, so the levels were calculated again in the hybrid HSE06. A gap needs fewer k-points than a spectrum does. It was run at 500 eV on a 2×2×1 mesh, with the band edges' own points added at no weight where the mesh lacks them. r²SCAN was run first with the same settings and no rVV10, to give the starting orbitals and a gap to compare with.

```
 k-point     5 :       0.0000    0.5000    0.5000
  band No.  band energies     occupation
    283       1.3254      2.00000
    284       1.3541      2.00000
    285       4.5484      0.00000
    286       4.6060      0.00000
 k-point     1 :       0.0000    0.0000    0.0000
  band No.  band energies     occupation
    283       1.2475      2.00000
    284       1.3467      2.00000
    285       4.4629      0.00000
    286       4.5803      0.00000
```

Its gap is 4.4629 − 1.3541 = 3.109 eV, and its least direct gap among these few points 3.116 eV. The hybrid then took these settings and cycles.

```
ENCUT = 500
NBANDS = 304
GGA = PE
LHFCALC = True
HFSCREEN = 0.20787
PRECFOCK = Fast
```

```
       N       E                     dE             d eps       ncg     rms          rms(c)
DAV:   1    -0.338244113741E+03   -0.33824E+03   -0.11210E+01  5312   0.127E+01    0.631E+00
DAV:   2    -0.338396006976E+03   -0.15189E+00   -0.96352E-01  6080   0.646E+00    0.685E+00
DAV:   3    -0.338414633625E+03   -0.18627E-01   -0.13093E-01  5600   0.209E+00    0.591E+00
DAV:   4    -0.338420344779E+03   -0.57112E-02   -0.37313E-02  4816   0.132E+00    0.523E+00
DAV:   5    -0.338422866005E+03   -0.25212E-02   -0.13687E-02  2528   0.672E-01    0.430E+00
DAV:   6    -0.338424264282E+03   -0.13983E-02   -0.81794E-03  2224   0.659E-01    0.364E+00
DAV:   7    -0.338425178178E+03   -0.91390E-03   -0.63292E-03  2240   0.539E-01    0.294E+00
DAV:   8    -0.338425799438E+03   -0.62126E-03   -0.44650E-03  2128   0.594E-01    0.242E+00
DAV:   9    -0.338426306755E+03   -0.50732E-03   -0.41233E-03  2128   0.508E-01
   1 F= -.33842631E+03 E0= -.33842631E+03  d E =-.545471E-21
```

These are its levels at every point that was run.

```
 k-point     1 :       0.0000    0.0000    0.0000
  band No.  band energies     occupation
    283       0.8114      2.00000
    284       0.9410      2.00000
    285       4.6776      0.00000
    286       4.8797      0.00000
 k-point     2 :       0.5000    0.0000    0.0000
  band No.  band energies     occupation
    283       0.8392      2.00000
    284       0.8898      2.00000
    285       5.1026      0.00000
    286       5.1747      0.00000
 k-point     3 :       0.0000    0.5000    0.0000
  band No.  band energies     occupation
    283       0.8583      2.00000
    284       0.9404      2.00000
    285       4.6780      0.00000
    286       5.0949      0.00000
 k-point     4 :       0.5000    0.5000    0.0000
  band No.  band energies     occupation
    283       0.8499      2.00000
    284       0.9021      2.00000
    285       5.0975      0.00000
    286       5.1865      0.00000
 k-point     5 :       0.0000    0.5000    0.5000
  band No.  band energies     occupation
    283       0.9121      2.00000
    284       0.9411      2.00000
    285       4.8003      0.00000
    286       4.8562      0.00000
```

The valence top lies at (0, 0.5, 0.5) and the conduction bottom at Γ, so the gap is 4.6776 − 0.9411 = 3.736 eV. Among these points the least direct gap is 3.737 eV, at Γ. At the same settings the hybrid thus changes the gap by +0.628 eV. Those settings, with no rVV10, a lower cutoff and fewer points, take the gap from r²SCAN+rVV10's 3.062 to 3.109 eV, which no error bar here covers. Against the gap of the spectrum's own bands, HSE06's lies 3.7365 − 3.0620 = 0.6745 eV higher. Moving all their empty levels up by that puts their least direct gap at 3.069 + 0.674 = 3.74 eV.

For an error bar both were run again on a 1×1×1 mesh. First r²SCAN, then HSE06:

```
 k-point     2 :       0.0000    0.5000    0.5000
  band No.  band energies     occupation
    283       1.3189      2.00000
    284       1.3469      2.00000
    285       4.5463      0.00000
    286       4.6043      0.00000
 k-point     1 :       0.0000    0.0000    0.0000
  band No.  band energies     occupation
    283       1.2421      2.00000
    284       1.3378      2.00000
    285       4.4583      0.00000
    286       4.5835      0.00000
```

```
 k-point     1 :       0.0000    0.0000    0.0000
  band No.  band energies     occupation
    283       0.8029      2.00000
    284       0.9177      2.00000
    285       4.6927      0.00000
    286       4.8875      0.00000
```

Here the gaps are 4.4583 − 1.3469 = 3.111 eV and 4.6927 − 0.9177 = 3.775 eV, so the hybrid's change is +0.664 eV. HSE06's gaps on the two meshes differ by |3.7365 − 3.7750| = 0.0385 eV.

Heavy atoms' orbitals make up part of the band edges, so r²SCAN was also run with spinors and spin–orbit coupling, self-consistently on a 2×1×1 mesh with the band edges' own points added. These are the edges without the coupling, and then with it, where each level holds one electron.

```
 k-point     3 :       0.0000    0.5000    0.5000
  band No.  band energies     occupation
    283       1.1429      2.00000
    284       1.1716      2.00000
    285       4.3664      0.00000
    286       4.4239      0.00000
 k-point     1 :       0.0000    0.0000    0.0000
  band No.  band energies     occupation
    283       1.0652      2.00000
    284       1.1640      2.00000
    285       4.2806      0.00000
    286       4.3988      0.00000
```

```
 k-point     3 :       0.0000    0.5000    0.5000
  band No.  band energies     occupation
    565       1.1473      1.00000
    566       1.1473      1.00000
    567       1.1759      1.00000
    568       1.1759      1.00000
    569       4.3594      0.00000
    570       4.3594      0.00000
    571       4.4227      0.00000
    572       4.4227      0.00000
 k-point     1 :       0.0000    0.0000    0.0000
  band No.  band energies     occupation
    565       1.0699      1.00000
    566       1.0699      1.00000
    567       1.1684      1.00000
    568       1.1684      1.00000
    569       4.2755      0.00000
    570       4.2755      0.00000
    571       4.3972      0.00000
    572       4.3972      0.00000
```

The gap goes from 4.2806 − 1.1716 = 3.109 eV to 4.2755 − 1.1759 = 3.100 eV, a change of -0.009 eV. Added to HSE06's gap, that gives 3.73 eV. The spectrum below leaves the coupling out.

#### Which transitions are allowed

A transition's oscillator strength along an axis is f = ΔE |r|² / (ħ²/2m), with r the dipole between its two states, read from VASP's file WAVEDER. It is added up over degenerate levels, for one spin. ħ²/2m is 3.810 eV Å². Here and below, physical constants are CODATA's. V1 is the highest filled band and C1 the lowest empty one. Here a transition counts as allowed if f reaches 0.05 along some axis, as forbidden if it stays under 0.001, and as weak in between. These are the lowest at the points of the further run, among those from at most the 11 highest filled bands to at most the 7 lowest empty ones, with r²SCAN+rVV10's own energies.

At (-0.167, -0.25, 0.25):

| ΔE (eV) | From | To | r² along x, y, z (Å²) | f along x | f along y | f along z | Kind |
| --- | --- | --- | --- | --- | --- | --- | --- |
| 3.180 | V1 (F p 34%, Sn s 28%, Ag d 22% and Sn p 11%) | C1 (F p 25%, Sn p 21%, Sn s 19% and Ag s 10%) | 0.0041, 0.0042, 0.0190 | 0.0034 | 0.0035 | 0.0158 | weak |
| 3.255 | V2 (F p 33%, Sn s 28%, Ag d 21% and Sn p 12%) | C1 (F p 25%, Sn p 21%, Sn s 19% and Ag s 10%) | 0.1577, 0.0267, 0.3087 | 0.1348 | 0.0228 | 0.2637 | allowed |
| 3.362 | V1 (F p 34%, Sn s 28%, Ag d 22% and Sn p 11%) | C2 (Sn s 29%, F p 23%, Ag s 18% and Sn p 11%) | 0.1737, 0.0376, 0.0622 | 0.1533 | 0.0332 | 0.0549 | allowed |
| 3.437 | V2 (F p 33%, Sn s 28%, Ag d 21% and Sn p 12%) | C2 (Sn s 29%, F p 23%, Ag s 18% and Sn p 11%) | 0.0144, 0.0032, 0.0048 | 0.0129 | 0.0029 | 0.0043 | weak |
| 3.451 | V3 (F p 38%, Sn s 23%, Ag d 21% and Sn p 13%) | C1 (F p 25%, Sn p 21%, Sn s 19% and Ag s 10%) | 0.0033, 0.0004, 0.0014 | 0.0030 | 0.0003 | 0.0012 | weak |
| 3.559 | V1 (F p 34%, Sn s 28%, Ag d 22% and Sn p 11%) | C3 (F p 27%, Sn s 26%, Sn p 17% and Ag s 10%) | 0.0261, 0.0102, 0.0244 | 0.0244 | 0.0095 | 0.0228 | weak |
| 3.632 | V3 (F p 38%, Sn s 23%, Ag d 21% and Sn p 13%) | C2 (Sn s 29%, F p 23%, Ag s 18% and Sn p 11%) | 0.0709, 0.0348, 0.4730 | 0.0676 | 0.0331 | 0.4509 | allowed |
| 3.634 | V2 (F p 33%, Sn s 28%, Ag d 21% and Sn p 12%) | C3 (F p 27%, Sn s 26%, Sn p 17% and Ag s 10%) | 0.4652, 0.0202, 0.2368 | 0.4437 | 0.0192 | 0.2259 | allowed |
| 3.736 | V4 (F p 34%, Ag d 26%, Sn s 21% and Sn p 12%) | C1 (F p 25%, Sn p 21%, Sn s 19% and Ag s 10%) | 0.6485, 0.0304, 0.2935 | 0.6360 | 0.0298 | 0.2878 | allowed |
| 3.750 | V1 (F p 34%, Sn s 28%, Ag d 22% and Sn p 11%) | C4 (Sn p 41% and F p 28%) | 0.0596, 0.0005, 0.0346 | 0.0586 | 0.0005 | 0.0340 | allowed |
| 3.825 | V2 (F p 33%, Sn s 28%, Ag d 21% and Sn p 12%) | C4 (Sn p 41% and F p 28%) | 0.0006, 0.0085, 0.0006 | 0.0006 | 0.0085 | 0.0006 | weak |
| 3.828 | V1 (F p 34%, Sn s 28%, Ag d 22% and Sn p 11%) | C5 (Sn p 40% and F p 25%) | 0.1106, 0.0680, 0.1176 | 0.1111 | 0.0684 | 0.1182 | allowed |

At (0, 0.5, 0.5):

| ΔE (eV) | From | To | r² along x, y, z (Å²) | f along x | f along y | f along z | Kind |
| --- | --- | --- | --- | --- | --- | --- | --- |
| 3.155 | V1 (F p 35%, Sn s 28%, Ag d 21% and Sn p 12%) | C1 (F p 25%, Sn s 20%, Sn p 19% and Ag s 13%) | 0.0024, 0.0115, 0.2880 | 0.0020 | 0.0096 | 0.2386 | allowed |
| 3.183 | V2 (F p 34%, Sn s 28%, Ag d 21% and Sn p 11%) | C1 (F p 25%, Sn s 20%, Sn p 19% and Ag s 13%) | 0.1844, 0.0008, 0.0001 | 0.1541 | 0.0007 | 0.0001 | allowed |
| 3.213 | V1 (F p 35%, Sn s 28%, Ag d 21% and Sn p 12%) | C2 (F p 25%, Sn s 21%, Sn p 19% and Ag s 12%) | 0.1334, 0.0001, 0.0000 | 0.1125 | 0.0001 | 0.0000 | allowed |
| 3.241 | V2 (F p 34%, Sn s 28%, Ag d 21% and Sn p 11%) | C2 (F p 25%, Sn s 21%, Sn p 19% and Ag s 12%) | 0.0048, 0.0074, 0.2711 | 0.0041 | 0.0063 | 0.2306 | allowed |
| 3.588 | V3 (F p 37%, Ag d 23%, Sn s 21% and Sn p 12%) | C1 (F p 25%, Sn s 20%, Sn p 19% and Ag s 13%) | 0.5076, 0.0002, 0.0016 | 0.4780 | 0.0002 | 0.0015 | allowed |
| 3.646 | V3 (F p 37%, Ag d 23%, Sn s 21% and Sn p 12%) | C2 (F p 25%, Sn s 21%, Sn p 19% and Ag s 12%) | 0.0002, 0.0451, 0.5358 | 0.0002 | 0.0431 | 0.5127 | allowed |
| 3.646 | V4 (F p 37%, Ag d 23%, Sn s 21% and Sn p 12%) | C1 (F p 25%, Sn s 20%, Sn p 19% and Ag s 13%) | 0.0008, 0.0516, 0.4818 | 0.0008 | 0.0493 | 0.4611 | allowed |
| 3.678 | V1 (F p 35%, Sn s 28%, Ag d 21% and Sn p 12%) | C3 (F p 26%, Sn p 26% and Sn s 18%) | 0.0098, 0.0510, 0.0506 | 0.0095 | 0.0492 | 0.0488 | weak |
| 3.704 | V4 (F p 37%, Ag d 23%, Sn s 21% and Sn p 12%) | C2 (F p 25%, Sn s 21%, Sn p 19% and Ag s 12%) | 0.5570, 0.0019, 0.0025 | 0.5415 | 0.0018 | 0.0024 | allowed |
| 3.706 | V2 (F p 34%, Sn s 28%, Ag d 21% and Sn p 11%) | C3 (F p 26%, Sn p 26% and Sn s 18%) | 0.0370, 0.0409, 0.0003 | 0.0360 | 0.0398 | 0.0003 | weak |
| 3.724 | V1 (F p 35%, Sn s 28%, Ag d 21% and Sn p 12%) | C4 (Sn p 36% and F p 27%) | 0.0063, 0.0344, 0.0114 | 0.0061 | 0.0336 | 0.0111 | weak |
| 3.745 | V1 (F p 35%, Sn s 28%, Ag d 21% and Sn p 12%) | C5 (F p 27%, Sn s 22% and Sn p 21%) | 0.0175, 0.0468, 0.0140 | 0.0172 | 0.0460 | 0.0138 | weak |

At Γ:

| ΔE (eV) | From | To | r² along x, y, z (Å²) | f along x | f along y | f along z | Kind |
| --- | --- | --- | --- | --- | --- | --- | --- |
| 3.069 | V1 (F p 33%, Sn s 28%, Ag d 20% and Sn p 12%) | C1 (Sn p 28%, F p 26% and Sn s 13%) | 0.0034, 0.0793, 0.6529 | 0.0028 | 0.0639 | 0.5259 | allowed |
| 3.167 | V2 (F p 31%, Sn s 30%, Ag d 24% and Sn p 10%) | C1 (Sn p 28%, F p 26% and Sn s 13%) | 0.0157, 0.0000, 0.0012 | 0.0131 | 0.0000 | 0.0010 | weak |
| 3.199 | V1 (F p 33%, Sn s 28%, Ag d 20% and Sn p 12%) | C2 (Sn s 31%, Ag s 20% and F p 19%) | 0.0002, 0.0003, 0.0037 | 0.0002 | 0.0002 | 0.0031 | weak |
| 3.297 | V2 (F p 31%, Sn s 30%, Ag d 24% and Sn p 10%) | C2 (Sn s 31%, Ag s 20% and F p 19%) | 0.1179, 0.0005, 0.0004 | 0.1021 | 0.0004 | 0.0003 | allowed |
| 3.327 | V3 (F p 42%, Sn s 21%, Ag d 18% and Sn p 13%) | C1 (Sn p 28%, F p 26% and Sn s 13%) | 0.0012, 0.0002, 0.0003 | 0.0010 | 0.0002 | 0.0003 | weak |
| 3.457 | V3 (F p 42%, Sn s 21%, Ag d 18% and Sn p 13%) | C2 (Sn s 31%, Ag s 20% and F p 19%) | 0.0002, 0.0368, 0.3512 | 0.0002 | 0.0334 | 0.3187 | allowed |
| 3.538 | V1 (F p 33%, Sn s 28%, Ag d 20% and Sn p 12%) | C3 (F p 29%, Sn s 28%, Ag s 14% and Sn p 11%) | 0.2276, 0.0013, 0.0105 | 0.2114 | 0.0012 | 0.0097 | allowed |
| 3.636 | V2 (F p 31%, Sn s 30%, Ag d 24% and Sn p 10%) | C3 (F p 29%, Sn s 28%, Ag s 14% and Sn p 11%) | 0.0000, 0.0014, 0.0004 | 0.0000 | 0.0014 | 0.0004 | weak |
| 3.669 | V1 (F p 33%, Sn s 28%, Ag d 20% and Sn p 12%) | C4 (Sn p 34% and F p 30%) | 0.1339, 0.0005, 0.0000 | 0.1289 | 0.0005 | 0.0000 | allowed |
| 3.681 | V4 (F p 33%, Ag d 27%, Sn s 19% and Sn p 12%) | C1 (Sn p 28%, F p 26% and Sn s 13%) | 1.4909, 0.0002, 0.0012 | 1.4402 | 0.0002 | 0.0012 | allowed |
| 3.735 | V1 (F p 33%, Sn s 28%, Ag d 20% and Sn p 12%) | C5 (Sn p 46% and F p 22%) | 0.0595, 0.0034, 0.0001 | 0.0583 | 0.0033 | 0.0001 | allowed |
| 3.767 | V2 (F p 31%, Sn s 30%, Ag d 24% and Sn p 10%) | C4 (Sn p 34% and F p 30%) | 0.0042, 0.0000, 0.0008 | 0.0042 | 0.0000 | 0.0008 | weak |

The lowest transition, at Γ, goes from F p 33%, Sn s 28%, Ag d 20% and Sn p 12% to Sn p 28%, F p 26% and Sn s 13%. It is allowed, with f = 0.526 along z.

#### The spectrum

These are rows of VASP's imaginary part, every 0.1 eV and then every 0.5, on the 3×2×2 mesh, from just under the gap, before any shift.

```
  frequency dependent IMAGINARY DIELECTRIC FUNCTION (independent particle, no local field effects) density-density
     E(ev)      X         Y         Z
    2.800000    0.000000    0.000000    0.000000
    2.900000    0.000003    0.000002    0.000013
    3.000000    0.000737    0.000349    0.002639
    3.100000    0.042994    0.012817    0.117401
    3.200000    0.484487    0.108396    1.010405
    3.300000    1.136892    0.198560    1.559789
    3.400000    0.840056    0.121847    0.674842
    3.500000    1.065407    0.162135    1.239607
    3.600000    2.624601    0.337957    3.148305
    3.700000    3.998101    0.409736    3.549038
    3.800000    4.511580    0.672365    3.548609
    3.900000    2.282020    0.662111    2.539340
    4.000000    1.420853    0.860402    1.838404
    4.100000    3.056312    2.163140    2.086684
    4.200000    3.104104    1.737952    2.385629
    4.300000    1.586472    2.883572    2.323768
    4.400000    1.373454    4.702761    2.302731
    4.500000    1.499662    7.283192    2.269610
    4.600000    2.667760    9.357524    1.965278
    4.700000    3.713201    8.986293    2.821769
    4.800000    2.352699    5.708125    2.922741
    4.900000    1.770174    2.907991    3.462625
    5.000000    1.747393    2.199183    4.342587
    5.100000    1.793966    1.964471    4.654909
    5.200000    2.401492    2.611954    4.091461
    5.300000    2.520156    3.780332    2.752928
    5.400000    3.163285    3.275543    2.767815
    5.500000    2.028611    1.640924    2.310518
    5.600000    1.048341    1.546466    1.285373
    5.700000    1.057585    2.882133    0.961299
    5.800000    0.472216    2.799859    0.525220
    5.900000    0.325323    2.954504    0.516527
    6.000000    1.097364    2.694795    0.812173
    6.100000    2.729340    1.883656    1.159688
    6.200000    3.449887    1.442528    1.917171
    6.300000    2.506923    1.440933    1.709909
    6.400000    1.828753    1.082390    0.813415
    6.500000    2.259998    0.875116    0.836426
    6.600000    2.458291    0.934978    1.104364
    6.700000    1.889771    1.001642    1.447169
    6.800000    1.834418    1.142775    1.584402
    6.900000    1.638106    1.357466    1.591897
    7.000000    2.036354    1.568963    2.011665
    7.100000    2.375949    1.592164    1.689229
    7.200000    2.208574    1.614664    1.201110
    7.300000    2.192436    1.646723    1.246733
    7.400000    2.197628    1.573816    1.236629
    7.500000    1.974285    1.582224    1.223619
    7.600000    1.521593    1.801171    1.181569
    7.700000    1.399678    1.777474    1.114495
    7.800000    1.244329    1.414905    0.973479
    7.900000    1.145608    1.239565    1.047754
    8.000000    1.244174    1.475242    1.505014
    8.100000    1.284322    1.640230    1.637053
    8.200000    1.344939    1.499716    1.417264
    8.300000    1.485092    1.418794    1.297089
    8.400000    1.570051    1.498736    1.289285
    8.500000    1.510402    1.376044    1.288482
    8.600000    1.456509    1.246451    1.203050
    8.700000    1.732937    1.323050    1.197896
    8.800000    1.629969    1.429333    1.463104
    8.900000    1.261425    1.479324    1.774436
    9.000000    1.317875    1.446158    1.600963
    9.100000    1.267940    1.281453    1.443409
    9.200000    1.242834    1.321096    1.718661
    9.300000    1.424381    1.500315    1.799673
    9.400000    1.371450    1.625430    1.607009
    9.500000    1.288455    1.716622    1.686834
    9.600000    1.498031    1.444259    1.775806
    9.700000    1.467537    1.146825    1.661975
    9.800000    1.251909    1.048652    1.522920
    9.900000    1.283228    1.057576    1.333704
   10.000000    1.346758    0.974778    1.174269
   10.100000    1.414974    1.029663    1.126886
   10.200000    1.404076    1.343685    1.212913
   10.300000    1.309362    1.441844    1.169043
   10.400000    1.265887    1.423072    1.162956
   10.500000    1.090230    1.413300    1.206348
   10.600000    0.948462    1.244397    1.237178
   10.700000    0.995934    1.307563    1.241079
   10.800000    1.163987    1.464401    1.303121
   10.900000    1.158497    1.413215    1.266803
   11.000000    1.059047    1.445616    1.160067
   11.100000    1.092103    1.360409    1.136493
   11.200000    1.165670    1.173441    1.162355
   11.300000    1.086025    1.092434    1.061671
   11.400000    1.038273    1.005878    0.932194
   11.500000    0.999360    1.015807    0.877382
   11.600000    0.936918    0.982829    0.916001
   11.700000    0.893452    1.044234    0.981381
   11.800000    0.917965    1.076205    1.012843
   11.900000    0.919336    1.057930    0.979149
   12.000000    0.876916    0.962327    0.928979
   12.100000    0.804742    0.911981    0.908836
   12.200000    0.744768    0.942795    0.889268
   12.300000    0.786750    1.011358    0.929115
   12.400000    0.813039    1.045032    0.952628
   12.500000    0.835153    1.038542    0.938887
   12.600000    0.859502    0.963462    0.908767
   12.700000    0.835397    0.934802    0.918522
   12.800000    0.850887    0.991415    0.995516
   12.900000    0.911078    0.996774    1.058119
   13.000000    1.012487    1.020292    1.137395
   13.500000    0.941156    1.103274    1.190880
   14.000000    0.975080    0.902551    1.041524
   14.500000    0.984888    0.945944    0.943042
   15.000000    0.942470    0.821029    1.023194
   15.500000    0.945900    0.820364    1.033341
   16.000000    0.941219    0.778129    0.954594
   16.500000    1.095893    0.821791    0.828360
   17.000000    1.529658    1.126630    1.074412
   17.500000    1.201129    0.956348    1.043499
   18.000000    1.042949    0.922281    0.940702
   18.500000    1.029997    1.035296    1.105771
   19.000000    1.162905    1.176933    1.344227
   19.500000    1.091280    1.311250    1.174807
   20.000000    1.345215    1.446353    1.277817
   20.500000    1.086075    1.135997    1.236863
   21.000000    1.112614    1.148227    1.134512
   21.500000    1.143450    1.034242    1.101213
   22.000000    1.279662    1.164371    1.207469
   22.500000    1.109021    1.137928    1.033402
   23.000000    1.060389    1.149423    1.121591
   23.500000    1.021320    0.867542    1.032469
   24.000000    0.879310    0.683887    0.777025
```

Every transition under 30 eV was moved up by the 0.674 eV that brings the gap to HSE06's, with its dipole kept, and ε₁ was found again. That takes the mean static permittivity from 3.11 to 2.92, with principal values from 2.89 to 2.97.

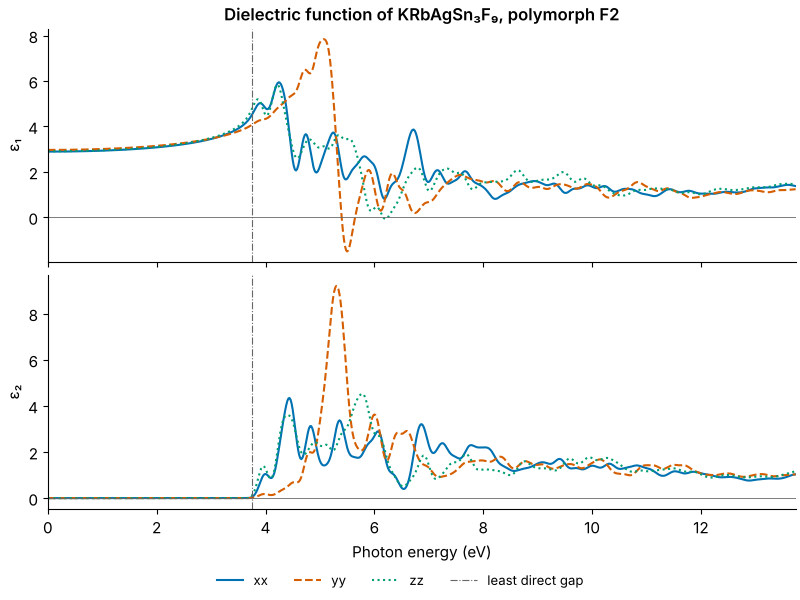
Ordering F2-8 (P1). The real (top) and imaginary (bottom) diagonal parts of the dielectric tensor from independent transitions in r²SCAN+rVV10, moved up by 0.67 eV to HSE06's gap, smoothed by 0.05 eV.

The table gives the tensor that results, in the axes above, each value as a mean over 0.02 eV. The complex index is n + ik = √ε, the absorption coefficient is α = 4πk/λ, and the reflectance face on is |(√ε − 1)/(√ε + 1)|². In the table n, k and α are those of the mean of the tensor's diagonal, and R is the mean over its three principal polarisations.

| Energy (eV) | ε₁ xx | ε₁ yy | ε₁ zz | ε₁ xy | ε₁ xz | ε₁ yz | ε₂ xx | ε₂ yy | ε₂ zz | ε₂ xy | ε₂ xz | ε₂ yz | n | k | α (1/µm) | R (%) |
| --- | --- | --- | --- | --- | --- | --- | --- | --- | --- | --- | --- | --- | --- | --- | --- | --- |
| 0.0 | 2.89 | 2.96 | 2.90 | 0.00 | -0.01 | -0.02 | 0.00 | 0.00 | 0.00 | 0.00 | 0.00 | 0.00 | 1.709 | 0.000 | 0.00 | 6.8 |
| 0.5 | 2.90 | 2.97 | 2.91 | 0.00 | -0.01 | -0.02 | 0.00 | 0.00 | 0.00 | 0.00 | 0.00 | 0.00 | 1.712 | 0.000 | 0.00 | 6.9 |
| 1.0 | 2.93 | 3.01 | 2.95 | 0.00 | -0.01 | -0.02 | 0.00 | 0.00 | 0.00 | 0.00 | 0.00 | 0.00 | 1.721 | 0.000 | 0.00 | 7.0 |
| 1.5 | 2.99 | 3.06 | 3.00 | 0.00 | -0.01 | -0.02 | 0.00 | 0.00 | 0.00 | 0.00 | 0.00 | 0.00 | 1.737 | 0.000 | 0.00 | 7.3 |
| 2.0 | 3.08 | 3.14 | 3.10 | 0.00 | -0.01 | -0.02 | 0.00 | 0.00 | 0.00 | 0.00 | 0.00 | 0.00 | 1.763 | 0.000 | 0.00 | 7.6 |
| 2.5 | 3.22 | 3.27 | 3.25 | 0.00 | -0.01 | -0.01 | 0.00 | 0.00 | 0.00 | 0.00 | 0.00 | 0.00 | 1.801 | 0.000 | 0.00 | 8.2 |
| 2.8 | 3.34 | 3.38 | 3.38 | 0.00 | -0.02 | 0.00 | 0.00 | 0.00 | 0.00 | 0.00 | 0.00 | 0.00 | 1.834 | 0.000 | 0.00 | 8.7 |
| 2.9 | 3.39 | 3.42 | 3.43 | 0.00 | -0.02 | 0.00 | 0.00 | 0.00 | 0.00 | 0.00 | 0.00 | 0.00 | 1.847 | 0.000 | 0.00 | 8.9 |
| 3.0 | 3.45 | 3.46 | 3.49 | -0.01 | -0.02 | 0.01 | 0.00 | 0.00 | 0.00 | 0.00 | 0.00 | 0.00 | 1.862 | 0.000 | 0.00 | 9.1 |
| 3.1 | 3.51 | 3.51 | 3.56 | -0.01 | -0.02 | 0.01 | 0.00 | 0.00 | 0.00 | 0.00 | 0.00 | 0.00 | 1.878 | 0.000 | 0.00 | 9.3 |
| 3.2 | 3.59 | 3.57 | 3.64 | -0.01 | -0.03 | 0.02 | 0.00 | 0.00 | 0.00 | 0.00 | 0.00 | 0.00 | 1.897 | 0.000 | 0.00 | 9.6 |
| 3.3 | 3.67 | 3.63 | 3.74 | -0.01 | -0.03 | 0.03 | 0.00 | 0.00 | 0.00 | 0.00 | 0.00 | 0.00 | 1.918 | 0.000 | 0.00 | 9.9 |
| 3.4 | 3.78 | 3.70 | 3.85 | -0.01 | -0.03 | 0.05 | 0.00 | 0.00 | 0.00 | 0.00 | 0.00 | 0.00 | 1.943 | 0.000 | 0.00 | 10.3 |
| 3.5 | 3.90 | 3.78 | 4.00 | -0.02 | -0.04 | 0.07 | 0.00 | 0.00 | 0.00 | 0.00 | 0.00 | 0.00 | 1.973 | 0.000 | 0.00 | 10.7 |
| 3.6 | 4.07 | 3.88 | 4.19 | -0.02 | -0.05 | 0.10 | 0.00 | 0.00 | 0.00 | 0.00 | 0.00 | 0.00 | 2.011 | 0.000 | 0.00 | 11.3 |
| 3.7 | 4.31 | 3.99 | 4.49 | -0.03 | -0.07 | 0.17 | 0.00 | 0.00 | 0.00 | 0.00 | 0.00 | 0.00 | 2.065 | 0.000 | 0.00 | 12.1 |
| 3.8 | 4.72 | 4.15 | 5.07 | -0.05 | -0.11 | 0.31 | 0.09 | 0.02 | 0.22 | 0.00 | -0.01 | 0.07 | 2.156 | 0.026 | 1.00 | 13.4 |
| 3.9 | 5.14 | 4.29 | 5.28 | -0.07 | -0.15 | 0.34 | 0.68 | 0.14 | 1.28 | -0.05 | -0.09 | 0.40 | 2.220 | 0.157 | 6.23 | 14.6 |
| 4.0 | 4.73 | 4.31 | 4.29 | -0.02 | -0.07 | -0.01 | 1.18 | 0.19 | 1.40 | -0.09 | -0.17 | 0.43 | 2.119 | 0.218 | 8.84 | 13.5 |
| 4.1 | 4.86 | 4.48 | 4.85 | -0.01 | -0.10 | 0.12 | 0.72 | 0.11 | 0.61 | -0.05 | -0.10 | 0.20 | 2.178 | 0.111 | 4.60 | 13.9 |
| 4.2 | 5.98 | 4.78 | 6.06 | -0.03 | -0.14 | 0.40 | 1.36 | 0.20 | 1.62 | -0.11 | -0.38 | 0.54 | 2.378 | 0.222 | 9.47 | 17.1 |
| 4.3 | 5.87 | 4.96 | 5.35 | 0.08 | 0.31 | 0.04 | 2.99 | 0.36 | 3.42 | -0.14 | -0.43 | 1.07 | 2.371 | 0.477 | 20.78 | 18.9 |
| 4.4 | 4.73 | 5.22 | 4.05 | 0.15 | 0.52 | -0.48 | 4.42 | 0.46 | 3.61 | -0.03 | 0.01 | 1.04 | 2.250 | 0.629 | 28.05 | 19.5 |
| 4.5 | 2.17 | 5.38 | 2.91 | 0.05 | 0.08 | -0.89 | 4.09 | 0.74 | 3.47 | 0.05 | 0.25 | 0.89 | 1.993 | 0.694 | 31.66 | 18.8 |
| 4.6 | 2.04 | 5.66 | 2.47 | 0.02 | 0.12 | -1.17 | 1.80 | 0.60 | 2.27 | 0.03 | 0.04 | 0.54 | 1.887 | 0.413 | 19.25 | 13.3 |
| 4.7 | 3.73 | 6.66 | 3.14 | -0.09 | -0.10 | -1.29 | 1.64 | 1.21 | 1.78 | 0.04 | 0.23 | 0.08 | 2.153 | 0.358 | 17.06 | 14.6 |
| 4.8 | 3.45 | 6.19 | 3.50 | -0.07 | -0.16 | -0.93 | 3.37 | 2.21 | 2.17 | -0.21 | -0.23 | -0.18 | 2.176 | 0.593 | 28.87 | 17.0 |
| 4.9 | 1.77 | 6.79 | 3.25 | 0.18 | 0.17 | -1.12 | 2.70 | 1.77 | 2.49 | -0.18 | -0.19 | 0.09 | 2.062 | 0.562 | 27.93 | 16.6 |
| 5.0 | 2.23 | 7.82 | 2.99 | 0.24 | 0.32 | -1.55 | 1.45 | 3.34 | 2.21 | -0.03 | -0.06 | -0.38 | 2.153 | 0.542 | 27.46 | 15.1 |
| 5.1 | 2.96 | 7.92 | 3.20 | 0.16 | 0.23 | -1.63 | 1.40 | 5.08 | 2.39 | 0.09 | 0.25 | -1.04 | 2.263 | 0.654 | 33.79 | 16.5 |
| 5.2 | 3.66 | 6.95 | 2.91 | 0.10 | -0.03 | -1.20 | 1.68 | 8.04 | 2.07 | 0.07 | 0.24 | -2.10 | 2.290 | 0.858 | 45.25 | 18.2 |
| 5.3 | 3.75 | 3.40 | 3.68 | 0.09 | -0.16 | 0.18 | 3.17 | 9.51 | 2.16 | 0.10 | 0.08 | -2.50 | 2.206 | 1.121 | 60.23 | 22.4 |
| 5.4 | 1.88 | -0.29 | 3.51 | 0.03 | 0.01 | 1.47 | 3.43 | 8.39 | 2.91 | 0.12 | -0.15 | -1.85 | 1.857 | 1.322 | 72.35 | 25.2 |
| 5.5 | 1.60 | -1.89 | 3.43 | -0.01 | 0.12 | 1.88 | 2.03 | 4.89 | 2.99 | 0.05 | 0.06 | -0.42 | 1.501 | 1.101 | 61.35 | 24.3 |
| 5.6 | 2.17 | -0.56 | 3.42 | 0.07 | 0.11 | 1.16 | 1.79 | 2.58 | 3.79 | 0.02 | -0.03 | 0.50 | 1.561 | 0.872 | 49.47 | 20.5 |
| 5.7 | 2.33 | 0.62 | 2.57 | 0.10 | 0.23 | 0.57 | 1.70 | 2.12 | 4.37 | 0.16 | 0.33 | 0.62 | 1.602 | 0.852 | 49.21 | 15.4 |
| 5.8 | 2.78 | 1.55 | 1.45 | -0.09 | -0.32 | 0.00 | 1.97 | 2.00 | 4.67 | 0.18 | 0.34 | 0.79 | 1.643 | 0.876 | 51.50 | 15.4 |
| 5.9 | 2.49 | 2.32 | 0.15 | -0.11 | -0.22 | -0.61 | 2.44 | 2.87 | 3.70 | 0.00 | -0.14 | 0.14 | 1.594 | 0.941 | 56.30 | 18.2 |
| 6.0 | 2.40 | 1.32 | 0.46 | -0.01 | -0.04 | -0.04 | 2.63 | 3.89 | 2.65 | -0.01 | 0.04 | -0.36 | 1.542 | 0.991 | 60.25 | 18.1 |
| 6.1 | 1.32 | 0.06 | 0.37 | 0.00 | -0.21 | 0.16 | 3.10 | 2.92 | 2.81 | 0.04 | -0.09 | 0.15 | 1.339 | 1.099 | 67.96 | 20.5 |
| 6.2 | 0.62 | 0.77 | -0.23 | 0.00 | 0.04 | -0.39 | 1.61 | 1.44 | 1.98 | 0.02 | -0.19 | 0.27 | 1.027 | 0.817 | 51.37 | 14.6 |
| 6.3 | 1.45 | 2.11 | 0.22 | 0.02 | 0.08 | -0.66 | 1.08 | 1.94 | 1.20 | 0.06 | 0.03 | -0.24 | 1.255 | 0.561 | 35.81 | 10.8 |
| 6.4 | 1.53 | 1.65 | 0.53 | -0.02 | -0.06 | -0.34 | 0.94 | 2.99 | 0.85 | 0.06 | 0.01 | -0.70 | 1.275 | 0.625 | 40.54 | 9.3 |
| 6.5 | 2.07 | 1.20 | 1.08 | 0.00 | -0.04 | 0.01 | 0.37 | 2.65 | 0.46 | 0.07 | -0.07 | -0.67 | 1.286 | 0.451 | 29.70 | 6.9 |
| 6.6 | 3.15 | 0.92 | 1.71 | -0.06 | 0.01 | 0.25 | 0.43 | 3.08 | 0.60 | 0.11 | -0.10 | -0.69 | 1.465 | 0.468 | 31.34 | 10.3 |
| 6.7 | 4.04 | 0.12 | 2.01 | -0.10 | 0.10 | 0.51 | 1.52 | 2.43 | 0.88 | 0.02 | -0.04 | -0.43 | 1.527 | 0.527 | 35.76 | 13.4 |
| 6.8 | 3.47 | 0.23 | 2.28 | -0.07 | 0.04 | 0.52 | 3.09 | 1.72 | 1.33 | 0.01 | 0.05 | -0.15 | 1.558 | 0.657 | 45.27 | 14.0 |
| 6.9 | 1.96 | 0.61 | 1.80 | -0.07 | -0.01 | 0.31 | 3.29 | 1.42 | 2.02 | -0.03 | -0.01 | 0.05 | 1.437 | 0.780 | 54.55 | 12.9 |
| 7.0 | 1.39 | 0.65 | 0.99 | -0.01 | 0.03 | 0.19 | 2.19 | 1.37 | 1.43 | -0.01 | 0.00 | -0.10 | 1.216 | 0.684 | 48.55 | 9.9 |
| 7.1 | 2.02 | 0.81 | 1.47 | -0.08 | 0.01 | 0.31 | 1.86 | 0.99 | 0.76 | 0.02 | -0.02 | -0.08 | 1.287 | 0.468 | 33.66 | 6.4 |
| 7.2 | 2.11 | 1.21 | 1.98 | -0.08 | 0.06 | 0.31 | 2.36 | 0.90 | 0.91 | -0.07 | 0.01 | 0.03 | 1.416 | 0.491 | 35.84 | 7.1 |
| 7.3 | 1.49 | 1.43 | 2.16 | 0.01 | 0.02 | 0.27 | 2.36 | 0.96 | 1.18 | -0.08 | 0.04 | 0.11 | 1.406 | 0.534 | 39.53 | 7.8 |
| 7.4 | 1.51 | 1.65 | 2.11 | 0.02 | -0.03 | 0.17 | 1.86 | 1.03 | 1.54 | -0.04 | 0.01 | 0.21 | 1.423 | 0.518 | 38.87 | 7.5 |
| 7.5 | 1.61 | 1.82 | 1.89 | 0.04 | 0.03 | 0.00 | 1.80 | 1.18 | 1.53 | -0.02 | -0.04 | 0.17 | 1.431 | 0.525 | 39.90 | 7.6 |
| 7.6 | 1.92 | 1.89 | 2.03 | 0.02 | 0.07 | 0.00 | 1.64 | 1.43 | 1.70 | 0.02 | 0.01 | 0.08 | 1.493 | 0.534 | 41.10 | 8.1 |
| 7.7 | 2.09 | 1.74 | 1.54 | -0.01 | 0.04 | -0.05 | 2.20 | 1.58 | 2.00 | 0.01 | 0.09 | 0.11 | 1.486 | 0.648 | 50.58 | 10.0 |
| 7.8 | 1.57 | 1.67 | 1.15 | -0.02 | -0.08 | -0.13 | 2.32 | 1.59 | 1.53 | -0.02 | 0.06 | 0.00 | 1.377 | 0.658 | 52.03 | 9.6 |
| 7.9 | 1.48 | 1.64 | 1.41 | 0.02 | -0.03 | -0.08 | 2.18 | 1.62 | 1.17 | -0.04 | -0.08 | -0.07 | 1.369 | 0.605 | 48.44 | 8.4 |
| 8.0 | 1.34 | 1.55 | 1.55 | 0.08 | 0.08 | -0.05 | 2.20 | 1.65 | 1.27 | 0.02 | 0.00 | -0.11 | 1.366 | 0.624 | 50.60 | 8.8 |
| 8.1 | 1.09 | 1.52 | 1.54 | -0.01 | -0.01 | -0.01 | 2.21 | 1.55 | 1.23 | 0.08 | 0.08 | -0.09 | 1.332 | 0.625 | 51.27 | 8.8 |
| 8.2 | 0.75 | 1.63 | 1.56 | -0.04 | -0.03 | -0.07 | 1.86 | 1.63 | 1.22 | -0.01 | -0.03 | -0.13 | 1.297 | 0.606 | 50.33 | 8.7 |
| 8.3 | 0.90 | 1.47 | 1.57 | 0.00 | 0.04 | 0.02 | 1.46 | 1.84 | 1.16 | 0.01 | 0.02 | -0.26 | 1.284 | 0.579 | 48.73 | 7.9 |
| 8.4 | 1.03 | 1.14 | 1.59 | -0.02 | -0.02 | 0.17 | 1.36 | 1.70 | 1.08 | 0.01 | 0.02 | -0.19 | 1.250 | 0.553 | 47.06 | 7.3 |
| 8.5 | 1.14 | 1.17 | 1.79 | -0.01 | 0.01 | 0.17 | 1.20 | 1.32 | 0.96 | 0.00 | -0.01 | -0.09 | 1.257 | 0.462 | 39.77 | 5.7 |
| 8.6 | 1.37 | 1.50 | 2.10 | -0.01 | 0.02 | 0.15 | 1.17 | 1.28 | 1.14 | -0.01 | 0.04 | -0.05 | 1.361 | 0.440 | 38.31 | 5.9 |
| 8.7 | 1.47 | 1.57 | 2.01 | 0.02 | -0.02 | 0.12 | 1.26 | 1.54 | 1.59 | 0.00 | 0.02 | 0.00 | 1.399 | 0.523 | 46.14 | 7.3 |
| 8.8 | 1.52 | 1.35 | 1.62 | 0.01 | 0.00 | 0.06 | 1.30 | 1.62 | 1.59 | 0.03 | 0.00 | -0.02 | 1.346 | 0.559 | 49.85 | 7.5 |
| 8.9 | 1.60 | 1.28 | 1.54 | -0.02 | 0.02 | 0.06 | 1.37 | 1.47 | 1.37 | 0.03 | 0.02 | -0.07 | 1.324 | 0.530 | 47.84 | 6.9 |
| 9.0 | 1.58 | 1.35 | 1.62 | -0.04 | -0.02 | 0.09 | 1.52 | 1.42 | 1.29 | 0.02 | 0.05 | -0.08 | 1.339 | 0.526 | 47.95 | 6.9 |
| 9.1 | 1.46 | 1.29 | 1.66 | -0.04 | -0.05 | 0.12 | 1.57 | 1.50 | 1.30 | -0.01 | 0.01 | -0.07 | 1.331 | 0.547 | 50.47 | 7.3 |
| 9.2 | 1.38 | 1.22 | 1.65 | -0.01 | -0.02 | 0.11 | 1.48 | 1.32 | 1.28 | -0.02 | -0.02 | -0.02 | 1.300 | 0.522 | 48.70 | 6.7 |
| 9.3 | 1.53 | 1.38 | 1.72 | -0.01 | 0.00 | 0.08 | 1.52 | 1.26 | 1.19 | 0.00 | -0.01 | -0.05 | 1.337 | 0.494 | 46.59 | 6.4 |
| 9.4 | 1.32 | 1.47 | 1.94 | -0.02 | 0.02 | 0.12 | 1.77 | 1.35 | 1.24 | -0.01 | 0.00 | -0.07 | 1.364 | 0.532 | 50.67 | 7.4 |
| 9.5 | 1.00 | 1.44 | 2.02 | -0.01 | 0.01 | 0.17 | 1.50 | 1.45 | 1.56 | -0.03 | 0.04 | -0.03 | 1.343 | 0.561 | 53.99 | 7.9 |
| 9.6 | 1.19 | 1.35 | 1.69 | 0.00 | -0.03 | 0.12 | 1.24 | 1.49 | 1.78 | -0.01 | 0.02 | 0.03 | 1.319 | 0.571 | 55.55 | 7.5 |
| 9.7 | 1.27 | 1.23 | 1.51 | 0.00 | -0.01 | 0.11 | 1.33 | 1.41 | 1.52 | -0.01 | 0.00 | -0.03 | 1.283 | 0.554 | 54.46 | 7.1 |
| 9.8 | 1.27 | 1.33 | 1.73 | 0.01 | -0.02 | 0.19 | 1.23 | 1.26 | 1.49 | -0.01 | 0.03 | 0.02 | 1.305 | 0.508 | 50.48 | 6.4 |
| 9.9 | 1.44 | 1.49 | 1.68 | 0.01 | -0.03 | 0.12 | 1.29 | 1.37 | 1.78 | 0.00 | -0.01 | 0.10 | 1.354 | 0.547 | 54.87 | 7.3 |
| 10.0 | 1.35 | 1.43 | 1.39 | -0.01 | -0.01 | 0.06 | 1.44 | 1.53 | 1.75 | 0.01 | 0.00 | 0.04 | 1.320 | 0.595 | 60.30 | 8.0 |
| 10.1 | 1.25 | 1.33 | 1.40 | -0.01 | -0.02 | 0.10 | 1.33 | 1.67 | 1.60 | -0.01 | 0.01 | 0.00 | 1.296 | 0.592 | 60.65 | 7.8 |
| 10.2 | 1.40 | 0.99 | 1.41 | 0.00 | -0.03 | 0.17 | 1.32 | 1.67 | 1.72 | -0.01 | -0.02 | 0.05 | 1.282 | 0.613 | 63.38 | 8.4 |
| 10.3 | 1.31 | 0.83 | 1.19 | 0.01 | 0.00 | 0.15 | 1.54 | 1.36 | 1.75 | -0.02 | -0.04 | 0.14 | 1.228 | 0.631 | 65.88 | 8.6 |
| 10.4 | 1.08 | 0.96 | 1.05 | 0.02 | 0.02 | 0.05 | 1.40 | 1.09 | 1.63 | 0.00 | 0.00 | 0.21 | 1.172 | 0.586 | 61.79 | 7.4 |
| 10.5 | 1.19 | 1.13 | 0.95 | 0.00 | -0.03 | -0.05 | 1.24 | 1.05 | 1.48 | 0.01 | 0.01 | 0.17 | 1.174 | 0.536 | 57.00 | 6.4 |
| 10.6 | 1.27 | 1.19 | 0.95 | 0.01 | -0.02 | -0.09 | 1.31 | 1.05 | 1.30 | 0.00 | -0.04 | 0.10 | 1.184 | 0.514 | 55.24 | 6.1 |
| 10.7 | 1.24 | 1.33 | 1.05 | 0.02 | 0.02 | -0.08 | 1.35 | 0.96 | 1.14 | 0.01 | -0.02 | 0.05 | 1.199 | 0.479 | 51.95 | 5.4 |
| 10.8 | 1.19 | 1.57 | 1.21 | 0.02 | 0.01 | -0.09 | 1.43 | 1.11 | 1.15 | 0.03 | 0.01 | 0.03 | 1.251 | 0.492 | 53.83 | 5.9 |
| 10.9 | 1.03 | 1.52 | 1.20 | -0.02 | 0.00 | -0.09 | 1.38 | 1.39 | 1.22 | 0.04 | -0.01 | -0.02 | 1.240 | 0.536 | 59.17 | 6.6 |
| 11.0 | 1.01 | 1.33 | 1.20 | -0.03 | 0.02 | -0.06 | 1.30 | 1.43 | 1.15 | 0.01 | -0.01 | -0.07 | 1.212 | 0.533 | 59.47 | 6.4 |
| 11.1 | 0.93 | 1.27 | 1.27 | -0.01 | 0.01 | -0.01 | 1.24 | 1.44 | 1.18 | 0.00 | 0.02 | -0.09 | 1.201 | 0.534 | 60.10 | 6.5 |
| 11.2 | 0.94 | 1.13 | 1.27 | -0.02 | -0.01 | 0.06 | 1.04 | 1.38 | 1.21 | 0.00 | 0.01 | -0.07 | 1.174 | 0.516 | 58.53 | 6.0 |
| 11.3 | 1.10 | 1.20 | 1.25 | -0.02 | -0.01 | 0.04 | 0.94 | 1.23 | 1.24 | -0.01 | 0.00 | 0.01 | 1.189 | 0.479 | 54.86 | 5.3 |
| 11.4 | 1.26 | 1.31 | 1.24 | -0.01 | 0.00 | -0.01 | 1.04 | 1.36 | 1.25 | -0.01 | -0.02 | -0.03 | 1.231 | 0.494 | 57.11 | 5.7 |
| 11.5 | 1.19 | 1.17 | 1.17 | 0.00 | 0.01 | 0.02 | 1.18 | 1.47 | 1.31 | -0.01 | 0.00 | -0.06 | 1.214 | 0.543 | 63.35 | 6.6 |
| 11.6 | 1.09 | 1.08 | 1.07 | -0.01 | 0.00 | 0.03 | 1.13 | 1.41 | 1.24 | -0.01 | 0.01 | -0.05 | 1.170 | 0.538 | 63.23 | 6.4 |
| 11.7 | 1.13 | 0.99 | 1.09 | 0.00 | -0.02 | 0.06 | 1.05 | 1.45 | 1.14 | -0.02 | 0.00 | -0.07 | 1.159 | 0.523 | 62.00 | 6.1 |
| 11.8 | 1.19 | 0.83 | 1.12 | 0.01 | 0.00 | 0.09 | 1.13 | 1.30 | 1.15 | -0.01 | -0.01 | -0.01 | 1.146 | 0.519 | 62.08 | 6.1 |
| 11.9 | 1.07 | 0.88 | 1.05 | 0.01 | 0.00 | 0.06 | 1.15 | 1.16 | 1.15 | 0.00 | 0.00 | 0.02 | 1.124 | 0.513 | 61.85 | 5.9 |
| 12.0 | 1.04 | 0.89 | 1.00 | 0.00 | 0.01 | 0.03 | 1.07 | 1.07 | 1.03 | 0.00 | 0.00 | 0.01 | 1.099 | 0.480 | 58.42 | 5.2 |
| 12.1 | 1.04 | 0.99 | 1.06 | 0.00 | -0.01 | 0.02 | 1.03 | 1.01 | 0.91 | -0.01 | 0.03 | -0.02 | 1.108 | 0.443 | 54.39 | 4.5 |
| 12.2 | 1.03 | 1.02 | 1.18 | 0.01 | -0.04 | 0.05 | 0.99 | 1.00 | 0.88 | 0.00 | 0.00 | -0.02 | 1.122 | 0.426 | 52.71 | 4.3 |
| 12.3 | 1.05 | 1.10 | 1.25 | 0.00 | -0.02 | 0.05 | 0.91 | 0.99 | 0.93 | 0.01 | -0.04 | 0.00 | 1.143 | 0.415 | 51.69 | 4.1 |
| 12.4 | 1.12 | 1.11 | 1.25 | 0.00 | 0.02 | 0.03 | 0.90 | 1.06 | 0.99 | 0.00 | -0.03 | 0.00 | 1.158 | 0.424 | 53.24 | 4.2 |
| 12.5 | 1.13 | 1.07 | 1.22 | 0.01 | 0.03 | 0.03 | 0.93 | 1.08 | 1.01 | 0.00 | 0.00 | -0.03 | 1.153 | 0.436 | 55.29 | 4.5 |
| 12.6 | 1.10 | 1.01 | 1.18 | 0.00 | 0.02 | 0.06 | 0.91 | 1.04 | 0.96 | 0.01 | 0.01 | -0.03 | 1.132 | 0.428 | 54.66 | 4.3 |
| 12.7 | 1.09 | 1.04 | 1.22 | 0.00 | 0.00 | 0.08 | 0.86 | 0.94 | 0.93 | 0.01 | 0.02 | -0.01 | 1.130 | 0.402 | 51.75 | 3.8 |
| 12.8 | 1.12 | 1.13 | 1.24 | 0.00 | -0.01 | 0.07 | 0.78 | 0.91 | 0.90 | 0.01 | 0.00 | 0.01 | 1.143 | 0.379 | 49.12 | 3.5 |
| 12.9 | 1.22 | 1.19 | 1.31 | -0.01 | 0.01 | 0.05 | 0.75 | 0.96 | 0.90 | 0.00 | 0.00 | 0.02 | 1.173 | 0.371 | 48.50 | 3.5 |
| 13.0 | 1.28 | 1.18 | 1.33 | -0.01 | 0.00 | 0.03 | 0.80 | 1.02 | 0.94 | 0.00 | 0.02 | 0.01 | 1.188 | 0.387 | 50.99 | 3.8 |
| 13.1 | 1.29 | 1.15 | 1.31 | -0.01 | -0.01 | 0.03 | 0.82 | 1.05 | 0.95 | -0.01 | 0.00 | -0.02 | 1.187 | 0.395 | 52.45 | 3.9 |
| 13.2 | 1.32 | 1.09 | 1.32 | 0.00 | 0.00 | 0.06 | 0.85 | 1.02 | 0.94 | -0.01 | 0.00 | -0.03 | 1.183 | 0.395 | 52.81 | 3.9 |
| 13.3 | 1.31 | 1.11 | 1.36 | -0.01 | -0.01 | 0.09 | 0.85 | 0.95 | 0.90 | 0.00 | 0.01 | -0.01 | 1.185 | 0.380 | 51.25 | 3.7 |
| 13.4 | 1.34 | 1.19 | 1.44 | -0.01 | -0.01 | 0.08 | 0.83 | 0.95 | 0.94 | -0.01 | -0.01 | 0.02 | 1.211 | 0.375 | 50.93 | 3.7 |
| 13.5 | 1.40 | 1.19 | 1.47 | 0.00 | 0.00 | 0.08 | 0.86 | 1.00 | 1.01 | -0.01 | -0.01 | 0.02 | 1.227 | 0.390 | 53.32 | 4.0 |
| 13.6 | 1.44 | 1.21 | 1.48 | 0.01 | 0.00 | 0.08 | 0.94 | 1.00 | 1.08 | -0.01 | -0.01 | 0.05 | 1.240 | 0.405 | 55.81 | 4.3 |
| 13.7 | 1.39 | 1.23 | 1.46 | 0.01 | 0.01 | 0.04 | 1.03 | 1.02 | 1.15 | 0.01 | -0.02 | 0.05 | 1.243 | 0.430 | 59.66 | 4.7 |
| 14.0 | 1.23 | 1.10 | 1.19 | 0.00 | 0.00 | 0.02 | 1.02 | 1.19 | 1.23 | -0.02 | -0.01 | 0.02 | 1.186 | 0.485 | 68.82 | 5.4 |
| 14.5 | 1.31 | 0.96 | 1.05 | 0.01 | 0.02 | 0.03 | 0.91 | 0.96 | 1.10 | 0.01 | 0.02 | 0.06 | 1.138 | 0.435 | 63.88 | 4.5 |
| 15.0 | 1.26 | 1.07 | 1.12 | -0.02 | -0.01 | 0.02 | 1.08 | 0.91 | 0.91 | -0.02 | 0.02 | -0.02 | 1.150 | 0.420 | 63.86 | 4.2 |
| 15.5 | 1.23 | 1.00 | 1.22 | -0.01 | 0.00 | 0.05 | 0.96 | 0.87 | 1.00 | 0.01 | -0.01 | 0.03 | 1.148 | 0.410 | 64.43 | 4.0 |
| 16.0 | 1.21 | 1.09 | 1.13 | -0.02 | -0.03 | 0.02 | 0.99 | 0.80 | 1.05 | -0.02 | -0.01 | 0.09 | 1.145 | 0.412 | 66.78 | 4.0 |
| 16.5 | 1.29 | 1.14 | 1.08 | 0.01 | 0.01 | -0.01 | 0.98 | 0.82 | 1.01 | 0.01 | -0.01 | 0.06 | 1.155 | 0.405 | 67.77 | 4.0 |
| 17.0 | 1.39 | 1.23 | 1.08 | -0.01 | 0.01 | -0.09 | 1.02 | 0.79 | 0.84 | -0.01 | -0.01 | 0.01 | 1.173 | 0.376 | 64.82 | 3.6 |
| 17.5 | 1.52 | 1.37 | 1.31 | 0.00 | 0.03 | -0.03 | 1.24 | 0.91 | 0.93 | -0.01 | 0.02 | -0.03 | 1.252 | 0.409 | 72.50 | 4.4 |
| 18.0 | 0.87 | 1.00 | 1.11 | -0.02 | -0.01 | 0.05 | 1.42 | 1.08 | 1.20 | -0.02 | 0.01 | 0.01 | 1.134 | 0.544 | 99.31 | 6.5 |
| 18.5 | 0.96 | 1.14 | 1.12 | 0.01 | -0.01 | -0.02 | 1.04 | 0.95 | 0.97 | -0.03 | 0.02 | 0.00 | 1.125 | 0.439 | 82.36 | 4.5 |
| 19.0 | 0.94 | 1.20 | 1.26 | 0.00 | 0.00 | 0.03 | 1.05 | 0.99 | 1.00 | 0.01 | 0.01 | 0.00 | 1.152 | 0.439 | 84.59 | 4.6 |
| 19.5 | 1.05 | 1.19 | 1.16 | -0.01 | -0.03 | 0.01 | 1.09 | 1.15 | 1.33 | -0.02 | 0.00 | 0.06 | 1.179 | 0.505 | 99.76 | 5.7 |
| 20.0 | 0.90 | 1.04 | 0.89 | 0.02 | -0.03 | -0.03 | 1.12 | 1.35 | 1.23 | 0.04 | 0.00 | 0.01 | 1.118 | 0.552 | 111.83 | 6.7 |
| 20.5 | 1.04 | 0.95 | 0.95 | -0.02 | -0.01 | -0.06 | 1.11 | 1.34 | 1.15 | -0.03 | -0.03 | -0.07 | 1.125 | 0.533 | 110.83 | 6.3 |
| 21.0 | 0.84 | 0.66 | 0.82 | 0.02 | 0.04 | 0.07 | 1.04 | 1.12 | 1.20 | 0.01 | -0.01 | 0.02 | 1.033 | 0.542 | 115.36 | 6.7 |
| 21.5 | 0.84 | 0.73 | 0.71 | -0.03 | -0.02 | 0.02 | 1.08 | 1.17 | 1.13 | 0.03 | -0.03 | 0.02 | 1.031 | 0.548 | 119.37 | 6.8 |
| 22.0 | 0.78 | 0.65 | 0.67 | -0.02 | -0.01 | 0.01 | 1.06 | 0.99 | 1.09 | -0.02 | 0.01 | 0.04 | 0.990 | 0.528 | 117.75 | 6.6 |
| 22.5 | 0.71 | 0.70 | 0.60 | 0.03 | 0.03 | -0.05 | 1.30 | 1.21 | 1.26 | 0.02 | 0.00 | 0.01 | 1.024 | 0.614 | 139.96 | 8.5 |
| 23.0 | 0.45 | 0.55 | 0.43 | 0.02 | 0.03 | 0.04 | 1.14 | 1.11 | 1.07 | -0.01 | -0.01 | -0.07 | 0.917 | 0.603 | 140.57 | 9.2 |
| 23.5 | 0.48 | 0.40 | 0.49 | 0.00 | 0.01 | 0.04 | 1.04 | 1.13 | 1.14 | 0.02 | 0.04 | 0.03 | 0.909 | 0.608 | 144.73 | 9.4 |
| 24.0 | 0.40 | 0.23 | 0.35 | 0.00 | 0.00 | 0.00 | 1.13 | 1.03 | 1.14 | 0.03 | -0.01 | 0.05 | 0.858 | 0.642 | 156.20 | 11.3 |
| 24.5 | 0.14 | 0.18 | 0.04 | -0.01 | -0.03 | -0.06 | 1.07 | 0.80 | 1.01 | -0.01 | 0.00 | 0.05 | 0.737 | 0.650 | 161.41 | 14.3 |
| 25.0 | 0.14 | 0.23 | 0.14 | 0.00 | -0.01 | -0.01 | 0.93 | 0.72 | 0.74 | 0.01 | -0.02 | -0.01 | 0.702 | 0.569 | 144.09 | 12.8 |

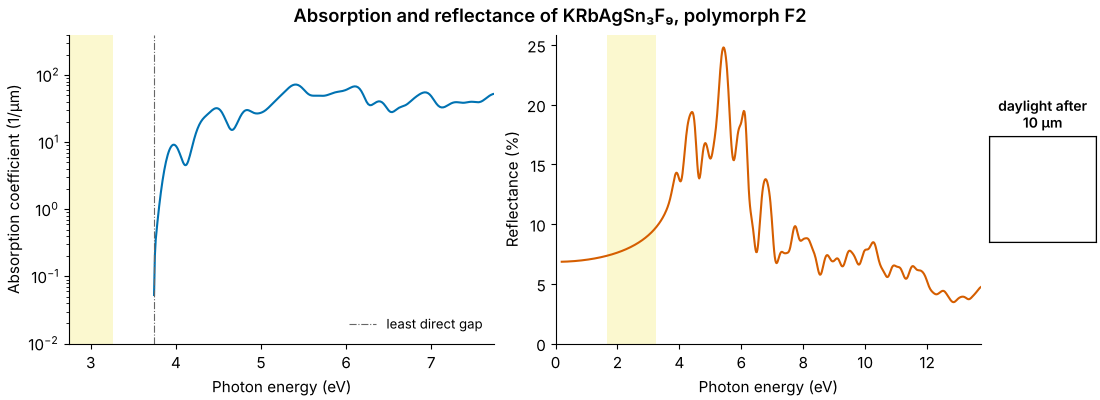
Ordering F2-8 (P1). The absorption coefficient of the mean permittivity (left), and the reflectance face on as a mean over polarisations, smoothed by 0.05 eV (middle), moved up by 0.67 eV to HSE06's gap. Yellow marks the visible range. The square is the colour of daylight after 10 µm of the crystal, with no loss to reflection.

Daylight that has passed 10 µm of the crystal has the CIELAB coordinates L* 100, a* 0, b* 0, which is colourless. With no shift it has L* 100, a* 0, b* 0, which is colourless. Daylight and the eye are the CIE's standards, D65 and the observer of 1931. Excitons, which are left out, absorb below the gap, and so could colour it.

These are the most prominent peaks of the mean ε₂ between bands below 14 eV, after smoothing by 0.1 eV. The shares are those of the transitions within 0.25 eV of each, by the shells on which they start and end.

| Energy (eV) | ε₂ | Largest shares |
| --- | --- | --- |
| 4.44 | 2.52 | F p → F p 8% and F p → Sn p 8% |
| 5.34 | 4.52 | F p → Sn p 11% and F p → F p 10% |
| 6.86 | 1.98 | F p → Sn p 13%, Ag d → Sn p 9% and F p → F p 9% |
| 7.76 | 1.80 | F p → Sn p 18%, F p → F p 14% and F p → Sn s 10% |
| 10.14 | 1.55 | F p → Sn p 33%, F p → F p 15% and Ag d → Sn p 8% |

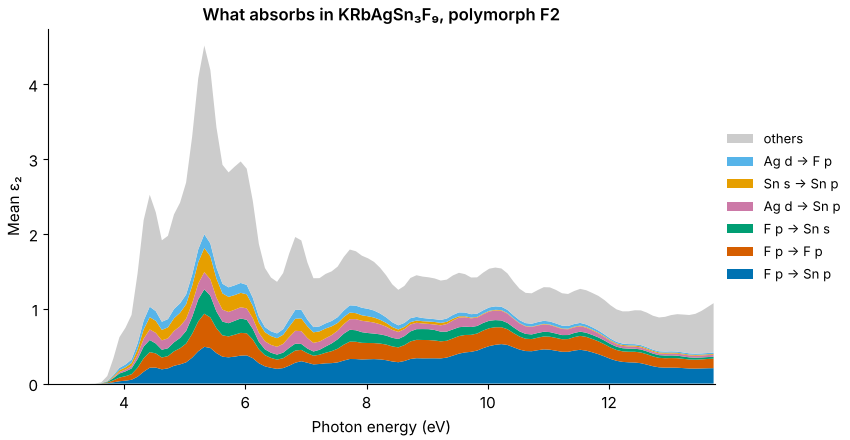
Ordering F2-8 (P1). The mean ε₂, moved up by 0.67 eV to HSE06's gap, smoothed by 0.1 eV and split by the shells on which its transitions start and end. The shares are those at the coarser mesh's points, by the states' weights in the atoms' spheres.

#### Energy loss and films

A fast electron loses energy in proportion to −Im(1/ε), which peaks at a plasmon, where ε₁ passes through zero. A peak at which ε₁ stays far from zero comes from transitions between bands, and the main plasmon can lie above the range shown. Local fields, which are left out, move such peaks, and transitions above 30 eV count here only by their static part. The curve is highest near the end of its range, and isn't reliable there, since local fields can damp such a rise strongly and the calculated bands are running out.

A free-standing film of thickness d passes the share |(1 − r²) e^(iδ) / (1 − r² e^(2iδ))|² of the light, with r = (√ε − 1)/(√ε + 1) and δ = 2π √ε d/λ. The table gives it in %, for the mean permittivity.

| Wavelength (nm) | 50 nm | 200 nm | 1000 nm |
| --- | --- | --- | --- |
| 193 | 15.1 | 0.0 | 0.0 |
| 248 | 20.6 | 0.3 | 0.0 |
| 355 | 65.8 | 82.0 | 94.8 |
| 405 | 69.4 | 91.4 | 82.4 |
| 486 | 75.1 | 71.9 | 72.7 |
| 589 | 80.8 | 88.7 | 100.0 |
| 656 | 83.6 | 98.3 | 78.0 |
| 1064 | 92.8 | 79.3 | 86.4 |
| 1550 | 96.4 | 76.3 | 88.9 |
| 2500 | 98.6 | 84.6 | 78.9 |

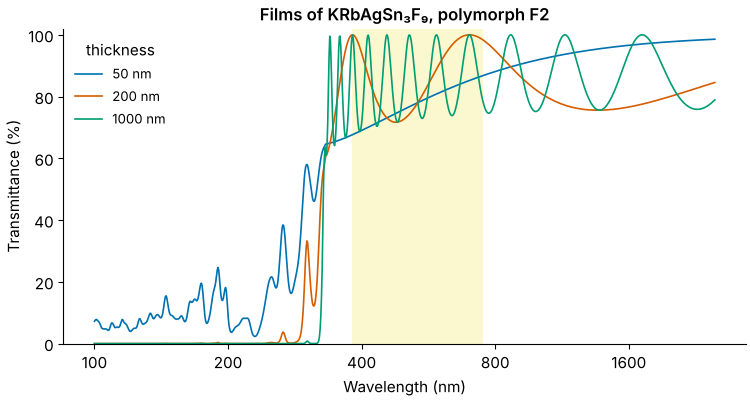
Ordering F2-8 (P1). The transmittance of free-standing films of fine grains, with their interference fringes, moved up by 0.67 eV to HSE06's gap. Yellow marks the visible range.

#### Refractive index

Under the gap the principal indices are the roots of the tensor's eigenvalues, and the birefringence is the greatest less the least. The lattice's part, which lowers the index in the infrared, is left out.

| Wavelength (nm) | Least | Middle | Greatest | Mean | Birefringence |
| --- | --- | --- | --- | --- | --- |
| 355 | 1.938 | 1.969 | 2.005 | 1.971 | 0.067 |
| 405 | 1.864 | 1.869 | 1.882 | 1.872 | 0.018 |
| 486 | 1.797 | 1.807 | 1.814 | 1.806 | 0.017 |
| 589 | 1.760 | 1.767 | 1.781 | 1.769 | 0.022 |
| 656 | 1.746 | 1.753 | 1.769 | 1.756 | 0.023 |
| 1064 | 1.715 | 1.720 | 1.740 | 1.725 | 0.025 |
| 1550 | 1.706 | 1.711 | 1.732 | 1.716 | 0.025 |
| 2500 | 1.702 | 1.706 | 1.727 | 1.711 | 0.025 |
| 5000 | 1.699 | 1.704 | 1.725 | 1.709 | 0.025 |

The Abbe number is (n₅₈₉ − 1)/(n₄₈₆ − n₆₅₆) = 0.7694/0.05015 = 15. Infrared phonons and excitons, which are missing, would both lower it.

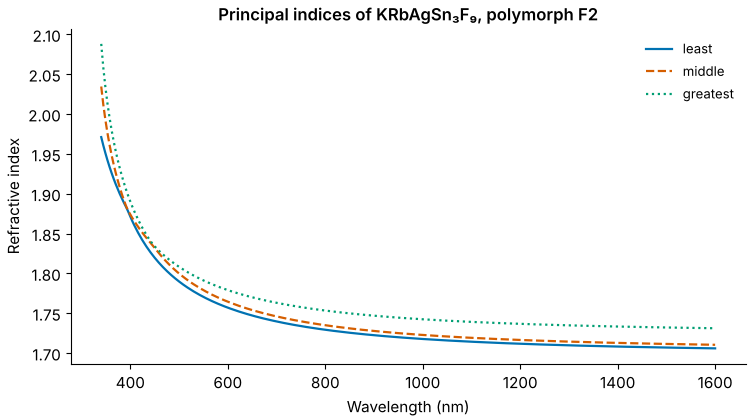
Ordering F2-8 (P1). The three principal refractive indices where the crystal doesn't absorb by direct transitions, moved up by 0.67 eV to HSE06's gap. The lattice's part is left out.

Up to 2.81 eV the mean permittivity fits Sellmeier's form n² = 1.8814 + 1.0382 λ²/(λ² − 0.05864), with λ in µm, and misses by 2.6e-04 as a root mean square. From it come the group index, n − λ dn/dλ, and the dispersion of the group velocity, λ³/(2πc²) d²n/dλ². The lattice's part, which turns the dispersion negative in the infrared, is left out.

| Wavelength (nm) | Index | Group index | Dispersion (fs²/mm) |
| --- | --- | --- | --- |
| 486 | 1.806 | 2.059 | 909 |
| 589 | 1.769 | 1.913 | 559 |
| 656 | 1.756 | 1.864 | 448 |
| 1064 | 1.725 | 1.760 | 209 |
| 1550 | 1.716 | 1.732 | 132 |
| 2500 | 1.712 | 1.717 | 78 |

#### Excitons

The gap is indirect, so this is the exciton between the two band edges, and not the one that light makes directly. The band structure's run gave the edges' curvatures along x, y and z, as inverse masses in units of the free electron's: 0.294, 0.000, 0.042 for holes and 2.184, 0.084, 0.052 for electrons. Their means are 0.112 and 0.773, so the reduced mass is μ = 1/(0.112 + 0.773) = 1.130. With the electronic permittivity ε = 2.92, the hydrogen model binds an exciton by 13.606 eV × μ/ε² = 1803 meV, at a radius of 0.529 Å × ε/μ = 1.4 Å. That radius is under 8 Å, the least at which the model is trusted here, so the number only says that the exciton is tightly bound.

#### As a solar absorber

A film of thickness d with a mirror behind it absorbs the share 1 − exp(−2αd) of each energy in the standard spectrum AM1.5G (ASTM G173, 1000 W/m²), which gives its short-circuit current J. Its dark current is taken as the emission of a perfect absorber with its gap of 3.7365 eV, without spin–orbit coupling, at 300 K: J₀ = 2πq (kT)³ (x² + 2x + 2) exp(−x)/(h³c²) = 9.83e-57 mA/cm², with q the electron's charge and x the gap over kT. So a weak edge lowers the current, and isn't allowed to raise the open-circuit voltage, V = kT ln(J/J₀ + 1)/q. The efficiency is the greatest power on the diode's curve, J × V × the fill factor, over the sunlight's. All the sunlight above the gap would give 0.1 mA/cm² and 0.4%, which is Shockley and Queisser's limit. Defects, reflection and transport are left out.

| Thickness (nm) | J (mA/cm²) | Share of the light above the gap (%) | V (V) | Fill factor | Efficiency (%) |
| --- | --- | --- | --- | --- | --- |
| 50 | 0.03 | 22 | 3.244 | 0.954 | 0.1 |
| 100 | 0.05 | 35 | 3.256 | 0.954 | 0.2 |
| 200 | 0.07 | 49 | 3.265 | 0.954 | 0.2 |
| 500 | 0.09 | 67 | 3.273 | 0.954 | 0.3 |
| 1000 | 0.11 | 78 | 3.277 | 0.954 | 0.3 |
| 2000 | 0.12 | 86 | 3.280 | 0.954 | 0.4 |
| 5000 | 0.13 | 92 | 3.281 | 0.954 | 0.4 |

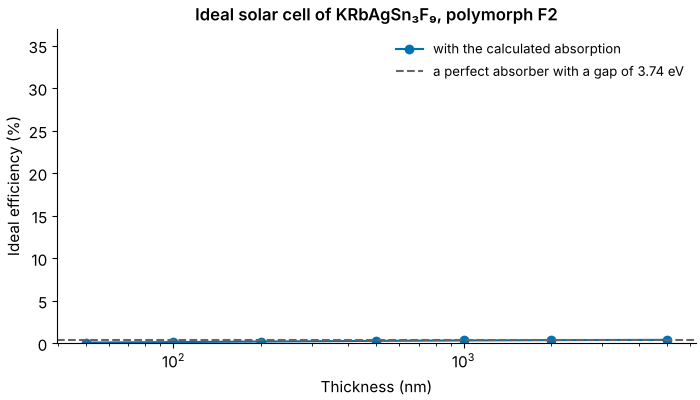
Ordering F2-8 (P1). An ideal solar cell's efficiency against the film's thickness, with two passes of the light and a perfect absorber's dark current.

#### Error bars

Each value was found again from the coarser mesh's spectrum, and with the gap raised by its own error bar. Its error bar is the root of the sum of the two changes' squares. That covers the sampling of the Brillouin zone alone. The last column has each value with r²SCAN+rVV10's own gap, and so shows how much it hangs on the functional. Neither covers excitons, local fields or the lattice's motion.

|  | Finer mesh | Coarser mesh | Gap raised by its error bar | ± | With no shift |
| --- | --- | --- | --- | --- | --- |
| Mean electronic permittivity after the shift | 2.919 | 2.919 | 2.910 | 0.010 | 3.108 |
| Least principal permittivity | 2.886 | 2.870 | 2.876 | 0.018 | 3.072 |
| Greatest principal permittivity | 2.973 | 3.008 | 2.963 | 0.036 | 3.163 |
| Mean index at 589 nm | 1.7694 | 1.7681 | 1.7652 | 0.0043 | 1.8577 |
| Birefringence at 589 nm without local fields | 0.0218 | 0.0402 | 0.0220 | 0.0185 | 0.0150 |
| Abbe number | 15.3 | 15.7 | 15.7 | 0.5 | 9.6 |
| Energy at which absorption first reaches 1 per µm (eV) | 3.800 | 3.950 | 3.838 | 0.154 | 3.133 |
| Absorption 0.5 eV above the least direct gap (1/µm) | 14.58 | 18.72 | 14.72 | 4.15 | 12.19 |
| Absorption 1 eV above the least direct gap (1/µm) | 22.24 | 32.13 | 22.43 | 9.90 | 18.96 |
| Ideal solar efficiency of a 500 nm film (%) | 0.30 | 0.06 | 0.21 | 0.25 | 3.27 |
| Ideal solar efficiency of a 2 µm film (%) | 0.38 | 0.11 | 0.27 | 0.30 | 3.63 |
| Solar limit of a perfect absorber with the same gap (%) | 0.45 | 0.45 | 0.33 | 0.12 | 3.90 |
| Reflectance at 589 nm (%) | 7.72 | 7.70 | 7.66 | 0.06 | 9.01 |

The error bar of HSE06's gaps is the 0.0385 eV between its two meshes, and covers the mesh alone.

### Ordering F2-58 (P1)

#### Set-up

The cell has 60 atoms, and these vectors in Å, which fix the axes x, y and z and all fractional coordinates: a₁ = (8.4001, 0.0007, -0.0011); a₂ = (2.2055, 11.0125, -0.0011); a₃ = (0.0175, 3.4402, 11.8965). The ground state is that of r²SCAN+rVV10 in VASP, at 600 eV on a 2×2×2 mesh, with 568 valence electrons.

```
       N       E                     dE             d eps       ncg     rms          rms(c)
DAV:   1    -0.719973406135E+03   -0.71997E+03   -0.78806E+01 10016   0.851E+01    0.804E+01
DAV:   2    -0.714346912758E+03    0.56265E+01   -0.21345E+01 10360   0.646E+01    0.559E+01
DAV:   3    -0.714925295188E+03   -0.57838E+00   -0.77629E+00 10376   0.203E+01    0.565E+00
DAV:   4    -0.714549596061E+03    0.37570E+00   -0.28488E+00 10232   0.190E+01    0.717E+00
DAV:   5    -0.714574809771E+03   -0.25214E-01   -0.34907E-01 10864   0.417E+00    0.353E+00
DAV:   6    -0.714580493794E+03   -0.56840E-02   -0.76921E-02 10864   0.146E+00    0.591E+00
DAV:   7    -0.714582792892E+03   -0.22991E-02   -0.33015E-02 10880   0.100E+00    0.463E+00
DAV:   8    -0.714583733684E+03   -0.94079E-03   -0.13925E-02 10880   0.514E-01    0.417E+00
DAV:   9    -0.714583820809E+03   -0.87125E-04   -0.77261E-03 10816   0.475E-01    0.158E-01
DAV:  10    -0.714584238001E+03   -0.41719E-03   -0.39638E-03 10880   0.293E-01    0.130E-01
DAV:  11    -0.714584407869E+03   -0.16987E-03   -0.23000E-03  9032   0.235E-01    0.228E-01
DAV:  12    -0.714584536613E+03   -0.12874E-03   -0.13963E-03  7032   0.155E-01    0.148E-01
DAV:  13    -0.714584694005E+03   -0.15739E-03   -0.97918E-04  6992   0.159E-01    0.153E-01
DAV:  14    -0.714584762631E+03   -0.68626E-04   -0.58473E-04  6296   0.116E-01    0.631E-02
DAV:  15    -0.714584806816E+03   -0.44185E-04   -0.38431E-04  6248   0.103E-01    0.579E-02
DAV:  16    -0.714584838860E+03   -0.32044E-04   -0.23406E-04  5480   0.774E-02    0.769E-02
DAV:  17    -0.714584865130E+03   -0.26270E-04   -0.15855E-04  5312   0.763E-02    0.897E-03
DAV:  18    -0.714584874743E+03   -0.96138E-05   -0.95223E-05  4792   0.580E-02
   1 F= -.71458487E+03 E0= -.71458487E+03  d E =-.595556E-27
```

Its density was then held while many empty bands were found on other meshes. ε₂ is the sum of the squared dipoles of all the vertical transitions at each energy, broadened by Gaussians of 0.1 eV, since tetrahedra need too much memory in so large a cell. This treats electrons and holes as independent, so it has no excitons, no local fields and no transitions that need a phonon. These are the optical run's main settings.

```
ENCUT = 600
NBANDS = 590
ISMEAR = 0
SIGMA = 0.1
METAGGA = R2SCAN
LUSE_VDW = True
BPARAM = 11.95
CPARAM = 0.0093
ICHARG = 11
LOPTICS = True
OMEGAMAX = 120
NEDOS = 12001
CSHIFT = 1e-06
```

#### Convergence

Both meshes are moved off Γ by half a step, along each axis that has more than one point. A point that lies right on a light band's edge gives that edge too much weight, and here the edge is at Γ.

On the 2×1×1 mesh VASP's real part begins with the static tensor:

```
  frequency dependent      REAL DIELECTRIC FUNCTION (independent particle, no local field effects) density-density
     E(ev)        X           Y           Z
    0.000000    3.077126    3.193077    3.063795
```

On the 3×2×2 mesh VASP's real part begins with the static tensor:

```
  frequency dependent      REAL DIELECTRIC FUNCTION (independent particle, no local field effects) density-density
     E(ev)        X           Y           Z
    0.000000    3.098428    3.154867    3.092803
```

| Mesh | Distinct points | Bands | Complete to (eV) | Least direct gap (eV) | ε₁(0) along x | Along y | Along z | Mean |
| --- | --- | --- | --- | --- | --- | --- | --- | --- |
| 2×1×1 | 1 | 592 | 24.51 | 3.337 | 3.077 | 3.193 | 3.063 | 3.111 |
| 3×2×2 | 6 | 592 | 24.51 | 3.163 | 3.098 | 3.155 | 3.092 | 3.115 |

A run is complete up to its top band's lowest level, measured from the valence top. VASP rounds the number of bands up to suit its processors, so two meshes can have unlike numbers. The finer mesh is the one used from here on. As a check, the static limit was also summed directly from the dipoles at the mesh's points, as ε = 1 + (8π e²/V) Σ w r²/ΔE, where r² is the squared dipole as a mean over x, y and z, with e² = 14.400 eV Å, V = 1100.50 Å³ and w each point's weight with its spins. That gives 3.115, against 3.115 from VASP. Up to 22 eV, where both runs are complete, this sum is 2.965 on the coarser mesh and 2.968 on the finer. The table shows how this sum and the oscillator strengths build up with the transitions' energy.

| Up to (eV) | ε₁(0) so far | Electrons' worth of strength |
| --- | --- | --- |
| 4 | 1.225 | 2.41 |
| 5 | 1.688 | 10.04 |
| 6 | 1.933 | 15.76 |
| 7 | 2.095 | 21.18 |
| 8 | 2.227 | 26.99 |
| 9 | 2.336 | 33.27 |
| 10 | 2.431 | 40.09 |
| 11 | 2.505 | 46.67 |
| 12 | 2.563 | 52.74 |
| 14 | 2.661 | 66.02 |
| 16 | 2.741 | 80.29 |
| 18 | 2.818 | 98.16 |
| 20 | 2.896 | 120.62 |
| 22 | 2.968 | 145.81 |
| 24 | 3.027 | 170.61 |
| 26 | 3.061 | 187.79 |
| 28 | 3.084 | 200.82 |
| 30 | 3.092 | 206.52 |
| all | 3.115 | 234.83 |

A complete set of bands would give about the cell's 568 electrons, so 333 are missing, all in transitions above 24.51 eV. One electron's strength at the energy ΔE adds (4π e² ħ²/mV)/ΔE² = 1.25 eV²/ΔE² to the static permittivity. So the permittivity here is too low, by at most 333 × 1.25/24.51² = 0.69, and by less as far as those transitions lie higher.

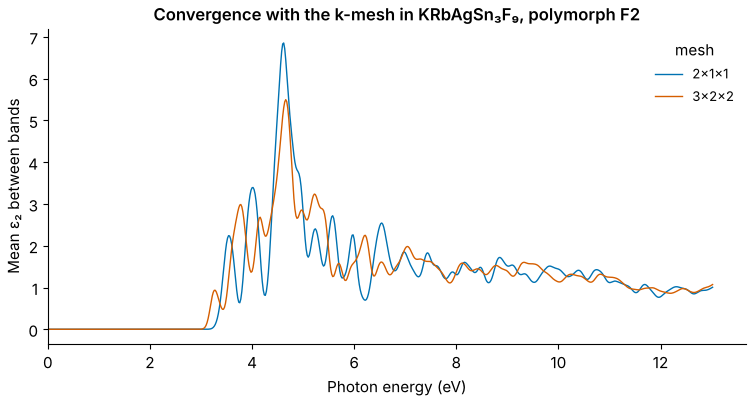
Ordering F2-58 (P1). The mean ε₂ of transitions between bands on each k-mesh, as calculated, with no shift and no further smoothing.

#### The gap

The band edges were sought on the finer mesh and in a further run at the held density, at Γ and at the band edges' own points. These are VASP's levels in eV round the gap, where the edges and the least direct gap lie.

```
 k-point     2 :       0.0000    0.0000    0.0000
  band No.  band energies     occupation
    283       1.2371      2.00000
    284       1.3299      2.00000
    285       4.3556      0.00000
    286       4.5309      0.00000
```

So r²SCAN+rVV10 has the valence top at Γ and the conduction bottom at Γ, and its gap is 4.3556 − 1.3299 = 3.026 eV. The least direct gap is 3.026 eV, at Γ.

A semilocal functional tends to make gaps too narrow, so the levels were calculated again in the hybrid HSE06. A gap needs fewer k-points than a spectrum does. It was run at 500 eV on a 2×2×1 mesh, with the band edges' own points added at no weight where the mesh lacks them. r²SCAN was run first with the same settings and no rVV10, to give the starting orbitals and a gap to compare with.

```
 k-point     1 :       0.0000    0.0000    0.0000
  band No.  band energies     occupation
    283       1.2503      2.00000
    284       1.3447      2.00000
    285       4.4164      0.00000
    286       4.5800      0.00000
```

Its gap is 4.4164 − 1.3447 = 3.072 eV, and its least direct gap among these few points 3.072 eV. The hybrid then took these settings and cycles.

```
ENCUT = 500
NBANDS = 304
GGA = PE
LHFCALC = True
HFSCREEN = 0.20787
PRECFOCK = Fast
```

```
       N       E                     dE             d eps       ncg     rms          rms(c)
DAV:   1    -0.338195562991E+03   -0.33820E+03   -0.11161E+01  4344   0.126E+01    0.585E+00
DAV:   2    -0.338347484208E+03   -0.15192E+00   -0.96531E-01  4864   0.665E+00    0.697E+00
DAV:   3    -0.338367015687E+03   -0.19531E-01   -0.13665E-01  4240   0.199E+00    0.581E+00
DAV:   4    -0.338372880179E+03   -0.58645E-02   -0.40081E-02  3528   0.143E+00    0.519E+00
DAV:   5    -0.338375430208E+03   -0.25500E-02   -0.14760E-02  2000   0.677E-01    0.421E+00
DAV:   6    -0.338376844589E+03   -0.14144E-02   -0.85501E-03  1704   0.717E-01    0.358E+00
DAV:   7    -0.338377741875E+03   -0.89729E-03   -0.60699E-03  1632   0.535E-01    0.286E+00
DAV:   8    -0.338378284305E+03   -0.54243E-03   -0.37354E-03  1472   0.651E-01
   1 F= -.33837828E+03 E0= -.33837828E+03  d E =-.391008E-14
```

These are its levels at every point that was run.

```
 k-point     1 :       0.0000    0.0000    0.0000
  band No.  band energies     occupation
    283       0.8152      2.00000
    284       0.9402      2.00000
    285       4.6326      0.00000
    286       4.8773      0.00000
 k-point     2 :       0.5000    0.0000    0.0000
  band No.  band energies     occupation
    283       0.8203      2.00000
    284       0.8759      2.00000
    285       5.0845      0.00000
    286       5.1559      0.00000
 k-point     3 :       0.0000    0.5000    0.0000
  band No.  band energies     occupation
    283       0.8622      2.00000
    284       0.9393      2.00000
    285       4.6354      0.00000
    286       5.1000      0.00000
 k-point     4 :       0.5000    0.5000    0.0000
  band No.  band energies     occupation
    283       0.8303      2.00000
    284       0.8879      2.00000
    285       5.0801      0.00000
    286       5.1669      0.00000
```

The valence top lies at Γ and the conduction bottom at Γ, so the gap is 4.6326 − 0.9402 = 3.692 eV. Among these points the least direct gap is 3.692 eV, at Γ. At the same settings the hybrid thus changes the gap by +0.621 eV. Those settings, with no rVV10, a lower cutoff and fewer points, take the gap from r²SCAN+rVV10's 3.026 to 3.072 eV, which no error bar here covers. Against the gap of the spectrum's own bands, HSE06's lies 3.6924 − 3.0257 = 0.6667 eV higher. Moving all their empty levels up by that puts their least direct gap at 3.026 + 0.667 = 3.69 eV.

For an error bar both were run again on a 1×1×1 mesh. First r²SCAN, then HSE06:

```
 k-point     1 :       0.0000    0.0000    0.0000
  band No.  band energies     occupation
    283       1.2438      2.00000
    284       1.3346      2.00000
    285       4.4118      0.00000
    286       4.5826      0.00000
```

```
 k-point     1 :       0.0000    0.0000    0.0000
  band No.  band energies     occupation
    283       0.8057      2.00000
    284       0.9156      2.00000
    285       4.6456      0.00000
    286       4.8853      0.00000
```

Here the gaps are 4.4118 − 1.3346 = 3.077 eV and 4.6456 − 0.9156 = 3.730 eV, so the hybrid's change is +0.653 eV. HSE06's gaps on the two meshes differ by |3.6924 − 3.7300| = 0.0376 eV.

Heavy atoms' orbitals make up part of the band edges, so r²SCAN was also run with spinors and spin–orbit coupling, self-consistently on a 2×1×1 mesh with the band edges' own points added. These are the edges without the coupling, and then with it, where each level holds one electron.

```
 k-point     1 :       0.0000    0.0000    0.0000
  band No.  band energies     occupation
    283       1.0669      2.00000
    284       1.1609      2.00000
    285       4.2333      0.00000
    286       4.3979      0.00000
```

```
 k-point     1 :       0.0000    0.0000    0.0000
  band No.  band energies     occupation
    565       1.0718      1.00000
    566       1.0718      1.00000
    567       1.1654      1.00000
    568       1.1654      1.00000
    569       4.2286      0.00000
    570       4.2286      0.00000
    571       4.3963      0.00000
    572       4.3963      0.00000
```

The gap goes from 4.2333 − 1.1609 = 3.072 eV to 4.2286 − 1.1654 = 3.063 eV, a change of -0.009 eV. Added to HSE06's gap, that gives 3.68 eV. The spectrum below leaves the coupling out.

#### Which transitions are allowed

A transition's oscillator strength along an axis is f = ΔE |r|² / (ħ²/2m), with r the dipole between its two states, read from VASP's file WAVEDER. It is added up over degenerate levels, for one spin. ħ²/2m is 3.810 eV Å². Here and below, physical constants are CODATA's. V1 is the highest filled band and C1 the lowest empty one. Here a transition counts as allowed if f reaches 0.05 along some axis, as forbidden if it stays under 0.001, and as weak in between. These are the lowest at the points of the further run, among those from at most the 11 highest filled bands to at most the 7 lowest empty ones, with r²SCAN+rVV10's own energies.

At (-0.167, -0.25, 0.25):

| ΔE (eV) | From | To | r² along x, y, z (Å²) | f along x | f along y | f along z | Kind |
| --- | --- | --- | --- | --- | --- | --- | --- |
| 3.163 | V1 (F p 33%, Sn s 29%, Ag d 22% and Sn p 11%) | C1 (F p 25%, Sn p 20%, Sn s 19% and Ag s 11%) | 0.0007, 0.0020, 0.0066 | 0.0006 | 0.0017 | 0.0055 | weak |
| 3.233 | V2 (F p 32%, Sn s 28%, Ag d 21% and Sn p 12%) | C1 (F p 25%, Sn p 20%, Sn s 19% and Ag s 11%) | 0.1418, 0.0314, 0.3449 | 0.1203 | 0.0267 | 0.2927 | allowed |
| 3.367 | V1 (F p 33%, Sn s 29%, Ag d 22% and Sn p 11%) | C2 (Sn s 29%, F p 22%, Ag s 18% and Sn p 10%) | 0.2138, 0.0346, 0.0468 | 0.1889 | 0.0306 | 0.0414 | allowed |
| 3.436 | V2 (F p 32%, Sn s 28%, Ag d 21% and Sn p 12%) | C2 (Sn s 29%, F p 22%, Ag s 18% and Sn p 10%) | 0.0075, 0.0012, 0.0098 | 0.0068 | 0.0011 | 0.0088 | weak |
| 3.465 | V3 (F p 38%, Sn s 22%, Ag d 20% and Sn p 13%) | C1 (F p 25%, Sn p 20%, Sn s 19% and Ag s 11%) | 0.0061, 0.0003, 0.0098 | 0.0056 | 0.0003 | 0.0089 | weak |
| 3.535 | V1 (F p 33%, Sn s 29%, Ag d 22% and Sn p 11%) | C3 (F p 27%, Sn s 26%, Sn p 16% and Ag s 11%) | 0.0075, 0.0013, 0.0017 | 0.0069 | 0.0012 | 0.0016 | weak |
| 3.605 | V2 (F p 32%, Sn s 28%, Ag d 21% and Sn p 12%) | C3 (F p 27%, Sn s 26%, Sn p 16% and Ag s 11%) | 0.5623, 0.0227, 0.2498 | 0.5321 | 0.0215 | 0.2363 | allowed |
| 3.669 | V3 (F p 38%, Sn s 22%, Ag d 20% and Sn p 13%) | C2 (Sn s 29%, F p 22%, Ag s 18% and Sn p 10%) | 0.0658, 0.0305, 0.4600 | 0.0634 | 0.0294 | 0.4429 | allowed |
| 3.733 | V1 (F p 33%, Sn s 29%, Ag d 22% and Sn p 11%) | C4 (Sn p 41% and F p 28%) | 0.0264, 0.0165, 0.0258 | 0.0258 | 0.0162 | 0.0253 | weak |
| 3.742 | V4 (F p 34%, Ag d 26%, Sn s 20% and Sn p 12%) | C1 (F p 25%, Sn p 20%, Sn s 19% and Ag s 11%) | 0.6815, 0.0255, 0.2878 | 0.6694 | 0.0250 | 0.2827 | allowed |
| 3.803 | V2 (F p 32%, Sn s 28%, Ag d 21% and Sn p 12%) | C4 (Sn p 41% and F p 28%) | 0.0075, 0.0082, 0.0046 | 0.0075 | 0.0082 | 0.0046 | weak |
| 3.817 | V1 (F p 33%, Sn s 29%, Ag d 22% and Sn p 11%) | C5 (Sn p 44% and F p 25%) | 0.0408, 0.0644, 0.0437 | 0.0409 | 0.0645 | 0.0437 | allowed |

At Γ:

| ΔE (eV) | From | To | r² along x, y, z (Å²) | f along x | f along y | f along z | Kind |
| --- | --- | --- | --- | --- | --- | --- | --- |
| 3.026 | V1 (F p 33%, Sn s 28%, Ag d 21% and Sn p 12%) | C1 (F p 26%, Sn p 26% and Sn s 14%) | 0.0033, 0.0786, 0.6687 | 0.0026 | 0.0624 | 0.5310 | allowed |
| 3.119 | V2 (F p 31%, Sn s 31%, Ag d 24% and Sn p 10%) | C1 (F p 26%, Sn p 26% and Sn s 14%) | 0.0005, 0.0002, 0.0007 | 0.0004 | 0.0002 | 0.0006 | forbidden |
| 3.201 | V1 (F p 33%, Sn s 28%, Ag d 21% and Sn p 12%) | C2 (Sn s 31%, Ag s 20% and F p 19%) | 0.0001, 0.0025, 0.0304 | 0.0001 | 0.0021 | 0.0256 | weak |
| 3.294 | V2 (F p 31%, Sn s 31%, Ag d 24% and Sn p 10%) | C2 (Sn s 31%, Ag s 20% and F p 19%) | 0.1469, 0.0001, 0.0000 | 0.1270 | 0.0001 | 0.0000 | allowed |
| 3.337 | V3 (F p 43%, Sn s 20%, Ag d 18% and Sn p 13%) | C1 (F p 26%, Sn p 26% and Sn s 14%) | 0.0007, 0.0009, 0.0123 | 0.0006 | 0.0008 | 0.0108 | weak |
| 3.513 | V3 (F p 43%, Sn s 20%, Ag d 18% and Sn p 13%) | C2 (Sn s 31%, Ag s 20% and F p 19%) | 0.0000, 0.0332, 0.3259 | 0.0000 | 0.0306 | 0.3004 | allowed |
| 3.543 | V1 (F p 33%, Sn s 28%, Ag d 21% and Sn p 12%) | C3 (Sn s 31%, F p 29% and Ag s 15%) | 0.3217, 0.0014, 0.0058 | 0.2991 | 0.0013 | 0.0054 | allowed |
| 3.625 | V1 (F p 33%, Sn s 28%, Ag d 21% and Sn p 12%) | C4 (Sn p 39% and F p 30%) | 0.0817, 0.0003, 0.0001 | 0.0778 | 0.0003 | 0.0001 | allowed |
| 3.636 | V2 (F p 31%, Sn s 31%, Ag d 24% and Sn p 10%) | C3 (Sn s 31%, F p 29% and Ag s 15%) | 0.0002, 0.0017, 0.0012 | 0.0002 | 0.0016 | 0.0011 | weak |
| 3.672 | V4 (F p 33%, Ag d 28%, Sn s 19% and Sn p 12%) | C1 (F p 26%, Sn p 26% and Sn s 14%) | 1.4681, 0.0004, 0.0006 | 1.4150 | 0.0003 | 0.0006 | allowed |
| 3.696 | V1 (F p 33%, Sn s 28%, Ag d 21% and Sn p 12%) | C5 (Sn p 47% and F p 22%) | 0.0051, 0.0004, 0.0000 | 0.0050 | 0.0004 | 0.0000 | weak |
| 3.718 | V2 (F p 31%, Sn s 31%, Ag d 24% and Sn p 10%) | C4 (Sn p 39% and F p 30%) | 0.0002, 0.0000, 0.0000 | 0.0002 | 0.0000 | 0.0000 | forbidden |

The lowest transition, at Γ, goes from F p 33%, Sn s 28%, Ag d 21% and Sn p 12% to F p 26%, Sn p 26% and Sn s 14%. It is allowed, with f = 0.531 along z.

#### The spectrum

These are rows of VASP's imaginary part, every 0.1 eV and then every 0.5, on the 3×2×2 mesh, from just under the gap, before any shift.

```
  frequency dependent IMAGINARY DIELECTRIC FUNCTION (independent particle, no local field effects) density-density
     E(ev)      X         Y         Z
    2.800000    0.000000    0.000000    0.000000
    2.900000    0.000007    0.000003    0.000023
    3.000000    0.001918    0.000595    0.005362
    3.100000    0.084104    0.021648    0.215887
    3.200000    0.592360    0.136006    1.331593
    3.300000    1.056906    0.168364    1.346694
    3.400000    0.939118    0.098319    0.518767
    3.500000    1.334351    0.119567    0.974321
    3.600000    2.777643    0.265745    2.661654
    3.700000    3.782644    0.422116    3.752066
    3.800000    4.493404    0.628195    3.703949
    3.900000    2.455607    0.522775    2.772404
    4.000000    1.441595    0.872620    1.851272
    4.100000    3.146118    2.009456    1.953589
    4.200000    3.552253    1.681776    2.325173
    4.300000    1.611738    2.954740    2.247906
    4.400000    1.419591    4.710505    2.557673
    4.500000    2.283984    6.849041    2.258897
    4.600000    3.838484    9.929379    1.740940
    4.700000    2.932581    9.814612    3.022062
    4.800000    1.672501    5.302445    3.298282
    4.900000    1.615290    2.520543    3.896638
    5.000000    1.893339    2.373065    4.190914
    5.100000    1.806829    1.855379    4.256958
    5.200000    2.536539    3.017393    4.082685
    5.300000    2.263915    4.020692    2.771068
    5.400000    2.854002    3.028278    2.588163
    5.500000    2.087482    1.510543    2.121899
    5.600000    1.012735    1.607053    1.214657
    5.700000    1.129229    2.676124    0.925692
    5.800000    0.559734    2.634455    0.496139
    5.900000    0.344656    3.229270    0.511707
    6.000000    1.263915    2.704378    0.840539
    6.100000    2.667718    1.707188    1.232124
    6.200000    3.122969    1.445203    2.115290
    6.300000    2.095811    1.408320    1.717577
    6.400000    1.882069    1.050658    0.878307
    6.500000    2.950029    0.958603    0.869164
    6.600000    2.454837    1.016630    1.024419
    6.700000    1.547990    1.005382    1.369969
    6.800000    1.783971    1.007829    1.605157
    6.900000    1.788397    1.340224    1.812829
    7.000000    2.120488    1.684720    2.049896
    7.100000    2.368462    1.716361    1.621237
    7.200000    2.243683    1.625885    1.176488
    7.300000    2.090163    1.645707    1.259215
    7.400000    2.024484    1.587638    1.292680
    7.500000    1.928426    1.687097    1.269005
    7.600000    1.534701    1.783419    1.193113
    7.700000    1.383167    1.653981    1.109455
    7.800000    1.271452    1.366263    0.948023
    7.900000    1.140103    1.267904    0.963731
    8.000000    1.174824    1.464853    1.471574
    8.100000    1.277318    1.660407    1.812468
    8.200000    1.404167    1.581414    1.526431
    8.300000    1.525379    1.411810    1.268140
    8.400000    1.567439    1.510798    1.245170
    8.500000    1.510468    1.341000    1.293169
    8.600000    1.543417    1.233489    1.168485
    8.700000    1.803602    1.378533    1.189002
    8.800000    1.583167    1.438287    1.564293
    8.900000    1.166899    1.445150    1.719983
    9.000000    1.273992    1.423136    1.468988
    9.100000    1.200447    1.238768    1.385779
    9.200000    1.161414    1.313473    1.717078
    9.300000    1.426559    1.528277    1.822195
    9.400000    1.401457    1.667365    1.646283
    9.500000    1.268248    1.684396    1.754812
    9.600000    1.473908    1.405668    1.723624
    9.700000    1.461581    1.141087    1.626238
    9.800000    1.312503    1.068668    1.561749
    9.900000    1.246097    1.025560    1.337033
   10.000000    1.311455    0.958701    1.143276
   10.100000    1.439862    1.074420    1.057070
   10.200000    1.352763    1.381831    1.166034
   10.300000    1.308142    1.425672    1.180913
   10.400000    1.259560    1.406006    1.175681
   10.500000    1.102194    1.379567    1.209978
   10.600000    1.005898    1.214276    1.191238
   10.700000    1.037920    1.284395    1.211821
   10.800000    1.159325    1.452480    1.322549
   10.900000    1.137492    1.427412    1.272237
   11.000000    1.081120    1.510772    1.150682
   11.100000    1.161777    1.413545    1.133244
   11.200000    1.179740    1.175408    1.164910
   11.300000    1.072565    1.054030    1.054413
   11.400000    1.023758    0.949170    0.955864
   11.500000    0.977581    1.004427    0.892379
   11.600000    0.950953    1.004107    0.887123
   11.700000    0.899668    1.044085    1.002191
   11.800000    0.908803    1.055307    1.015988
   11.900000    0.928533    1.034243    0.949900
   12.000000    0.887305    0.946715    0.903894
   12.100000    0.825858    0.931842    0.896839
   12.200000    0.732969    0.993238    0.861667
   12.300000    0.792444    1.020660    0.884211
   12.400000    0.833032    1.087011    0.972148
   12.500000    0.829152    1.079387    0.963623
   12.600000    0.806109    0.975907    0.902428
   12.700000    0.803769    0.934751    0.930386
   12.800000    0.841647    1.013445    1.007234
   12.900000    0.908083    1.038489    1.068729
   13.000000    0.997956    1.041372    1.134676
   13.500000    0.974677    1.114005    1.185505
   14.000000    0.999299    0.911233    1.041905
   14.500000    0.964078    0.938950    0.976388
   15.000000    0.953410    0.801348    1.036898
   15.500000    0.929948    0.790796    1.055205
   16.000000    0.959377    0.766124    0.951660
   16.500000    1.008962    0.829842    0.809565
   17.000000    1.500014    1.261318    1.176271
   17.500000    1.191479    0.907760    0.956656
   18.000000    1.014734    0.929312    0.986326
   18.500000    0.994190    1.064321    1.130646
   19.000000    1.256436    1.175128    1.416417
   19.500000    1.068346    1.312180    1.078997
   20.000000    1.319985    1.477404    1.319282
   20.500000    1.038615    1.124574    1.221995
   21.000000    1.173269    1.197519    1.120267
   21.500000    1.253117    1.083687    1.209172
   22.000000    1.291744    1.183024    1.306371
   22.500000    1.011780    1.161388    0.998488
   23.000000    0.997521    1.157076    1.096375
   23.500000    1.098918    0.874297    1.073127
   24.000000    0.895889    0.732088    0.858869
```

Every transition under 30 eV was moved up by the 0.667 eV that brings the gap to HSE06's, with its dipole kept, and ε₁ was found again. That takes the mean static permittivity from 3.11 to 2.93, with principal values from 2.89 to 2.98.

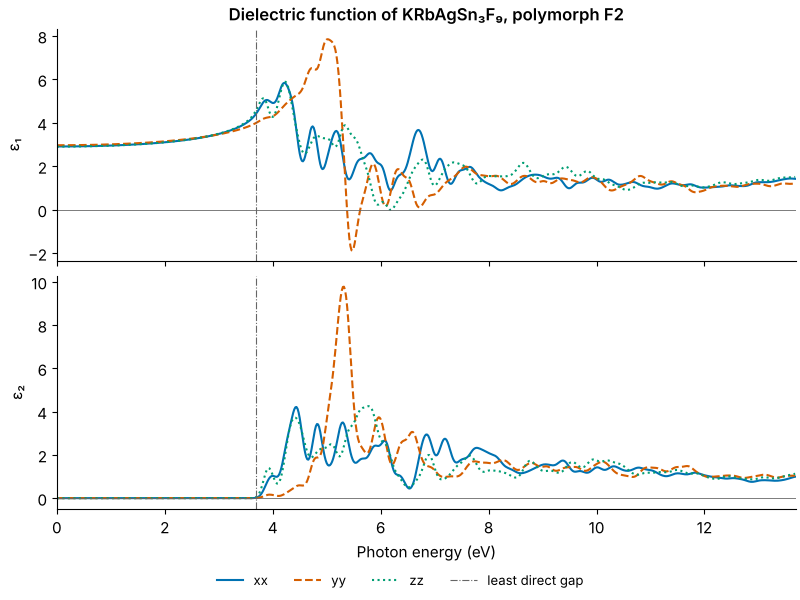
Ordering F2-58 (P1). The real (top) and imaginary (bottom) diagonal parts of the dielectric tensor from independent transitions in r²SCAN+rVV10, moved up by 0.67 eV to HSE06's gap, smoothed by 0.05 eV.

The table gives the tensor that results, in the axes above, each value as a mean over 0.02 eV. The complex index is n + ik = √ε, the absorption coefficient is α = 4πk/λ, and the reflectance face on is |(√ε − 1)/(√ε + 1)|². In the table n, k and α are those of the mean of the tensor's diagonal, and R is the mean over its three principal polarisations.

| Energy (eV) | ε₁ xx | ε₁ yy | ε₁ zz | ε₁ xy | ε₁ xz | ε₁ yz | ε₂ xx | ε₂ yy | ε₂ zz | ε₂ xy | ε₂ xz | ε₂ yz | n | k | α (1/µm) | R (%) |
| --- | --- | --- | --- | --- | --- | --- | --- | --- | --- | --- | --- | --- | --- | --- | --- | --- |
| 0.0 | 2.91 | 2.97 | 2.90 | 0.00 | -0.01 | -0.03 | 0.00 | 0.00 | 0.00 | 0.00 | 0.00 | 0.00 | 1.711 | 0.000 | 0.00 | 6.9 |
| 0.5 | 2.92 | 2.98 | 2.91 | 0.00 | -0.01 | -0.03 | 0.00 | 0.00 | 0.00 | 0.00 | 0.00 | 0.00 | 1.714 | 0.000 | 0.00 | 6.9 |
| 1.0 | 2.95 | 3.01 | 2.95 | 0.00 | -0.01 | -0.03 | 0.00 | 0.00 | 0.00 | 0.00 | 0.00 | 0.00 | 1.723 | 0.000 | 0.00 | 7.1 |
| 1.5 | 3.01 | 3.06 | 3.01 | 0.00 | -0.01 | -0.03 | 0.00 | 0.00 | 0.00 | 0.00 | 0.00 | 0.00 | 1.740 | 0.000 | 0.00 | 7.3 |
| 2.0 | 3.10 | 3.15 | 3.10 | 0.00 | -0.01 | -0.02 | 0.00 | 0.00 | 0.00 | 0.00 | 0.00 | 0.00 | 1.765 | 0.000 | 0.00 | 7.7 |
| 2.5 | 3.25 | 3.27 | 3.25 | 0.00 | -0.01 | -0.02 | 0.00 | 0.00 | 0.00 | 0.00 | 0.00 | 0.00 | 1.804 | 0.000 | 0.00 | 8.2 |
| 2.7 | 3.33 | 3.34 | 3.33 | 0.00 | -0.01 | -0.02 | 0.00 | 0.00 | 0.00 | 0.00 | 0.00 | 0.00 | 1.826 | 0.000 | 0.00 | 8.5 |
| 2.8 | 3.37 | 3.38 | 3.38 | 0.00 | -0.02 | -0.01 | 0.00 | 0.00 | 0.00 | 0.00 | 0.00 | 0.00 | 1.838 | 0.000 | 0.00 | 8.7 |
| 2.9 | 3.43 | 3.42 | 3.43 | 0.00 | -0.02 | -0.01 | 0.00 | 0.00 | 0.00 | 0.00 | 0.00 | 0.00 | 1.851 | 0.000 | 0.00 | 8.9 |
| 3.0 | 3.49 | 3.47 | 3.50 | 0.00 | -0.02 | 0.00 | 0.00 | 0.00 | 0.00 | 0.00 | 0.00 | 0.00 | 1.866 | 0.000 | 0.00 | 9.1 |
| 3.1 | 3.55 | 3.52 | 3.57 | 0.00 | -0.02 | 0.00 | 0.00 | 0.00 | 0.00 | 0.00 | 0.00 | 0.00 | 1.883 | 0.000 | 0.00 | 9.4 |
| 3.2 | 3.63 | 3.57 | 3.65 | 0.00 | -0.02 | 0.01 | 0.00 | 0.00 | 0.00 | 0.00 | 0.00 | 0.00 | 1.902 | 0.000 | 0.00 | 9.7 |
| 3.3 | 3.72 | 3.63 | 3.75 | -0.01 | -0.03 | 0.02 | 0.00 | 0.00 | 0.00 | 0.00 | 0.00 | 0.00 | 1.924 | 0.000 | 0.00 | 10.0 |
| 3.4 | 3.83 | 3.70 | 3.87 | -0.01 | -0.03 | 0.03 | 0.00 | 0.00 | 0.00 | 0.00 | 0.00 | 0.00 | 1.950 | 0.000 | 0.00 | 10.4 |
| 3.5 | 3.97 | 3.79 | 4.02 | -0.01 | -0.04 | 0.06 | 0.00 | 0.00 | 0.00 | 0.00 | 0.00 | 0.00 | 1.981 | 0.000 | 0.00 | 10.8 |
| 3.6 | 4.15 | 3.88 | 4.22 | -0.02 | -0.05 | 0.09 | 0.00 | 0.00 | 0.00 | 0.00 | 0.00 | 0.00 | 2.021 | 0.000 | 0.00 | 11.4 |
| 3.7 | 4.42 | 4.00 | 4.58 | -0.03 | -0.08 | 0.17 | 0.01 | 0.00 | 0.02 | 0.00 | 0.00 | 0.01 | 2.082 | 0.002 | 0.09 | 12.3 |
| 3.8 | 4.88 | 4.16 | 5.21 | -0.05 | -0.13 | 0.33 | 0.18 | 0.04 | 0.45 | -0.02 | -0.05 | 0.14 | 2.181 | 0.052 | 2.00 | 13.8 |
| 3.9 | 5.12 | 4.25 | 4.88 | -0.03 | -0.08 | 0.18 | 0.81 | 0.17 | 1.58 | -0.07 | -0.15 | 0.48 | 2.188 | 0.195 | 7.71 | 14.4 |
| 4.0 | 4.84 | 4.28 | 4.04 | 0.01 | 0.01 | -0.13 | 1.11 | 0.15 | 1.05 | -0.07 | -0.11 | 0.31 | 2.103 | 0.183 | 7.42 | 13.1 |
| 4.1 | 5.15 | 4.48 | 4.89 | 0.01 | -0.09 | 0.09 | 0.86 | 0.08 | 0.49 | -0.04 | -0.06 | 0.14 | 2.202 | 0.109 | 4.51 | 14.2 |
| 4.2 | 6.03 | 4.77 | 6.01 | 0.02 | -0.07 | 0.33 | 1.84 | 0.16 | 1.41 | -0.07 | -0.27 | 0.44 | 2.379 | 0.238 | 10.15 | 17.2 |
| 4.3 | 5.53 | 5.00 | 5.66 | 0.03 | 0.07 | 0.08 | 3.10 | 0.32 | 3.23 | -0.07 | -0.33 | 0.95 | 2.370 | 0.468 | 20.39 | 18.7 |
| 4.4 | 4.61 | 5.22 | 4.18 | 0.14 | 0.47 | -0.48 | 4.32 | 0.49 | 3.81 | -0.05 | -0.19 | 0.99 | 2.253 | 0.638 | 28.44 | 19.6 |
| 4.5 | 2.27 | 5.33 | 2.96 | 0.05 | 0.15 | -0.85 | 3.92 | 0.63 | 3.52 | 0.06 | 0.16 | 0.83 | 1.994 | 0.675 | 30.78 | 18.5 |
| 4.6 | 2.23 | 5.83 | 2.43 | 0.07 | 0.22 | -1.19 | 1.87 | 0.52 | 2.41 | 0.01 | 0.05 | 0.50 | 1.916 | 0.417 | 19.44 | 13.8 |
| 4.7 | 3.90 | 6.66 | 3.05 | -0.02 | -0.06 | -1.24 | 1.73 | 1.28 | 1.77 | 0.13 | 0.21 | -0.02 | 2.162 | 0.368 | 17.54 | 14.7 |
| 4.8 | 3.58 | 6.27 | 3.46 | -0.18 | 0.00 | -0.89 | 3.74 | 2.03 | 2.10 | -0.10 | -0.13 | -0.15 | 2.190 | 0.599 | 29.15 | 17.4 |
| 4.9 | 1.55 | 7.11 | 3.31 | 0.09 | 0.10 | -1.21 | 2.84 | 1.79 | 2.32 | -0.22 | -0.04 | 0.05 | 2.074 | 0.558 | 27.71 | 17.0 |
| 5.0 | 2.30 | 7.99 | 3.30 | 0.14 | 0.31 | -1.55 | 1.43 | 3.68 | 2.29 | -0.04 | -0.02 | -0.64 | 2.201 | 0.561 | 28.42 | 15.5 |
| 5.1 | 3.32 | 7.74 | 3.06 | 0.15 | 0.13 | -1.34 | 1.56 | 5.24 | 2.65 | -0.10 | 0.37 | -1.15 | 2.277 | 0.692 | 35.77 | 17.4 |
| 5.2 | 3.85 | 7.15 | 2.81 | 0.30 | -0.18 | -1.09 | 2.71 | 7.97 | 1.89 | 0.06 | 0.18 | -1.94 | 2.326 | 0.900 | 47.45 | 19.2 |
| 5.3 | 2.39 | 3.52 | 4.00 | 0.13 | -0.17 | 0.12 | 3.84 | 10.26 | 2.09 | 0.27 | -0.03 | -2.62 | 2.194 | 1.230 | 66.07 | 23.8 |
| 5.4 | 1.18 | -1.32 | 3.69 | -0.10 | 0.05 | 1.79 | 2.54 | 8.60 | 3.28 | 0.18 | -0.17 | -1.97 | 1.751 | 1.373 | 75.13 | 25.7 |
| 5.5 | 1.79 | -2.14 | 3.35 | -0.09 | 0.13 | 2.14 | 1.53 | 4.00 | 3.36 | 0.01 | 0.04 | -0.17 | 1.437 | 1.031 | 57.47 | 25.0 |
| 5.6 | 2.40 | -0.06 | 2.98 | 0.04 | 0.18 | 1.12 | 1.78 | 2.44 | 4.12 | -0.07 | 0.01 | 0.79 | 1.592 | 0.873 | 49.56 | 19.1 |
| 5.7 | 2.31 | 0.66 | 2.11 | 0.12 | 0.14 | 0.45 | 1.80 | 2.15 | 4.15 | 0.09 | 0.41 | 0.74 | 1.563 | 0.864 | 49.91 | 15.2 |
| 5.8 | 2.75 | 1.94 | 1.38 | -0.03 | -0.34 | -0.16 | 2.05 | 2.06 | 4.37 | 0.11 | 0.26 | 0.80 | 1.658 | 0.852 | 50.08 | 15.3 |
| 5.9 | 2.21 | 2.21 | 0.17 | -0.01 | -0.22 | -0.59 | 2.54 | 3.51 | 3.64 | 0.00 | -0.09 | 0.04 | 1.597 | 1.011 | 60.47 | 19.3 |
| 6.0 | 2.18 | 0.72 | 0.35 | 0.06 | -0.12 | 0.00 | 2.34 | 3.87 | 2.56 | 0.04 | -0.02 | -0.30 | 1.449 | 1.008 | 61.33 | 18.4 |
| 6.1 | 1.39 | -0.08 | 0.27 | 0.02 | -0.11 | 0.09 | 2.91 | 2.48 | 2.61 | 0.10 | -0.15 | 0.24 | 1.273 | 1.047 | 64.72 | 19.8 |
| 6.2 | 0.69 | 0.98 | -0.14 | -0.01 | 0.06 | -0.51 | 1.49 | 1.33 | 1.73 | 0.06 | -0.10 | 0.19 | 1.027 | 0.738 | 46.40 | 13.4 |
| 6.3 | 1.58 | 2.05 | 0.38 | -0.01 | 0.01 | -0.59 | 1.04 | 2.02 | 1.10 | 0.08 | 0.03 | -0.37 | 1.278 | 0.544 | 34.71 | 9.6 |
| 6.4 | 1.59 | 1.58 | 0.65 | -0.03 | -0.06 | -0.25 | 1.00 | 2.73 | 0.78 | 0.06 | -0.03 | -0.63 | 1.274 | 0.591 | 38.34 | 8.2 |
| 6.5 | 2.08 | 1.53 | 1.24 | 0.01 | -0.03 | -0.09 | 0.40 | 2.68 | 0.44 | 0.08 | -0.06 | -0.66 | 1.344 | 0.435 | 28.68 | 6.6 |
| 6.6 | 3.21 | 0.78 | 1.84 | -0.09 | 0.02 | 0.29 | 0.53 | 3.29 | 0.63 | 0.14 | -0.10 | -0.79 | 1.481 | 0.500 | 33.43 | 11.2 |
| 6.7 | 3.84 | -0.03 | 2.14 | -0.15 | 0.13 | 0.60 | 1.74 | 2.31 | 0.92 | 0.02 | -0.03 | -0.45 | 1.512 | 0.548 | 37.22 | 14.1 |
| 6.8 | 3.17 | 0.34 | 2.44 | -0.08 | 0.02 | 0.61 | 2.92 | 1.55 | 1.51 | -0.03 | 0.12 | -0.07 | 1.548 | 0.643 | 44.34 | 13.5 |
| 6.9 | 1.87 | 0.69 | 1.62 | -0.04 | -0.07 | 0.30 | 2.95 | 1.47 | 2.22 | -0.04 | -0.02 | 0.14 | 1.416 | 0.782 | 54.69 | 12.6 |
| 7.0 | 1.77 | 0.66 | 0.94 | -0.01 | 0.00 | 0.15 | 1.82 | 1.31 | 1.34 | 0.01 | -0.04 | -0.05 | 1.223 | 0.609 | 43.20 | 8.6 |
| 7.1 | 2.58 | 0.93 | 1.50 | -0.08 | 0.02 | 0.25 | 2.27 | 1.00 | 0.82 | 0.02 | -0.05 | -0.07 | 1.382 | 0.492 | 35.44 | 7.1 |
| 7.2 | 1.70 | 1.25 | 1.91 | -0.07 | 0.05 | 0.28 | 2.95 | 0.97 | 0.90 | -0.07 | -0.03 | 0.00 | 1.397 | 0.576 | 42.02 | 8.3 |
| 7.3 | 1.01 | 1.41 | 2.16 | 0.02 | 0.05 | 0.29 | 2.07 | 1.02 | 1.13 | -0.07 | 0.03 | 0.08 | 1.343 | 0.525 | 38.85 | 7.8 |
| 7.4 | 1.64 | 1.58 | 2.18 | 0.02 | 0.00 | 0.20 | 1.53 | 0.98 | 1.48 | -0.02 | 0.02 | 0.21 | 1.422 | 0.468 | 35.10 | 6.6 |
| 7.5 | 1.83 | 1.90 | 2.07 | 0.03 | 0.02 | 0.05 | 1.85 | 1.08 | 1.63 | -0.01 | -0.02 | 0.22 | 1.482 | 0.513 | 39.02 | 7.8 |
| 7.6 | 1.93 | 2.02 | 1.93 | 0.01 | 0.08 | -0.05 | 1.81 | 1.48 | 1.95 | 0.04 | 0.00 | 0.16 | 1.514 | 0.576 | 44.36 | 9.0 |
| 7.7 | 1.97 | 1.79 | 1.36 | -0.06 | 0.03 | -0.12 | 2.26 | 1.72 | 1.95 | 0.01 | 0.12 | 0.08 | 1.470 | 0.673 | 52.52 | 10.4 |
| 7.8 | 1.54 | 1.60 | 1.14 | -0.03 | -0.11 | -0.13 | 2.34 | 1.68 | 1.43 | -0.06 | 0.02 | -0.02 | 1.366 | 0.665 | 52.58 | 9.6 |
| 7.9 | 1.32 | 1.59 | 1.46 | 0.04 | 0.01 | -0.09 | 2.22 | 1.64 | 1.16 | -0.05 | -0.09 | -0.07 | 1.357 | 0.617 | 49.44 | 8.6 |
| 8.0 | 1.18 | 1.51 | 1.57 | 0.08 | 0.08 | -0.06 | 2.08 | 1.63 | 1.30 | 0.03 | 0.04 | -0.13 | 1.344 | 0.621 | 50.33 | 8.7 |
| 8.1 | 1.08 | 1.57 | 1.53 | -0.03 | -0.05 | -0.03 | 2.00 | 1.60 | 1.27 | 0.09 | 0.06 | -0.10 | 1.330 | 0.611 | 50.16 | 8.6 |
| 8.2 | 0.86 | 1.54 | 1.53 | -0.05 | -0.01 | -0.07 | 1.80 | 1.73 | 1.25 | -0.01 | -0.06 | -0.18 | 1.299 | 0.613 | 50.91 | 8.6 |
| 8.3 | 0.94 | 1.32 | 1.53 | -0.01 | 0.05 | 0.08 | 1.45 | 1.78 | 1.17 | 0.00 | 0.02 | -0.27 | 1.266 | 0.580 | 48.80 | 7.8 |
| 8.4 | 1.07 | 1.15 | 1.56 | -0.01 | -0.01 | 0.19 | 1.37 | 1.56 | 1.07 | 0.00 | 0.02 | -0.15 | 1.243 | 0.535 | 45.54 | 6.9 |
| 8.5 | 1.14 | 1.27 | 1.77 | -0.01 | 0.02 | 0.15 | 1.21 | 1.29 | 0.91 | 0.00 | -0.01 | -0.06 | 1.263 | 0.451 | 38.85 | 5.5 |
| 8.6 | 1.35 | 1.53 | 2.16 | 0.00 | 0.02 | 0.13 | 1.13 | 1.33 | 1.08 | 0.00 | 0.04 | -0.08 | 1.368 | 0.432 | 37.61 | 5.9 |
| 8.7 | 1.52 | 1.58 | 2.13 | 0.01 | -0.02 | 0.15 | 1.20 | 1.54 | 1.65 | 0.01 | 0.02 | -0.01 | 1.417 | 0.518 | 45.65 | 7.3 |
| 8.8 | 1.61 | 1.38 | 1.60 | -0.01 | 0.00 | 0.07 | 1.32 | 1.67 | 1.75 | 0.03 | -0.01 | -0.01 | 1.365 | 0.579 | 51.61 | 8.0 |
| 8.9 | 1.62 | 1.23 | 1.41 | -0.02 | 0.02 | 0.07 | 1.44 | 1.50 | 1.42 | 0.02 | 0.02 | -0.04 | 1.313 | 0.554 | 49.97 | 7.3 |
| 9.0 | 1.55 | 1.35 | 1.54 | -0.04 | -0.01 | 0.07 | 1.57 | 1.42 | 1.24 | 0.02 | 0.05 | -0.07 | 1.328 | 0.531 | 48.44 | 6.9 |
| 9.1 | 1.43 | 1.24 | 1.65 | -0.05 | -0.05 | 0.12 | 1.56 | 1.50 | 1.27 | -0.02 | 0.01 | -0.07 | 1.319 | 0.547 | 50.47 | 7.2 |
| 9.2 | 1.43 | 1.22 | 1.61 | -0.01 | -0.02 | 0.10 | 1.49 | 1.27 | 1.26 | -0.04 | -0.02 | -0.03 | 1.299 | 0.516 | 48.14 | 6.5 |
| 9.3 | 1.51 | 1.43 | 1.73 | -0.01 | -0.01 | 0.10 | 1.64 | 1.27 | 1.13 | -0.01 | -0.02 | -0.08 | 1.345 | 0.501 | 47.23 | 6.6 |
| 9.4 | 1.16 | 1.44 | 2.00 | 0.00 | 0.02 | 0.20 | 1.80 | 1.42 | 1.29 | -0.01 | -0.02 | -0.06 | 1.357 | 0.553 | 52.73 | 7.9 |
| 9.5 | 0.91 | 1.37 | 1.91 | -0.02 | 0.04 | 0.17 | 1.40 | 1.42 | 1.68 | -0.01 | 0.03 | 0.07 | 1.313 | 0.571 | 54.98 | 7.9 |
| 9.6 | 1.21 | 1.34 | 1.55 | -0.01 | -0.01 | 0.06 | 1.18 | 1.46 | 1.66 | -0.03 | 0.03 | 0.03 | 1.292 | 0.555 | 53.96 | 7.1 |
| 9.7 | 1.24 | 1.22 | 1.55 | 0.02 | -0.01 | 0.12 | 1.29 | 1.36 | 1.39 | -0.01 | 0.02 | -0.05 | 1.273 | 0.530 | 52.07 | 6.6 |
| 9.8 | 1.28 | 1.37 | 1.82 | 0.01 | -0.03 | 0.19 | 1.15 | 1.22 | 1.47 | 0.00 | 0.01 | 0.04 | 1.315 | 0.487 | 48.37 | 6.1 |
| 9.9 | 1.50 | 1.53 | 1.70 | 0.00 | -0.01 | 0.10 | 1.23 | 1.40 | 1.82 | 0.00 | -0.02 | 0.11 | 1.369 | 0.542 | 54.36 | 7.3 |
| 10.0 | 1.39 | 1.44 | 1.40 | 0.00 | 0.00 | 0.06 | 1.48 | 1.58 | 1.74 | 0.00 | 0.02 | 0.05 | 1.331 | 0.602 | 60.97 | 8.1 |
| 10.1 | 1.24 | 1.25 | 1.44 | -0.02 | -0.04 | 0.11 | 1.32 | 1.72 | 1.67 | -0.01 | 0.01 | 0.03 | 1.294 | 0.606 | 62.05 | 8.1 |
| 10.2 | 1.42 | 0.93 | 1.30 | -0.01 | -0.03 | 0.13 | 1.32 | 1.59 | 1.78 | -0.03 | -0.03 | 0.08 | 1.264 | 0.618 | 63.84 | 8.4 |
| 10.3 | 1.31 | 0.86 | 1.14 | 0.02 | 0.01 | 0.11 | 1.51 | 1.29 | 1.67 | -0.03 | -0.04 | 0.13 | 1.216 | 0.612 | 63.92 | 8.1 |
| 10.4 | 1.14 | 1.01 | 1.09 | 0.03 | 0.03 | 0.05 | 1.41 | 1.10 | 1.62 | 0.00 | 0.00 | 0.19 | 1.188 | 0.579 | 61.05 | 7.2 |
| 10.5 | 1.16 | 1.12 | 0.92 | 0.01 | -0.02 | -0.06 | 1.28 | 1.06 | 1.50 | 0.01 | 0.01 | 0.17 | 1.168 | 0.548 | 58.36 | 6.7 |
| 10.6 | 1.25 | 1.20 | 0.91 | 0.01 | -0.01 | -0.10 | 1.25 | 1.01 | 1.27 | 0.01 | -0.02 | 0.09 | 1.171 | 0.502 | 53.90 | 5.8 |
| 10.7 | 1.30 | 1.39 | 1.03 | 0.01 | 0.01 | -0.10 | 1.36 | 0.95 | 1.09 | 0.01 | -0.02 | 0.04 | 1.207 | 0.470 | 50.97 | 5.3 |
| 10.8 | 1.14 | 1.60 | 1.23 | 0.01 | 0.01 | -0.10 | 1.43 | 1.18 | 1.08 | 0.02 | -0.01 | -0.01 | 1.251 | 0.493 | 53.94 | 5.9 |
| 10.9 | 1.07 | 1.46 | 1.25 | -0.02 | 0.02 | -0.07 | 1.32 | 1.44 | 1.19 | 0.03 | 0.00 | -0.05 | 1.240 | 0.531 | 58.62 | 6.5 |
| 11.0 | 1.04 | 1.29 | 1.23 | -0.03 | 0.01 | -0.03 | 1.31 | 1.41 | 1.16 | 0.01 | 0.01 | -0.07 | 1.214 | 0.533 | 59.43 | 6.4 |
| 11.1 | 0.95 | 1.24 | 1.27 | -0.01 | 0.01 | 0.00 | 1.21 | 1.41 | 1.19 | 0.00 | 0.01 | -0.08 | 1.198 | 0.531 | 59.69 | 6.4 |
| 11.2 | 1.00 | 1.13 | 1.24 | -0.02 | 0.00 | 0.05 | 1.05 | 1.32 | 1.21 | 0.00 | 0.02 | -0.06 | 1.176 | 0.509 | 57.78 | 5.9 |
| 11.3 | 1.13 | 1.24 | 1.25 | -0.02 | -0.02 | 0.03 | 1.00 | 1.20 | 1.19 | -0.01 | 0.00 | 0.00 | 1.195 | 0.472 | 54.06 | 5.2 |
| 11.4 | 1.23 | 1.34 | 1.29 | -0.01 | 0.00 | -0.01 | 1.09 | 1.36 | 1.25 | -0.01 | -0.02 | -0.03 | 1.239 | 0.497 | 57.43 | 5.8 |
| 11.5 | 1.16 | 1.19 | 1.17 | 0.00 | 0.01 | 0.01 | 1.16 | 1.46 | 1.33 | -0.01 | 0.00 | -0.05 | 1.213 | 0.543 | 63.26 | 6.5 |
| 11.6 | 1.12 | 1.14 | 1.07 | -0.01 | 0.00 | 0.01 | 1.12 | 1.44 | 1.23 | 0.00 | 0.02 | -0.06 | 1.180 | 0.534 | 62.82 | 6.3 |
| 11.7 | 1.17 | 0.98 | 1.09 | -0.01 | -0.02 | 0.07 | 1.08 | 1.52 | 1.13 | -0.02 | 0.01 | -0.09 | 1.168 | 0.533 | 63.20 | 6.3 |
| 11.8 | 1.15 | 0.78 | 1.13 | 0.01 | -0.01 | 0.10 | 1.20 | 1.31 | 1.15 | -0.02 | -0.02 | 0.00 | 1.142 | 0.534 | 63.91 | 6.5 |
| 11.9 | 1.02 | 0.83 | 1.04 | 0.00 | 0.01 | 0.05 | 1.14 | 1.13 | 1.14 | 0.00 | -0.01 | 0.01 | 1.107 | 0.514 | 62.01 | 5.9 |
| 12.0 | 1.02 | 0.88 | 1.02 | 0.00 | 0.01 | 0.04 | 1.06 | 1.01 | 1.01 | -0.02 | 0.00 | 0.00 | 1.092 | 0.470 | 57.18 | 5.0 |
| 12.1 | 1.03 | 1.02 | 1.08 | 0.02 | 0.00 | 0.03 | 1.00 | 0.96 | 0.94 | -0.02 | 0.02 | -0.02 | 1.110 | 0.436 | 53.41 | 4.4 |
| 12.2 | 1.05 | 1.07 | 1.16 | 0.02 | -0.03 | 0.05 | 0.96 | 1.01 | 0.88 | 0.01 | 0.00 | -0.03 | 1.127 | 0.421 | 52.03 | 4.1 |
| 12.3 | 1.06 | 1.10 | 1.28 | -0.01 | -0.01 | 0.06 | 0.94 | 1.02 | 0.92 | 0.00 | -0.03 | 0.00 | 1.149 | 0.417 | 52.05 | 4.2 |
| 12.4 | 1.10 | 1.10 | 1.25 | 0.01 | 0.02 | 0.03 | 0.89 | 1.05 | 1.02 | -0.01 | -0.03 | 0.01 | 1.154 | 0.427 | 53.70 | 4.3 |
| 12.5 | 1.13 | 1.08 | 1.18 | 0.01 | 0.04 | 0.02 | 0.93 | 1.05 | 1.00 | 0.01 | -0.01 | -0.01 | 1.149 | 0.433 | 54.82 | 4.4 |
| 12.6 | 1.09 | 1.04 | 1.18 | 0.00 | 0.03 | 0.05 | 0.91 | 1.01 | 0.93 | 0.02 | 0.02 | -0.03 | 1.132 | 0.421 | 53.72 | 4.2 |
| 12.7 | 1.09 | 1.09 | 1.23 | -0.01 | -0.01 | 0.05 | 0.87 | 0.93 | 0.90 | 0.01 | 0.03 | -0.01 | 1.136 | 0.397 | 51.12 | 3.8 |
| 12.8 | 1.09 | 1.18 | 1.25 | -0.02 | -0.01 | 0.05 | 0.79 | 0.95 | 0.88 | -0.01 | -0.01 | -0.01 | 1.148 | 0.380 | 49.24 | 3.5 |
| 12.9 | 1.22 | 1.20 | 1.31 | 0.00 | 0.01 | 0.05 | 0.74 | 1.00 | 0.86 | -0.01 | 0.00 | 0.00 | 1.175 | 0.369 | 48.30 | 3.5 |
| 13.0 | 1.27 | 1.20 | 1.39 | 0.00 | -0.01 | 0.03 | 0.82 | 1.04 | 0.91 | 0.00 | 0.01 | 0.00 | 1.198 | 0.385 | 50.69 | 3.8 |
| 13.1 | 1.26 | 1.16 | 1.35 | 0.00 | 0.00 | 0.04 | 0.83 | 1.10 | 0.99 | -0.01 | -0.01 | -0.04 | 1.193 | 0.408 | 54.19 | 4.2 |
| 13.2 | 1.27 | 1.07 | 1.32 | 0.00 | 0.01 | 0.09 | 0.82 | 1.05 | 0.93 | 0.00 | 0.00 | -0.04 | 1.173 | 0.398 | 53.31 | 4.0 |
| 13.3 | 1.30 | 1.10 | 1.40 | -0.01 | 0.00 | 0.11 | 0.80 | 0.95 | 0.90 | 0.00 | 0.01 | 0.00 | 1.186 | 0.373 | 50.23 | 3.6 |
| 13.4 | 1.37 | 1.20 | 1.47 | -0.01 | 0.00 | 0.09 | 0.81 | 0.96 | 0.96 | -0.01 | -0.01 | 0.03 | 1.219 | 0.373 | 50.65 | 3.8 |
| 13.5 | 1.42 | 1.21 | 1.48 | 0.00 | 0.01 | 0.08 | 0.86 | 1.04 | 1.03 | -0.02 | -0.01 | 0.03 | 1.235 | 0.396 | 54.12 | 4.2 |
| 13.6 | 1.44 | 1.18 | 1.49 | 0.02 | 0.01 | 0.07 | 0.94 | 1.03 | 1.08 | -0.01 | 0.00 | 0.04 | 1.241 | 0.410 | 56.47 | 4.4 |
| 14.0 | 1.22 | 1.06 | 1.13 | 0.00 | -0.01 | 0.02 | 1.03 | 1.15 | 1.24 | -0.02 | 0.00 | 0.03 | 1.172 | 0.486 | 69.00 | 5.4 |
| 14.5 | 1.32 | 0.97 | 1.04 | 0.01 | 0.01 | 0.03 | 0.91 | 0.92 | 1.08 | 0.00 | 0.01 | 0.06 | 1.137 | 0.426 | 62.60 | 4.3 |
| 15.0 | 1.23 | 1.04 | 1.14 | -0.02 | -0.03 | 0.01 | 1.08 | 0.95 | 0.91 | -0.02 | 0.01 | -0.03 | 1.148 | 0.426 | 64.83 | 4.3 |
| 15.5 | 1.24 | 0.98 | 1.22 | 0.00 | 0.00 | 0.04 | 0.92 | 0.85 | 0.99 | 0.02 | 0.00 | 0.04 | 1.144 | 0.401 | 63.05 | 3.9 |
| 16.0 | 1.22 | 1.09 | 1.15 | 0.00 | -0.02 | 0.03 | 0.97 | 0.78 | 1.01 | -0.02 | -0.01 | 0.08 | 1.146 | 0.402 | 65.13 | 3.8 |
| 16.5 | 1.28 | 1.12 | 1.08 | 0.01 | 0.02 | 0.00 | 0.98 | 0.80 | 0.98 | 0.00 | -0.01 | 0.06 | 1.149 | 0.400 | 66.92 | 3.9 |
| 17.0 | 1.34 | 1.26 | 1.11 | -0.01 | 0.01 | -0.08 | 1.01 | 0.79 | 0.85 | -0.01 | 0.00 | 0.01 | 1.173 | 0.377 | 65.01 | 3.6 |
| 17.5 | 1.55 | 1.50 | 1.38 | 0.00 | 0.04 | -0.04 | 1.21 | 0.93 | 0.97 | 0.00 | 0.01 | -0.04 | 1.280 | 0.405 | 71.84 | 4.5 |
| 18.0 | 0.81 | 0.94 | 0.99 | -0.02 | 0.00 | 0.03 | 1.58 | 1.09 | 1.12 | -0.04 | -0.01 | 0.02 | 1.111 | 0.568 | 103.68 | 7.0 |
| 18.5 | 0.93 | 1.17 | 1.20 | 0.01 | -0.01 | -0.01 | 1.01 | 0.86 | 0.95 | -0.02 | 0.00 | 0.02 | 1.129 | 0.416 | 78.01 | 4.1 |
| 19.0 | 0.98 | 1.19 | 1.27 | 0.01 | -0.01 | 0.03 | 1.02 | 0.98 | 1.03 | 0.00 | 0.00 | -0.02 | 1.156 | 0.437 | 84.06 | 4.5 |
| 19.5 | 1.12 | 1.18 | 1.11 | -0.01 | 0.00 | -0.06 | 1.07 | 1.12 | 1.34 | -0.02 | -0.04 | 0.09 | 1.177 | 0.500 | 98.79 | 5.7 |
| 20.0 | 0.87 | 1.01 | 0.82 | 0.01 | -0.03 | -0.05 | 1.10 | 1.38 | 1.20 | 0.03 | 0.00 | 0.00 | 1.100 | 0.556 | 112.77 | 6.8 |
| 20.5 | 1.08 | 1.03 | 1.03 | 0.00 | 0.00 | -0.07 | 1.24 | 1.36 | 1.23 | -0.04 | -0.03 | -0.06 | 1.160 | 0.551 | 114.47 | 6.6 |
| 21.0 | 0.84 | 0.75 | 0.83 | 0.01 | 0.03 | 0.03 | 1.06 | 1.17 | 1.19 | 0.02 | 0.03 | -0.01 | 1.050 | 0.542 | 115.33 | 6.6 |
| 21.5 | 0.89 | 0.74 | 0.74 | -0.03 | -0.02 | 0.05 | 1.08 | 1.17 | 1.11 | 0.04 | -0.03 | 0.01 | 1.039 | 0.540 | 117.66 | 6.6 |
| 22.0 | 0.80 | 0.67 | 0.69 | -0.01 | -0.02 | 0.03 | 1.05 | 0.97 | 1.09 | 0.01 | 0.01 | 0.03 | 0.996 | 0.520 | 115.99 | 6.4 |
| 22.5 | 0.60 | 0.69 | 0.60 | 0.02 | 0.01 | -0.06 | 1.40 | 1.22 | 1.32 | 0.02 | -0.01 | 0.06 | 1.022 | 0.643 | 146.55 | 9.2 |
| 23.0 | 0.36 | 0.55 | 0.39 | 0.01 | 0.04 | 0.03 | 1.11 | 1.06 | 1.04 | -0.03 | -0.01 | -0.06 | 0.891 | 0.601 | 140.08 | 9.5 |
| 23.5 | 0.44 | 0.32 | 0.46 | 0.00 | -0.01 | 0.04 | 1.05 | 1.17 | 1.15 | -0.01 | 0.02 | 0.02 | 0.895 | 0.628 | 149.53 | 10.2 |
| 24.0 | 0.45 | 0.23 | 0.37 | 0.00 | -0.01 | 0.00 | 1.12 | 0.96 | 1.10 | 0.03 | -0.01 | 0.05 | 0.854 | 0.619 | 150.53 | 10.7 |
| 24.5 | 0.29 | 0.25 | 0.23 | 0.01 | -0.01 | -0.01 | 1.16 | 0.80 | 1.03 | 0.00 | 0.00 | 0.07 | 0.803 | 0.621 | 154.25 | 11.8 |
| 25.0 | 0.20 | 0.26 | 0.15 | 0.01 | 0.00 | -0.03 | 0.93 | 0.75 | 0.79 | 0.00 | -0.01 | -0.01 | 0.724 | 0.568 | 143.85 | 12.1 |

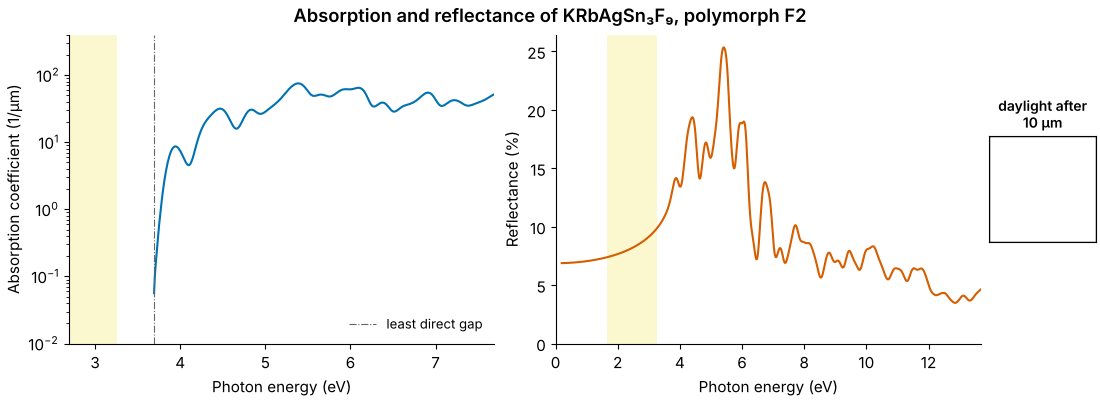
Ordering F2-58 (P1). The absorption coefficient of the mean permittivity (left), and the reflectance face on as a mean over polarisations, smoothed by 0.05 eV (middle), moved up by 0.67 eV to HSE06's gap. Yellow marks the visible range. The square is the colour of daylight after 10 µm of the crystal, with no loss to reflection.

Daylight that has passed 10 µm of the crystal has the CIELAB coordinates L* 100, a* 0, b* 0, which is colourless. With no shift it has L* 100, a* 0, b* 1, which is colourless. Daylight and the eye are the CIE's standards, D65 and the observer of 1931. Excitons, which are left out, absorb below the gap, and so could colour it.

These are the most prominent peaks of the mean ε₂ between bands below 14 eV, after smoothing by 0.1 eV. The shares are those of the transitions within 0.25 eV of each, by the shells on which they start and end.

| Energy (eV) | ε₂ | Largest shares |
| --- | --- | --- |
| 4.42 | 2.52 | F p → F p 8% |
| 5.32 | 4.69 | F p → Sn p 11% and F p → F p 10% |
| 6.86 | 1.94 | F p → Sn p 14%, F p → F p 8% and Ag d → Sn p 8% |
| 7.72 | 1.84 | F p → Sn p 18%, F p → F p 14% and F p → Sn s 10% |
| 10.08 | 1.56 | F p → Sn p 33%, F p → F p 15% and Ag d → Sn p 8% |

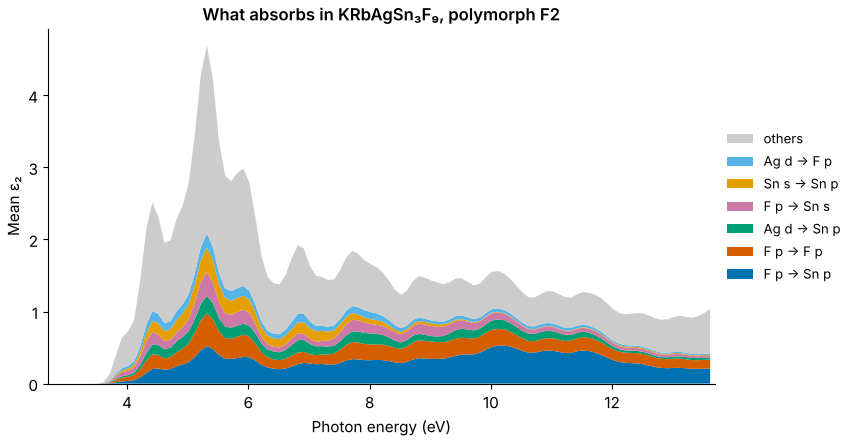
Ordering F2-58 (P1). The mean ε₂, moved up by 0.67 eV to HSE06's gap, smoothed by 0.1 eV and split by the shells on which its transitions start and end. The shares are those at the coarser mesh's points, by the states' weights in the atoms' spheres.

#### Energy loss and films

A fast electron loses energy in proportion to −Im(1/ε), which peaks at a plasmon, where ε₁ passes through zero. A peak at which ε₁ stays far from zero comes from transitions between bands, and the main plasmon can lie above the range shown. Local fields, which are left out, move such peaks, and transitions above 30 eV count here only by their static part. The curve is highest near the end of its range, and isn't reliable there, since local fields can damp such a rise strongly and the calculated bands are running out.

A free-standing film of thickness d passes the share |(1 − r²) e^(iδ) / (1 − r² e^(2iδ))|² of the light, with r = (√ε − 1)/(√ε + 1) and δ = 2π √ε d/λ. The table gives it in %, for the mean permittivity.

| Wavelength (nm) | 50 nm | 200 nm | 1000 nm |
| --- | --- | --- | --- |
| 193 | 17.3 | 0.1 | 0.0 |
| 248 | 19.4 | 0.3 | 0.0 |
| 355 | 65.6 | 80.9 | 90.4 |
| 405 | 69.2 | 91.8 | 80.2 |
| 486 | 74.9 | 71.7 | 72.3 |
| 589 | 80.7 | 88.5 | 99.9 |
| 656 | 83.5 | 98.2 | 77.4 |
| 1064 | 92.7 | 79.2 | 86.0 |
| 1550 | 96.4 | 76.2 | 88.6 |
| 2500 | 98.6 | 84.5 | 78.8 |

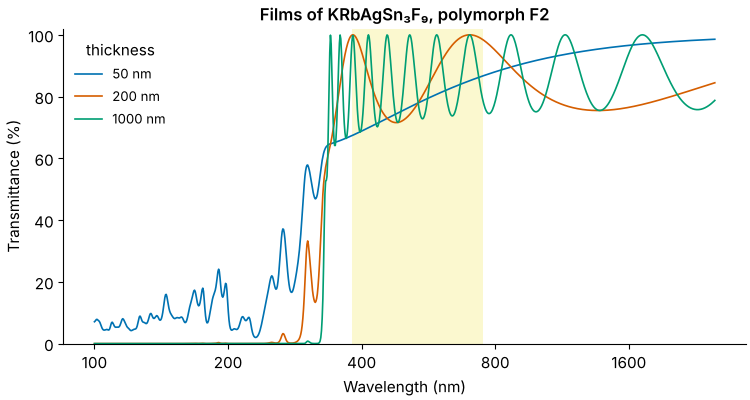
Ordering F2-58 (P1). The transmittance of free-standing films of fine grains, with their interference fringes, moved up by 0.67 eV to HSE06's gap. Yellow marks the visible range.

#### Refractive index

Under the gap the principal indices are the roots of the tensor's eigenvalues, and the birefringence is the greatest less the least. The lattice's part, which lowers the index in the infrared, is left out.

| Wavelength (nm) | Least | Middle | Greatest | Mean | Birefringence |
| --- | --- | --- | --- | --- | --- |
| 355 | 1.941 | 1.984 | 2.010 | 1.978 | 0.069 |
| 405 | 1.870 | 1.874 | 1.885 | 1.876 | 0.016 |
| 486 | 1.803 | 1.809 | 1.817 | 1.809 | 0.014 |
| 589 | 1.764 | 1.770 | 1.783 | 1.772 | 0.020 |
| 656 | 1.750 | 1.755 | 1.771 | 1.759 | 0.021 |
| 1064 | 1.718 | 1.723 | 1.742 | 1.728 | 0.024 |
| 1550 | 1.708 | 1.714 | 1.733 | 1.719 | 0.025 |
| 2500 | 1.704 | 1.709 | 1.728 | 1.714 | 0.025 |
| 5000 | 1.701 | 1.707 | 1.726 | 1.712 | 0.025 |

The Abbe number is (n₅₈₉ − 1)/(n₄₈₆ − n₆₅₆) = 0.7722/0.05079 = 15. Infrared phonons and excitons, which are missing, would both lower it.

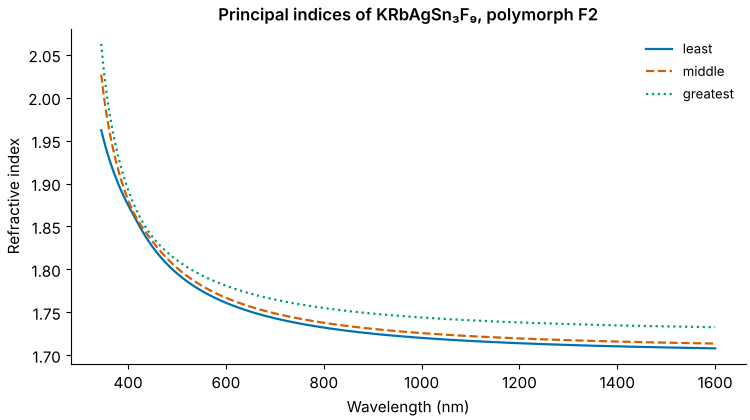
Ordering F2-58 (P1). The three principal refractive indices where the crystal doesn't absorb by direct transitions, moved up by 0.67 eV to HSE06's gap. The lattice's part is left out.

Up to 2.77 eV the mean permittivity fits Sellmeier's form n² = 1.8810 + 1.0461 λ²/(λ² − 0.05888), with λ in µm, and misses by 2.4e-04 as a root mean square. From it come the group index, n − λ dn/dλ, and the dispersion of the group velocity, λ³/(2πc²) d²n/dλ². The lattice's part, which turns the dispersion negative in the infrared, is left out.

| Wavelength (nm) | Index | Group index | Dispersion (fs²/mm) |
| --- | --- | --- | --- |
| 486 | 1.810 | 2.065 | 922 |
| 589 | 1.772 | 1.918 | 566 |
| 656 | 1.759 | 1.868 | 453 |
| 1064 | 1.728 | 1.763 | 211 |
| 1550 | 1.719 | 1.734 | 133 |
| 2500 | 1.714 | 1.720 | 79 |

#### Excitons

The band structure's run gave the edges' curvatures along x, y and z, as inverse masses in units of the free electron's: 1.869, -0.042, 0.073 for holes and 2.215, 0.136, 0.231 for electrons. Their means are 0.633 and 0.861, so the reduced mass is μ = 1/(0.633 + 0.861) = 0.669. With the electronic permittivity ε = 2.93, the hydrogen model binds an exciton by 13.606 eV × μ/ε² = 1063 meV, at a radius of 0.529 Å × ε/μ = 2.3 Å. That radius is under 8 Å, the least at which the model is trusted here, so the number only says that the exciton is tightly bound.

#### As a solar absorber

A film of thickness d with a mirror behind it absorbs the share 1 − exp(−2αd) of each energy in the standard spectrum AM1.5G (ASTM G173, 1000 W/m²), which gives its short-circuit current J. Its dark current is taken as the emission of a perfect absorber with its gap of 3.6924 eV, without spin–orbit coupling, at 300 K: J₀ = 2πq (kT)³ (x² + 2x + 2) exp(−x)/(h³c²) = 5.29e-56 mA/cm², with q the electron's charge and x the gap over kT. So a weak edge lowers the current, and isn't allowed to raise the open-circuit voltage, V = kT ln(J/J₀ + 1)/q. The efficiency is the greatest power on the diode's curve, J × V × the fill factor, over the sunlight's. All the sunlight above the gap would give 0.2 mA/cm² and 0.6%, which is Shockley and Queisser's limit. Defects, reflection and transport are left out.

| Thickness (nm) | J (mA/cm²) | Share of the light above the gap (%) | V (V) | Fill factor | Efficiency (%) |
| --- | --- | --- | --- | --- | --- |
| 50 | 0.04 | 22 | 3.208 | 0.953 | 0.1 |
| 100 | 0.07 | 35 | 3.220 | 0.954 | 0.2 |
| 200 | 0.09 | 49 | 3.229 | 0.954 | 0.3 |
| 500 | 0.12 | 65 | 3.236 | 0.954 | 0.4 |
| 1000 | 0.14 | 76 | 3.240 | 0.954 | 0.4 |
| 2000 | 0.16 | 86 | 3.243 | 0.954 | 0.5 |
| 5000 | 0.18 | 95 | 3.246 | 0.954 | 0.6 |

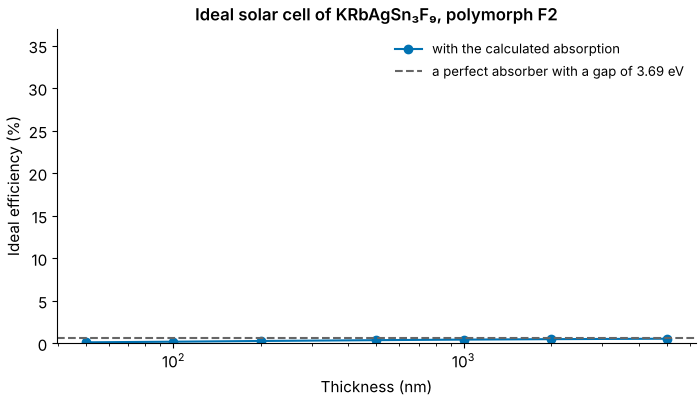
Ordering F2-58 (P1). An ideal solar cell's efficiency against the film's thickness, with two passes of the light and a perfect absorber's dark current.

#### Error bars

Each value was found again from the coarser mesh's spectrum, and with the gap raised by its own error bar. Its error bar is the root of the sum of the two changes' squares. That covers the sampling of the Brillouin zone alone. The last column has each value with r²SCAN+rVV10's own gap, and so shows how much it hangs on the functional. Neither covers excitons, local fields or the lattice's motion.

|  | Finer mesh | Coarser mesh | Gap raised by its error bar | ± | With no shift |
| --- | --- | --- | --- | --- | --- |
| Mean electronic permittivity after the shift | 2.927 | 2.926 | 2.917 | 0.009 | 3.115 |
| Least principal permittivity | 2.892 | 2.873 | 2.883 | 0.021 | 3.078 |
| Greatest principal permittivity | 2.978 | 3.012 | 2.968 | 0.035 | 3.166 |
| Mean index at 589 nm | 1.7722 | 1.7706 | 1.7682 | 0.0044 | 1.8603 |
| Birefringence at 589 nm without local fields | 0.0195 | 0.0393 | 0.0198 | 0.0198 | 0.0120 |
| Abbe number | 15.2 | 15.6 | 15.5 | 0.6 | 9.5 |
| Energy at which absorption first reaches 1 per µm (eV) | 3.771 | 3.943 | 3.808 | 0.176 | 3.113 |
| Absorption 0.5 eV above the least direct gap (1/µm) | 9.41 | 20.56 | 9.49 | 11.15 | 7.83 |
| Absorption 1 eV above the least direct gap (1/µm) | 17.06 | 37.05 | 17.19 | 19.99 | 14.45 |
| Ideal solar efficiency of a 500 nm film (%) | 0.38 | 0.07 | 0.28 | 0.32 | 3.44 |
| Ideal solar efficiency of a 2 µm film (%) | 0.50 | 0.13 | 0.38 | 0.38 | 3.90 |
| Solar limit of a perfect absorber with the same gap (%) | 0.58 | 0.58 | 0.47 | 0.12 | 4.31 |
| Reflectance at 589 nm (%) | 7.76 | 7.74 | 7.70 | 0.06 | 9.05 |

The error bar of HSE06's gaps is the 0.0376 eV between its two meshes, and covers the mesh alone.

### Ordering F2-23 (P1)

#### Set-up

The cell has 60 atoms, and these vectors in Å, which fix the axes x, y and z and all fractional coordinates: a₁ = (8.3962, 0.0160, 0.0070); a₂ = (-2.1880, 10.9945, -0.0785); a₃ = (-0.0185, -3.3403, 11.9702). The ground state is that of r²SCAN+rVV10 in VASP, at 600 eV on a 2×2×2 mesh, with 568 valence electrons.

```
       N       E                     dE             d eps       ncg     rms          rms(c)
DAV:   1    -0.716592867799E+03   -0.71659E+03   -0.41213E+01 10192   0.540E+01    0.812E+01
DAV:   2    -0.714490587028E+03    0.21023E+01   -0.87147E+00 10512   0.379E+01    0.508E+01
DAV:   3    -0.714731031244E+03   -0.24044E+00   -0.34507E+00 10640   0.131E+01    0.416E+00
DAV:   4    -0.714581004808E+03    0.15003E+00   -0.12890E+00 10312   0.128E+01    0.320E+00
DAV:   5    -0.714590052139E+03   -0.90473E-02   -0.16186E-01 10480   0.345E+00    0.989E-01
DAV:   6    -0.714593009164E+03   -0.29570E-02   -0.38265E-02 10864   0.108E+00    0.101E+00
DAV:   7    -0.714593832097E+03   -0.82293E-03   -0.15115E-02 10880   0.763E-01    0.366E-01
DAV:   8    -0.714594956323E+03   -0.11242E-02   -0.86234E-03 10880   0.458E-01    0.969E-01
DAV:   9    -0.714595188775E+03   -0.23245E-03   -0.47678E-03 10880   0.395E-01    0.583E-02
DAV:  10    -0.714595751456E+03   -0.56268E-03   -0.28988E-03 10880   0.231E-01    0.596E-01
DAV:  11    -0.714595900252E+03   -0.14880E-03   -0.17063E-03  9616   0.220E-01    0.124E-01
DAV:  12    -0.714596017047E+03   -0.11679E-03   -0.10037E-03  7040   0.126E-01    0.201E-02
DAV:  13    -0.714596102887E+03   -0.85840E-04   -0.65961E-04  6792   0.126E-01    0.218E-01
DAV:  14    -0.714596148584E+03   -0.45697E-04   -0.44287E-04  6512   0.847E-02    0.113E-02
DAV:  15    -0.714596175610E+03   -0.27026E-04   -0.27213E-04  5712   0.866E-02    0.142E-02
DAV:  16    -0.714596204702E+03   -0.29092E-04   -0.16619E-04  5192   0.622E-02    0.715E-02
DAV:  17    -0.714596218408E+03   -0.13706E-04   -0.10886E-04  4928   0.629E-02
   1 F= -.71459622E+03 E0= -.71459622E+03  d E =-.106647E-36
```

Its density was then held while many empty bands were found on other meshes. ε₂ is the sum of the squared dipoles of all the vertical transitions at each energy, broadened by Gaussians of 0.1 eV, since tetrahedra need too much memory in so large a cell. This treats electrons and holes as independent, so it has no excitons, no local fields and no transitions that need a phonon. These are the optical run's main settings.

```
ENCUT = 600
NBANDS = 591
ISMEAR = 0
SIGMA = 0.1
METAGGA = R2SCAN
LUSE_VDW = True
BPARAM = 11.95
CPARAM = 0.0093
ICHARG = 11
LOPTICS = True
OMEGAMAX = 120
NEDOS = 12001
CSHIFT = 1e-06
```

#### Convergence

Both meshes are moved off Γ by half a step, along each axis that has more than one point. A point that lies right on a light band's edge gives that edge too much weight, and here the edge is at Γ.

On the 2×1×1 mesh VASP's real part begins with the static tensor:

```
  frequency dependent      REAL DIELECTRIC FUNCTION (independent particle, no local field effects) density-density
     E(ev)        X           Y           Z
    0.000000    3.060378    3.189223    3.061939
```

On the 3×2×2 mesh VASP's real part begins with the static tensor:

```
  frequency dependent      REAL DIELECTRIC FUNCTION (independent particle, no local field effects) density-density
     E(ev)        X           Y           Z
    0.000000    3.079673    3.150029    3.092400
```

| Mesh | Distinct points | Bands | Complete to (eV) | Least direct gap (eV) | ε₁(0) along x | Along y | Along z | Mean |
| --- | --- | --- | --- | --- | --- | --- | --- | --- |
| 2×1×1 | 1 | 592 | 24.51 | 3.354 | 3.060 | 3.189 | 3.062 | 3.103 |
| 3×2×2 | 6 | 592 | 24.52 | 3.180 | 3.080 | 3.150 | 3.092 | 3.107 |

A run is complete up to its top band's lowest level, measured from the valence top. VASP rounds the number of bands up to suit its processors, so two meshes can have unlike numbers. The finer mesh is the one used from here on. As a check, the static limit was also summed directly from the dipoles at the mesh's points, as ε = 1 + (8π e²/V) Σ w r²/ΔE, where r² is the squared dipole as a mean over x, y and z, with e² = 14.400 eV Å, V = 1103.27 Å³ and w each point's weight with its spins. That gives 3.107, against 3.107 from VASP. Up to 22 eV, where both runs are complete, this sum is 2.957 on the coarser mesh and 2.959 on the finer. The table shows how this sum and the oscillator strengths build up with the transitions' energy.

| Up to (eV) | ε₁(0) so far | Electrons' worth of strength |
| --- | --- | --- |
| 4 | 1.224 | 2.42 |
| 5 | 1.681 | 9.98 |
| 6 | 1.926 | 15.68 |
| 7 | 2.091 | 21.21 |
| 8 | 2.221 | 26.99 |
| 9 | 2.330 | 33.27 |
| 10 | 2.425 | 40.11 |
| 11 | 2.500 | 46.75 |
| 12 | 2.557 | 52.79 |
| 14 | 2.655 | 66.01 |
| 16 | 2.735 | 80.36 |
| 18 | 2.812 | 98.24 |
| 20 | 2.889 | 120.70 |
| 22 | 2.959 | 145.41 |
| 24 | 3.019 | 170.52 |
| 26 | 3.054 | 187.78 |
| 28 | 3.076 | 200.79 |
| 30 | 3.085 | 206.39 |
| all | 3.107 | 234.56 |

A complete set of bands would give about the cell's 568 electrons, so 333 are missing, all in transitions above 24.52 eV. One electron's strength at the energy ΔE adds (4π e² ħ²/mV)/ΔE² = 1.25 eV²/ΔE² to the static permittivity. So the permittivity here is too low, by at most 333 × 1.25/24.52² = 0.69, and by less as far as those transitions lie higher.

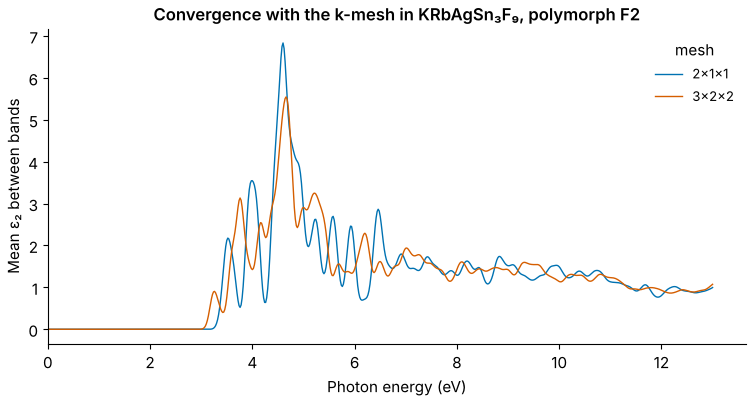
Ordering F2-23 (P1). The mean ε₂ of transitions between bands on each k-mesh, as calculated, with no shift and no further smoothing.

#### The gap

The band edges were sought on the finer mesh and in a further run at the held density, at Γ and at the band edges' own points. These are VASP's levels in eV round the gap, where the edges and the least direct gap lie.

```
 k-point     2 :       0.0000    0.5000    0.0000
  band No.  band energies     occupation
    283       1.2516      2.00000
    284       1.3147      2.00000
    285       4.3312      0.00000
    286       4.7251      0.00000
 k-point     3 :       0.0000    0.0000    0.0000
  band No.  band energies     occupation
    283       1.2027      2.00000
    284       1.3146      2.00000
    285       4.3307      0.00000
    286       4.5094      0.00000
```

So r²SCAN+rVV10 has the valence top at (0, 0.5, 0) and the conduction bottom at Γ, and its gap is 4.3307 − 1.3147 = 3.016 eV. The least direct gap is 3.016 eV, at Γ.

A semilocal functional tends to make gaps too narrow, so the levels were calculated again in the hybrid HSE06. A gap needs fewer k-points than a spectrum does. It was run at 500 eV on a 2×2×1 mesh, with the band edges' own points added at no weight where the mesh lacks them. r²SCAN was run first with the same settings and no rVV10, to give the starting orbitals and a gap to compare with.

```
 k-point     3 :       0.0000    0.5000    0.0000
  band No.  band energies     occupation
    283       1.2622      2.00000
    284       1.3282      2.00000
    285       4.3912      0.00000
    286       4.7630      0.00000
 k-point     1 :       0.0000    0.0000    0.0000
  band No.  band energies     occupation
    283       1.2147      2.00000
    284       1.3281      2.00000
    285       4.3904      0.00000
    286       4.5572      0.00000
```

Its gap is 4.3904 − 1.3282 = 3.062 eV, and its least direct gap among these few points 3.062 eV. The hybrid then took these settings and cycles.

```
ENCUT = 500
NBANDS = 304
GGA = PE
LHFCALC = True
HFSCREEN = 0.20787
PRECFOCK = Fast
```

```
       N       E                     dE             d eps       ncg     rms          rms(c)
DAV:   1    -0.338250621488E+03   -0.33825E+03   -0.11171E+01  4336   0.127E+01    0.598E+00
DAV:   2    -0.338402591409E+03   -0.15197E+00   -0.96519E-01  4864   0.670E+00    0.707E+00
DAV:   3    -0.338421923093E+03   -0.19332E-01   -0.13334E-01  4240   0.200E+00    0.586E+00
DAV:   4    -0.338427893641E+03   -0.59705E-02   -0.40464E-02  3568   0.142E+00    0.519E+00
DAV:   5    -0.338430466412E+03   -0.25728E-02   -0.14517E-02  1912   0.670E-01    0.429E+00
DAV:   6    -0.338431932274E+03   -0.14659E-02   -0.90473E-03  1808   0.705E-01    0.362E+00
DAV:   7    -0.338432840003E+03   -0.90773E-03   -0.60740E-03  1632   0.526E-01    0.293E+00
DAV:   8    -0.338433411090E+03   -0.57109E-03   -0.39923E-03  1480   0.625E-01
   1 F= -.33843341E+03 E0= -.33843341E+03  d E =-.892998E-12
```

These are its levels at every point that was run.

```
 k-point     1 :       0.0000    0.0000    0.0000
  band No.  band energies     occupation
    283       0.7790      2.00000
    284       0.9240      2.00000
    285       4.6085      0.00000
    286       4.8565      0.00000
 k-point     2 :       0.5000    0.0000    0.0000
  band No.  band energies     occupation
    283       0.8191      2.00000
    284       0.8308      2.00000
    285       5.0877      0.00000
    286       5.1310      0.00000
 k-point     3 :       0.0000    0.5000    0.0000
  band No.  band energies     occupation
    283       0.8255      2.00000
    284       0.9238      2.00000
    285       4.6087      0.00000
    286       5.0724      0.00000
 k-point     4 :       0.5000    0.5000    0.0000
  band No.  band energies     occupation
    283       0.8296      2.00000
    284       0.8424      2.00000
    285       5.0693      0.00000
    286       5.1558      0.00000
```

The valence top lies at Γ and the conduction bottom at Γ, so the gap is 4.6085 − 0.9240 = 3.685 eV. Among these points the least direct gap is 3.684 eV, at Γ. At the same settings the hybrid thus changes the gap by +0.622 eV. Those settings, with no rVV10, a lower cutoff and fewer points, take the gap from r²SCAN+rVV10's 3.016 to 3.062 eV, which no error bar here covers. Against the gap of the spectrum's own bands, HSE06's lies 3.6845 − 3.0160 = 0.6685 eV higher. Moving all their empty levels up by that puts their least direct gap at 3.016 + 0.668 = 3.68 eV.

For an error bar both were run again on a 1×1×1 mesh. First r²SCAN, then HSE06:

```
 k-point     2 :       0.0000    0.5000    0.0000
  band No.  band energies     occupation
    283       1.2578      2.00000
    284       1.3204      2.00000
    285       4.3880      0.00000
    286       4.7665      0.00000
 k-point     1 :       0.0000    0.0000    0.0000
  band No.  band energies     occupation
    283       1.2103      2.00000
    284       1.3202      2.00000
    285       4.3873      0.00000
    286       4.5612      0.00000
```

```
 k-point     1 :       0.0000    0.0000    0.0000
  band No.  band energies     occupation
    283       0.7704      2.00000
    284       0.9003      2.00000
    285       4.6228      0.00000
    286       4.8645      0.00000
 k-point     2 :       0.0000    0.5000    0.0000
  band No.  band energies     occupation
    283       0.8095      2.00000
    284       0.8919      2.00000
    285       4.6218      0.00000
    286       5.0743      0.00000
```

Here the gaps are 4.3873 − 1.3204 = 3.067 eV and 4.6218 − 0.9003 = 3.722 eV, so the hybrid's change is +0.655 eV. HSE06's gaps on the two meshes differ by |3.6845 − 3.7215| = 0.0370 eV.

Heavy atoms' orbitals make up part of the band edges, so r²SCAN was also run with spinors and spin–orbit coupling, self-consistently on a 2×1×1 mesh with the band edges' own points added. These are the edges without the coupling, and then with it, where each level holds one electron.

```
 k-point     3 :       0.0000    0.5000    0.0000
  band No.  band energies     occupation
    283       1.0810      2.00000
    284       1.1465      2.00000
    285       4.2096      0.00000
    286       4.5823      0.00000
 k-point     1 :       0.0000    0.0000    0.0000
  band No.  band energies     occupation
    283       1.0334      2.00000
    284       1.1464      2.00000
    285       4.2088      0.00000
    286       4.3764      0.00000
```

```
 k-point     3 :       0.0000    0.5000    0.0000
  band No.  band energies     occupation
    565       1.0853      1.00000
    566       1.0853      1.00000
    567       1.1509      1.00000
    568       1.1509      1.00000
    569       4.2048      0.00000
    570       4.2048      0.00000
    571       4.5813      0.00000
    572       4.5813      0.00000
 k-point     1 :       0.0000    0.0000    0.0000
  band No.  band energies     occupation
    565       1.0381      1.00000
    566       1.0381      1.00000
    567       1.1507      1.00000
    568       1.1507      1.00000
    569       4.2041      0.00000
    570       4.2041      0.00000
    571       4.3750      0.00000
    572       4.3750      0.00000
```

The gap goes from 4.2088 − 1.1465 = 3.062 eV to 4.2041 − 1.1509 = 3.053 eV, a change of -0.009 eV. Added to HSE06's gap, that gives 3.68 eV. The spectrum below leaves the coupling out.

#### Which transitions are allowed

A transition's oscillator strength along an axis is f = ΔE |r|² / (ħ²/2m), with r the dipole between its two states, read from VASP's file WAVEDER. It is added up over degenerate levels, for one spin. ħ²/2m is 3.810 eV Å². Here and below, physical constants are CODATA's. V1 is the highest filled band and C1 the lowest empty one. Here a transition counts as allowed if f reaches 0.05 along some axis, as forbidden if it stays under 0.001, and as weak in between. These are the lowest at the points of the further run, among those from at most the 11 highest filled bands to at most the 7 lowest empty ones, with r²SCAN+rVV10's own energies.

At (0.167, 0.25, 0.25):

| ΔE (eV) | From | To | r² along x, y, z (Å²) | f along x | f along y | f along z | Kind |
| --- | --- | --- | --- | --- | --- | --- | --- |
| 3.180 | V1 (F p 33%, Sn s 28%, Ag d 22% and Sn p 11%) | C1 (F p 25%, Sn p 22%, Sn s 18% and Ag s 11%) | 0.0079, 0.0012, 0.0091 | 0.0066 | 0.0010 | 0.0076 | weak |
| 3.224 | V2 (F p 33%, Sn s 28%, Ag d 21% and Sn p 12%) | C1 (F p 25%, Sn p 22%, Sn s 18% and Ag s 11%) | 0.1559, 0.0201, 0.4054 | 0.1320 | 0.0170 | 0.3431 | allowed |
| 3.410 | V1 (F p 33%, Sn s 28%, Ag d 22% and Sn p 11%) | C2 (Sn s 29%, F p 23%, Ag s 17% and Sn p 11%) | 0.1921, 0.0255, 0.0756 | 0.1719 | 0.0228 | 0.0676 | allowed |
| 3.440 | V3 (F p 38%, Sn s 22%, Ag d 21% and Sn p 13%) | C1 (F p 25%, Sn p 22%, Sn s 18% and Ag s 11%) | 0.0008, 0.0008, 0.0014 | 0.0007 | 0.0007 | 0.0013 | weak |
| 3.454 | V2 (F p 33%, Sn s 28%, Ag d 21% and Sn p 12%) | C2 (Sn s 29%, F p 23%, Ag s 17% and Sn p 11%) | 0.0237, 0.0006, 0.0024 | 0.0215 | 0.0006 | 0.0022 | weak |
| 3.552 | V1 (F p 33%, Sn s 28%, Ag d 22% and Sn p 11%) | C3 (F p 27%, Sn s 27%, Sn p 15% and Ag s 11%) | 0.0167, 0.0067, 0.0110 | 0.0156 | 0.0063 | 0.0103 | weak |
| 3.597 | V2 (F p 33%, Sn s 28%, Ag d 21% and Sn p 12%) | C3 (F p 27%, Sn s 27%, Sn p 15% and Ag s 11%) | 0.5031, 0.0300, 0.2173 | 0.4750 | 0.0283 | 0.2051 | allowed |
| 3.670 | V3 (F p 38%, Sn s 22%, Ag d 21% and Sn p 13%) | C2 (Sn s 29%, F p 23%, Ag s 17% and Sn p 11%) | 0.0660, 0.0346, 0.4828 | 0.0636 | 0.0333 | 0.4650 | allowed |
| 3.745 | V4 (F p 34%, Ag d 26%, Sn s 21% and Sn p 12%) | C1 (F p 25%, Sn p 22%, Sn s 18% and Ag s 11%) | 0.6752, 0.0194, 0.2764 | 0.6637 | 0.0191 | 0.2717 | allowed |
| 3.773 | V1 (F p 33%, Sn s 28%, Ag d 22% and Sn p 11%) | C4 (Sn p 41% and F p 28%) | 0.0475, 0.0009, 0.0190 | 0.0470 | 0.0009 | 0.0188 | weak |
| 3.813 | V3 (F p 38%, Sn s 22%, Ag d 21% and Sn p 13%) | C3 (F p 27%, Sn s 27%, Sn p 15% and Ag s 11%) | 0.0016, 0.0029, 0.0010 | 0.0016 | 0.0029 | 0.0010 | weak |
| 3.817 | V2 (F p 33%, Sn s 28%, Ag d 21% and Sn p 12%) | C4 (Sn p 41% and F p 28%) | 0.0142, 0.0068, 0.0079 | 0.0142 | 0.0068 | 0.0079 | weak |

At (0, 0.5, 0):

| ΔE (eV) | From | To | r² along x, y, z (Å²) | f along x | f along y | f along z | Kind |
| --- | --- | --- | --- | --- | --- | --- | --- |
| 3.016 | V1 (F p 33%, Sn s 28%, Ag d 21% and Sn p 12%) | C1 (Sn p 27%, F p 26% and Sn s 13%) | 0.0001, 0.0433, 0.7259 | 0.0001 | 0.0343 | 0.5747 | allowed |
| 3.080 | V2 (F p 33%, Sn s 30%, Ag d 23% and Sn p 10%) | C1 (Sn p 27%, F p 26% and Sn s 13%) | 0.0000, 0.0010, 0.0143 | 0.0000 | 0.0008 | 0.0115 | weak |
| 3.304 | V3 (F p 42%, Sn s 20%, Ag d 18% and Sn p 13%) | C1 (Sn p 27%, F p 26% and Sn s 13%) | 0.0003, 0.0020, 0.0000 | 0.0002 | 0.0018 | 0.0000 | weak |
| 3.410 | V1 (F p 33%, Sn s 28%, Ag d 21% and Sn p 12%) | C2 (Sn s 33%, F p 24% and Ag s 19%) | 0.0033, 0.0003, 0.0047 | 0.0030 | 0.0003 | 0.0042 | weak |
| 3.474 | V2 (F p 33%, Sn s 30%, Ag d 23% and Sn p 10%) | C2 (Sn s 33%, F p 24% and Ag s 19%) | 0.1293, 0.0002, 0.0007 | 0.1179 | 0.0002 | 0.0006 | allowed |
| 3.538 | V1 (F p 33%, Sn s 28%, Ag d 21% and Sn p 12%) | C3 (Sn s 31%, F p 29% and Ag s 15%) | 0.1573, 0.0019, 0.0039 | 0.1460 | 0.0018 | 0.0036 | allowed |
| 3.601 | V2 (F p 33%, Sn s 30%, Ag d 23% and Sn p 10%) | C3 (Sn s 31%, F p 29% and Ag s 15%) | 0.0170, 0.0002, 0.0006 | 0.0161 | 0.0002 | 0.0006 | weak |
| 3.656 | V4 (F p 33%, Ag d 27%, Sn s 19% and Sn p 12%) | C1 (Sn p 27%, F p 26% and Sn s 13%) | 1.4165, 0.0011, 0.0001 | 1.3593 | 0.0010 | 0.0001 | allowed |
| 3.668 | V1 (F p 33%, Sn s 28%, Ag d 21% and Sn p 12%) | C4 (Sn p 37% and F p 29%) | 0.3297, 0.0007, 0.0008 | 0.3174 | 0.0007 | 0.0008 | allowed |
| 3.698 | V3 (F p 42%, Sn s 20%, Ag d 18% and Sn p 13%) | C2 (Sn s 33%, F p 24% and Ag s 19%) | 0.0000, 0.0234, 0.3489 | 0.0000 | 0.0227 | 0.3386 | allowed |
| 3.711 | V1 (F p 33%, Sn s 28%, Ag d 21% and Sn p 12%) | C5 (Sn p 45% and F p 23%) | 0.0027, 0.0009, 0.0006 | 0.0026 | 0.0009 | 0.0006 | weak |
| 3.731 | V2 (F p 33%, Sn s 30%, Ag d 23% and Sn p 10%) | C4 (Sn p 37% and F p 29%) | 0.0021, 0.0004, 0.0000 | 0.0021 | 0.0004 | 0.0000 | weak |

At Γ:

| ΔE (eV) | From | To | r² along x, y, z (Å²) | f along x | f along y | f along z | Kind |
| --- | --- | --- | --- | --- | --- | --- | --- |
| 3.016 | V1 (F p 33%, Sn s 28%, Ag d 21% and Sn p 12%) | C1 (Sn p 27%, F p 26% and Sn s 14%) | 0.0000, 0.0685, 0.7043 | 0.0000 | 0.0542 | 0.5576 | allowed |
| 3.128 | V2 (F p 31%, Sn s 30%, Ag d 24% and Sn p 10%) | C1 (Sn p 27%, F p 26% and Sn s 14%) | 0.0008, 0.0003, 0.0062 | 0.0007 | 0.0002 | 0.0051 | weak |
| 3.195 | V1 (F p 33%, Sn s 28%, Ag d 21% and Sn p 12%) | C2 (Sn s 31%, Ag s 20% and F p 19%) | 0.0006, 0.0004, 0.0126 | 0.0005 | 0.0004 | 0.0106 | weak |
| 3.303 | V3 (F p 42%, Sn s 20%, Ag d 18% and Sn p 13%) | C1 (Sn p 27%, F p 26% and Sn s 14%) | 0.0003, 0.0031, 0.0023 | 0.0002 | 0.0027 | 0.0020 | weak |
| 3.307 | V2 (F p 31%, Sn s 30%, Ag d 24% and Sn p 10%) | C2 (Sn s 31%, Ag s 20% and F p 19%) | 0.1354, 0.0002, 0.0004 | 0.1175 | 0.0002 | 0.0003 | allowed |
| 3.482 | V3 (F p 42%, Sn s 20%, Ag d 18% and Sn p 13%) | C2 (Sn s 31%, Ag s 20% and F p 19%) | 0.0002, 0.0261, 0.3516 | 0.0002 | 0.0238 | 0.3212 | allowed |
| 3.539 | V1 (F p 33%, Sn s 28%, Ag d 21% and Sn p 12%) | C3 (Sn s 30%, F p 29% and Ag s 15%) | 0.2547, 0.0008, 0.0006 | 0.2365 | 0.0007 | 0.0005 | allowed |
| 3.651 | V2 (F p 31%, Sn s 30%, Ag d 24% and Sn p 10%) | C3 (Sn s 30%, F p 29% and Ag s 15%) | 0.0001, 0.0006, 0.0006 | 0.0001 | 0.0006 | 0.0006 | forbidden |
| 3.656 | V4 (F p 33%, Ag d 27%, Sn s 19% and Sn p 12%) | C1 (Sn p 27%, F p 26% and Sn s 14%) | 1.4046, 0.0004, 0.0003 | 1.3479 | 0.0004 | 0.0003 | allowed |
| 3.661 | V1 (F p 33%, Sn s 28%, Ag d 21% and Sn p 12%) | C4 (Sn p 36% and F p 30%) | 0.0137, 0.0004, 0.0036 | 0.0132 | 0.0004 | 0.0034 | weak |
| 3.707 | V1 (F p 33%, Sn s 28%, Ag d 21% and Sn p 12%) | C5 (Sn p 47% and F p 22%) | 0.0805, 0.0008, 0.0011 | 0.0783 | 0.0007 | 0.0011 | allowed |
| 3.773 | V2 (F p 31%, Sn s 30%, Ag d 24% and Sn p 10%) | C4 (Sn p 36% and F p 30%) | 0.0036, 0.0000, 0.0017 | 0.0036 | 0.0000 | 0.0017 | weak |

The lowest transition, at (0, 0.5, 0), goes from F p 33%, Sn s 28%, Ag d 21% and Sn p 12% to Sn p 27%, F p 26% and Sn s 13%. It is allowed, with f = 0.575 along z.

#### The spectrum

These are rows of VASP's imaginary part, every 0.1 eV and then every 0.5, on the 3×2×2 mesh, from just under the gap, before any shift.

```
  frequency dependent IMAGINARY DIELECTRIC FUNCTION (independent particle, no local field effects) density-density
     E(ev)      X         Y         Z
    2.800000    0.000000    0.000000    0.000000
    2.900000    0.000012    0.000003    0.000031
    3.000000    0.002628    0.000623    0.007565
    3.100000    0.092361    0.022071    0.278183
    3.200000    0.539088    0.124189    1.521634
    3.300000    0.855642    0.140578    1.354765
    3.400000    0.760648    0.090652    0.454336
    3.500000    1.170736    0.114849    0.944215
    3.600000    2.689538    0.247627    2.632418
    3.700000    3.970690    0.388215    3.772900
    3.800000    4.396078    0.674090    3.770657
    3.900000    2.210919    0.679018    2.573203
    4.000000    1.460241    0.924431    1.927758
    4.100000    2.804402    2.105518    1.594239
    4.200000    3.518147    1.664610    2.288266
    4.300000    1.528406    3.045814    2.256354
    4.400000    1.609079    4.768167    2.618013
    4.500000    2.245527    6.968123    2.350348
    4.600000    3.602160    9.962871    2.016701
    4.700000    3.147541    9.411128    3.260319
    4.800000    1.808979    4.944832    3.175349
    4.900000    1.356182    2.560694    3.638787
    5.000000    1.989449    2.481114    4.257280
    5.100000    1.963414    2.018838    4.606625
    5.200000    2.591015    3.093694    4.007035
    5.300000    2.495715    3.792341    3.025108
    5.400000    2.647764    2.690943    2.551918
    5.500000    1.833172    1.398886    1.824252
    5.600000    1.006491    1.789405    1.179253
    5.700000    1.195484    2.554283    0.966874
    5.800000    0.611584    2.927814    0.579080
    5.900000    0.359866    3.148415    0.536646
    6.000000    1.280886    2.196983    0.812503
    6.100000    2.768913    1.759946    1.233291
    6.200000    3.311239    1.594140    1.957504
    6.300000    2.222486    1.427850    1.531464
    6.400000    2.219310    1.042800    0.888816
    6.500000    2.968620    0.968164    0.913172
    6.600000    1.955371    1.029842    1.027448
    6.700000    1.474400    1.088670    1.443505
    6.800000    1.848949    1.066902    1.623190
    6.900000    1.808308    1.368365    1.756829
    7.000000    2.070957    1.663647    2.061408
    7.100000    2.245520    1.661067    1.548609
    7.200000    2.367997    1.714697    1.215213
    7.300000    2.275124    1.657308    1.275269
    7.400000    1.990394    1.631081    1.141333
    7.500000    1.769587    1.678420    1.259481
    7.600000    1.421073    1.764641    1.209479
    7.700000    1.359416    1.764702    1.086548
    7.800000    1.263492    1.399898    0.963993
    7.900000    1.178880    1.295571    1.024314
    8.000000    1.263935    1.491252    1.522004
    8.100000    1.372756    1.695999    1.757087
    8.200000    1.284576    1.586010    1.473352
    8.300000    1.344359    1.406565    1.259832
    8.400000    1.550268    1.487899    1.246011
    8.500000    1.614406    1.314526    1.336779
    8.600000    1.712093    1.257875    1.208605
    8.700000    1.759933    1.391679    1.213476
    8.800000    1.408648    1.420357    1.549615
    8.900000    1.138085    1.421550    1.711270
    9.000000    1.296893    1.442630    1.534469
    9.100000    1.247909    1.237288    1.430297
    9.200000    1.210906    1.318384    1.716413
    9.300000    1.431307    1.553625    1.808901
    9.400000    1.410724    1.614012    1.676490
    9.500000    1.320710    1.628660    1.674243
    9.600000    1.500105    1.393496    1.717305
    9.700000    1.419534    1.130656    1.631901
    9.800000    1.236825    1.050021    1.539631
    9.900000    1.263748    1.050349    1.332722
   10.000000    1.334690    0.951866    1.134662
   10.100000    1.422379    1.082168    1.079397
   10.200000    1.334305    1.390086    1.176093
   10.300000    1.294577    1.415848    1.169975
   10.400000    1.246141    1.428609    1.207255
   10.500000    1.077221    1.385517    1.235890
   10.600000    0.994727    1.236137    1.202232
   10.700000    1.059637    1.327803    1.268965
   10.800000    1.187673    1.423392    1.336504
   10.900000    1.157344    1.407684    1.229286
   11.000000    1.047158    1.494608    1.149202
   11.100000    1.123616    1.364479    1.147151
   11.200000    1.151406    1.148753    1.121647
   11.300000    1.044446    1.029290    1.019512
   11.400000    1.013062    0.959687    0.913451
   11.500000    1.006945    0.993036    0.884149
   11.600000    0.937365    0.993691    0.912375
   11.700000    0.893444    1.068707    0.989173
   11.800000    0.912417    1.054506    1.015295
   11.900000    0.948389    1.026849    0.949191
   12.000000    0.912579    0.963954    0.914700
   12.100000    0.783294    0.946826    0.911737
   12.200000    0.735954    0.978691    0.884678
   12.300000    0.785132    1.004502    0.905875
   12.400000    0.815357    1.056271    0.948476
   12.500000    0.822704    1.030628    0.913237
   12.600000    0.831435    0.955607    0.894240
   12.700000    0.810303    0.944687    0.957318
   12.800000    0.843108    0.976568    0.966191
   12.900000    0.924076    0.988256    1.012792
   13.000000    1.033839    1.037836    1.144532
   13.500000    0.959289    1.140803    1.179924
   14.000000    0.967879    0.884744    1.065030
   14.500000    0.957000    0.965643    0.973236
   15.000000    0.964904    0.822880    1.033470
   15.500000    0.955291    0.790879    1.064756
   16.000000    0.936345    0.759066    0.938636
   16.500000    1.070356    0.847513    0.812524
   17.000000    1.475079    1.134698    1.120217
   17.500000    1.157663    0.924632    0.990356
   18.000000    1.056396    0.937504    0.956593
   18.500000    1.008060    1.026803    1.050180
   19.000000    1.132148    1.230666    1.392216
   19.500000    1.063899    1.284243    1.139277
   20.000000    1.346053    1.454810    1.243260
   20.500000    1.028648    1.093905    1.206207
   21.000000    1.243899    1.160078    1.235777
   21.500000    1.201915    1.021001    1.182193
   22.000000    1.264607    1.174882    1.226831
   22.500000    1.141936    1.131086    1.045523
   23.000000    1.070659    1.096854    1.127594
   23.500000    1.019247    0.904647    1.018724
   24.000000    0.910282    0.720105    0.783354
```

Every transition under 30 eV was moved up by the 0.668 eV that brings the gap to HSE06's, with its dipole kept, and ε₁ was found again. That takes the mean static permittivity from 3.11 to 2.92, with principal values from 2.89 to 2.97.

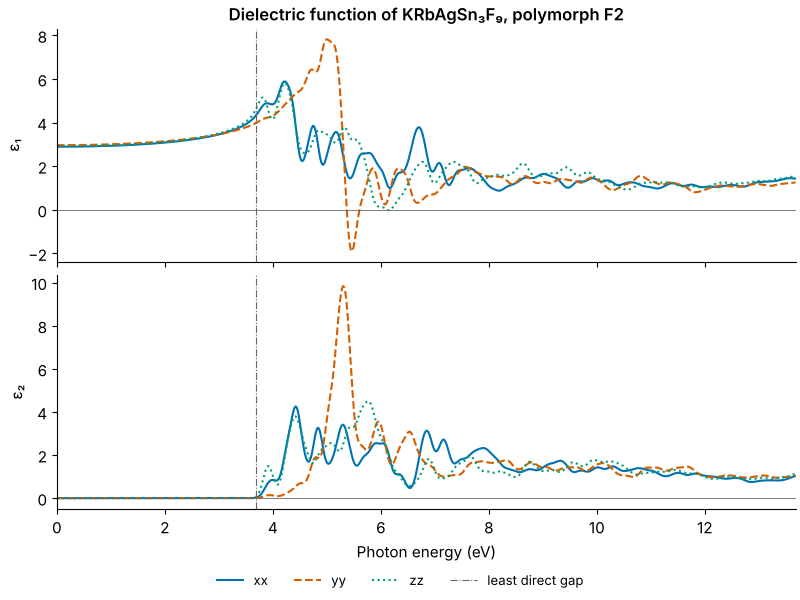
Ordering F2-23 (P1). The real (top) and imaginary (bottom) diagonal parts of the dielectric tensor from independent transitions in r²SCAN+rVV10, moved up by 0.67 eV to HSE06's gap, smoothed by 0.05 eV.

The table gives the tensor that results, in the axes above, each value as a mean over 0.02 eV. The complex index is n + ik = √ε, the absorption coefficient is α = 4πk/λ, and the reflectance face on is |(√ε − 1)/(√ε + 1)|². In the table n, k and α are those of the mean of the tensor's diagonal, and R is the mean over its three principal polarisations.

| Energy (eV) | ε₁ xx | ε₁ yy | ε₁ zz | ε₁ xy | ε₁ xz | ε₁ yz | ε₂ xx | ε₂ yy | ε₂ zz | ε₂ xy | ε₂ xz | ε₂ yz | n | k | α (1/µm) | R (%) |
| --- | --- | --- | --- | --- | --- | --- | --- | --- | --- | --- | --- | --- | --- | --- | --- | --- |
| 0.0 | 2.89 | 2.96 | 2.90 | 0.00 | 0.00 | 0.02 | 0.00 | 0.00 | 0.00 | 0.00 | 0.00 | 0.00 | 1.709 | 0.000 | 0.00 | 6.8 |
| 0.5 | 2.90 | 2.97 | 2.91 | 0.00 | 0.00 | 0.02 | 0.00 | 0.00 | 0.00 | 0.00 | 0.00 | 0.00 | 1.712 | 0.000 | 0.00 | 6.9 |
| 1.0 | 2.94 | 3.00 | 2.95 | 0.00 | 0.00 | 0.02 | 0.00 | 0.00 | 0.00 | 0.00 | 0.00 | 0.00 | 1.721 | 0.000 | 0.00 | 7.0 |
| 1.5 | 2.99 | 3.06 | 3.01 | 0.00 | 0.00 | 0.02 | 0.00 | 0.00 | 0.00 | 0.00 | 0.00 | 0.00 | 1.737 | 0.000 | 0.00 | 7.3 |
| 2.0 | 3.08 | 3.14 | 3.10 | 0.00 | 0.00 | 0.02 | 0.00 | 0.00 | 0.00 | 0.00 | 0.00 | 0.00 | 1.763 | 0.000 | 0.00 | 7.6 |
| 2.5 | 3.22 | 3.27 | 3.25 | -0.01 | 0.00 | 0.01 | 0.00 | 0.00 | 0.00 | 0.00 | 0.00 | 0.00 | 1.802 | 0.000 | 0.00 | 8.2 |
| 2.7 | 3.30 | 3.33 | 3.33 | -0.01 | 0.01 | 0.01 | 0.00 | 0.00 | 0.00 | 0.00 | 0.00 | 0.00 | 1.823 | 0.000 | 0.00 | 8.5 |
| 2.8 | 3.35 | 3.37 | 3.38 | -0.01 | 0.01 | 0.01 | 0.00 | 0.00 | 0.00 | 0.00 | 0.00 | 0.00 | 1.835 | 0.000 | 0.00 | 8.7 |
| 2.9 | 3.40 | 3.41 | 3.44 | -0.01 | 0.01 | 0.00 | 0.00 | 0.00 | 0.00 | 0.00 | 0.00 | 0.00 | 1.848 | 0.000 | 0.00 | 8.9 |
| 3.0 | 3.45 | 3.46 | 3.50 | -0.01 | 0.01 | 0.00 | 0.00 | 0.00 | 0.00 | 0.00 | 0.00 | 0.00 | 1.863 | 0.000 | 0.00 | 9.1 |
| 3.1 | 3.52 | 3.51 | 3.57 | -0.01 | 0.01 | -0.01 | 0.00 | 0.00 | 0.00 | 0.00 | 0.00 | 0.00 | 1.880 | 0.000 | 0.00 | 9.3 |
| 3.2 | 3.59 | 3.57 | 3.65 | -0.01 | 0.01 | -0.01 | 0.00 | 0.00 | 0.00 | 0.00 | 0.00 | 0.00 | 1.899 | 0.000 | 0.00 | 9.6 |
| 3.3 | 3.68 | 3.63 | 3.75 | -0.01 | 0.01 | -0.03 | 0.00 | 0.00 | 0.00 | 0.00 | 0.00 | 0.00 | 1.920 | 0.000 | 0.00 | 9.9 |
| 3.4 | 3.79 | 3.70 | 3.88 | -0.01 | 0.01 | -0.04 | 0.00 | 0.00 | 0.00 | 0.00 | 0.00 | 0.00 | 1.946 | 0.000 | 0.00 | 10.3 |
| 3.5 | 3.92 | 3.78 | 4.03 | -0.01 | 0.01 | -0.06 | 0.00 | 0.00 | 0.00 | 0.00 | 0.00 | 0.00 | 1.977 | 0.000 | 0.00 | 10.8 |
| 3.6 | 4.09 | 3.87 | 4.25 | -0.01 | 0.00 | -0.10 | 0.00 | 0.00 | 0.00 | 0.00 | 0.00 | 0.00 | 2.018 | 0.000 | 0.00 | 11.4 |
| 3.7 | 4.35 | 3.99 | 4.64 | -0.01 | 0.00 | -0.18 | 0.01 | 0.00 | 0.03 | 0.00 | 0.00 | -0.01 | 2.080 | 0.004 | 0.13 | 12.3 |
| 3.8 | 4.76 | 4.15 | 5.30 | -0.02 | 0.00 | -0.33 | 0.20 | 0.05 | 0.58 | 0.01 | -0.05 | -0.16 | 2.177 | 0.063 | 2.43 | 13.7 |
| 3.9 | 4.92 | 4.23 | 4.73 | -0.04 | 0.09 | -0.14 | 0.71 | 0.15 | 1.74 | 0.00 | -0.02 | -0.47 | 2.161 | 0.200 | 7.92 | 14.1 |
| 4.0 | 4.77 | 4.29 | 3.92 | -0.03 | 0.07 | 0.11 | 0.90 | 0.13 | 1.00 | -0.03 | 0.03 | -0.26 | 2.087 | 0.162 | 6.58 | 12.8 |
| 4.1 | 5.17 | 4.49 | 4.87 | -0.03 | 0.09 | -0.12 | 0.70 | 0.08 | 0.43 | -0.04 | 0.09 | -0.13 | 2.202 | 0.092 | 3.83 | 14.2 |
| 4.2 | 6.07 | 4.78 | 6.01 | 0.00 | -0.07 | -0.36 | 1.73 | 0.16 | 1.52 | -0.05 | 0.18 | -0.45 | 2.383 | 0.238 | 10.14 | 17.2 |
| 4.3 | 5.63 | 5.00 | 5.49 | 0.00 | -0.13 | -0.11 | 3.00 | 0.29 | 3.08 | -0.03 | -0.01 | -0.88 | 2.361 | 0.449 | 19.57 | 18.5 |
| 4.4 | 4.57 | 5.30 | 4.28 | 0.05 | -0.12 | 0.36 | 4.53 | 0.48 | 4.00 | -0.05 | -0.08 | -1.08 | 2.271 | 0.662 | 29.53 | 20.1 |
| 4.5 | 2.05 | 5.42 | 2.66 | 0.03 | 0.06 | 0.86 | 3.60 | 0.72 | 3.29 | 0.02 | -0.13 | -0.79 | 1.949 | 0.650 | 29.66 | 17.8 |
| 4.6 | 2.39 | 5.79 | 2.58 | -0.02 | 0.05 | 1.02 | 1.82 | 0.66 | 2.42 | 0.02 | -0.02 | -0.61 | 1.940 | 0.421 | 19.62 | 13.9 |
| 4.7 | 3.72 | 6.60 | 2.76 | -0.04 | 0.11 | 1.30 | 1.55 | 1.34 | 1.60 | -0.09 | -0.05 | -0.13 | 2.118 | 0.354 | 16.88 | 14.0 |
| 4.8 | 3.87 | 6.13 | 3.70 | 0.17 | 0.14 | 0.89 | 3.41 | 2.09 | 1.72 | -0.06 | 0.09 | 0.11 | 2.205 | 0.546 | 26.54 | 16.8 |
| 4.9 | 1.73 | 7.06 | 3.56 | 0.08 | 0.04 | 1.27 | 2.87 | 1.66 | 2.32 | 0.17 | 0.15 | -0.15 | 2.100 | 0.543 | 26.97 | 17.0 |
| 5.0 | 2.52 | 8.02 | 3.50 | -0.12 | -0.13 | 1.53 | 1.42 | 3.82 | 2.40 | 0.09 | 0.19 | 0.59 | 2.237 | 0.569 | 28.85 | 16.0 |
| 5.1 | 3.39 | 7.62 | 3.18 | -0.06 | -0.17 | 1.51 | 1.76 | 5.12 | 2.65 | -0.01 | -0.07 | 0.89 | 2.283 | 0.695 | 35.95 | 17.7 |
| 5.2 | 3.73 | 7.22 | 3.00 | -0.11 | -0.02 | 1.46 | 2.74 | 8.12 | 2.14 | 0.02 | -0.08 | 2.11 | 2.345 | 0.923 | 48.67 | 19.5 |
| 5.3 | 2.47 | 3.25 | 3.94 | -0.14 | -0.01 | -0.19 | 3.67 | 10.37 | 2.33 | -0.11 | -0.03 | 2.93 | 2.185 | 1.248 | 67.05 | 23.8 |
| 5.4 | 1.32 | -1.65 | 3.44 | 0.03 | -0.03 | -2.01 | 2.70 | 8.32 | 3.46 | -0.19 | -0.11 | 1.87 | 1.729 | 1.396 | 76.40 | 26.3 |
| 5.5 | 1.62 | -1.96 | 3.14 | 0.06 | 0.19 | -1.95 | 1.51 | 3.62 | 3.12 | -0.09 | -0.08 | -0.04 | 1.385 | 0.993 | 55.36 | 24.4 |
| 5.6 | 2.59 | 0.19 | 3.20 | 0.11 | 0.08 | -0.86 | 1.55 | 2.47 | 3.96 | -0.11 | 0.17 | -0.59 | 1.630 | 0.815 | 46.28 | 17.1 |
| 5.7 | 2.54 | 0.75 | 2.33 | 0.16 | -0.08 | -0.54 | 2.01 | 2.26 | 4.35 | 0.02 | 0.03 | -0.49 | 1.629 | 0.883 | 51.00 | 16.1 |
| 5.8 | 2.69 | 1.88 | 1.19 | 0.05 | 0.02 | 0.06 | 2.19 | 2.28 | 4.64 | 0.07 | -0.04 | -0.76 | 1.660 | 0.914 | 53.74 | 16.2 |
| 5.9 | 2.21 | 1.88 | 0.13 | 0.04 | 0.11 | 0.51 | 2.65 | 3.49 | 3.57 | 0.02 | 0.06 | -0.03 | 1.572 | 1.030 | 61.60 | 19.5 |
| 6.0 | 1.94 | 0.57 | 0.16 | 0.04 | -0.04 | 0.03 | 2.46 | 3.58 | 2.78 | 0.05 | 0.16 | 0.31 | 1.407 | 1.044 | 63.51 | 19.2 |
| 6.1 | 1.22 | 0.06 | 0.03 | -0.01 | -0.10 | -0.11 | 2.61 | 2.17 | 2.39 | 0.02 | 0.00 | -0.11 | 1.198 | 0.999 | 61.74 | 18.9 |
| 6.2 | 0.90 | 1.23 | -0.03 | 0.05 | -0.02 | 0.36 | 1.31 | 1.34 | 1.56 | -0.02 | 0.00 | -0.11 | 1.066 | 0.659 | 41.44 | 11.4 |
| 6.3 | 1.73 | 2.01 | 0.46 | 0.08 | -0.03 | 0.43 | 1.09 | 2.09 | 1.14 | 0.07 | 0.01 | 0.33 | 1.305 | 0.551 | 35.21 | 9.0 |
| 6.4 | 1.66 | 1.79 | 0.67 | -0.01 | 0.00 | 0.25 | 1.07 | 2.59 | 0.83 | 0.10 | -0.01 | 0.54 | 1.305 | 0.574 | 37.20 | 8.0 |
| 6.5 | 2.10 | 1.48 | 1.18 | -0.04 | 0.02 | -0.03 | 0.44 | 3.14 | 0.53 | 0.06 | 0.04 | 0.79 | 1.357 | 0.504 | 33.23 | 7.7 |
| 6.6 | 3.25 | 0.36 | 1.74 | -0.06 | -0.01 | -0.53 | 0.52 | 2.89 | 0.61 | 0.04 | 0.06 | 0.59 | 1.416 | 0.473 | 31.66 | 11.5 |
| 6.7 | 3.96 | 0.32 | 2.08 | -0.08 | -0.04 | -0.56 | 1.74 | 2.05 | 0.91 | 0.00 | 0.06 | 0.22 | 1.543 | 0.509 | 34.55 | 12.5 |
| 6.8 | 3.30 | 0.53 | 2.29 | -0.07 | -0.09 | -0.50 | 3.11 | 1.64 | 1.48 | -0.08 | 0.09 | -0.02 | 1.574 | 0.659 | 45.44 | 12.9 |
| 6.9 | 1.80 | 0.72 | 1.57 | 0.05 | -0.18 | -0.25 | 3.10 | 1.57 | 1.98 | -0.08 | -0.05 | -0.12 | 1.408 | 0.787 | 55.06 | 12.6 |
| 7.0 | 1.78 | 0.68 | 1.10 | 0.04 | -0.02 | -0.16 | 1.97 | 1.30 | 1.23 | 0.02 | -0.13 | 0.00 | 1.245 | 0.603 | 42.76 | 8.4 |
| 7.1 | 2.36 | 0.97 | 1.60 | 0.01 | 0.01 | -0.22 | 2.55 | 1.02 | 0.86 | -0.01 | -0.02 | 0.03 | 1.388 | 0.532 | 38.28 | 7.5 |
| 7.2 | 1.25 | 1.28 | 1.91 | 0.03 | 0.00 | -0.23 | 2.80 | 0.96 | 0.94 | 0.05 | -0.06 | -0.04 | 1.348 | 0.582 | 42.45 | 8.4 |
| 7.3 | 1.10 | 1.49 | 2.20 | -0.05 | 0.06 | -0.24 | 1.65 | 1.07 | 1.13 | 0.04 | 0.00 | -0.08 | 1.350 | 0.476 | 35.21 | 6.8 |
| 7.4 | 1.82 | 1.59 | 2.18 | -0.03 | -0.02 | -0.18 | 1.62 | 1.07 | 1.56 | -0.03 | 0.04 | -0.22 | 1.450 | 0.488 | 36.59 | 7.1 |
| 7.5 | 1.79 | 1.88 | 1.97 | -0.02 | -0.01 | 0.01 | 1.84 | 1.11 | 1.62 | -0.02 | -0.03 | -0.21 | 1.466 | 0.520 | 39.49 | 7.8 |
| 7.6 | 1.93 | 2.01 | 1.95 | 0.03 | -0.01 | 0.07 | 1.86 | 1.51 | 1.88 | -0.06 | 0.05 | -0.10 | 1.516 | 0.577 | 44.47 | 9.0 |
| 7.7 | 1.88 | 1.76 | 1.34 | 0.07 | -0.07 | 0.10 | 2.15 | 1.67 | 1.97 | 0.03 | -0.03 | -0.06 | 1.450 | 0.665 | 51.93 | 10.1 |
| 7.8 | 1.68 | 1.70 | 1.17 | -0.01 | -0.03 | 0.10 | 2.26 | 1.68 | 1.38 | 0.05 | 0.00 | 0.05 | 1.387 | 0.639 | 50.54 | 9.2 |
| 7.9 | 1.42 | 1.58 | 1.46 | -0.03 | -0.08 | 0.05 | 2.36 | 1.72 | 1.24 | 0.01 | -0.07 | 0.06 | 1.379 | 0.644 | 51.55 | 9.2 |
| 8.0 | 1.06 | 1.51 | 1.45 | -0.02 | 0.05 | 0.05 | 2.19 | 1.63 | 1.23 | -0.02 | -0.08 | 0.09 | 1.321 | 0.638 | 51.74 | 9.0 |
| 8.1 | 0.95 | 1.54 | 1.61 | 0.02 | 0.03 | 0.01 | 1.94 | 1.65 | 1.15 | -0.02 | 0.01 | 0.09 | 1.314 | 0.601 | 49.35 | 8.5 |
| 8.2 | 0.83 | 1.52 | 1.60 | 0.02 | -0.01 | 0.04 | 1.65 | 1.68 | 1.27 | 0.02 | -0.02 | 0.12 | 1.292 | 0.593 | 49.30 | 8.3 |
| 8.3 | 1.02 | 1.43 | 1.54 | 0.00 | 0.02 | -0.02 | 1.38 | 1.78 | 1.17 | 0.02 | -0.03 | 0.21 | 1.283 | 0.563 | 47.34 | 7.4 |
| 8.4 | 1.13 | 1.15 | 1.61 | -0.01 | 0.01 | -0.14 | 1.34 | 1.69 | 1.05 | 0.03 | 0.00 | 0.16 | 1.260 | 0.540 | 46.01 | 7.0 |
| 8.5 | 1.21 | 1.22 | 1.81 | -0.03 | 0.00 | -0.14 | 1.23 | 1.32 | 0.95 | 0.01 | 0.00 | 0.08 | 1.274 | 0.458 | 39.48 | 5.7 |
| 8.6 | 1.40 | 1.50 | 2.16 | -0.03 | 0.00 | -0.15 | 1.19 | 1.34 | 1.15 | -0.01 | -0.02 | 0.06 | 1.374 | 0.447 | 38.92 | 6.1 |
| 8.7 | 1.51 | 1.57 | 2.05 | -0.01 | 0.01 | -0.12 | 1.33 | 1.56 | 1.67 | -0.02 | 0.00 | -0.03 | 1.413 | 0.538 | 47.42 | 7.6 |
| 8.8 | 1.43 | 1.35 | 1.56 | 0.01 | -0.01 | -0.01 | 1.35 | 1.71 | 1.68 | -0.01 | -0.01 | 0.01 | 1.339 | 0.590 | 52.59 | 8.0 |
| 8.9 | 1.53 | 1.18 | 1.46 | -0.02 | 0.01 | -0.04 | 1.26 | 1.50 | 1.38 | 0.00 | -0.02 | 0.07 | 1.294 | 0.533 | 48.09 | 6.8 |
| 9.0 | 1.67 | 1.31 | 1.58 | -0.01 | 0.01 | -0.07 | 1.41 | 1.43 | 1.23 | -0.03 | -0.01 | 0.10 | 1.334 | 0.509 | 46.45 | 6.6 |
| 9.1 | 1.59 | 1.21 | 1.70 | 0.02 | 0.01 | -0.13 | 1.59 | 1.45 | 1.28 | -0.02 | 0.01 | 0.07 | 1.338 | 0.539 | 49.70 | 7.2 |
| 9.2 | 1.49 | 1.25 | 1.64 | 0.01 | 0.00 | -0.10 | 1.62 | 1.26 | 1.32 | 0.00 | 0.01 | 0.02 | 1.320 | 0.530 | 49.38 | 6.8 |
| 9.3 | 1.38 | 1.43 | 1.72 | 0.00 | -0.01 | -0.09 | 1.76 | 1.30 | 1.18 | 0.00 | -0.01 | 0.05 | 1.337 | 0.528 | 49.79 | 7.0 |
| 9.4 | 1.05 | 1.40 | 1.97 | 0.00 | 0.01 | -0.14 | 1.67 | 1.42 | 1.31 | -0.01 | -0.03 | 0.06 | 1.333 | 0.550 | 52.44 | 7.7 |
| 9.5 | 0.98 | 1.35 | 1.90 | 0.02 | 0.02 | -0.15 | 1.30 | 1.41 | 1.65 | -0.01 | 0.00 | -0.01 | 1.311 | 0.555 | 53.40 | 7.5 |
| 9.6 | 1.28 | 1.33 | 1.60 | 0.01 | 0.00 | -0.10 | 1.17 | 1.45 | 1.67 | 0.02 | 0.01 | 0.00 | 1.305 | 0.547 | 53.21 | 7.0 |
| 9.7 | 1.30 | 1.21 | 1.55 | -0.02 | 0.00 | -0.14 | 1.32 | 1.38 | 1.47 | 0.01 | 0.00 | 0.02 | 1.283 | 0.541 | 53.22 | 6.9 |
| 9.8 | 1.30 | 1.35 | 1.76 | 0.00 | -0.02 | -0.15 | 1.21 | 1.21 | 1.50 | -0.01 | -0.01 | -0.06 | 1.311 | 0.498 | 49.42 | 6.2 |
| 9.9 | 1.48 | 1.52 | 1.66 | 0.00 | 0.00 | -0.07 | 1.27 | 1.41 | 1.79 | 0.01 | -0.04 | -0.07 | 1.362 | 0.548 | 54.94 | 7.3 |
| 10.0 | 1.39 | 1.38 | 1.40 | -0.02 | 0.03 | -0.07 | 1.47 | 1.57 | 1.75 | 0.00 | -0.03 | -0.03 | 1.323 | 0.603 | 61.09 | 8.1 |
| 10.1 | 1.26 | 1.24 | 1.37 | -0.01 | 0.04 | -0.09 | 1.35 | 1.64 | 1.66 | -0.03 | 0.02 | -0.01 | 1.286 | 0.604 | 61.80 | 8.0 |
| 10.2 | 1.38 | 0.97 | 1.32 | 0.03 | 0.00 | -0.15 | 1.37 | 1.57 | 1.70 | 0.00 | 0.01 | -0.06 | 1.264 | 0.611 | 63.14 | 8.2 |
| 10.3 | 1.25 | 0.87 | 1.17 | -0.01 | 0.02 | -0.11 | 1.52 | 1.31 | 1.70 | 0.02 | 0.00 | -0.14 | 1.216 | 0.620 | 64.68 | 8.2 |
| 10.4 | 1.09 | 0.99 | 1.06 | 0.00 | 0.00 | -0.04 | 1.34 | 1.08 | 1.61 | 0.01 | 0.02 | -0.17 | 1.174 | 0.573 | 60.42 | 7.1 |
| 10.5 | 1.20 | 1.15 | 0.93 | -0.02 | -0.01 | 0.04 | 1.24 | 1.05 | 1.48 | 0.01 | -0.01 | -0.15 | 1.175 | 0.535 | 56.98 | 6.4 |
| 10.6 | 1.27 | 1.20 | 0.92 | -0.01 | 0.01 | 0.08 | 1.29 | 1.03 | 1.27 | -0.02 | -0.02 | -0.09 | 1.177 | 0.507 | 54.51 | 5.9 |
| 10.7 | 1.26 | 1.39 | 1.04 | 0.00 | 0.02 | 0.09 | 1.36 | 0.95 | 1.09 | -0.01 | 0.00 | -0.04 | 1.205 | 0.470 | 51.01 | 5.3 |
| 10.8 | 1.13 | 1.60 | 1.23 | 0.00 | 0.02 | 0.09 | 1.41 | 1.18 | 1.11 | -0.02 | 0.01 | 0.01 | 1.251 | 0.493 | 54.02 | 6.0 |
| 10.9 | 1.07 | 1.45 | 1.23 | 0.01 | 0.01 | 0.05 | 1.31 | 1.43 | 1.18 | -0.01 | 0.03 | 0.04 | 1.237 | 0.530 | 58.50 | 6.4 |
| 11.0 | 1.04 | 1.31 | 1.25 | 0.00 | -0.01 | 0.03 | 1.29 | 1.40 | 1.17 | 0.00 | 0.01 | 0.05 | 1.217 | 0.529 | 58.93 | 6.3 |
| 11.1 | 0.96 | 1.24 | 1.27 | 0.01 | -0.01 | 0.00 | 1.20 | 1.44 | 1.23 | -0.01 | 0.00 | 0.08 | 1.203 | 0.536 | 60.26 | 6.5 |
| 11.2 | 1.01 | 1.12 | 1.23 | 0.01 | 0.00 | -0.06 | 1.04 | 1.33 | 1.22 | 0.00 | 0.00 | 0.05 | 1.174 | 0.510 | 57.93 | 5.9 |
| 11.3 | 1.15 | 1.23 | 1.26 | 0.01 | 0.00 | -0.03 | 1.00 | 1.24 | 1.21 | -0.01 | -0.01 | -0.01 | 1.202 | 0.479 | 54.92 | 5.3 |
| 11.4 | 1.24 | 1.27 | 1.25 | 0.01 | 0.03 | 0.01 | 1.11 | 1.37 | 1.30 | 0.00 | 0.00 | 0.02 | 1.231 | 0.512 | 59.13 | 6.0 |
| 11.5 | 1.15 | 1.16 | 1.10 | 0.00 | 0.02 | -0.01 | 1.19 | 1.41 | 1.31 | 0.00 | 0.03 | 0.04 | 1.199 | 0.545 | 63.47 | 6.6 |
| 11.6 | 1.07 | 1.13 | 1.06 | 0.00 | -0.02 | -0.01 | 1.12 | 1.43 | 1.20 | -0.01 | 0.03 | 0.05 | 1.170 | 0.533 | 62.68 | 6.3 |
| 11.7 | 1.15 | 0.95 | 1.09 | 0.02 | -0.03 | -0.07 | 1.05 | 1.50 | 1.14 | -0.01 | 0.01 | 0.08 | 1.159 | 0.531 | 62.94 | 6.3 |
| 11.8 | 1.15 | 0.78 | 1.08 | 0.02 | -0.02 | -0.10 | 1.16 | 1.28 | 1.15 | 0.01 | -0.01 | 0.01 | 1.131 | 0.528 | 63.11 | 6.3 |
| 11.9 | 1.03 | 0.84 | 1.02 | 0.00 | 0.00 | -0.06 | 1.12 | 1.11 | 1.10 | 0.01 | -0.02 | -0.02 | 1.102 | 0.502 | 60.59 | 5.7 |
| 12.0 | 1.04 | 0.90 | 1.01 | 0.00 | 0.01 | -0.03 | 1.03 | 1.00 | 0.99 | 0.00 | -0.01 | -0.02 | 1.093 | 0.458 | 55.76 | 4.8 |
| 12.1 | 1.07 | 1.03 | 1.09 | 0.00 | 0.01 | -0.01 | 1.02 | 0.98 | 0.89 | 0.01 | 0.01 | 0.01 | 1.117 | 0.430 | 52.79 | 4.3 |
| 12.2 | 1.04 | 1.06 | 1.19 | -0.01 | -0.02 | -0.04 | 0.99 | 0.98 | 0.89 | 0.00 | 0.01 | 0.01 | 1.129 | 0.422 | 52.16 | 4.2 |
| 12.3 | 1.06 | 1.14 | 1.26 | 0.00 | -0.01 | -0.03 | 0.92 | 1.02 | 0.93 | -0.01 | -0.01 | 0.01 | 1.150 | 0.416 | 51.80 | 4.1 |
| 12.4 | 1.12 | 1.10 | 1.25 | 0.00 | 0.01 | -0.04 | 0.89 | 1.07 | 1.00 | 0.00 | -0.02 | 0.01 | 1.157 | 0.427 | 53.69 | 4.3 |
| 12.5 | 1.15 | 1.07 | 1.19 | 0.00 | 0.01 | -0.03 | 0.93 | 1.05 | 1.00 | -0.01 | 0.00 | 0.01 | 1.149 | 0.432 | 54.70 | 4.4 |
| 12.6 | 1.11 | 1.05 | 1.19 | 0.01 | 0.00 | -0.05 | 0.95 | 1.01 | 0.93 | -0.01 | 0.01 | 0.02 | 1.138 | 0.424 | 54.17 | 4.2 |
| 12.7 | 1.04 | 1.08 | 1.23 | 0.02 | 0.00 | -0.05 | 0.87 | 0.95 | 0.92 | -0.01 | 0.00 | 0.01 | 1.132 | 0.404 | 51.97 | 3.9 |
| 12.8 | 1.10 | 1.14 | 1.24 | 0.04 | 0.00 | -0.05 | 0.75 | 0.95 | 0.90 | 0.01 | 0.01 | 0.01 | 1.144 | 0.380 | 49.33 | 3.5 |
| 12.9 | 1.23 | 1.17 | 1.29 | 0.01 | -0.01 | -0.05 | 0.74 | 0.99 | 0.88 | 0.04 | 0.00 | 0.00 | 1.170 | 0.372 | 48.69 | 3.5 |
| 13.0 | 1.28 | 1.18 | 1.34 | -0.01 | 0.00 | -0.04 | 0.80 | 1.02 | 0.93 | 0.02 | -0.01 | 0.00 | 1.189 | 0.385 | 50.71 | 3.8 |
| 13.1 | 1.28 | 1.13 | 1.31 | -0.01 | 0.00 | -0.04 | 0.82 | 1.06 | 0.94 | 0.01 | 0.01 | 0.02 | 1.183 | 0.398 | 52.88 | 4.0 |
| 13.2 | 1.30 | 1.08 | 1.33 | -0.01 | -0.01 | -0.07 | 0.83 | 1.00 | 0.90 | 0.01 | 0.01 | 0.02 | 1.177 | 0.386 | 51.70 | 3.8 |
| 13.3 | 1.31 | 1.13 | 1.41 | -0.01 | -0.01 | -0.08 | 0.82 | 0.94 | 0.90 | 0.00 | 0.00 | 0.00 | 1.192 | 0.373 | 50.27 | 3.6 |
| 13.4 | 1.37 | 1.19 | 1.43 | 0.00 | -0.01 | -0.07 | 0.82 | 0.96 | 0.97 | 0.00 | -0.01 | -0.02 | 1.213 | 0.377 | 51.24 | 3.8 |
| 13.5 | 1.43 | 1.20 | 1.45 | 0.00 | 0.00 | -0.07 | 0.86 | 0.98 | 0.97 | 0.02 | -0.02 | -0.03 | 1.228 | 0.382 | 52.26 | 3.9 |
| 13.6 | 1.46 | 1.24 | 1.52 | -0.01 | 0.02 | -0.06 | 0.96 | 1.00 | 1.05 | 0.00 | -0.02 | -0.04 | 1.252 | 0.401 | 55.32 | 4.3 |
| 14.0 | 1.23 | 1.07 | 1.16 | -0.01 | -0.01 | -0.03 | 1.03 | 1.18 | 1.22 | 0.00 | 0.01 | -0.03 | 1.178 | 0.485 | 68.82 | 5.4 |
| 14.5 | 1.32 | 0.94 | 1.04 | -0.01 | 0.00 | -0.02 | 0.90 | 0.92 | 1.06 | -0.01 | 0.00 | -0.05 | 1.131 | 0.424 | 62.38 | 4.3 |
| 15.0 | 1.20 | 1.06 | 1.15 | 0.02 | -0.02 | -0.02 | 1.09 | 0.92 | 0.89 | 0.03 | 0.01 | 0.03 | 1.146 | 0.422 | 64.15 | 4.2 |
| 15.5 | 1.25 | 1.02 | 1.23 | 0.00 | 0.00 | -0.05 | 0.94 | 0.85 | 0.99 | -0.01 | -0.01 | -0.03 | 1.153 | 0.402 | 63.11 | 3.9 |
| 16.0 | 1.21 | 1.09 | 1.14 | 0.00 | 0.00 | -0.01 | 0.98 | 0.79 | 1.02 | 0.01 | 0.01 | -0.08 | 1.146 | 0.405 | 65.71 | 3.9 |
| 16.5 | 1.26 | 1.15 | 1.06 | -0.01 | 0.01 | 0.02 | 0.96 | 0.82 | 0.97 | -0.01 | 0.01 | -0.05 | 1.147 | 0.400 | 66.93 | 3.9 |
| 17.0 | 1.40 | 1.26 | 1.10 | 0.01 | 0.01 | 0.07 | 1.01 | 0.78 | 0.85 | -0.02 | 0.00 | 0.01 | 1.181 | 0.373 | 64.27 | 3.6 |
| 17.5 | 1.49 | 1.40 | 1.34 | 0.02 | 0.02 | 0.01 | 1.18 | 0.89 | 0.92 | -0.01 | 0.01 | 0.02 | 1.253 | 0.399 | 70.73 | 4.3 |
| 18.0 | 0.81 | 0.99 | 1.03 | 0.00 | 0.01 | -0.04 | 1.47 | 1.15 | 1.18 | 0.04 | 0.02 | -0.04 | 1.123 | 0.563 | 102.63 | 6.9 |
| 18.5 | 0.96 | 1.14 | 1.14 | -0.01 | -0.01 | 0.03 | 1.04 | 0.95 | 0.97 | 0.03 | 0.02 | -0.01 | 1.128 | 0.437 | 81.96 | 4.4 |
| 19.0 | 0.98 | 1.20 | 1.26 | 0.00 | -0.04 | -0.06 | 1.06 | 1.01 | 0.98 | 0.00 | 0.01 | 0.01 | 1.157 | 0.439 | 84.54 | 4.6 |
| 19.5 | 1.05 | 1.19 | 1.18 | -0.01 | -0.03 | 0.00 | 1.08 | 1.17 | 1.32 | 0.04 | -0.02 | -0.11 | 1.180 | 0.504 | 99.68 | 5.7 |
| 20.0 | 0.87 | 1.01 | 0.88 | -0.02 | -0.01 | 0.01 | 1.09 | 1.37 | 1.20 | -0.03 | -0.01 | 0.01 | 1.107 | 0.552 | 111.92 | 6.7 |
| 20.5 | 1.07 | 0.97 | 0.97 | 0.01 | 0.00 | 0.05 | 1.17 | 1.32 | 1.20 | 0.01 | -0.02 | 0.07 | 1.138 | 0.541 | 112.32 | 6.4 |
| 21.0 | 0.83 | 0.69 | 0.87 | -0.01 | 0.03 | -0.05 | 1.04 | 1.11 | 1.19 | -0.01 | 0.01 | 0.01 | 1.039 | 0.537 | 114.24 | 6.6 |
| 21.5 | 0.96 | 0.76 | 0.81 | 0.03 | -0.02 | -0.02 | 1.08 | 1.10 | 1.11 | -0.02 | -0.02 | 0.00 | 1.056 | 0.520 | 113.35 | 6.1 |
| 22.0 | 0.79 | 0.67 | 0.73 | 0.02 | 0.01 | -0.01 | 1.07 | 1.03 | 1.13 | 0.02 | -0.03 | -0.05 | 1.007 | 0.534 | 118.99 | 6.6 |
| 22.5 | 0.68 | 0.68 | 0.59 | -0.02 | 0.02 | 0.06 | 1.26 | 1.15 | 1.26 | 0.01 | 0.01 | -0.03 | 1.009 | 0.606 | 138.28 | 8.4 |
| 23.0 | 0.48 | 0.56 | 0.46 | -0.01 | -0.01 | -0.02 | 1.09 | 1.09 | 1.06 | 0.02 | 0.00 | 0.03 | 0.919 | 0.587 | 136.85 | 8.7 |
| 23.5 | 0.50 | 0.39 | 0.51 | -0.01 | -0.03 | -0.03 | 1.08 | 1.17 | 1.13 | -0.01 | -0.01 | -0.03 | 0.919 | 0.613 | 145.99 | 9.4 |
| 24.0 | 0.37 | 0.24 | 0.31 | 0.03 | 0.01 | 0.00 | 1.15 | 1.02 | 1.16 | -0.03 | -0.05 | -0.04 | 0.854 | 0.650 | 158.04 | 11.5 |
| 24.5 | 0.20 | 0.22 | 0.11 | 0.00 | -0.01 | 0.02 | 1.05 | 0.80 | 1.00 | 0.02 | 0.02 | -0.05 | 0.754 | 0.627 | 155.79 | 13.1 |
| 25.0 | 0.12 | 0.22 | 0.16 | -0.01 | 0.01 | 0.02 | 0.92 | 0.71 | 0.74 | -0.01 | 0.01 | 0.00 | 0.698 | 0.566 | 143.39 | 12.8 |

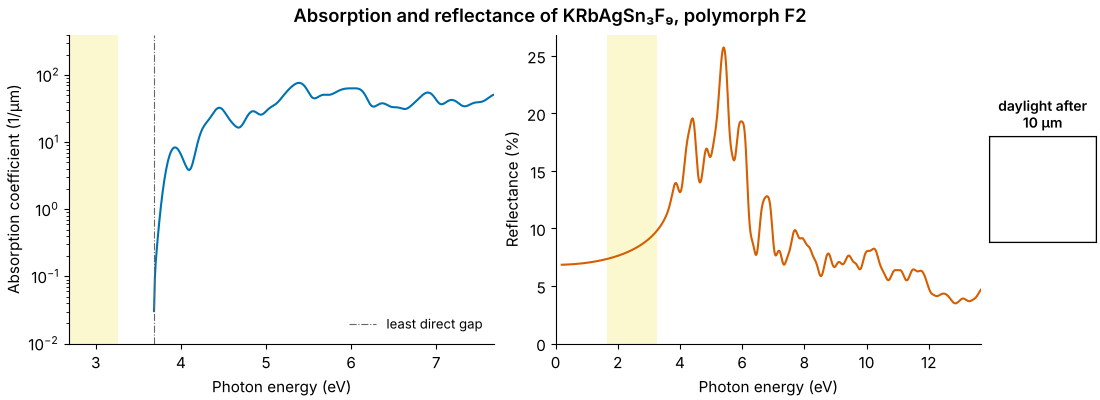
Ordering F2-23 (P1). The absorption coefficient of the mean permittivity (left), and the reflectance face on as a mean over polarisations, smoothed by 0.05 eV (middle), moved up by 0.67 eV to HSE06's gap. Yellow marks the visible range. The square is the colour of daylight after 10 µm of the crystal, with no loss to reflection.

Daylight that has passed 10 µm of the crystal has the CIELAB coordinates L* 100, a* 0, b* 0, which is colourless. With no shift it has L* 100, a* -1, b* 1, which is colourless. Daylight and the eye are the CIE's standards, D65 and the observer of 1931. Excitons, which are left out, absorb below the gap, and so could colour it.

These are the most prominent peaks of the mean ε₂ between bands below 14 eV, after smoothing by 0.1 eV. The shares are those of the transitions within 0.25 eV of each, by the shells on which they start and end.

| Energy (eV) | ε₂ | Largest shares |
| --- | --- | --- |
| 4.42 | 2.51 | F p → F p 8% |
| 5.30 | 4.74 | F p → Sn p 11% and F p → F p 9% |
| 6.86 | 1.96 | F p → Sn p 15%, Ag d → Sn p 9% and Sn s → Sn p 9% |
| 7.74 | 1.82 | F p → Sn p 18%, F p → F p 13% and F p → Sn s 9% |
| 10.08 | 1.55 | F p → Sn p 33%, F p → F p 15% and Ag d → Sn p 8% |

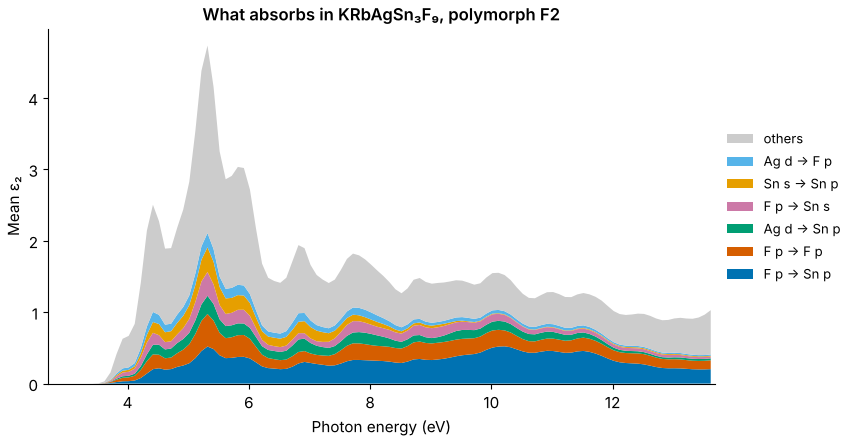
Ordering F2-23 (P1). The mean ε₂, moved up by 0.67 eV to HSE06's gap, smoothed by 0.1 eV and split by the shells on which its transitions start and end. The shares are those at the coarser mesh's points, by the states' weights in the atoms' spheres.

#### Energy loss and films

A fast electron loses energy in proportion to −Im(1/ε), which peaks at a plasmon, where ε₁ passes through zero. A peak at which ε₁ stays far from zero comes from transitions between bands, and the main plasmon can lie above the range shown. Local fields, which are left out, move such peaks, and transitions above 30 eV count here only by their static part. The curve is highest near the end of its range, and isn't reliable there, since local fields can damp such a rise strongly and the calculated bands are running out.

A free-standing film of thickness d passes the share |(1 − r²) e^(iδ) / (1 − r² e^(2iδ))|² of the light, with r = (√ε − 1)/(√ε + 1) and δ = 2π √ε d/λ. The table gives it in %, for the mean permittivity.

| Wavelength (nm) | 50 nm | 200 nm | 1000 nm |
| --- | --- | --- | --- |
| 193 | 17.3 | 0.1 | 0.0 |
| 248 | 18.8 | 0.2 | 0.0 |
| 355 | 65.7 | 81.5 | 92.7 |
| 405 | 69.3 | 91.5 | 81.7 |
| 486 | 75.1 | 71.8 | 72.6 |
| 589 | 80.8 | 88.7 | 100.0 |
| 656 | 83.6 | 98.3 | 77.9 |
| 1064 | 92.8 | 79.3 | 86.4 |
| 1550 | 96.4 | 76.3 | 88.9 |
| 2500 | 98.6 | 84.6 | 78.9 |

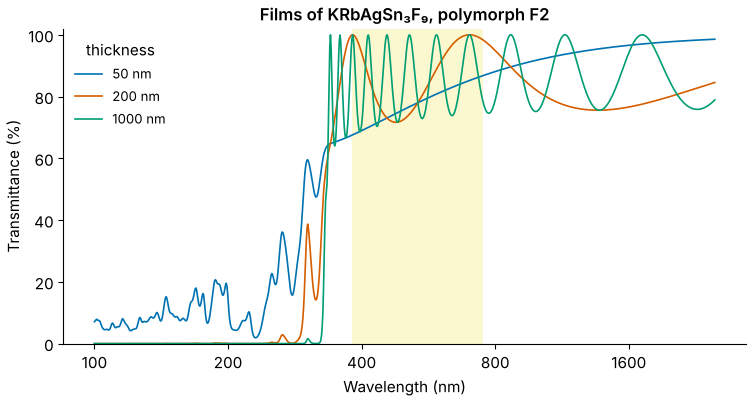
Ordering F2-23 (P1). The transmittance of free-standing films of fine grains, with their interference fringes, moved up by 0.67 eV to HSE06's gap. Yellow marks the visible range.

#### Refractive index

Under the gap the principal indices are the roots of the tensor's eigenvalues, and the birefringence is the greatest less the least. The lattice's part, which lowers the index in the infrared, is left out.

| Wavelength (nm) | Least | Middle | Greatest | Mean | Birefringence |
| --- | --- | --- | --- | --- | --- |
| 355 | 1.938 | 1.977 | 2.008 | 1.974 | 0.070 |
| 405 | 1.867 | 1.870 | 1.882 | 1.873 | 0.016 |
| 486 | 1.800 | 1.806 | 1.814 | 1.807 | 0.015 |
| 589 | 1.762 | 1.766 | 1.781 | 1.770 | 0.019 |
| 656 | 1.748 | 1.752 | 1.769 | 1.756 | 0.021 |
| 1064 | 1.717 | 1.720 | 1.740 | 1.725 | 0.023 |
| 1550 | 1.708 | 1.710 | 1.731 | 1.716 | 0.023 |
| 2500 | 1.703 | 1.705 | 1.726 | 1.712 | 0.024 |
| 5000 | 1.701 | 1.703 | 1.724 | 1.709 | 0.024 |

The Abbe number is (n₅₈₉ − 1)/(n₄₈₆ − n₆₅₆) = 0.7697/0.05047 = 15. Infrared phonons and excitons, which are missing, would both lower it.

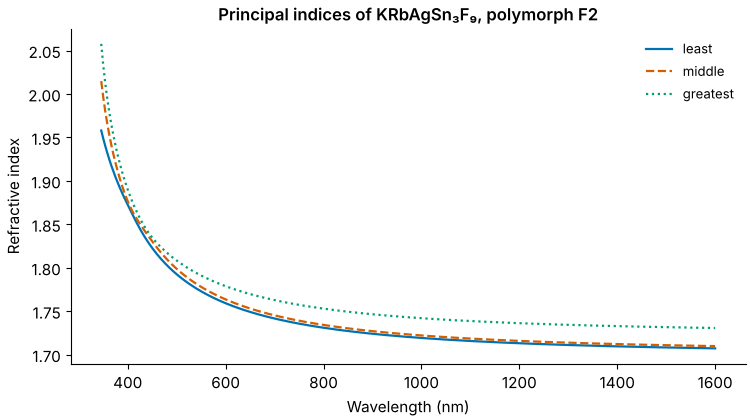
Ordering F2-23 (P1). The three principal refractive indices where the crystal doesn't absorb by direct transitions, moved up by 0.67 eV to HSE06's gap. The lattice's part is left out.

Up to 2.76 eV the mean permittivity fits Sellmeier's form n² = 1.8775 + 1.0422 λ²/(λ² − 0.05872), with λ in µm, and misses by 2.3e-04 as a root mean square. From it come the group index, n − λ dn/dλ, and the dispersion of the group velocity, λ³/(2πc²) d²n/dλ². The lattice's part, which turns the dispersion negative in the infrared, is left out.

| Wavelength (nm) | Index | Group index | Dispersion (fs²/mm) |
| --- | --- | --- | --- |
| 486 | 1.807 | 2.061 | 914 |
| 589 | 1.770 | 1.914 | 562 |
| 656 | 1.756 | 1.865 | 450 |
| 1064 | 1.725 | 1.760 | 210 |
| 1550 | 1.716 | 1.732 | 132 |
| 2500 | 1.712 | 1.717 | 78 |

#### As a solar absorber

A film of thickness d with a mirror behind it absorbs the share 1 − exp(−2αd) of each energy in the standard spectrum AM1.5G (ASTM G173, 1000 W/m²), which gives its short-circuit current J. Its dark current is taken as the emission of a perfect absorber with its gap of 3.6845 eV, without spin–orbit coupling, at 300 K: J₀ = 2πq (kT)³ (x² + 2x + 2) exp(−x)/(h³c²) = 7.15e-56 mA/cm², with q the electron's charge and x the gap over kT. So a weak edge lowers the current, and isn't allowed to raise the open-circuit voltage, V = kT ln(J/J₀ + 1)/q. The efficiency is the greatest power on the diode's curve, J × V × the fill factor, over the sunlight's. All the sunlight above the gap would give 0.2 mA/cm² and 0.6%, which is Shockley and Queisser's limit. Defects, reflection and transport are left out.

| Thickness (nm) | J (mA/cm²) | Share of the light above the gap (%) | V (V) | Fill factor | Efficiency (%) |
| --- | --- | --- | --- | --- | --- |
| 50 | 0.04 | 22 | 3.202 | 0.953 | 0.1 |
| 100 | 0.07 | 36 | 3.214 | 0.953 | 0.2 |
| 200 | 0.10 | 50 | 3.223 | 0.954 | 0.3 |
| 500 | 0.13 | 67 | 3.230 | 0.954 | 0.4 |
| 1000 | 0.15 | 78 | 3.234 | 0.954 | 0.5 |
| 2000 | 0.17 | 86 | 3.237 | 0.954 | 0.5 |
| 5000 | 0.19 | 95 | 3.239 | 0.954 | 0.6 |

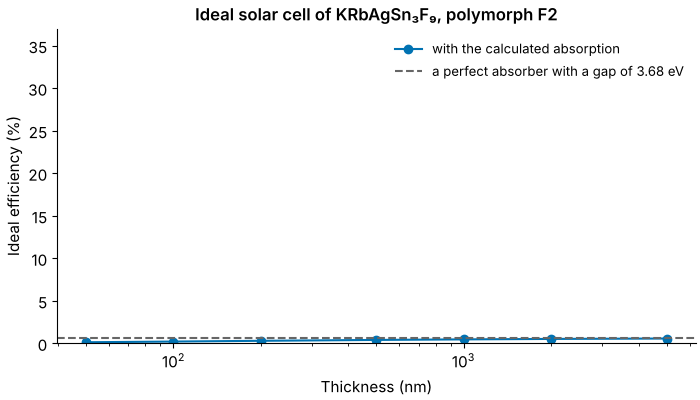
Ordering F2-23 (P1). An ideal solar cell's efficiency against the film's thickness, with two passes of the light and a perfect absorber's dark current.

#### Error bars

Each value was found again from the coarser mesh's spectrum, and with the gap raised by its own error bar. Its error bar is the root of the sum of the two changes' squares. That covers the sampling of the Brillouin zone alone. The last column has each value with r²SCAN+rVV10's own gap, and so shows how much it hangs on the functional. Neither covers excitons, local fields or the lattice's motion.

|  | Finer mesh | Coarser mesh | Gap raised by its error bar | ± | With no shift |
| --- | --- | --- | --- | --- | --- |
| Mean electronic permittivity after the shift | 2.920 | 2.919 | 2.910 | 0.009 | 3.107 |
| Least principal permittivity | 2.890 | 2.870 | 2.880 | 0.022 | 3.076 |
| Greatest principal permittivity | 2.971 | 3.005 | 2.962 | 0.036 | 3.160 |
| Mean index at 589 nm | 1.7697 | 1.7682 | 1.7657 | 0.0043 | 1.8576 |
| Birefringence at 589 nm without local fields | 0.0194 | 0.0386 | 0.0196 | 0.0193 | 0.0126 |
| Abbe number | 15.2 | 15.7 | 15.6 | 0.6 | 9.5 |
| Energy at which absorption first reaches 1 per µm (eV) | 3.762 | 3.958 | 3.799 | 0.199 | 3.102 |
| Absorption 0.5 eV above the least direct gap (1/µm) | 8.50 | 20.39 | 8.56 | 11.89 | 7.07 |
| Absorption 1 eV above the least direct gap (1/µm) | 16.56 | 38.35 | 16.64 | 21.80 | 14.01 |
| Ideal solar efficiency of a 500 nm film (%) | 0.41 | 0.06 | 0.30 | 0.37 | 3.54 |
| Ideal solar efficiency of a 2 µm film (%) | 0.52 | 0.10 | 0.41 | 0.44 | 4.03 |
| Solar limit of a perfect absorber with the same gap (%) | 0.61 | 0.61 | 0.49 | 0.11 | 4.42 |
| Reflectance at 589 nm (%) | 7.72 | 7.70 | 7.67 | 0.06 | 9.01 |

The error bar of HSE06's gaps is the 0.0370 eV between its two meshes, and covers the mesh alone.

### Means over the orderings

The weights are scaled to add to one: 0.431, 0.356, 0.128 and 0.085. The spread is the weighted standard deviation, and the error bar is the weighted mean of the orderings' own.

|  | F2-1 (P1) | F2-8 (P1) | F2-58 (P1) | F2-23 (P1) | Weighted mean | Spread |
| --- | --- | --- | --- | --- | --- | --- |
| Gap in r²SCAN+rVV10 (eV) | 3.07 | 3.06 | 3.03 | 3.02 | 3.06 | 0.02 |
| Least direct gap in r²SCAN+rVV10 (eV) | 3.07 | 3.07 | 3.03 | 3.02 | 3.06 | 0.02 |
| Gap in HSE06 (eV) | 3.74 | 3.74 | 3.69 | 3.68 | 3.73 ± 0.04 | 0.02 |
| Least direct gap after the shift (eV) | 3.74 | 3.74 | 3.69 | 3.68 | 3.73 ± 0.04 | 0.02 |
| Change of the gap by spin–orbit coupling (eV) | -0.01 | -0.01 | -0.01 | -0.01 | -0.01 | 0.00 |
| Gap in HSE06 with r²SCAN's spin–orbit change (eV) | 3.73 | 3.73 | 3.68 | 3.68 | 3.72 ± 0.04 | 0.02 |
| Mean electronic permittivity after the shift | 2.92 | 2.92 | 2.93 | 2.92 | 2.92 ± 0.01 | 0.00 |
| Most that the missing bands could add to it, by the sum rule | 0.69 | 0.70 | 0.69 | 0.69 | 0.69 | 0.00 |
| Least principal permittivity | 2.89 | 2.89 | 2.89 | 2.89 | 2.89 ± 0.02 | 0.00 |
| Greatest principal permittivity | 2.97 | 2.97 | 2.98 | 2.97 | 2.97 ± 0.04 | 0.00 |
| Mean permittivity with no shift | 3.11 | 3.11 | 3.11 | 3.11 | 3.11 | 0.00 |
| Mean index at 589 nm | 1.769 | 1.769 | 1.772 | 1.770 | 1.770 ± 0.004 | 0.001 |
| Birefringence at 589 nm without local fields | 0.020 | 0.022 | 0.020 | 0.019 | 0.020 ± 0.018 | 0.001 |
| Abbe number | 15 | 15 | 15 | 15 | 15 ± 1 | 0 |
| Energy at which absorption first reaches 1 per µm (eV) | 3.81 | 3.80 | 3.77 | 3.76 | 3.80 ± 0.16 | 0.02 |
| Absorption 0.5 eV above the least direct gap (1/µm) | 13.8 | 14.6 | 9.4 | 8.5 | 13.1 ± 6.4 | 2.1 |
| Absorption 1 eV above the least direct gap (1/µm) | 21.6 | 22.2 | 17.1 | 16.6 | 20.8 ± 13.9 | 2.1 |
| Ideal solar efficiency of a 500 nm film (%) | 0.3 | 0.3 | 0.4 | 0.4 | 0.3 ± 0.3 | 0.0 |
| Ideal solar efficiency of a 2 µm film (%) | 0.4 | 0.4 | 0.5 | 0.5 | 0.4 ± 0.3 | 0.1 |
| Solar limit of a perfect absorber with the same gap (%) | 0.4 | 0.4 | 0.6 | 0.6 | 0.5 ± 0.1 | 0.1 |
| Reflectance at 589 nm (%) | 7.7 | 7.7 | 7.8 | 7.7 | 7.7 ± 0.1 | 0.0 |

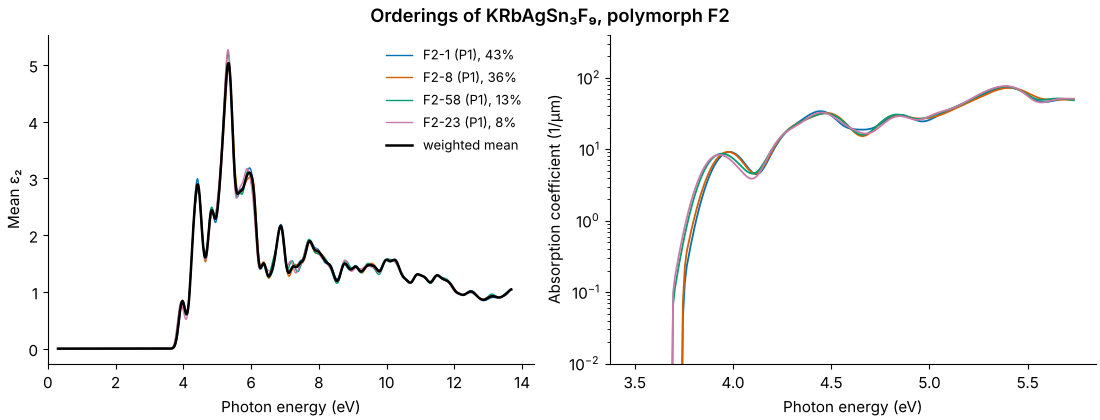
The mean ε₂ of each ordering, with the weight that it stands for at 300 K, and their weighted mean, smoothed by 0.05 eV (left), and each one's absorption near its edge (right). Any shift is each ordering's own.

### Limits

The shift rests on HSE06. Another hybrid can give another gap, which the error bars don't cover.

The exciton's radius is too small for the hydrogen model, so its binding is only a rough size.

Local fields differ between the axes, so they can change the birefringence by far more than its error bar here. A self-consistent response to a field includes them, and this spectrum doesn't.

Gaussians at a few k-points give the absorption just above the edge as separate bumps, and what they spill under the least direct gap is cut from ε₂ but kept in ε₁. So the onset and any thin film's efficiency are rough.



Further known sources of error: the limited number of empty bands.

## Carrier masses of KRbAgSn3F9 (F2)

The bands are VASP's, in r²SCAN, with a Hubbard U where the polymorph has one.

The values are those of one ordering, F2-1, which stands for 43% of the polymorph at 300 K. The other orderings are left out, and so is the scattering by disorder.

### The bands

The cell, in Å, is the one relaxed in r²SCAN+rVV10, with 60 atoms. Tensors below are in its Cartesian frame, directions in square brackets are the nearest short multiples of its vectors, within 8°, and k-points are fractions of its reciprocal vectors.

```
    8.3859    -0.0025    -0.0026
   -2.1817    11.0103     0.0004
   -0.0039    -3.5166    11.9241
```

The density was found in r²SCAN without spin–orbit coupling, in VASP, with plane waves to 500 eV on a 3×3×3 mesh. rVV10, which serves the forces, is left out. The last run stopped on the change in energy, with the density's residual still at 0.048.

VASP printed these iterations, with the energy, its change and the residuals:

```
       N       E                     dE             d eps       ncg     rms          rms(c)
DAV:   1    -0.733637661398E+03   -0.73364E+03   -0.12076E+01 13740   0.270E+01    0.197E+01
DAV:   2    -0.733784241456E+03   -0.14658E+00   -0.22033E+00 18820   0.975E+00    0.165E+01
DAV:   3    -0.733825582572E+03   -0.41341E-01   -0.53656E-01 19040   0.639E+00    0.139E+01
DAV:   4    -0.733819053218E+03    0.65294E-02   -0.14581E-01 19040   0.408E+00    0.235E+00
DAV:   5    -0.733821074096E+03   -0.20209E-02   -0.35553E-02 19040   0.116E+00    0.114E+00
DAV:   6    -0.733821300495E+03   -0.22640E-03   -0.10751E-02 19000   0.632E-01    0.142E+00
DAV:   7    -0.733821570183E+03   -0.26969E-03   -0.41586E-03 16990   0.382E-01    0.135E+00
DAV:   8    -0.733821804485E+03   -0.23430E-03   -0.23168E-03 13340   0.274E-01    0.198E+00
DAV:   9    -0.733821317615E+03    0.48687E-03   -0.10726E-03 11000   0.287E-01    0.118E+00
DAV:  10    -0.733821386630E+03   -0.69016E-04   -0.65302E-04  9250   0.186E-01    0.115E+00
DAV:  11    -0.733821351757E+03    0.34873E-04   -0.28678E-04  7820   0.188E-01    0.949E-01
DAV:  12    -0.733821310696E+03    0.41061E-04   -0.16165E-04  6690   0.157E-01    0.477E-01
DAV:  13    -0.733821320062E+03   -0.93654E-05   -0.11669E-04  6250   0.146E-01
   1 F= -.73382132E+03 E0= -.73382132E+03  d E =-.960615E-48
```

Transport needs the bands' slopes within a few kT of each edge, which a uniform mesh smooths over where a valley is narrow. So the levels were found on a 6×4×4 mesh, and its spacing was then halved at some of the places where a band bends sharply near an edge, the sharpest first. That gave 132 distinct k-points, 52 of them on the uniform mesh. 8 valence and 8 conduction bands come within 1.2 eV of the edges, and BoltzTraP2 fitted each by a Fourier series that reaches 91 Å in real space. The density, the levels and the fit took 16440 s on 60 CPUs (AMD EPYC).

These are the levels in eV that VASP returned at those k-points, beginning with the nearest to either edge. V1 is the highest valence level and C1 the lowest conduction level.

| k | V3 | V2 | V1 | C1 | C2 | C3 |
| --- | --- | --- | --- | --- | --- | --- |
| (0, 0.25, 0.125) | 1.0831 | 1.2762 | 1.3386 | 4.4570 | 4.6906 | 4.9278 |
| (0, 0.375, −0.25) | 1.0366 | 1.2963 | 1.3475 | 4.4923 | 4.6766 | 5.0005 |
| (0, 0.25, −0.25) | 1.0348 | 1.2824 | 1.3472 | 4.4924 | 4.6140 | 5.0029 |
| (0, 0.375, −0.375) | 0.9724 | 1.3097 | 1.3468 | 4.5356 | 4.6157 | 5.0454 |
| (0, 0.125, 0.125) | 1.0821 | 1.2595 | 1.3390 | 4.4584 | 4.6215 | 4.9288 |
| (0, 0.375, 0) | 1.1011 | 1.2805 | 1.3421 | 4.4588 | 4.7507 | 4.9220 |
| (0, 0.25, 0) | 1.1011 | 1.2642 | 1.3420 | 4.4589 | 4.6822 | 4.9273 |
| (0, 0.5, 0) | 1.1011 | 1.2868 | 1.3421 | 4.4589 | 4.7782 | 4.9194 |
| (0, 0.25, −0.125) | 1.0826 | 1.2679 | 1.3454 | 4.4693 | 4.6548 | 4.9565 |
| (0, 0.125, 0) | 1.1012 | 1.2464 | 1.3419 | 4.4594 | 4.6154 | 4.9237 |
| (0, 0.375, −0.125) | 1.0834 | 1.2841 | 1.3450 | 4.4683 | 4.7249 | 4.9495 |
| (0, 0.375, 0.125) | 1.0837 | 1.2894 | 1.3403 | 4.4596 | 4.7509 | 4.9272 |
| (0, 0.25, −0.375) | 0.9709 | 1.2985 | 1.3448 | 4.5308 | 4.5687 | 5.0411 |
| (0, 0, 0) | 1.1012 | 1.2387 | 1.3419 | 4.4598 | 4.5886 | 4.9189 |
| (0, 0.5, 0.25) | 1.0377 | 1.3051 | 1.3443 | 4.4845 | 4.7222 | 4.9752 |
| (0, 0.5, 0.375) | 0.9735 | 1.3176 | 1.3443 | 4.5245 | 4.6567 | 5.0202 |
| (0, 0.125, −0.125) | 1.0817 | 1.2532 | 1.3439 | 4.4672 | 4.5974 | 4.9435 |
| (0, 0.125, −0.25) | 1.0332 | 1.2718 | 1.3435 | 4.4850 | 4.5710 | 4.9781 |
| (0, 0.5, 0.5) | 0.9040 | 1.3233 | 1.3434 | 4.5768 | 4.5935 | 5.0420 |
| (0, 0.5, 0.125) | 1.0839 | 1.2925 | 1.3430 | 4.4644 | 4.7648 | 4.9352 |
| (0, 0.375, 0.5) | 0.9039 | 1.3190 | 1.3424 | 4.5521 | 4.5998 | 5.0390 |
| (0, 0, 0.125) | 1.0815 | 1.2495 | 1.3413 | 4.4629 | 4.5839 | 4.9309 |
| (0, 0.25, 0.25) | 1.0366 | 1.2954 | 1.3354 | 4.4650 | 4.6764 | 4.9519 |
| (0, 0.375, 0.25) | 1.0376 | 1.3046 | 1.3394 | 4.4731 | 4.7222 | 4.9571 |
| (0, 0.125, 0.25) | 1.0348 | 1.2817 | 1.3349 | 4.4654 | 4.6133 | 4.9534 |
| (0, 0.375, 0.375) | 0.9737 | 1.3175 | 1.3391 | 4.5041 | 4.6665 | 4.9990 |
| (0, 0.125, −0.375) | 0.9698 | 1.2915 | 1.3388 | 4.5136 | 4.5422 | 5.0131 |
| (0, 0, 0.25) | 1.0332 | 1.2716 | 1.3384 | 4.4740 | 4.5705 | 4.9598 |
| (0, 0.25, 0.5) | 0.9036 | 1.3109 | 1.3379 | 4.5209 | 4.5869 | 5.0341 |
| (0.083, 0.5, 0.5) | 0.9054 | 1.3160 | 1.3356 | 4.5951 | 4.6118 | 5.0430 |
| (0.083, 0.375, 0.5) | 0.9046 | 1.3132 | 1.3354 | 4.5746 | 4.6196 | 5.0408 |
| (0.083, 0.375, −0.375) | 0.9766 | 1.3083 | 1.3344 | 4.5594 | 4.6364 | 5.0257 |
| (0.083, −0.375, 0.375) | 0.9777 | 1.3053 | 1.3332 | 4.5580 | 4.6248 | 5.0328 |
| (0.083, 0.5, 0.375) | 0.9788 | 1.3125 | 1.3331 | 4.5492 | 4.6688 | 5.0128 |
| (0, 0.25, 0.375) | 0.9730 | 1.3111 | 1.3329 | 4.4865 | 4.6389 | 4.9895 |
| (0.083, 0.25, −0.375) | 0.9750 | 1.2982 | 1.3329 | 4.5566 | 4.5894 | 5.0255 |
| (0.083, 0.5, −0.375) | 0.9781 | 1.3127 | 1.3328 | 4.5460 | 4.6732 | 5.0012 |
| (0, 0, 0.375) | 0.9702 | 1.2932 | 1.3320 | 4.4944 | 4.5500 | 4.9951 |
| (0.083, 0.375, 0.375) | 0.9785 | 1.3117 | 1.3309 | 4.5293 | 4.6847 | 4.9896 |
| (0, 0.125, 0.5) | 0.9035 | 1.3058 | 1.3303 | 4.5076 | 4.5559 | 5.0283 |
| (0, 0.125, 0.375) | 0.9716 | 1.3017 | 1.3293 | 4.4825 | 4.5902 | 4.9888 |
| (0.083, 0.25, −0.25) | 1.0431 | 1.2859 | 1.3285 | 4.5214 | 4.6362 | 4.9694 |
| (0.083, 0.375, −0.25) | 1.0450 | 1.2982 | 1.3285 | 4.5201 | 4.6973 | 4.9646 |
| (0.083, −0.375, 0.25) | 1.0456 | 1.2949 | 1.3279 | 4.5199 | 4.6822 | 4.9729 |
| (0.083, 0.5, 0.25) | 1.0466 | 1.3036 | 1.3266 | 4.5130 | 4.7329 | 4.9532 |
| (0.083, 0.5, −0.25) | 1.0464 | 1.3038 | 1.3263 | 4.5112 | 4.7358 | 4.9434 |
| (0.083, −0.25, 0.25) | 1.0434 | 1.2821 | 1.3263 | 4.5187 | 4.6208 | 4.9696 |
| (0, 0, 0.5) | 0.9034 | 1.3049 | 1.3260 | 4.5146 | 4.5304 | 5.0246 |
| (0.083, 0.125, −0.25) | 1.0416 | 1.2748 | 1.3254 | 4.5148 | 4.5888 | 4.9504 |
| (0.083, −0.125, 0.375) | 0.9740 | 1.2901 | 1.3235 | 4.5319 | 4.5584 | 4.9960 |
| (0.083, 0.375, 0.25) | 1.0462 | 1.3036 | 1.3233 | 4.5016 | 4.7413 | 4.9340 |
| (0.083, −0.25, −0.375) | 0.9786 | 1.3029 | 1.3229 | 4.5085 | 4.6443 | 4.9695 |
| (0.083, −0.375, −0.25) | 1.0467 | 1.3009 | 1.3222 | 4.4997 | 4.7276 | 4.9266 |
| (0.083, −0.125, 0.25) | 1.0414 | 1.2737 | 1.3221 | 4.5102 | 4.5841 | 4.9485 |
| (0.083, 0.25, −0.125) | 1.0947 | 1.2729 | 1.3215 | 4.5009 | 4.6799 | 4.9176 |
| (0.083, 0, −0.375) | 0.9752 | 1.2898 | 1.3213 | 4.5210 | 4.5599 | 4.9780 |
| (0.083, −0.125, 0.5) | 0.9054 | 1.2992 | 1.3213 | 4.5275 | 4.5670 | 5.0250 |
| (0.083, 0.375, −0.125) | 1.0956 | 1.2871 | 1.3212 | 4.4994 | 4.7463 | 4.9113 |
| (0.083, −0.375, 0.125) | 1.0958 | 1.2836 | 1.3209 | 4.4993 | 4.7293 | 4.9166 |
| (0.083, 0, −0.25) | 1.0418 | 1.2724 | 1.3206 | 4.5039 | 4.5806 | 4.9308 |
| (0.083, −0.25, 0.125) | 1.0948 | 1.2680 | 1.3204 | 4.4999 | 4.6589 | 4.9195 |
| (0.083, 0.125, −0.125) | 1.0938 | 1.2580 | 1.3202 | 4.4992 | 4.6187 | 4.9087 |
| (0.083, 0.5, 0.125) | 1.0962 | 1.2927 | 1.3198 | 4.4959 | 4.7764 | 4.9045 |
| (0.083, 0.5, −0.125) | 1.0962 | 1.2928 | 1.3196 | 4.4951 | 4.7768 | 4.9000 |
| (0.083, 0, 0.5) | 0.9045 | 1.2984 | 1.3192 | 4.5312 | 4.5506 | 5.0236 |
| (0.083, 0.125, 0.375) | 0.9753 | 1.2992 | 1.3191 | 4.5033 | 4.6156 | 4.9739 |
| (0.083, −0.125, −0.375) | 0.9770 | 1.2958 | 1.3186 | 4.5072 | 4.5953 | 4.9688 |
| (0.083, −0.125, 0.125) | 1.0936 | 1.2554 | 1.3184 | 4.4974 | 4.6078 | 4.9077 |
| (0.083, 0.25, 0.25) | 1.0448 | 1.2968 | 1.3183 | 4.4925 | 4.7019 | 4.9257 |
| (0.083, 0, 0.375) | 0.9739 | 1.2927 | 1.3182 | 4.5131 | 4.5721 | 4.9796 |
| (0.083, 0, −0.125) | 1.0936 | 1.2523 | 1.3177 | 4.4950 | 4.5969 | 4.8963 |
| (0.083, −0.25, −0.25) | 1.0457 | 1.2921 | 1.3176 | 4.4926 | 4.6774 | 4.9202 |
| (0.083, 0.375, 0.125) | 1.0958 | 1.2914 | 1.3175 | 4.4911 | 4.7719 | 4.8952 |
| (0.083, 0, 0.25) | 1.0411 | 1.2753 | 1.3174 | 4.4990 | 4.5913 | 4.9323 |
| (0.083, −0.125, −0.25) | 1.0437 | 1.2801 | 1.3170 | 4.4945 | 4.6164 | 4.9216 |
| (0.083, −0.375, −0.125) | 1.0962 | 1.2881 | 1.3169 | 4.4904 | 4.7546 | 4.8918 |
| (0.083, 0.5, 0) | 1.1151 | 1.2873 | 1.3168 | 4.4914 | 4.7899 | 4.8853 |
| (0.083, 0.375, 0) | 1.1150 | 1.2833 | 1.3166 | 4.4914 | 4.7722 | 4.8858 |
| (0.083, 0.25, 0.125) | 1.0950 | 1.2806 | 1.3149 | 4.4880 | 4.7180 | 4.8930 |
| (0.083, −0.375, 0) | 1.1152 | 1.2796 | 1.3164 | 4.4911 | 4.7547 | 4.8865 |
| (0.083, −0.25, −0.125) | 1.0956 | 1.2749 | 1.3150 | 4.4883 | 4.6911 | 4.8906 |
| (0.083, 0.25, 0) | 1.1149 | 1.2691 | 1.3161 | 4.4914 | 4.7094 | 4.8888 |
| (0.083, 0, 0.125) | 1.0932 | 1.2541 | 1.3159 | 4.4929 | 4.6031 | 4.8972 |
| (0.083, −0.25, 0) | 1.1153 | 1.2633 | 1.3159 | 4.4912 | 4.6842 | 4.8893 |
| (0.083, 0.125, 0.125) | 1.0938 | 1.2651 | 1.3143 | 4.4887 | 4.6477 | 4.8942 |
| (0.083, 0.125, 0) | 1.1150 | 1.2516 | 1.3158 | 4.4918 | 4.6400 | 4.8872 |
| (0.083, −0.125, 0) | 1.1153 | 1.2472 | 1.3157 | 4.4919 | 4.6229 | 4.8859 |
| (0.083, 0, 0) | 1.1152 | 1.2420 | 1.3156 | 4.4923 | 4.6051 | 4.8832 |
| (0.083, 0.125, 0.25) | 1.0427 | 1.2855 | 1.3155 | 4.4913 | 4.6394 | 4.9259 |
| (0.083, −0.125, −0.125) | 1.0944 | 1.2597 | 1.3154 | 4.4904 | 4.6260 | 4.8915 |
| (0.167, 0.5, −0.25) | 1.0710 | 1.2603 | 1.3127 | 4.5861 | 4.7704 | 4.9002 |
| (0.167, 0.5, 0.5) | 0.9121 | 1.2930 | 1.3113 | 4.6447 | 4.6606 | 5.0517 |
| (0.167, 0.5, 0.25) | 1.0710 | 1.2628 | 1.3108 | 4.5885 | 4.7657 | 4.9194 |
| (0.167, 0.25, 0.5) | 0.9093 | 1.2854 | 1.3096 | 4.5942 | 4.6655 | 5.0446 |
| (0.167, 0.25, 0.25) | 1.0684 | 1.2541 | 1.3085 | 4.5662 | 4.7502 | 4.8911 |
| (0.333, 0.5, 0) | 0.9986 | 1.2430 | 1.3079 | 4.7971 | 4.8323 | 4.9544 |
| (0.5, 0.5, 0) | 0.7820 | 1.2932 | 1.3038 | 4.8514 | 4.8840 | 5.0570 |
| (0.167, −0.25, 0.5) | 0.9129 | 1.2815 | 1.3034 | 4.5847 | 4.6427 | 5.0305 |
| (0.333, 0.25, 0) | 0.9988 | 1.2388 | 1.3025 | 4.7992 | 4.8313 | 4.9266 |
| (0.5, 0.25, 0) | 0.7840 | 1.2854 | 1.3005 | 4.8640 | 4.8715 | 5.0076 |
| (0.167, −0.25, −0.25) | 1.0704 | 1.2535 | 1.2996 | 4.5674 | 4.7036 | 4.8790 |
| (0.167, 0, 0.5) | 0.9107 | 1.2779 | 1.2976 | 4.5771 | 4.6046 | 5.0319 |
| (0.167, 0.25, −0.25) | 1.0668 | 1.2650 | 1.2975 | 4.5985 | 4.6843 | 4.9237 |
| (0.167, 0.5, 0) | 1.1512 | 1.2373 | 1.2968 | 4.5819 | 4.8150 | 4.8443 |
| (0.333, 0.25, 0.25) | 1.0655 | 1.1467 | 1.2962 | 4.7388 | 4.8806 | 4.9293 |
| (0.333, 0.5, −0.25) | 1.0686 | 1.1514 | 1.2953 | 4.7627 | 4.8770 | 4.9205 |
| (0.333, 0.5, 0.25) | 1.0722 | 1.1507 | 1.2944 | 4.7654 | 4.8727 | 4.9433 |
| (0.5, 0, 0) | 0.7882 | 1.2820 | 1.2929 | 4.8500 | 4.8861 | 4.9953 |
| (0.167, −0.25, 0.25) | 1.0669 | 1.2613 | 1.2911 | 4.5919 | 4.6554 | 4.9259 |
| (0.333, −0.25, 0) | 0.9985 | 1.2438 | 1.2886 | 4.7986 | 4.8297 | 4.8535 |
| (0.167, 0, 0.25) | 1.0639 | 1.2530 | 1.2883 | 4.5705 | 4.6401 | 4.8945 |
| (0.333, 0.25, −0.25) | 1.0751 | 1.1460 | 1.2869 | 4.7818 | 4.8270 | 4.9338 |
| (0.167, 0, −0.25) | 1.0654 | 1.2577 | 1.2843 | 4.5805 | 4.6206 | 4.8925 |
| (0.333, −0.25, −0.25) | 1.0655 | 1.1514 | 1.2843 | 4.7426 | 4.8120 | 4.9096 |
| (0.167, 0.25, 0) | 1.1505 | 1.2368 | 1.2831 | 4.5819 | 4.7632 | 4.8339 |
| (0.333, 0, 0.25) | 1.0627 | 1.1415 | 1.2830 | 4.7375 | 4.7937 | 4.9296 |
| (0.333, 0, 0) | 0.9989 | 1.2398 | 1.2827 | 4.7988 | 4.8179 | 4.8382 |
| (0.333, −0.25, 0.25) | 1.0694 | 1.1452 | 1.2812 | 4.7644 | 4.7858 | 4.9421 |
| (0.333, 0, −0.25) | 1.0721 | 1.1456 | 1.2755 | 4.7556 | 4.7687 | 4.9190 |
| (0.167, −0.25, 0) | 1.1517 | 1.2358 | 1.2734 | 4.5815 | 4.7155 | 4.8344 |
| (0.167, 0, 0) | 1.1510 | 1.2333 | 1.2597 | 4.5828 | 4.6535 | 4.8303 |
| (0.5, 0.5, 0.25) | 0.8805 | 1.2306 | 1.2423 | 4.8752 | 4.9016 | 5.0189 |
| (0.5, 0.25, 0.25) | 0.8779 | 1.2278 | 1.2397 | 4.8686 | 4.8786 | 4.9805 |
| (0.5, 0.25, −0.25) | 0.8827 | 1.2222 | 1.2377 | 4.8818 | 4.9076 | 4.9734 |
| (0.5, 0, 0.25) | 0.8822 | 1.2221 | 1.2324 | 4.8589 | 4.9004 | 4.9587 |
| (0.333, 0.25, 0.5) | 0.9598 | 1.1958 | 1.2135 | 4.7437 | 4.8087 | 5.0855 |
| (0.333, 0.5, 0.5) | 0.9640 | 1.1987 | 1.2129 | 4.7798 | 4.7960 | 5.0856 |
| (0.333, −0.25, 0.5) | 0.9653 | 1.1912 | 1.2056 | 4.7270 | 4.7681 | 5.0688 |
| (0.333, 0, 0.5) | 0.9613 | 1.1890 | 1.2055 | 4.7154 | 4.7566 | 5.0686 |
| (0.5, 0.5, 0.5) | 1.0696 | 1.0794 | 1.0849 | 4.9365 | 4.9416 | 4.9529 |
| (0.5, 0.25, 0.5) | 1.0663 | 1.0773 | 1.0832 | 4.9076 | 4.9192 | 4.9350 |
| (0.5, 0, 0.5) | 1.0641 | 1.0720 | 1.0829 | 4.8873 | 4.9032 | 4.9311 |

BoltzTraP2 returned 1.3480 eV for the valence band's top and 4.4566 eV for the conduction band's bottom. Their difference is a gap of 3.109 eV, against 3.069 eV in the run that relaxed the cell, which had rVV10 and other settings. A semilocal gap is too narrow, and a hybrid functional widens it by mixing in exact exchange. In separate runs in our DFT code, the dielectric-dependent hybrid of r²SCAN made this state's gap 2.070 eV wider than r²SCAN did, so for transport the two sides were moved that much further apart. That matters only for carriers that heat excites across it, and leaves the masses as they are.

A series can swing between its points, so 32 further k-points beside the edges were calculated and kept out of the fit:

| k | V1 calculated | V1 fitted | C1 calculated | C1 fitted |
| --- | --- | --- | --- | --- |
| (−0.007, 0.007, −0.018) | 1.3417 | 1.3417 | 4.4601 | 4.4601 |
| (0.019, −0.039, −0.013) | 1.3405 | 1.3405 | 4.4613 | 4.4613 |
| (−0.047, −0.024, 0.048) | 1.3338 | 1.3341 | 4.4712 | 4.4713 |
| (0.038, −0.102, 0.088) | 1.3375 | 1.3372 | 4.4700 | 4.4703 |
| (−0.007, 0.007, 0.232) | 1.3387 | 1.3387 | 4.4716 | 4.4715 |
| (0.019, −0.039, 0.237) | 1.3389 | 1.3387 | 4.4766 | 4.4766 |
| (−0.047, −0.024, 0.298) | 1.3330 | 1.3331 | 4.4936 | 4.4941 |
| (0.038, −0.102, 0.338) | 1.3353 | 1.3351 | 4.5049 | 4.5078 |
| (−0.007, 0.257, −0.018) | 1.3423 | 1.3423 | 4.4600 | 4.4601 |
| (0.019, 0.211, −0.013) | 1.3410 | 1.3409 | 4.4613 | 4.4614 |
| (−0.047, 0.226, 0.048) | 1.3323 | 1.3316 | 4.4678 | 4.4675 |
| (0.038, 0.148, 0.088) | 1.3343 | 1.3337 | 4.4640 | 4.4637 |
| (−0.007, 0.257, 0.232) | 1.3359 | 1.3359 | 4.4636 | 4.4637 |
| (0.019, 0.211, 0.237) | 1.3341 | 1.3338 | 4.4642 | 4.4642 |
| (−0.047, 0.226, 0.298) | 1.3284 | 1.3277 | 4.4789 | 4.4781 |
| (0.038, 0.148, 0.338) | 1.3279 | 1.3275 | 4.4802 | 4.4789 |
| (−0.007, 0.257, −0.268) | 1.3470 | 1.3471 | 4.4974 | 4.4981 |
| (0.019, 0.211, −0.263) | 1.3455 | 1.3456 | 4.4957 | 4.4968 |
| (−0.047, 0.226, −0.202) | 1.3388 | 1.3383 | 4.4901 | 4.4890 |
| (0.038, 0.148, −0.162) | 1.3402 | 1.3401 | 4.4789 | 4.4782 |
| (−0.007, −0.493, −0.018) | 1.3419 | 1.3418 | 4.4592 | 4.4592 |
| (0.019, 0.461, −0.013) | 1.3408 | 1.3405 | 4.4608 | 4.4607 |
| (−0.047, 0.476, 0.048) | 1.3337 | 1.3318 | 4.4697 | 4.4695 |
| (0.038, 0.398, 0.088) | 1.3359 | 1.3346 | 4.4656 | 4.4654 |
| (−0.007, −0.493, 0.232) | 1.3443 | 1.3442 | 4.4812 | 4.4818 |
| (0.019, 0.461, 0.237) | 1.3420 | 1.3415 | 4.4800 | 4.4804 |
| (−0.047, 0.476, 0.298) | 1.3382 | 1.3373 | 4.5023 | 4.5000 |
| (0.038, 0.398, 0.338) | 1.3378 | 1.3375 | 4.5023 | 4.5007 |
| (−0.007, −0.493, 0.482) | 1.3434 | 1.3434 | 4.5735 | 4.5756 |
| (0.019, 0.461, 0.487) | 1.3428 | 1.3430 | 4.5692 | 4.5724 |
| (−0.047, 0.476, −0.452) | 1.3412 | 1.3412 | 4.5699 | 4.5739 |
| (0.038, 0.398, −0.412) | 1.3436 | 1.3436 | 4.5556 | 4.5549 |

Over all the bands, weighted by how near each level is to its edge, the root mean square miss is 0.9 meV. The series doesn't overshoot the calculated edges.

### Valleys and band edges

A valley is a minimum of a band's distance from the gap. Minima with a barrier of under 15 meV between them count as one valley, which is placed at a point of symmetry if it holds one, and its depth is that of its lowest point. These lie within 0.3 eV of their edge. Copies are those that symmetry makes, less any that are joined in that way, and more copies or bands hold more carriers at the same energy.

| Carriers | k | Depth (eV) | Copies | Bands |
| --- | --- | --- | --- | --- |
| holes | (0, 0.5, 0.5) | 0.000 | 1 | 1 |
| holes | (0, 0.5, 0.5) | 0.025 | 1 | 1 |
| holes | (0.188, −0.25, 0) | 0.194 | 2 | 1 |
| holes | (0.5, 0.5, 0.5) | 0.295 | 1 | 1 |
| electrons | (0, 0.5, 0) | 0.000 | 1 | 1 |
| electrons | (0, 0, 0.5) | 0.074 | 1 | 1 |

The highest valence band is 0.26 eV wide among the calculated points, and the lowest conduction band 0.48 eV.

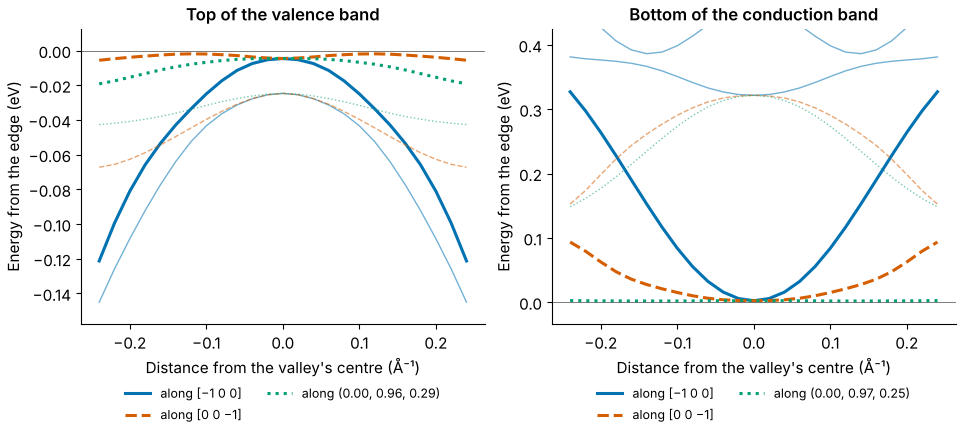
The interpolated bands of KRbAgSn3F9 (F2) near each edge, in r²SCAN, along the three principal axes of that side's conductivity. Thick lines are the band at the edge, and thin ones any of the next three that come into view. The two panels have their own scales.

The band at the holes' edge, in eV from that edge, through k = (0, 0.5, 0.5):

| Distance (Å⁻¹) | Along [−1 0 0] | Along [0 0 −1] | Along (0.00, 0.96, 0.29) |
| --- | --- | --- | --- |
| −0.24 | −0.1213 | −0.0056 | −0.0192 |
| −0.22 | −0.0995 | −0.0047 | −0.0175 |
| −0.20 | −0.0811 | −0.0039 | −0.0154 |
| −0.18 | −0.0659 | −0.0032 | −0.0133 |
| −0.16 | −0.0535 | −0.0026 | −0.0112 |
| −0.14 | −0.0429 | −0.0021 | −0.0094 |
| −0.12 | −0.0336 | −0.0019 | −0.0079 |
| −0.10 | −0.0250 | −0.0020 | −0.0068 |
| −0.08 | −0.0175 | −0.0024 | −0.0058 |
| −0.06 | −0.0115 | −0.0029 | −0.0051 |
| −0.04 | −0.0075 | −0.0037 | −0.0047 |
| −0.02 | −0.0053 | −0.0043 | −0.0046 |
| 0.00 | −0.0046 | −0.0046 | −0.0046 |
| 0.02 | −0.0053 | −0.0043 | −0.0046 |
| 0.04 | −0.0075 | −0.0037 | −0.0047 |
| 0.06 | −0.0115 | −0.0029 | −0.0051 |
| 0.08 | −0.0175 | −0.0024 | −0.0058 |
| 0.10 | −0.0250 | −0.0020 | −0.0068 |
| 0.12 | −0.0336 | −0.0019 | −0.0079 |
| 0.14 | −0.0429 | −0.0021 | −0.0094 |
| 0.16 | −0.0535 | −0.0026 | −0.0112 |
| 0.18 | −0.0659 | −0.0032 | −0.0133 |
| 0.20 | −0.0811 | −0.0039 | −0.0154 |
| 0.22 | −0.0995 | −0.0047 | −0.0175 |
| 0.24 | −0.1213 | −0.0056 | −0.0192 |

Its rise is its mean move away from the gap at ±0.04 Å⁻¹, and a parabola has m/mₑ = 3.81 eV Å² × k² over that rise. These masses are the fitted series' at this one point, and the next section's average over all the warm carriers.

| Along | Rise (meV) | Mass (mₑ) |
| --- | --- | --- |
| [−1 0 0] | 2.90 | 2.1 |
| [0 0 −1] | −0.90 | bends towards the gap |
| (0.00, 0.96, 0.29) | 0.10 | flat |

The band at the electrons' edge, in eV from that edge, through k = (0, 0.5, 0):

| Distance (Å⁻¹) | Along [−1 0 0] | Along [0 0 −1] | Along (0.00, 0.97, 0.25) |
| --- | --- | --- | --- |
| −0.24 | 0.3271 | 0.0935 | 0.0026 |
| −0.22 | 0.2976 | 0.0794 | 0.0023 |
| −0.20 | 0.2640 | 0.0626 | 0.0021 |
| −0.18 | 0.2277 | 0.0474 | 0.0020 |
| −0.16 | 0.1901 | 0.0358 | 0.0019 |
| −0.14 | 0.1527 | 0.0275 | 0.0019 |
| −0.12 | 0.1168 | 0.0209 | 0.0019 |
| −0.10 | 0.0839 | 0.0151 | 0.0019 |
| −0.08 | 0.0554 | 0.0100 | 0.0021 |
| −0.06 | 0.0324 | 0.0062 | 0.0022 |
| −0.04 | 0.0157 | 0.0038 | 0.0023 |
| −0.02 | 0.0057 | 0.0026 | 0.0023 |
| 0.00 | 0.0023 | 0.0023 | 0.0023 |
| 0.02 | 0.0057 | 0.0026 | 0.0023 |
| 0.04 | 0.0157 | 0.0038 | 0.0023 |
| 0.06 | 0.0324 | 0.0062 | 0.0022 |
| 0.08 | 0.0554 | 0.0100 | 0.0021 |
| 0.10 | 0.0839 | 0.0151 | 0.0019 |
| 0.12 | 0.1168 | 0.0209 | 0.0019 |
| 0.14 | 0.1527 | 0.0275 | 0.0019 |
| 0.16 | 0.1901 | 0.0358 | 0.0019 |
| 0.18 | 0.2277 | 0.0474 | 0.0020 |
| 0.20 | 0.2640 | 0.0626 | 0.0021 |
| 0.22 | 0.2976 | 0.0794 | 0.0023 |
| 0.24 | 0.3271 | 0.0935 | 0.0026 |

Its rises and masses are found in the same way.

| Along | Rise (meV) | Mass (mₑ) |
| --- | --- | --- |
| [−1 0 0] | 13.40 | 0.45 |
| [0 0 −1] | 1.50 | 4.1 |
| (0.00, 0.97, 0.25) | 0.00 | flat |

### Effective masses

The mass that counts for conduction averages over every valley and band that the carriers occupy. With one time τ between collisions, σ = ne²τ/m, so the calculated σ/τ and n give the tensor 1/m without any knowledge of τ.

For holes at 300 K, BoltzTraP2 returned these densities and conductivities, with σ/τ in 10¹⁶ S/(m s):

| Fermi level into the band (eV) | Holes per cm³ | xx | xy | xz | yy | yz | zz |
| --- | --- | --- | --- | --- | --- | --- | --- |
| −0.270 | 1.27×10¹⁶ | 0.0208 | −0.0001 | 0.0003 | 0.0014 | −0.0014 | 0.0058 |
| −0.250 | 2.76×10¹⁶ | 0.0451 | −0.0002 | 0.0006 | 0.0031 | −0.0031 | 0.0126 |
| −0.230 | 5.99×10¹⁶ | 0.0978 | −0.0004 | 0.0012 | 0.0067 | −0.0068 | 0.0273 |
| −0.210 | 1.30×10¹⁷ | 0.2121 | −0.0009 | 0.0027 | 0.0146 | −0.0147 | 0.0592 |
| −0.190 | 2.81×10¹⁷ | 0.4596 | −0.0019 | 0.0058 | 0.0316 | −0.0319 | 0.1284 |
| −0.170 | 6.10×10¹⁷ | 0.9958 | −0.0042 | 0.0126 | 0.0684 | −0.0690 | 0.2782 |
| −0.150 | 1.32×10¹⁸ | 2.1564 | −0.0091 | 0.0274 | 0.1482 | −0.1496 | 0.6028 |
| −0.130 | 2.86×10¹⁸ | 4.6650 | −0.0198 | 0.0593 | 0.3208 | −0.3242 | 1.3059 |
| −0.110 | 6.18×10¹⁸ | 10.0685 | −0.0428 | 0.1281 | 0.6937 | −0.7023 | 2.8265 |
| −0.090 | 1.33×10¹⁹ | 21.6237 | −0.0923 | 0.2756 | 1.4956 | −1.5198 | 6.1074 |
| −0.070 | 2.85×10¹⁹ | 45.9600 | −0.1983 | 0.5880 | 3.2048 | −3.2827 | 13.1494 |
| −0.050 | 6.01×10¹⁹ | 95.6414 | −0.4213 | 1.2332 | 6.7816 | −7.0595 | 28.1005 |

Between those rows, the 1.0×10¹⁷ holes per cm³ of a net doping of 10¹⁷ have this σ/τ, in the same unit:

```
    0.163324    -0.000691     0.002074
   -0.000691     0.011215    -0.011318
    0.002074    -0.011318     0.045610
```

Dividing by ne²/mₑ = 0.2818, also in that unit, gives 1/m in 1/mₑ:

```
    0.57958    -0.00245     0.00736
   -0.00245     0.03980    -0.04016
    0.00736    -0.04016     0.16186
```

Its principal masses are 1.7 along [1 0 0], 5.8 along [0 0 1] and over 30 along (0.00, 0.96, 0.29). The conductivity mass of grains side by side is their harmonic mean, 3.84 mₑ. The Fermi level lies 0.217 eV from the edge, inside the gap, where one parabolic band of free electrons would hold 5.73×10¹⁵ per cm³. The density-of-states mass is therefore (1.00×10¹⁷/5.73×10¹⁵)^(2/3) = 6.73 mₑ.

With four different tenths of the k-points left out of the fit, though never the two at the edges, the conductivity mass is 3.920, 3.847, 3.825 and 3.753. Its largest change, 0.087 mₑ, is taken as the error from the sampling.

For electrons at 300 K, BoltzTraP2 returned these densities and conductivities, with σ/τ in 10¹⁶ S/(m s):

| Fermi level into the band (eV) | Electrons per cm³ | xx | xy | xz | yy | yz | zz |
| --- | --- | --- | --- | --- | --- | --- | --- |
| −0.240 | 1.14×10¹⁶ | 0.0605 | 0.0000 | −0.0004 | 0.0023 | −0.0019 | 0.0090 |
| −0.220 | 2.47×10¹⁶ | 0.1311 | 0.0001 | −0.0010 | 0.0050 | −0.0041 | 0.0194 |
| −0.200 | 5.35×10¹⁶ | 0.2842 | 0.0002 | −0.0021 | 0.0107 | −0.0088 | 0.0421 |
| −0.180 | 1.16×10¹⁷ | 0.6159 | 0.0005 | −0.0045 | 0.0233 | −0.0190 | 0.0913 |
| −0.160 | 2.51×10¹⁷ | 1.3343 | 0.0010 | −0.0097 | 0.0504 | −0.0412 | 0.1977 |
| −0.140 | 5.44×10¹⁷ | 2.8887 | 0.0022 | −0.0211 | 0.1091 | −0.0892 | 0.4280 |
| −0.120 | 1.18×10¹⁸ | 6.2451 | 0.0048 | −0.0455 | 0.2360 | −0.1929 | 0.9254 |
| −0.100 | 2.53×10¹⁸ | 13.4603 | 0.0104 | −0.0982 | 0.5092 | −0.4154 | 1.9945 |
| −0.080 | 5.43×10¹⁸ | 28.8244 | 0.0221 | −0.2106 | 1.0926 | −0.8880 | 4.2712 |
| −0.060 | 1.15×10¹⁹ | 60.9010 | 0.0462 | −0.4460 | 2.3188 | −1.8696 | 9.0244 |
| −0.040 | 2.38×10¹⁹ | 125.2840 | 0.0929 | −0.9222 | 4.8137 | −3.8165 | 18.5611 |
| −0.020 | 4.69×10¹⁹ | 245.4830 | 0.1731 | −1.8242 | 9.6024 | −7.3537 | 36.3266 |
| 0.000 | 8.63×10¹⁹ | 445.2940 | 0.2831 | −3.3628 | 18.0010 | −12.8790 | 65.5960 |

Between those rows, the 1.0×10¹⁷ electrons per cm³ of a net doping of 10¹⁷ have this σ/τ, in the same unit:

```
    0.5316     0.0004    -0.0039
    0.0004     0.0201    -0.0164
   -0.0039    -0.0164     0.0788
```

Dividing by ne²/mₑ = 0.2818, also in that unit, gives 1/m in 1/mₑ:

```
    1.886     0.001    -0.014
    0.001     0.071    -0.058
   -0.014    -0.058     0.280
```

Its principal masses are 0.53 along [1 0 0], 3.4 along [0 0 1] and 18 along (0.00, 0.97, 0.25). The conductivity mass of grains side by side is their harmonic mean, 1.34 mₑ. The Fermi level lies 0.184 eV from the edge, inside the gap, where one parabolic band of free electrons would hold 2.05×10¹⁶ per cm³. The density-of-states mass is therefore (1.00×10¹⁷/2.05×10¹⁶)^(2/3) = 2.88 mₑ.

With four different tenths of the k-points left out of the fit, though never the two at the edges, the conductivity mass is 1.348, 1.339, 1.334 and 1.344. Its largest change, 0.0071 mₑ, is taken as the error from the sampling. BoltzTraP2's four fits and sums, for both carriers, took 15 s on 4 CPUs (Intel Xeon @ 2.80GHz).

Hotter carriers reach further from the edge, where a band is no longer a parabola and other valleys begin:

| Carriers | T (K) | Lightest | Middle | Heaviest | Conductivity mass | Density-of-states mass |
| --- | --- | --- | --- | --- | --- | --- |
| holes | 300 | 1.72 | 5.76 | over 30 | 3.84 | 6.73 |
| holes | 600 | 2.41 | 4.41 | over 30 | 4.55 | 5.77 |
| holes | 900 | 2.90 | 4.29 | over 30 | 5.08 | 4.95 |
| electrons | 300 | 0.530 | 3.39 | 17.8 | 1.34 | 2.88 |
| electrons | 600 | 0.642 | 4.38 | 11.2 | 1.60 | 2.42 |
| electrons | 900 | 0.778 | 5.27 | 10.0 | 1.91 | 2.24 |

### The undoped crystal

A band holds carriers as N = 2(m kT/2πħ²)^(3/2) levels at its edge would, with m the density-of-states mass above. Heat then excites nᵢ = √(N_c N_v) exp(−E_g/2kT) of each kind. The gap is 3.109 + 2.070 = 5.179 eV, with the correction from the dielectric-dependent hybrid of r²SCAN, and is kept at its value for atoms at rest. Hybrids differ in how much exact exchange they mix in, and so in the gap. In the calculation of this polymorph's optics, HSE06 widens it by 3.727 − 3.056 = 0.671 eV. That would multiply nᵢ at 300 K by exp((2.070 − 0.671) eV/2kT), which is about 5.6×10¹¹, and shows how uncertain nᵢ is.

| T (K) | N_c (per cm³) | N_v (per cm³) | E_g/2kT | nᵢ (per cm³) | Fermi level above the valence top (eV) |
| --- | --- | --- | --- | --- | --- |
| 300 | 1.22×10²⁰ | 4.38×10²⁰ | 100.16 | 7.35×10⁻²⁴ | 2.606 |
| 600 | 2.67×10²⁰ | 9.84×10²⁰ | 50.08 | 0.0914 | 2.623 |
| 900 | 4.37×10²⁰ | 1.43×10²¹ | 33.39 | 2.51×10⁶ | 2.635 |

### Limits

A mass's error bar is its largest change when a tenth of the k-points is left out of the fit. That covers the sampling alone, and not the functional or the model. Along [0 0 1] and (0.00, 0.97, 0.25) the electrons' mass is over 3, so their motion that way would be by hopping, and band transport's values along it aren't to be believed. Spin–orbit coupling is left out of F2-1, though heavy elements make up much of a band edge in the run that relaxed the cell, so that side's mass is uncertain. No Boltzmann mobility is given for holes. The holes' conductivity mass is over 3 electron masses, so they would go only about an atomic spacing between collisions, and band transport doesn't describe them. No Boltzmann mobility is given for electrons. It would need the static permittivity and the elastic constants of this cell from DFT. Whether the crystal can be doped is a question for its defects.

